# Simulated properties of V2Fe5Te2S8, polymorph S605 (part 1 of 2)

The nominal charges in V2Fe5Te2S8 are V +5, Fe +2, Te -2 and S -2. A structure search gave the polymorphs and their orderings their names. “The learned potential” is the interatomic potential of that search. PET-MAD and PET-OMat are open learned potentials, and are named wherever they're used. Our DFT code, like VASP, is a plane-wave DFT code. These logs supplement a report on the compound, whose other calculations supply the inputs that aren't derived here.

S605, an ordered state, as partly relaxed in r²SCAN+rVV10 with no U, in fractional coordinates:
P1; a 3.479, b 6.072, c 28.823, α 86.8, β 89.8, γ 89.9
V 0.301 0.067 0.198
V 0.291 0.208 0.811
V 0.809 0.559 0.198
V 0.804 0.693 0.809
Fe 0.306 0.016 0.303
Fe 0.298 0.224 0.711
Fe 0.301 0.016 0.403
Fe 0.783 0.446 0.607
Fe 0.795 0.467 0.505
Fe 0.795 0.556 0.303
Fe 0.809 0.738 0.711
Fe 0.799 0.490 0.404
Fe 0.305 0.918 0.607
Fe 0.305 0.966 0.505
Te 0.795 0.208 0.053
Te 0.801 0.229 0.956
Te 0.794 0.741 0.956
Te 0.790 0.719 0.053
S 0.311 0.409 0.154
S 0.301 0.528 0.855
S 0.804 0.215 0.252
S 0.795 0.383 0.757
S 0.297 0.356 0.350
S 0.277 0.571 0.659
S 0.801 0.152 0.455
S 0.293 0.283 0.557
S 0.804 0.909 0.156
S 0.792 0.025 0.853
S 0.302 0.716 0.251
S 0.304 0.883 0.759
S 0.802 0.856 0.354
S 0.789 0.073 0.658
S 0.301 0.648 0.454
S 0.802 0.782 0.556
V has 6 S at 2.36–2.55 Å; Fe has 6 S at 2.41–2.64 Å; Te–Te contacts of 2.79–3.11 Å.
By those neighbours, the V polyhedra share edges with one another and form sheets; the Fe polyhedra share corners, edges and faces with one another and form sheets. All the bonds between cations and anions together form isolated groups and sheets.

A calculation below may use another cell or other axes, or relax the structure again.

## Magnetism of V2Fe5Te2S8, polymorph S605

These runs look for the magnetic ground state. They fix a Hubbard U, try several fillings of the open shells, and go on to compare spin orders where there are any to compare.

Starting structure, polymorph S605, from a relaxation in r²SCAN+rVV10 that didn't meet its tolerances
atoms  volume (Å³ an atom)
34     17.880

Our DFT code, linear response in r²SCAN+U, polymorph S605, in a first state, with U in = Fe 4.0 eV, V 4.0 eV, cell repeated 2×1×1
Crystal: 68 atoms, lattice volume = 1215.855 Å³
The response gave no U.

Mean energy of the shell's filled levels (eV), polymorph S605, and the U at which r²SCAN+U meets HSE06: U in + (HSE06 − at U in) / (at U in + 1 − at U in)
element  measured from                      HSE06   at U in  at U in + 1  U (eV)
Fe       the mean of the filled S p levels  -1.068  -2.08    -2.681       2.32
V        the mean of the filled S p levels  1.39    0.592    0.241        1.72

Our DFT code, linear response in r²SCAN+U, polymorph S605, in the lowest state of the search below, with U in = Fe 2.32 eV, V 1.72 eV, cell repeated 2×1×1
Crystal: 68 atoms, lattice volume = 1215.855 Å³
The response gave no U.

Mean energy of the shell's filled levels (eV), polymorph S605, and the U at which r²SCAN+U meets HSE06: U in + (HSE06 − at U in) / (at U in + 1 − at U in)
element  measured from                      HSE06   at U in  at U in + 1  U (eV)
Fe       the mean of the filled S p levels  -0.638  -0.81    -1.502       2.07
V        the mean of the filled S p levels  0.682   0.86     0.698        none

U by element, polymorph S605. The U used comes from the state before the last search, as the mean over that element's sites, and the last column is how far it moves when recalculated in that search's lowest state
element  U used (eV)  from              change (eV)
Fe       2.32         matched to HSE06  -0.25
V        1.72         matched to HSE06  no usable value

Occupation-matrix control in r²SCAN+U, polymorph S605, V with 0 electrons: 1 of 1 starts converged (the shell has 1 high-spin filling), and the lowest 1 are listed. Heights are counted from the state that the search began with, which lies below them all
start           above lowest (eV an ion)  gap (eV)  moments (μB)
↑ none, ↓ none  0.0006                    0.00      S |m| 0.08 to 0.23 V |m| 1.75 to 1.89 Fe |m| 3.44 to 3.58

Occupation-matrix control in r²SCAN+U, polymorph S605, Fe with 6 electrons: 9 of 9 starts converged (the shell has 5 high-spin fillings), and the lowest 9 are listed. Heights are counted from the state that the search began with, which lies below them all
start                         above lowest (eV an ion)  gap (eV)  moments (μB)
↑ z2 xz yz xy, ↓ yz xy        0.0361                    0.00      S |m| 0.05 to 0.23 V |m| 1.80 to 1.99 Fe |m| 3.44 to 3.58
↑ z2 xz yz x2-y2 xy, ↓ yz     0.0384                    0.00      S |m| 0.05 to 0.23 V |m| 1.79 to 2.00 Fe |m| 3.45 to 3.58
↑ z2 xz yz x2-y2 xy, ↓ xz     0.0404                    0.00      S |m| 0.05 to 0.23 V |m| 1.80 to 1.99 Fe |m| 3.46 to 3.57
↑ z2 xz yz x2-y2 xy, ↓ x2-y2  0.0408                    0.00      S |m| 0.05 to 0.23 V |m| 1.80 to 2.02 Fe |m| 3.44 to 3.56
↑ z2 xz yz x2-y2 xy, ↓ xy     0.0434                    0.00      S |m| 0.05 to 0.23 V |m| 1.80 to 2.03 Fe |m| 3.46 to 3.58
↑ z2 xz yz xy, ↓ xz yz        0.0440                    0.00      S |m| 0.05 to 0.23 V |m| 1.80 to 1.95 Fe |m| 3.44 to 3.56
↑ z2 xz yz x2-y2 xy, ↓ z2     0.0445                    0.00      S |m| 0.05 to 0.23 V |m| 1.81 to 1.98 Fe |m| 3.48 to 3.56
↑ z2 xz yz, ↓ z2 xz yz        0.5515                    0.00      S |m| 0.00 to 0.11 V |m| 1.76 to 1.95 Fe |m| 0.01 to 3.47
↑ xz yz xy, ↓ xz yz xy        0.8343                    0.00      V |m| 1.80 to 2.00 Fe |m| 0.00 to 0.07

U-ramping in r²SCAN+U, polymorph S605
share of U  E (eV)        gap (eV)
0           -99017.2218   0.0
0.1         -99015.76734  0.0
0.2         -99014.43709  0.0
0.4         -99011.97318  0.0
0.6         -99009.71854  0.0
0.8         -99007.60101  0.0
1           -99005.64852  0.0

The routes to the ground state at that U, polymorph S605. Each is named for its start, which the run is free to leave. The fillings tried have the nominal charge's count of electrons, or one within an electron of it. Where none of them beat the state that the search began with, an element's lowest filling is that state's
route                          E (eV)        gap (eV)  moments (μB)
lowest of all                  -99006.37649  0.0       V +1.70,-1.89,-1.92,+1.71 Fe |m| 3.40 to 3.49
each element's lowest filling  -99005.63359  0.0       S |m| 0.05 to 0.23 V +1.79,+1.90,+1.82,+2.00 Fe |m| 3.45 to 3.58
Our code's search              -99006.37649  0.0       V +1.70,-1.89,-1.92,+1.71 Fe |m| 3.40 to 3.49
U-ramping                      -99005.64852  0.0       S |m| 0.05 to 0.23 V +1.85,+1.83,+1.82,+1.98 Fe |m| 3.47 to 3.57

Unlike fillings after relaxation of the cell and atoms in r²SCAN+U+D4, polymorph S605. The spin orders are calculated on filling 1
state                      atoms  volume (Å³ an atom)  space group  E (eV)        gap (eV)  moments (μB)
filling 1                  34     19.168               P1           -99012.15308  0.0       S |m| 0.06 to 0.20 V +1.84,+2.00,+1.84,+1.85 Fe |m| 3.54 to 3.59
filling 2 (stopped short)  34     17.88                P1           -99010.62048  0.0       S |m| 0.05 to 0.23 V +1.81,+1.97,+1.94,+1.85 Fe |m| 3.46 to 3.58
filling 3                  34     18.582               P1           -99009.16816  0.0       S |m| 0.00 to 0.12 V +1.98,+1.97,+1.82,+1.80 Fe |m| 0.01 to 3.53

The same in HSE06+D4, polymorph S605
state      E (eV)        gap (eV)  moments (μB)
filling 1  -98851.02457  0.0       S |m| 0.05 to 0.21 V +1.79,+1.91,+1.80,+1.81 Fe |m| 3.54 to 3.63
filling 3  -98847.35052  0.0       S |m| 0.01 to 0.12 V +1.97,+1.91,+1.78,+1.76 Fe |m| 0.01 to 3.56

The primitive cell to which the supercells and wavevectors below refer, and its spins, polymorph S605
a =   3.5391   0.0131   0.0232  (Å; length 3.539)
b =  -0.0225   6.3310  -0.0586  (Å; length 6.331)
c =  -0.2352  -2.0184  29.1031  (Å; length 29.174)
element  fractional position   moment (μB)
V        0.6941 0.9349 0.1992  +1.84
V        0.6981 0.7942 0.8103  +2.00
V        0.1941 0.4370 0.1991  +1.84
V        0.1973 0.2935 0.8128  +1.85
Fe       0.6959 0.9699 0.3039  +3.54
Fe       0.7066 0.7673 0.7066  +3.57
Fe       0.6977 0.0044 0.4042  +3.56
Fe       0.2084 0.5655 0.6058  +3.59
Fe       0.2020 0.5361 0.5045  +3.59
Fe       0.1958 0.4695 0.3039  +3.54
Fe       0.2065 0.2666 0.7075  +3.57
Fe       0.1979 0.5046 0.4042  +3.56
Fe       0.7087 0.0658 0.6057  +3.59
Fe       0.7017 0.0361 0.5046  +3.59

Collinear spin orders in r²SCAN+U, polymorph S605: the lowest 14 of 31, each against parallel spins in its own supercell (rows of the matrix on the primitive cell)
supercell    spins           above parallel (meV a primitive cell)  gap (eV)
100/010/001  uuuudduuddduud  -1007.702                              0.00
100/010/001  ududduududuudu  -820.178                               0.00
100/010/001  ududduuudduuud  -777.857                               0.00
100/010/001  uuuuuudduuuddu  -746.335                               0.00
100/010/001  uuudddddududdu  -639.855                               0.00
100/010/001  ududduduuududd  -637.908                               0.00
100/010/001  uduududduddddu  -634.911                               0.00
100/010/001  udududdduudddu  -622.673                               0.00
100/010/001  ududududududud  -616.218                               0.00
100/010/001  udddduuududddu  -543.075                               0.00
100/010/001  uudddduduuudud  -520.046                               0.00
100/010/001  uuddddddduuuuu  -515.500                               0.00
100/010/001  uuduuuuuuddddd  -471.100                               0.00
100/010/001  uuuuuududuudud  -469.065                               0.00

The order that is called the lowest from here on, polymorph S605
uuuudduuddduud in 100/010/001

Heisenberg fit, E = −Σ J s·s′ over pairs of unit spins within 11.75 Å, polymorph S605: 31 orders, rms energy 509.411 meV, rms miss of an order that is left out 28.635 meV
pair   distance (Å)  pairs a cell  J (meV)         error (meV)
Fe–Fe  2.92–2.95     6             -12.234         2.160
Fe–Fe  3.54–3.64     36            0.931           0.779
Fe–Fe  4.58–4.71     36            -5.328          0.386
Fe–Fe  5.05–5.14     6             -16.302         0.741
Fe–Fe  5.83–5.87     4             0.672           1.259
Fe–Fe  6.14–6.33     48            -0.518          0.692
Fe–Fe  6.81–7.00     58            -1.099          0.320
Fe–Fe  7.02–7.22     17            not determined
Fe–Fe  7.22–7.25     21            not determined
Fe–Fe  7.65–7.84     30            not determined
Fe–Fe  7.85–8.04     19            not determined
Fe–Fe  8.05–8.15     11            not determined
Fe–Fe  8.47–8.64     22            not determined
Fe–Fe  8.68–8.78     8             not determined
Fe–Fe  8.95–9.09     8             not determined
Fe–Fe  9.16–9.36     21            not determined
Fe–Fe  9.37–9.57     73            not determined
Fe–Fe  9.57–9.76     32            not determined
Fe–Fe  9.82–9.98     48            not determined
Fe–Fe  10.05–10.14   28            not determined
Fe–Fe  10.31–10.48   14            not determined
Fe–Fe  10.62–10.80   32            not determined
Fe–Fe  10.87–11.07   48            not determined
Fe–Fe  11.07–11.27   54            not determined
Fe–Fe  11.28–11.44   30            not determined
Fe–Fe  11.49–11.62   16            not determined
Fe–V   3.02–3.07     4             -16.553         2.281
Fe–V   4.62–4.80     23            -1.478          0.608
Fe–V   4.83–4.83     1             0.493           4.072
Fe–V   5.96–5.96     2             not determined
Fe–V   6.27–6.41     6             0.892           0.869
Fe–V   6.81–7.01     32            0.308           0.429
Fe–V   7.04–7.24     5             not determined
Fe–V   7.25–7.35     5             not determined
Fe–V   7.66–7.85     16            not determined
Fe–V   7.88–8.06     12            not determined
Fe–V   8.09–8.27     8             not determined
Fe–V   8.57–8.73     12            not determined
Fe–V   8.88–8.88     2             not determined
Fe–V   9.11–9.26     10            not determined
Fe–V   9.36–9.56     13            not determined
Fe–V   9.57–9.68     19            not determined
Fe–V   9.79–9.99     33            not determined
Fe–V   9.99–10.18    22            not determined
Fe–V   10.21–10.40   6             not determined
Fe–V   10.41–10.61   10            not determined
Fe–V   10.62–10.81   10            not determined
Fe–V   10.83–11.01   16            not determined
Fe–V   11.04–11.24   24            not determined
Fe–V   11.24–11.43   30            not determined
Fe–V   11.44–11.62   10            not determined
Fe–V   11.66–11.72   6             not determined
V–V    3.54–3.64     12            8.946           1.782
V–V    6.17–6.33     12            not determined
V–V    7.08–7.25     12            not determined
V–V    9.39–9.50     16            not determined
V–V    9.65–9.67     8             not determined
V–V    10.62–10.62   4             not determined
V–V    10.87–10.89   8             not determined
V–V    11.23–11.31   2             not determined

Classical Monte Carlo on the fitted couplings, without anisotropy, polymorph S605. Those that aren't determined keep the damped fit's own values. The order parameter m is the root of the spins' share in their strongest wavevector, and the other columns are the largest cell's. χ is from the net moment's mean square with nothing subtracted, so in a cell with a net moment it grows with the cell
T (K)  m, 896 spins  m, 1680 spins  m, 3584 spins  C (k_B a spin)  χ (μB/T a spin)  net moment / saturation  wavevector
47     0.758         0.765          0.697          0.89            0.0191           0.011                    0 0 0
58     0.729         0.771          0.743          1.15            0.015            0.010                    0 0 0.5
77     0.783         0.683          0.695          1.27            0.0165           0.012                    0 0 0
95.3   0.755         0.813          0.822          0.98            0.00516          0.007                    0 0 0.5
126    0.718         0.694          0.625          1.06            0.0115           0.013                    0 0 0.5
156    0.681         0.646          0.648          1.13            0.00802          0.012                    0 0 0.5
207    0.538         0.496          0.555          1.54            0.0141           0.019                    0 0 0
275    0.289         0.238          0.183          1.41            0.00406          0.011                    0 0 0
340    0.216         0.168          0.122          0.29            0.00359          0.012                    0 0.125 0
452    0.209         0.157          0.111          0.11            0.00333          0.013                    0.062 0 0
600    0.206         0.154          0.108          0.07            0.00254          0.013                    0 0.125 0

Peaks in that Monte Carlo, polymorph S605
spins  peak of m's variance (K)  maximum of smoothed C (K)  its height (k_B a spin)
896    84.8                      239                        1.87
1680   154.35                    239                        1.78
3584   152.96                    256                        1.80
peak of m's variance for 8 sets of couplings drawn from the fit's errors, each cooled through half as many temperatures, 896 spins (K): 34.36, 103.34, 35.08, 34.83, 110.88, 28.67, 21.89, 21.56
their standard deviation (K): 36.43
m at the lowest temperature (2 K), from the smallest cell to the largest: 0.869, 0.906, 0.897
the largest cell's strongest wavevector at the 46 temperatures below the peak: 0 0 0 at 24; 0 0 0.5 at 22
its highest m there: 0.937
changes of that wavevector where m > 0.7: 13.14–14.1 K, [0.0, 0.0, 0.0] to [0.0, 0.0, 0.5]; 14.1–15.13 K, [0.0, 0.0, 0.5] to [0.0, 0.0, 0.0]; 26.66–28.61 K, [0.0, 0.0, 0.0] to [0.0, 0.0, 0.5]; 43.74–50.0 K, [0.0, 0.0, 0.5] to [0.0, 0.0, 0.0]; 50.0–50.39 K, [0.0, 0.0, 0.0] to [0.0, 0.0, 0.5]; 117.78–135.68 K, [0.0, 0.0, 0.5] to [0.0, 0.0, 0.0]

The lowest order after its own relaxation in r²SCAN+U+D4, polymorph S605
state         atoms  volume (Å³ an atom)  space group  E (eV)        gap (eV)  moments (μB)
lowest order  34     18.81                P1           -99013.29438  0.0       S |m| 0.00 to 0.11 V +1.92,+1.94,+1.79,+1.79 Fe |m| 3.45 to 3.49



Our DFT code, the lowest of the runs with spin–orbit coupling, polymorph S605. Fully relativistic potentials give this energy a zero of its own.
r²SCAN+U gives a shell that isn't half full too little orbital moment, in an f shell by several times, so its orbital and total moments here are unreliable
Magnetization: |M| = 0.5030 μB,  M = (-0.2654, +0.2942, +0.3098) μB
E sigma→0 (E₀):  -98941.918374 eV
--- Hubbard shell moments (per corrected site; Tr N in electrons; μ in μ_B) ---
  shell 0 (V): Tr N=3.6000  μ_S=(-1.2176, +1.3347, +1.4299)  μ_L=(+0.0181, -0.0157, -0.0137)  μ=(-1.1995, +1.3190, +1.4161)
  shell 1 (V): Tr N=3.6045  μ_S=(-1.2257, +1.3438, +1.4394)  μ_L=(+0.0177, -0.0326, -0.0186)  μ=(-1.2079, +1.3112, +1.4209)
  shell 2 (V): Tr N=3.5462  μ_S=(-1.1244, +1.2325, +1.3203)  μ_L=(+0.0211, -0.0184, -0.0118)  μ=(-1.1033, +1.2141, +1.3085)
  shell 3 (V): Tr N=3.5463  μ_S=(-1.1244, +1.2325, +1.3201)  μ_L=(+0.0201, -0.0226, -0.0164)  μ=(-1.1044, +1.2098, +1.3037)
  shell 4 (Fe): Tr N=6.3865  μ_S=(+1.8705, -2.0500, -2.1965)  μ_L=(+0.0341, -0.0241, -0.0360)  μ=(+1.9047, -2.0742, -2.2325)
  (the other shells' lines are left out)

On the structure relaxed in HSE06+D4, polymorph S605 (34 atoms, P1, 17.812 Å³ an atom). The gaps are between the points of a coarse k-mesh, and so are upper limits
method and order          E (eV)        gap (eV)  net moment (μB)  moments (μB)
HSE06+D4, lowest order    -98842.14374  0.0       2.67             V -1.67,+0.26,+1.76,+1.70 Fe |m| 0.00 to 3.46
HSE06+D4, parallel spins  -98851.26575  0.0       48.33            S |m| 0.04 to 0.23 V +1.86,+1.94,+1.75,+1.76 Fe |m| 3.49 to 3.60
runs in which some moments turned over or changed size, to under a third, and which so ended in another state than they started in: the first row
runs in which an ion fell to a lower spin than it had in that relaxation, so that their energies don't compare spin orders: the first row

The lowest order's own cell after that relaxation, and its moments over 0.3 μB, polymorph S605
a =   3.3587   0.0112   0.0223  (Å; length 3.359)
b =  -0.0244   6.2565  -0.0522  (Å; length 6.257)
c =  -0.2275  -1.9672  28.8342  (Å; length 28.902)
element  fractional position   moment (μB)
V        0.6931 0.9236 0.1993  +1.85
V        0.7041 0.7977 0.8114  +1.84
V        0.1962 0.4215 0.1951  +1.71
V        0.1996 0.2978 0.8139  +1.71
Fe       0.6968 0.9674 0.3005  -3.42
Fe       0.7121 0.7698 0.7088  -3.43
Fe       0.6999 0.0012 0.4028  +3.43
Fe       0.2042 0.5726 0.6072  +3.44
Fe       0.2057 0.5377 0.5052  -3.44
Fe       0.2017 0.4650 0.3015  -3.44
Fe       0.1976 0.2711 0.7095  -3.47
Fe       0.2022 0.5014 0.4032  +3.43
Fe       0.7040 0.0733 0.6069  +3.44
Fe       0.6994 0.0373 0.5050  -3.43

Our DFT code, HSE06+D4, polymorph S605: the lowest order once more, with slower mixing, since none of the final hybrid runs ended in it. It is on the structure that r²SCAN+U+D4 relaxed, at 500 eV and on a 3×2×1 k-mesh
Crystal: 34 atoms, lattice volume = 639.533 Å³
Magnetization: 1.0000 μB (186.5000 up, 185.5000 down)
Absolute magnetization: 46.9545 μB (∫|ρ↑−ρ↓|, with the PAW one-centre terms)
E sigma→0 (E₀):  -98852.544731 eV
gap on that mesh (eV): 0.000
element  moment in r²SCAN+U (μB)  in HSE06 (μB)
V        +1.92                    +1.90
V        +1.94                    +1.90
V        +1.79                    +1.75
V        +1.79                    +1.75
Fe       -3.46                    -3.47
Fe       -3.47                    -3.48
Fe       +3.45                    +3.47
Fe       +3.47                    +3.49
Fe       -3.46                    -3.48
Fe       -3.47                    -3.50
Fe       -3.49                    -3.52
Fe       +3.46                    +3.48
Fe       +3.47                    +3.49
Fe       -3.46                    -3.48
this energy is below that of the earlier row "HSE06+D4, lowest order", so that run had converged to an excited state, and isn't the hybrid's ground state

### Limits

An order is the lowest only among the collinear ones that were tried, and on the one state of the open shells that they started from. Any temperature is for classical spins with fitted couplings. For an open f shell that isn't half filled, those leave out the shell's large anisotropy, and the temperature is no prediction.

## Vibrations at the zone centre, in DFT: polymorph S605 of V2Fe5Te2S8

### The relaxed cell

A calculation with spin can converge on a state that isn't the lowest. With a U, here 2.32 eV on Fe and 1.72 eV on V, several fillings of a partly filled shell can each be self-consistent too. So a single point in r²SCAN+rVV10+U came before the relaxation, on a coarse k-mesh and with scf.lower_state_search set to standard. At that setting our DFT code can try other magnetic orders of the same cell and keep a lower one. It doesn't always try any, and no setting proves that a state is the lowest.

That run ended at an energy of -98979.5650 eV, with a net moment of 0.67 μB in its cell. The magnetic atoms kept the relative signs that they started with. The relaxed cell has a net moment of 0.78 μB, with opposed moments (4 V and 4 Fe up, 6 Fe down). The table has each atom that was given a starting moment or ended either run with at least 0.3 μB. These moments needn't add up to the cell's.

| Atom | Start (μB) | After the single point (μB) | Relaxed (μB) |
|---|---:|---:|---:|
| V1 | 1.86 | 1.94 | 1.97 |
| V2 | 1.86 | 1.95 | 1.97 |
| V3 | 1.86 | 1.79 | 1.79 |
| V4 | 1.86 | 1.79 | 1.79 |
| Fe1 | -3.47 | -3.46 | -3.46 |
| Fe2 | -3.47 | -3.47 | -3.47 |
| Fe3 | 3.46 | 3.46 | 3.45 |
| Fe4 | 3.46 | 3.47 | 3.46 |
| Fe5 | -3.47 | -3.46 | -3.45 |
| Fe6 | -3.47 | -3.47 | -3.47 |
| Fe7 | -3.47 | -3.49 | -3.47 |
| Fe8 | 3.46 | 3.46 | 3.45 |
| Fe9 | 3.46 | 3.47 | 3.45 |
| Fe10 | -3.47 | -3.46 | -3.45 |

Frequencies are curvatures of the energy at its minimum, and a low one moves a lot with a small error in the structure. So the cell and the atoms were relaxed again with the settings that give the forces: r²SCAN+rVV10 with a Hubbard U of 2.32 eV on Fe and 1.72 eV on V in our DFT code, with projector-augmented waves up to 500 eV and a mesh of 10×6×2 k-points through Γ. All the runs here are without spin–orbit coupling. Our DFT code's steps follow, between which the energy can also shift slightly as the basis follows the cell. The aim was forces under 0.004 eV/Å and stresses under 0.01 GPa.

| Step | Energy above the lowest (meV/atom) | Largest force component (eV/Å) | Pressure (GPa) |
| --- | --- | --- | --- |
| 1 | 1.421 | 0.3239 | 0.039 |
| 2 | 0.316 | 0.1244 | -0.035 |
| 3 | 0.044 | 0.0442 | -0.054 |
| 4 | 0.013 | 0.0256 | 0.067 |
| 5 | 0.003 | 0.0105 | -0.004 |
| 6 | 0.000 | 0.0027 | 0.000 |
| 7 | 0.051 | 0.0027 | -0.002 |

The volume went from 18.810 to 18.708 Å³ per atom. The total energy at rest is -2911.1677 eV per atom, which compares only with runs of the same build and settings and the same U. The space group is P1 and the point group 1. The primitive cell that it returned, averaged over that symmetry, has these vectors, as rows in Å. They fix the Cartesian axes x, y and z of every tensor below:

```
 3.4924   0.0006  -0.0008
-0.0026   6.2659   0.0054
-0.1007  -2.0782  29.0655
```

| Atom | Fractional coordinates in the primitive cell | Moment (μB) |
| --- | --- | --- |
| S1 | 0.69546 0.58544 0.15432 | -0.09 |
| S2 | 0.70445 0.48519 0.85566 | -0.09 |
| S3 | 0.19248 0.78390 0.25110 | -0.10 |
| S4 | 0.20816 0.62031 0.75892 | -0.10 |
| S5 | 0.68373 0.64876 0.35226 | -0.01 |
| S6 | 0.71628 0.42000 0.65781 | -0.01 |
| S7 | 0.18430 0.85344 0.45403 | 0.00 |
| S8 | 0.68622 0.71485 0.55587 | 0.00 |
| S9 | 0.19462 0.08583 0.15488 | -0.09 |
| S10 | 0.20525 0.98533 0.85516 | -0.09 |
| S11 | 0.70470 0.28642 0.25089 | -0.10 |
| S12 | 0.69512 0.12282 0.75907 | -0.10 |
| S13 | 0.21180 0.14868 0.35242 | 0.00 |
| S14 | 0.19077 0.91909 0.65761 | 0.00 |
| S15 | 0.71513 0.35353 0.45418 | 0.00 |
| S16 | 0.21826 0.21502 0.55602 | 0.00 |
| V1 | 0.69532 0.93071 0.19824 | 1.97 |
| V2 | 0.70480 0.80176 0.81175 | 1.97 |
| V3 | 0.19715 0.42968 0.19522 | 1.79 |
| V4 | 0.20241 0.30257 0.81476 | 1.79 |
| Fe1 | 0.69719 0.96845 0.30110 | -3.46 |
| Fe2 | 0.70664 0.77175 0.70890 | -3.47 |
| Fe3 | 0.69838 0.00158 0.40321 | 3.45 |
| Fe4 | 0.19895 0.56779 0.60683 | 3.46 |
| Fe5 | 0.20063 0.53444 0.50502 | -3.45 |
| Fe6 | 0.19963 0.46786 0.30142 | -3.47 |
| Fe7 | 0.19981 0.27133 0.70859 | -3.47 |
| Fe8 | 0.19899 0.50083 0.40321 | 3.45 |
| Fe9 | 0.70667 0.06766 0.60698 | 3.45 |
| Fe10 | 0.70151 0.03432 0.50504 | -3.45 |
| Te1 | 0.21184 0.79309 0.05153 | 0.00 |
| Te2 | 0.20920 0.76293 0.95831 | 0.00 |
| Te3 | 0.20957 0.24898 0.95830 | 0.00 |
| Te4 | 0.21220 0.27938 0.05159 | 0.00 |

The spins are collinear and not all parallel, with 0.8 μB in the cell: opposed moments (4 V and 4 Fe up, 6 Fe down); started from the lowest order of the magnetic calculations.

The U is the same as in the magnetic calculations, where it is matched to HSE06 but marked as unsettled. A U belongs to its program's projectors, so this one is our DFT code's alone.

The tensors are averaged over the crystal's symmetry without its spins, which this order may break slightly.

On the 10×6×2 k-mesh, r²SCAN+rVV10+U gives this structure no gap. The levels are filled as a metal's, with a Gaussian smearing of 0.05 eV, and the frequencies can depend on both that width and the mesh. The response to an electric field wasn't calculated, as that is done here only for gaps above 0.3 eV.

### Displaced cells and force constants

Each atom that symmetry doesn't relate to an earlier one was moved by 0.015 Å, in as many directions as its site's symmetry needs, and in both senses unless symmetry turns one into the other. That takes 204 cells, where there would be 204 without symmetry. Our DFT code returned these energies in eV (at zero smearing) and forces along x, y and z in eV/Å, with the shifts in Å:

```
at rest; energy -98979.700683
S1 0.00014 0.00031 0.00029
S2 0.00033 -0.00008 0.00073
S3 -0.00033 0.00020 -0.00074
S4 -0.00040 0.00022 0.00187
S5 -0.00049 0.00012 0.00061
S6 -0.00163 -0.00155 -0.00007
S7 -0.00014 -0.00032 0.00001
S8 0.00135 0.00076 0.00002
S9 0.00027 -0.00019 -0.00142
S10 -0.00018 0.00050 0.00136
S11 0.00026 -0.00072 -0.00127
S12 0.00021 -0.00045 0.00099
S13 0.00075 0.00034 0.00036
S14 0.00210 0.00007 -0.00091
S15 -0.00005 -0.00020 0.00041
S16 -0.00098 0.00040 0.00078
V1 0.00016 -0.00002 0.00087
V2 0.00063 0.00032 -0.00093
V3 0.00002 0.00093 0.00083
V4 0.00155 0.00211 0.00026
Fe1 0.00044 -0.00046 -0.00056
Fe2 -0.00069 -0.00030 0.00028
Fe3 -0.00064 -0.00010 0.00012
Fe4 0.00090 0.00062 0.00028
Fe5 -0.00039 -0.00042 -0.00074
Fe6 -0.00048 -0.00026 -0.00036
Fe7 -0.00145 -0.00099 -0.00263
Fe8 0.00066 -0.00007 -0.00012
Fe9 -0.00171 0.00036 0.00010
Fe10 0.00049 -0.00081 -0.00019
Te1 -0.00019 0.00061 -0.00034
Te2 -0.00006 0.00046 0.00058
Te3 -0.00015 -0.00047 0.00027
Te4 -0.00025 -0.00092 -0.00073

S1 moved by 0.01500 0.00000 0.00000; energy -98979.699842
S1 -0.11226 0.00155 -0.00161
S2 0.00036 -0.00008 0.00076
S3 0.00682 0.00093 -0.00022
S4 -0.00041 0.00021 0.00181
S5 -0.00050 -0.00006 0.00059
S6 -0.00163 -0.00155 -0.00012
S7 -0.00016 -0.00030 -0.00005
S8 0.00135 0.00077 -0.00002
S9 0.00127 -0.00072 -0.00165
S10 -0.00024 0.00052 0.00143
S11 0.00231 -0.00023 -0.00160
S12 0.00020 -0.00046 0.00095
S13 0.00092 0.00026 0.00033
S14 0.00210 0.00008 -0.00095
S15 -0.00004 -0.00019 0.00039
S16 -0.00098 0.00040 0.00074
V1 0.01720 -0.00075 0.00034
V2 0.00066 0.00033 -0.00096
V3 0.08474 -0.00006 0.00371
V4 0.00155 0.00211 0.00027
Fe1 0.00021 -0.00083 -0.00042
Fe2 -0.00070 -0.00032 0.00035
Fe3 -0.00066 -0.00009 0.00018
Fe4 0.00089 0.00061 0.00032
Fe5 -0.00039 -0.00043 -0.00071
Fe6 -0.00067 0.00008 -0.00120
Fe7 -0.00144 -0.00099 -0.00257
Fe8 0.00063 -0.00008 -0.00006
Fe9 -0.00171 0.00036 0.00014
Fe10 0.00048 -0.00080 -0.00015
Te1 -0.00064 0.00094 -0.00035
Te2 0.00070 0.00041 0.00066
Te3 0.00033 -0.00045 0.00025
Te4 -0.00029 -0.00116 -0.00057

S1 moved by -0.01500 0.00000 0.00000; energy -98979.699838
S1 0.11261 0.00210 -0.00128
S2 0.00030 -0.00007 0.00069
S3 -0.00748 -0.00058 -0.00127
S4 -0.00039 0.00024 0.00193
S5 -0.00048 0.00030 0.00069
S6 -0.00162 -0.00156 -0.00001
S7 -0.00012 -0.00034 0.00011
S8 0.00135 0.00076 0.00009
S9 -0.00073 0.00031 -0.00136
S10 -0.00013 0.00048 0.00129
S11 -0.00176 -0.00135 -0.00099
S12 0.00021 -0.00045 0.00103
S13 0.00058 0.00040 0.00043
S14 0.00209 0.00006 -0.00085
S15 -0.00006 -0.00022 0.00045
S16 -0.00098 0.00040 0.00084
V1 -0.01693 0.00091 0.00136
V2 0.00061 0.00032 -0.00090
V3 -0.08482 -0.00107 0.00148
V4 0.00155 0.00212 0.00025
Fe1 0.00069 -0.00006 -0.00062
Fe2 -0.00069 -0.00028 0.00020
Fe3 -0.00063 -0.00011 0.00004
Fe4 0.00090 0.00063 0.00021
Fe5 -0.00040 -0.00041 -0.00080
Fe6 -0.00028 -0.00067 0.00051
Fe7 -0.00147 -0.00099 -0.00270
Fe8 0.00068 -0.00004 -0.00018
Fe9 -0.00172 0.00036 0.00003
Fe10 0.00050 -0.00082 -0.00026
Te1 0.00026 0.00032 -0.00029
Te2 -0.00081 0.00049 0.00045
Te3 -0.00063 -0.00047 0.00028
Te4 -0.00022 -0.00071 -0.00087

S1 moved by -0.00001 0.01500 0.00001; energy -98979.699657
S1 -0.00008 -0.13698 0.01413
S2 0.00033 -0.00017 0.00073
S3 -0.00055 0.00146 0.00444
S4 -0.00042 0.00009 0.00120
S5 -0.00051 -0.00010 0.00061
S6 -0.00164 -0.00151 -0.00066
S7 -0.00014 -0.00021 -0.00055
S8 0.00134 0.00075 -0.00058
S9 0.00022 0.01831 -0.00083
S10 -0.00019 0.00093 0.00155
S11 0.00030 0.00526 -0.00899
S12 0.00017 -0.00048 0.00054
S13 0.00090 0.00092 -0.00113
S14 0.00211 0.00015 -0.00152
S15 -0.00005 -0.00033 -0.00015
S16 -0.00097 0.00040 0.00018
V1 0.00021 0.04947 0.02618
V2 0.00064 0.00040 -0.00067
V3 0.00001 0.06123 -0.03452
V4 0.00154 0.00208 0.00051
Fe1 0.00021 -0.00224 -0.00059
Fe2 -0.00076 -0.00045 0.00098
Fe3 -0.00054 -0.00041 0.00069
Fe4 0.00083 0.00058 0.00088
Fe5 -0.00030 -0.00040 -0.00016
Fe6 -0.00001 0.00147 -0.00020
Fe7 -0.00135 -0.00096 -0.00205
Fe8 0.00060 0.00006 0.00032
Fe9 -0.00163 0.00032 0.00069
Fe10 0.00040 -0.00076 0.00042
Te1 -0.00017 -0.00062 -0.00089
Te2 -0.00011 0.00092 -0.00012
Te3 -0.00007 -0.00018 0.00030
Te4 -0.00031 0.00097 -0.00076

S1 moved by 0.00001 -0.01500 -0.00001; energy -98979.699666
S1 0.00035 0.13545 -0.01721
S2 0.00033 0.00002 0.00073
S3 -0.00013 -0.00111 -0.00592
S4 -0.00038 0.00034 0.00252
S5 -0.00046 0.00034 0.00063
S6 -0.00162 -0.00160 0.00051
S7 -0.00014 -0.00043 0.00059
S8 0.00136 0.00078 0.00063
S9 0.00032 -0.01886 -0.00174
S10 -0.00017 0.00007 0.00118
S11 0.00022 -0.00663 0.00657
S12 0.00024 -0.00043 0.00143
S13 0.00061 -0.00027 0.00184
S14 0.00208 0.00000 -0.00030
S15 -0.00006 -0.00009 0.00098
S16 -0.00099 0.00039 0.00138
V1 0.00010 -0.04668 -0.02268
V2 0.00062 0.00025 -0.00117
V3 0.00004 -0.05988 0.03768
V4 0.00156 0.00214 0.00001
Fe1 0.00067 0.00136 -0.00045
Fe2 -0.00062 -0.00016 -0.00041
Fe3 -0.00075 0.00020 -0.00047
Fe4 0.00097 0.00066 -0.00032
Fe5 -0.00048 -0.00043 -0.00133
Fe6 -0.00093 -0.00205 -0.00057
Fe7 -0.00156 -0.00102 -0.00321
Fe8 0.00072 -0.00018 -0.00057
Fe9 -0.00180 0.00039 -0.00050
Fe10 0.00058 -0.00085 -0.00081
Te1 -0.00021 0.00179 0.00024
Te2 0.00000 -0.00001 0.00125
Te3 -0.00023 -0.00073 0.00024
Te4 -0.00018 -0.00277 -0.00076

S1 moved by -0.00005 -0.00107 0.01496; energy -98979.699781
S1 0.00034 0.02615 -0.11798
S2 0.00033 -0.00007 0.00156
S3 -0.00011 0.00851 0.00788
S4 -0.00047 -0.00004 0.00182
S5 -0.00053 -0.00035 0.00156
S6 -0.00165 -0.00153 0.00015
S7 -0.00007 -0.00024 0.00038
S8 0.00136 0.00077 0.00037
S9 0.00011 -0.00780 -0.00875
S10 -0.00017 0.00063 0.00311
S11 0.00057 -0.00718 0.00812
S12 0.00020 -0.00055 0.00137
S13 0.00126 0.00027 0.00092
S14 0.00216 0.00016 -0.00062
S15 0.00011 -0.00016 0.00046
S16 -0.00096 0.00043 0.00100
V1 0.00019 0.02749 0.03088
V2 0.00062 0.00029 -0.00156
V3 -0.00136 -0.04818 0.07050
V4 0.00153 0.00226 -0.00038
Fe1 0.00063 0.00113 0.00011
Fe2 -0.00066 -0.00046 0.00019
Fe3 -0.00078 -0.00009 -0.00030
Fe4 0.00095 0.00062 0.00002
Fe5 -0.00044 -0.00032 -0.00104
Fe6 -0.00078 0.00009 0.00141
Fe7 -0.00144 -0.00089 -0.00267
Fe8 0.00073 0.00000 0.00012
Fe9 -0.00175 0.00037 -0.00015
Fe10 0.00052 -0.00093 -0.00047
Te1 -0.00017 0.00096 0.00102
Te2 0.00005 -0.00153 0.00086
Te3 -0.00008 0.00133 -0.00045
Te4 -0.00023 -0.00111 0.00058

S1 moved by 0.00005 0.00107 -0.01496; energy -98979.699796
S1 -0.00009 -0.02478 0.11765
S2 0.00033 -0.00008 -0.00014
S3 -0.00054 -0.00807 -0.00919
S4 -0.00033 0.00049 0.00191
S5 -0.00041 0.00059 -0.00029
S6 -0.00160 -0.00157 -0.00030
S7 -0.00021 -0.00039 -0.00034
S8 0.00134 0.00076 -0.00031
S9 0.00044 0.00744 0.00588
S10 -0.00019 0.00036 -0.00043
S11 -0.00007 0.00562 -0.01057
S12 0.00022 -0.00035 0.00060
S13 0.00023 0.00042 -0.00019
S14 0.00203 -0.00001 -0.00120
S15 -0.00022 -0.00025 0.00035
S16 -0.00100 0.00037 0.00056
V1 0.00010 -0.02663 -0.02892
V2 0.00064 0.00036 -0.00026
V3 0.00141 0.04845 -0.06826
V4 0.00157 0.00196 0.00092
Fe1 0.00025 -0.00206 -0.00122
Fe2 -0.00073 -0.00014 0.00036
Fe3 -0.00051 -0.00013 0.00054
Fe4 0.00085 0.00062 0.00054
Fe5 -0.00034 -0.00051 -0.00045
Fe6 -0.00018 -0.00066 -0.00216
Fe7 -0.00147 -0.00110 -0.00259
Fe8 0.00058 -0.00011 -0.00035
Fe9 -0.00168 0.00034 0.00034
Fe10 0.00046 -0.00068 0.00008
Te1 -0.00021 0.00025 -0.00168
Te2 -0.00017 0.00245 0.00020
Te3 -0.00022 -0.00226 0.00093
Te4 -0.00027 -0.00070 -0.00202

S2 moved by 0.01500 0.00000 0.00000; energy -98979.699848
S1 0.00017 0.00032 0.00029
S2 -0.11195 0.00180 0.00261
S3 -0.00034 0.00020 -0.00079
S4 0.00673 -0.00056 0.00244
S5 -0.00049 0.00012 0.00056
S6 -0.00162 -0.00143 -0.00012
S7 -0.00014 -0.00032 -0.00004
S8 0.00137 0.00078 -0.00005
S9 0.00022 -0.00021 -0.00143
S10 0.00085 0.00086 0.00131
S11 0.00025 -0.00073 -0.00132
S12 0.00224 -0.00104 0.00082
S13 0.00075 0.00034 0.00031
S14 0.00222 0.00001 -0.00096
S15 -0.00006 -0.00020 0.00036
S16 -0.00101 0.00038 0.00073
V1 0.00018 -0.00001 0.00086
V2 0.01773 0.00114 -0.00135
V3 0.00002 0.00094 0.00087
V4 0.08614 0.00015 -0.00044
Fe1 0.00043 -0.00045 -0.00049
Fe2 -0.00100 0.00011 0.00031
Fe3 -0.00063 -0.00011 0.00017
Fe4 0.00091 0.00064 0.00035
Fe5 -0.00039 -0.00041 -0.00068
Fe6 -0.00047 -0.00026 -0.00032
Fe7 -0.00168 -0.00123 -0.00372
Fe8 0.00065 -0.00007 -0.00006
Fe9 -0.00167 0.00038 0.00017
Fe10 0.00049 -0.00081 -0.00014
Te1 0.00056 0.00062 -0.00032
Te2 -0.00051 0.00036 0.00056
Te3 -0.00019 -0.00040 0.00029
Te4 0.00026 -0.00091 -0.00075

S2 moved by -0.01500 0.00000 0.00000; energy -98979.699835
S1 0.00011 0.00031 0.00029
S2 0.11253 0.00104 0.00230
S3 -0.00032 0.00020 -0.00071
S4 -0.00753 0.00096 0.00133
S5 -0.00049 0.00012 0.00065
S6 -0.00161 -0.00167 -0.00004
S7 -0.00014 -0.00032 0.00005
S8 0.00133 0.00074 0.00007
S9 0.00032 -0.00017 -0.00141
S10 -0.00121 0.00011 0.00157
S11 0.00027 -0.00073 -0.00124
S12 -0.00185 0.00002 0.00121
S13 0.00075 0.00034 0.00040
S14 0.00196 0.00009 -0.00090
S15 -0.00005 -0.00020 0.00045
S16 -0.00095 0.00042 0.00081
V1 0.00014 -0.00002 0.00087
V2 -0.01643 -0.00032 -0.00048
V3 0.00002 0.00092 0.00081
V4 -0.08293 0.00112 -0.00248
Fe1 0.00045 -0.00046 -0.00060
Fe2 -0.00040 -0.00068 0.00017
Fe3 -0.00065 -0.00010 0.00008
Fe4 0.00088 0.00062 0.00022
Fe5 -0.00040 -0.00043 -0.00078
Fe6 -0.00048 -0.00027 -0.00040
Fe7 -0.00126 -0.00079 -0.00167
Fe8 0.00066 -0.00006 -0.00016
Fe9 -0.00176 0.00032 0.00004
Fe10 0.00049 -0.00081 -0.00022
Te1 -0.00094 0.00058 -0.00031
Te2 0.00039 0.00059 0.00056
Te3 -0.00011 -0.00057 0.00024
Te4 -0.00075 -0.00091 -0.00071

S2 moved by -0.00001 0.01500 0.00001; energy -98979.699652
S1 0.00013 0.00022 0.00029
S2 0.00077 -0.13742 -0.01330
S3 -0.00033 0.00008 -0.00011
S4 -0.00013 0.00159 -0.00325
S5 -0.00049 0.00012 0.00118
S6 -0.00158 -0.00190 -0.00018
S7 -0.00015 -0.00034 0.00062
S8 0.00134 0.00086 0.00074
S9 0.00029 0.00026 -0.00162
S10 -0.00011 0.01914 0.00098
S11 0.00030 -0.00073 -0.00084
S12 0.00029 0.00564 0.00867
S13 0.00073 0.00036 0.00096
S14 0.00194 0.00036 0.00060
S15 -0.00006 -0.00018 0.00103
S16 -0.00101 0.00031 0.00129
V1 0.00014 0.00003 0.00064
V2 0.00053 0.04984 -0.02648
V3 0.00003 0.00090 0.00055
V4 0.00134 0.06221 0.03591
Fe1 0.00052 -0.00060 -0.00125
Fe2 -0.00048 -0.00204 0.00038
Fe3 -0.00073 -0.00006 -0.00047
Fe4 0.00092 0.00039 -0.00020
Fe5 -0.00049 -0.00049 -0.00136
Fe6 -0.00057 -0.00023 -0.00090
Fe7 -0.00200 0.00067 -0.00279
Fe8 0.00075 -0.00004 -0.00072
Fe9 -0.00179 0.00077 -0.00057
Fe10 0.00058 -0.00080 -0.00079
Te1 -0.00020 0.00109 0.00036
Te2 -0.00005 -0.00076 0.00113
Te3 -0.00015 0.00141 0.00026
Te4 -0.00026 -0.00065 -0.00076

S2 moved by 0.00001 -0.01500 -0.00001; energy -98979.699670
S1 0.00014 0.00041 0.00029
S2 -0.00012 0.13508 0.01841
S3 -0.00033 0.00031 -0.00137
S4 -0.00064 -0.00119 0.00701
S5 -0.00049 0.00011 0.00004
S6 -0.00167 -0.00121 0.00003
S7 -0.00013 -0.00030 -0.00059
S8 0.00136 0.00067 -0.00070
S9 0.00025 -0.00063 -0.00123
S10 -0.00025 -0.01830 0.00149
S11 0.00023 -0.00072 -0.00171
S12 0.00014 -0.00645 -0.00682
S13 0.00076 0.00032 -0.00025
S14 0.00224 -0.00025 -0.00243
S15 -0.00005 -0.00023 -0.00020
S16 -0.00096 0.00049 0.00026
V1 0.00017 -0.00007 0.00108
V2 0.00073 -0.04637 0.02280
V3 0.00002 0.00096 0.00111
V4 0.00176 -0.05848 -0.03682
Fe1 0.00036 -0.00032 0.00014
Fe2 -0.00090 0.00147 0.00011
Fe3 -0.00055 -0.00015 0.00071
Fe4 0.00087 0.00086 0.00076
Fe5 -0.00029 -0.00035 -0.00012
Fe6 -0.00038 -0.00029 0.00018
Fe7 -0.00094 -0.00269 -0.00247
Fe8 0.00057 -0.00009 0.00049
Fe9 -0.00163 -0.00006 0.00077
Fe10 0.00040 -0.00081 0.00041
Te1 -0.00018 0.00013 -0.00100
Te2 -0.00006 0.00162 0.00000
Te3 -0.00016 -0.00232 0.00035
Te4 -0.00024 -0.00117 -0.00070

S2 moved by -0.00005 -0.00107 0.01496; energy -98979.699849
S1 0.00017 0.00033 0.00116
S2 0.00083 -0.00624 -0.11426
S3 -0.00038 0.00049 -0.00082
S4 -0.00034 -0.00836 0.01030
S5 -0.00047 0.00012 0.00081
S6 -0.00220 -0.00070 0.00003
S7 -0.00013 -0.00034 0.00021
S8 0.00132 0.00089 0.00030
S9 0.00024 -0.00046 0.00039
S10 -0.00031 0.00543 -0.00567
S11 0.00024 -0.00065 -0.00091
S12 0.00045 0.00472 0.00885
S13 0.00081 0.00030 0.00052
S14 0.00272 0.00067 -0.00023
S15 -0.00004 -0.00019 0.00060
S16 -0.00098 0.00028 0.00101
V1 0.00016 0.00004 0.00022
V2 0.00067 -0.03234 0.03219
V3 0.00000 0.00076 0.00034
V4 -0.00003 0.04075 0.06318
Fe1 0.00046 -0.00028 -0.00057
Fe2 -0.00055 -0.00162 0.00121
Fe3 -0.00068 -0.00011 -0.00008
Fe4 0.00109 0.00017 0.00029
Fe5 -0.00042 -0.00045 -0.00095
Fe6 -0.00051 -0.00042 -0.00048
Fe7 -0.00101 -0.00218 0.00105
Fe8 0.00068 -0.00003 -0.00031
Fe9 -0.00166 0.00077 0.00000
Fe10 0.00052 -0.00082 -0.00036
Te1 -0.00021 0.00256 -0.00004
Te2 -0.00004 0.00027 0.00177
Te3 -0.00014 -0.00059 0.00158
Te4 -0.00025 -0.00276 -0.00137

S2 moved by 0.00005 0.00107 -0.01496; energy -98979.699798
S1 0.00010 0.00031 -0.00055
S2 -0.00014 0.00578 0.11648
S3 -0.00029 -0.00009 -0.00066
S4 -0.00045 0.00884 -0.00674
S5 -0.00051 0.00012 0.00041
S6 -0.00107 -0.00242 -0.00021
S7 -0.00015 -0.00030 -0.00018
S8 0.00138 0.00064 -0.00026
S9 0.00030 0.00006 -0.00319
S10 -0.00006 -0.00449 0.00843
S11 0.00028 -0.00079 -0.00163
S12 0.00006 -0.00560 -0.00682
S13 0.00068 0.00037 0.00020
S14 0.00142 -0.00051 -0.00159
S15 -0.00007 -0.00021 0.00023
S16 -0.00098 0.00051 0.00053
V1 0.00016 -0.00007 0.00147
V2 0.00062 0.03447 -0.03461
V3 0.00004 0.00110 0.00131
V4 0.00316 -0.03764 -0.06260
Fe1 0.00042 -0.00063 -0.00054
Fe2 -0.00084 0.00097 -0.00069
Fe3 -0.00061 -0.00009 0.00032
Fe4 0.00070 0.00107 0.00027
Fe5 -0.00037 -0.00039 -0.00054
Fe6 -0.00044 -0.00011 -0.00025
Fe7 -0.00199 0.00019 -0.00656
Fe8 0.00063 -0.00010 0.00007
Fe9 -0.00179 -0.00007 0.00016
Fe10 0.00045 -0.00079 -0.00003
Te1 -0.00017 -0.00135 -0.00054
Te2 -0.00007 0.00063 -0.00063
Te3 -0.00016 -0.00033 -0.00105
Te4 -0.00024 0.00093 -0.00003

S3 moved by 0.01500 0.00000 0.00000; energy -98979.699945
S1 0.00730 0.00012 0.00048
S2 0.00032 -0.00008 0.00069
S3 -0.09829 0.00182 -0.00329
S4 -0.00039 0.00024 0.00181
S5 0.00667 0.00152 0.00104
S6 -0.00163 -0.00155 -0.00015
S7 -0.00006 -0.00047 -0.00014
S8 0.00135 0.00079 -0.00012
S9 0.00075 0.00014 -0.00220
S10 -0.00019 0.00051 0.00128
S11 0.00950 -0.00165 -0.00007
S12 0.00021 -0.00043 0.00093
S13 -0.00195 0.00098 0.00101
S14 0.00208 0.00006 -0.00101
S15 -0.00030 -0.00019 0.00051
S16 -0.00100 0.00039 0.00074
V1 0.03614 -0.00119 0.00300
V2 0.00062 0.00032 -0.00090
V3 0.00890 0.00127 0.00059
V4 0.00156 0.00209 0.00035
Fe1 0.03004 -0.00032 -0.00098
Fe2 -0.00071 -0.00032 0.00037
Fe3 -0.00037 -0.00010 0.00044
Fe4 0.00088 0.00060 0.00036
Fe5 -0.00036 -0.00050 -0.00061
Fe6 0.00251 -0.00198 -0.00164
Fe7 -0.00145 -0.00099 -0.00259
Fe8 -0.00024 -0.00040 0.00006
Fe9 -0.00170 0.00037 0.00019
Fe10 0.00046 -0.00072 -0.00014
Te1 -0.00024 0.00074 -0.00021
Te2 -0.00002 0.00049 0.00054
Te3 -0.00010 -0.00049 0.00023
Te4 -0.00027 -0.00107 -0.00056

S3 moved by -0.01500 0.00000 0.00000; energy -98979.699953
S1 -0.00699 0.00054 0.00003
S2 0.00034 -0.00008 0.00078
S3 0.09755 -0.00361 0.00214
S4 -0.00041 0.00019 0.00186
S5 -0.00763 -0.00135 0.00024
S6 -0.00163 -0.00155 -0.00005
S7 -0.00022 -0.00017 0.00012
S8 0.00135 0.00074 0.00012
S9 -0.00027 -0.00049 -0.00048
S10 -0.00018 0.00052 0.00149
S11 -0.00898 0.00020 -0.00253
S12 0.00020 -0.00047 0.00101
S13 0.00339 -0.00032 -0.00041
S14 0.00211 0.00009 -0.00086
S15 0.00020 -0.00023 0.00027
S16 -0.00095 0.00041 0.00076
V1 -0.03576 0.00236 -0.00328
V2 0.00064 0.00033 -0.00097
V3 -0.00881 0.00037 0.00106
V4 0.00154 0.00212 0.00019
Fe1 -0.02915 0.00069 0.00165
Fe2 -0.00069 -0.00031 0.00026
Fe3 -0.00091 -0.00013 -0.00015
Fe4 0.00091 0.00064 0.00025
Fe5 -0.00042 -0.00034 -0.00083
Fe6 -0.00344 0.00142 0.00091
Fe7 -0.00145 -0.00099 -0.00261
Fe8 0.00154 0.00026 -0.00025
Fe9 -0.00172 0.00034 0.00006
Fe10 0.00051 -0.00089 -0.00019
Te1 -0.00014 0.00043 -0.00052
Te2 -0.00010 0.00040 0.00062
Te3 -0.00020 -0.00043 0.00032
Te4 -0.00022 -0.00070 -0.00099

S3 moved by -0.00001 0.01500 0.00001; energy -98979.699797
S1 0.00087 0.00160 0.00870
S2 0.00033 -0.00019 0.00100
S3 0.00242 -0.11942 0.00745
S4 -0.00044 0.00015 0.00133
S5 -0.00065 0.00046 -0.01020
S6 -0.00167 -0.00151 -0.00059
S7 -0.00020 -0.00091 -0.00096
S8 0.00134 0.00085 -0.00051
S9 -0.00054 0.00555 -0.00842
S10 -0.00019 0.00085 0.00218
S11 0.00027 0.03577 -0.00263
S12 0.00016 -0.00048 0.00060
S13 0.00223 0.00540 0.00842
S14 0.00212 0.00016 -0.00144
S15 -0.00014 0.00038 0.00071
S16 -0.00097 0.00026 0.00022
V1 -0.00051 0.03162 -0.01723
V2 0.00066 0.00027 -0.00151
V3 -0.00017 0.00560 0.01060
V4 0.00153 0.00204 0.00036
Fe1 -0.00011 0.01861 0.01612
Fe2 -0.00076 -0.00049 0.00103
Fe3 -0.00095 0.00182 -0.00041
Fe4 0.00083 0.00059 0.00076
Fe5 -0.00034 -0.00064 -0.00022
Fe6 -0.00239 0.01623 -0.01288
Fe7 -0.00134 -0.00099 -0.00203
Fe8 0.00050 -0.00295 0.00067
Fe9 -0.00163 0.00033 0.00062
Fe10 0.00040 -0.00059 0.00047
Te1 -0.00019 0.00027 -0.00170
Te2 -0.00005 0.00022 0.00080
Te3 -0.00015 -0.00011 0.00014
Te4 -0.00027 -0.00076 -0.00145

S3 moved by 0.00001 -0.01500 -0.00001; energy -98979.699765
S1 -0.00063 -0.00095 -0.00812
S2 0.00033 0.00004 0.00044
S3 -0.00313 0.12112 -0.00916
S4 -0.00036 0.00029 0.00240
S5 -0.00024 -0.00019 0.01154
S6 -0.00159 -0.00159 0.00045
S7 -0.00008 0.00029 0.00101
S8 0.00136 0.00068 0.00058
S9 0.00109 -0.00603 0.00544
S10 -0.00017 0.00014 0.00053
S11 0.00012 -0.03728 -0.00002
S12 0.00025 -0.00043 0.00138
S13 -0.00067 -0.00472 -0.00762
S14 0.00207 -0.00001 -0.00037
S15 0.00005 -0.00079 0.00010
S16 -0.00098 0.00054 0.00135
V1 0.00076 -0.03141 0.01837
V2 0.00060 0.00038 -0.00033
V3 0.00027 -0.00437 -0.00987
V4 0.00157 0.00218 0.00017
Fe1 0.00106 -0.01939 -0.01665
Fe2 -0.00063 -0.00011 -0.00048
Fe3 -0.00035 -0.00205 0.00065
Fe4 0.00096 0.00065 -0.00022
Fe5 -0.00045 -0.00019 -0.00128
Fe6 0.00145 -0.01776 0.01333
Fe7 -0.00158 -0.00099 -0.00324
Fe8 0.00081 0.00286 -0.00087
Fe9 -0.00180 0.00039 -0.00044
Fe10 0.00058 -0.00103 -0.00087
Te1 -0.00019 0.00096 0.00106
Te2 -0.00007 0.00070 0.00034
Te3 -0.00016 -0.00083 0.00039
Te4 -0.00022 -0.00108 0.00001

S3 moved by -0.00005 -0.00107 0.01496; energy -98979.699777
S1 0.00058 0.00536 0.00848
S2 0.00029 0.00056 0.00067
S3 -0.00282 0.01671 -0.11764
S4 -0.00034 0.00071 0.00628
S5 -0.00115 -0.00993 0.01813
S6 -0.00155 -0.00189 0.00443
S7 -0.00010 0.00027 0.00434
S8 0.00144 0.00076 0.00461
S9 -0.00021 -0.00620 0.00807
S10 -0.00012 -0.00143 0.00026
S11 -0.00031 -0.00335 -0.01451
S12 0.00045 -0.00053 0.00453
S13 0.00155 0.00856 0.00825
S14 0.00209 -0.00047 0.00381
S15 0.00002 -0.00103 0.00526
S16 -0.00096 0.00038 0.00545
V1 0.00320 -0.01818 0.03941
V2 0.00049 0.00009 -0.00064
V3 -0.00019 0.00355 0.01822
V4 0.00163 0.00269 -0.00223
Fe1 -0.00061 0.01323 0.02398
Fe2 -0.00015 0.00074 -0.00524
Fe3 -0.00122 -0.00032 -0.00382
Fe4 0.00146 0.00090 -0.00435
Fe5 -0.00113 -0.00081 -0.00547
Fe6 0.00009 -0.00947 0.01042
Fe7 -0.00223 -0.00104 -0.00702
Fe8 0.00162 0.00076 -0.00560
Fe9 -0.00236 0.00062 -0.00459
Fe10 0.00119 -0.00087 -0.00473
Te1 -0.00019 0.00119 0.00023
Te2 -0.00006 0.00029 0.00067
Te3 -0.00015 -0.00013 0.00047
Te4 -0.00025 -0.00171 -0.00011

S3 moved by 0.00005 0.00107 -0.01496; energy -98979.699820
S1 -0.00031 -0.00477 -0.00812
S2 0.00037 -0.00072 0.00078
S3 0.00236 -0.01720 0.11670
S4 -0.00046 -0.00026 -0.00257
S5 0.00022 0.01005 -0.01666
S6 -0.00171 -0.00121 -0.00459
S7 -0.00018 -0.00091 -0.00432
S8 0.00125 0.00077 -0.00458
S9 0.00072 0.00602 -0.01132
S10 -0.00025 0.00243 0.00245
S11 0.00087 0.00188 0.01219
S12 -0.00003 -0.00037 -0.00256
S13 -0.00014 -0.00767 -0.00747
S14 0.00210 0.00062 -0.00565
S15 -0.00015 0.00060 -0.00442
S16 -0.00100 0.00042 -0.00390
V1 -0.00289 0.01940 -0.03887
V2 0.00077 0.00057 -0.00121
V3 0.00026 -0.00225 -0.01641
V4 0.00146 0.00153 0.00277
Fe1 0.00136 -0.01330 -0.02457
Fe2 -0.00124 -0.00135 0.00582
Fe3 -0.00004 0.00011 0.00406
Fe4 0.00033 0.00034 0.00492
Fe5 0.00035 -0.00004 0.00399
Fe6 -0.00112 0.00808 -0.01101
Fe7 -0.00068 -0.00095 0.00177
Fe8 -0.00031 -0.00090 0.00533
Fe9 -0.00106 0.00010 0.00479
Fe10 -0.00021 -0.00073 0.00437
Te1 -0.00019 0.00004 -0.00090
Te2 -0.00005 0.00062 0.00048
Te3 -0.00015 -0.00079 0.00008
Te4 -0.00025 -0.00013 -0.00134

S4 moved by 0.01500 0.00000 0.00000; energy -98979.699934
S1 0.00012 0.00029 0.00021
S2 0.00745 0.00020 0.00085
S3 -0.00032 0.00015 -0.00066
S4 -0.09927 -0.00275 -0.00239
S5 -0.00050 0.00013 0.00066
S6 0.00476 -0.00299 0.00044
S7 -0.00016 -0.00031 0.00011
S8 0.00107 0.00072 0.00018
S9 0.00028 -0.00011 -0.00164
S10 0.00018 0.00023 0.00013
S11 0.00027 -0.00074 -0.00123
S12 0.00942 0.00101 0.00241
S13 0.00073 0.00034 0.00042
S14 -0.00086 -0.00069 -0.00040
S15 -0.00007 -0.00017 0.00045
S16 -0.00087 0.00031 0.00076
V1 0.00014 -0.00002 0.00095
V2 0.03718 0.00258 0.00368
V3 0.00003 0.00094 0.00083
V4 0.01041 0.00186 0.00071
Fe1 0.00045 -0.00050 -0.00065
Fe2 0.02965 0.00013 -0.00060
Fe3 -0.00065 -0.00008 0.00007
Fe4 0.00080 0.00039 0.00055
Fe5 -0.00038 -0.00047 -0.00081
Fe6 -0.00048 -0.00025 -0.00044
Fe7 0.00126 0.00057 -0.00448
Fe8 0.00067 -0.00009 -0.00017
Fe9 -0.00112 0.00033 -0.00004
Fe10 0.00045 -0.00073 -0.00024
Te1 -0.00015 0.00054 -0.00040
Te2 -0.00010 0.00020 0.00088
Te3 -0.00017 -0.00017 0.00065
Te4 -0.00020 -0.00085 -0.00078

S4 moved by -0.01500 0.00000 0.00000; energy -98979.699947
S1 0.00015 0.00033 0.00035
S2 -0.00681 -0.00032 0.00066
S3 -0.00034 0.00023 -0.00077
S4 0.09863 0.00098 0.00576
S5 -0.00048 0.00011 0.00061
S6 -0.00805 -0.00028 -0.00064
S7 -0.00012 -0.00033 -0.00003
S8 0.00163 0.00080 -0.00008
S9 0.00027 -0.00024 -0.00125
S10 -0.00048 0.00079 0.00242
S11 0.00025 -0.00071 -0.00127
S12 -0.00898 -0.00188 -0.00033
S13 0.00076 0.00034 0.00036
S14 0.00507 0.00081 -0.00130
S15 -0.00004 -0.00023 0.00043
S16 -0.00109 0.00049 0.00084
V1 0.00017 -0.00002 0.00079
V2 -0.03599 -0.00072 -0.00350
V3 0.00001 0.00091 0.00081
V4 -0.00736 0.00214 -0.00014
Fe1 0.00044 -0.00044 -0.00052
Fe2 -0.03109 0.00058 -0.00060
Fe3 -0.00065 -0.00012 0.00012
Fe4 0.00098 0.00085 -0.00003
Fe5 -0.00041 -0.00037 -0.00073
Fe6 -0.00048 -0.00028 -0.00034
Fe7 -0.00419 -0.00259 -0.00084
Fe8 0.00065 -0.00004 -0.00012
Fe9 -0.00232 0.00043 0.00017
Fe10 0.00054 -0.00088 -0.00019
Te1 -0.00023 0.00066 -0.00028
Te2 -0.00001 0.00066 0.00035
Te3 -0.00013 -0.00070 -0.00002
Te4 -0.00030 -0.00096 -0.00069

S4 moved by -0.00001 0.01500 0.00001; energy -98979.699796
S1 0.00012 0.00019 0.00002
S2 -0.00042 0.00132 -0.00780
S3 -0.00031 0.00012 -0.00026
S4 -0.00218 -0.11914 -0.00701
S5 -0.00047 0.00011 0.00106
S6 -0.00137 -0.00359 0.01027
S7 -0.00006 -0.00020 0.00050
S8 0.00155 -0.00015 0.00024
S9 0.00030 0.00017 -0.00223
S10 0.00061 0.00623 0.00825
S11 0.00030 -0.00073 -0.00089
S12 0.00014 0.03649 0.00269
S13 0.00073 0.00038 0.00092
S14 0.00029 0.00455 -0.00930
S15 0.00000 -0.00031 0.00096
S16 -0.00088 0.00150 0.00170
V1 0.00013 -0.00009 0.00146
V2 0.00142 0.03225 0.01773
V3 0.00004 0.00088 0.00065
V4 0.00183 0.00679 -0.00923
Fe1 0.00051 -0.00066 -0.00128
Fe2 -0.00088 0.01868 -0.01570
Fe3 -0.00073 -0.00008 -0.00042
Fe4 0.00098 0.00252 -0.00060
Fe5 -0.00046 -0.00038 -0.00129
Fe6 -0.00056 -0.00023 -0.00086
Fe7 0.00019 0.01541 0.00979
Fe8 0.00073 -0.00004 -0.00060
Fe9 -0.00146 -0.00069 0.00014
Fe10 0.00058 -0.00093 -0.00063
Te1 -0.00020 0.00037 -0.00058
Te2 -0.00006 0.00011 0.00195
Te3 -0.00016 -0.00033 0.00097
Te4 -0.00025 -0.00056 -0.00060

S4 moved by 0.00001 -0.01500 -0.00001; energy -98979.699770
S1 0.00015 0.00044 0.00056
S2 0.00111 -0.00146 0.00924
S3 -0.00035 0.00027 -0.00123
S4 0.00145 0.12092 0.01100
S5 -0.00051 0.00012 0.00016
S6 -0.00188 0.00054 -0.01041
S7 -0.00022 -0.00044 -0.00048
S8 0.00115 0.00167 -0.00021
S9 0.00025 -0.00056 -0.00060
S10 -0.00098 -0.00533 -0.00540
S11 0.00022 -0.00072 -0.00166
S12 0.00040 -0.03743 -0.00060
S13 0.00076 0.00029 -0.00021
S14 0.00384 -0.00446 0.00737
S15 -0.00010 -0.00010 -0.00015
S16 -0.00109 -0.00069 -0.00016
V1 0.00019 0.00006 0.00026
V2 -0.00008 -0.03141 -0.01902
V3 0.00000 0.00098 0.00102
V4 0.00121 -0.00314 0.01080
Fe1 0.00037 -0.00026 0.00018
Fe2 -0.00061 -0.01914 0.01566
Fe3 -0.00056 -0.00013 0.00067
Fe4 0.00081 -0.00126 0.00115
Fe5 -0.00032 -0.00046 -0.00018
Fe6 -0.00039 -0.00030 0.00014
Fe7 -0.00318 -0.01838 -0.01635
Fe8 0.00059 -0.00009 0.00038
Fe9 -0.00198 0.00137 0.00002
Fe10 0.00040 -0.00068 0.00026
Te1 -0.00018 0.00086 -0.00007
Te2 -0.00005 0.00080 -0.00083
Te3 -0.00015 -0.00061 -0.00045
Te4 -0.00025 -0.00127 -0.00086

S4 moved by -0.00005 -0.00107 0.01496; energy -98979.699851
S1 0.00008 -0.00033 0.00022
S2 0.00093 -0.00534 0.00965
S3 -0.00036 -0.00033 0.00360
S4 -0.00412 -0.00064 -0.11377
S5 -0.00046 0.00015 0.00496
S6 -0.00104 0.00597 0.01785
S7 -0.00015 -0.00016 0.00463
S8 0.00151 0.00042 0.00355
S9 0.00037 0.00178 -0.00252
S10 -0.00076 0.00582 0.00961
S11 0.00051 -0.00062 0.00221
S12 -0.00003 -0.00174 -0.01185
S13 0.00069 0.00051 0.00499
S14 0.00283 -0.00827 0.00735
S15 -0.00006 -0.00029 0.00518
S16 -0.00094 0.00094 0.00605
V1 0.00003 0.00017 0.00106
V2 0.00393 0.01451 0.03595
V3 0.00010 0.00041 -0.00178
V4 0.00160 -0.00084 0.02292
Fe1 0.00107 -0.00147 -0.00599
Fe2 -0.00018 -0.01603 0.02572
Fe3 -0.00135 0.00024 -0.00442
Fe4 0.00158 0.00364 -0.00481
Fe5 -0.00110 -0.00040 -0.00532
Fe6 -0.00120 -0.00017 -0.00452
Fe7 -0.00259 0.00595 0.00186
Fe8 0.00134 0.00009 -0.00472
Fe9 -0.00276 -0.00238 -0.00379
Fe10 0.00120 -0.00137 -0.00514
Te1 -0.00020 0.00075 -0.00022
Te2 -0.00005 -0.00017 0.00110
Te3 -0.00013 0.00045 0.00094
Te4 -0.00026 -0.00125 -0.00056

S4 moved by 0.00005 0.00107 -0.01496; energy -98979.699791
S1 0.00020 0.00096 0.00036
S2 -0.00025 0.00511 -0.00789
S3 -0.00030 0.00073 -0.00510
S4 0.00311 -0.00004 0.11709
S5 -0.00052 0.00009 -0.00375
S6 -0.00255 -0.00892 -0.01857
S7 -0.00014 -0.00050 -0.00462
S8 0.00113 0.00119 -0.00346
S9 0.00017 -0.00217 -0.00028
S10 0.00045 -0.00472 -0.00642
S11 0.00001 -0.00083 -0.00477
S12 0.00065 0.00091 0.01369
S13 0.00081 0.00016 -0.00429
S14 0.00137 0.00896 -0.00910
S15 -0.00005 -0.00011 -0.00438
S16 -0.00102 -0.00023 -0.00453
V1 0.00028 -0.00020 0.00066
V2 -0.00268 -0.01257 -0.03695
V3 -0.00006 0.00144 0.00344
V4 0.00148 0.00394 -0.02247
Fe1 -0.00019 0.00056 0.00490
Fe2 -0.00112 0.01641 -0.02593
Fe3 0.00007 -0.00044 0.00468
Fe4 0.00025 -0.00261 0.00539
Fe5 0.00032 -0.00047 0.00385
Fe6 0.00025 -0.00036 0.00381
Fe7 -0.00007 -0.00868 -0.00684
Fe8 -0.00003 -0.00022 0.00449
Fe9 -0.00070 0.00324 0.00395
Fe10 -0.00023 -0.00023 0.00479
Te1 -0.00018 0.00048 -0.00043
Te2 -0.00006 0.00113 0.00001
Te3 -0.00017 -0.00142 -0.00045
Te4 -0.00023 -0.00058 -0.00090

S5 moved by 0.01500 0.00000 0.00000; energy -98979.700081
S1 0.00012 0.00029 0.00027
S2 0.00033 -0.00008 0.00075
S3 0.00680 0.00002 -0.00151
S4 -0.00041 0.00024 0.00189
S5 -0.07983 -0.00600 -0.00307
S6 -0.00170 -0.00154 0.00008
S7 0.00613 -0.00218 -0.00012
S8 0.00142 0.00101 -0.00034
S9 0.00069 -0.00020 -0.00124
S10 -0.00018 0.00051 0.00141
S11 -0.00031 -0.00091 -0.00201
S12 0.00020 -0.00049 0.00100
S13 0.01112 0.00161 0.00131
S14 0.00207 0.00001 -0.00100
S15 -0.00235 -0.00076 0.00258
S16 -0.00133 0.00025 0.00118
V1 -0.00104 -0.00038 0.00087
V2 0.00063 0.00033 -0.00096
V3 0.00028 0.00153 0.00029
V4 0.00155 0.00212 0.00022
Fe1 0.00350 -0.00033 0.00034
Fe2 -0.00071 -0.00036 0.00028
Fe3 0.00273 0.00104 -0.00114
Fe4 0.00087 0.00044 0.00014
Fe5 -0.00020 -0.00112 -0.00047
Fe6 0.02658 0.00304 0.00451
Fe7 -0.00146 -0.00094 -0.00266
Fe8 0.02721 0.00265 -0.00251
Fe9 -0.00170 0.00055 0.00013
Fe10 -0.00033 -0.00002 0.00003
Te1 -0.00019 0.00058 -0.00035
Te2 -0.00006 0.00046 0.00058
Te3 -0.00015 -0.00047 0.00030
Te4 -0.00025 -0.00087 -0.00079

S5 moved by -0.01500 0.00000 0.00000; energy -98979.700094
S1 0.00015 0.00034 0.00038
S2 0.00033 -0.00008 0.00071
S3 -0.00750 0.00042 -0.00013
S4 -0.00039 0.00020 0.00184
S5 0.07910 0.00818 0.00440
S6 -0.00155 -0.00156 -0.00023
S7 -0.00637 0.00149 0.00020
S8 0.00128 0.00053 0.00039
S9 -0.00014 -0.00018 -0.00159
S10 -0.00018 0.00050 0.00133
S11 0.00075 -0.00034 -0.00063
S12 0.00021 -0.00042 0.00097
S13 -0.00949 -0.00091 -0.00054
S14 0.00212 0.00014 -0.00082
S15 0.00205 0.00028 -0.00182
S16 -0.00063 0.00054 0.00039
V1 0.00134 0.00036 0.00084
V2 0.00063 0.00032 -0.00091
V3 -0.00028 0.00032 0.00104
V4 0.00155 0.00210 0.00030
Fe1 -0.00260 -0.00057 -0.00145
Fe2 -0.00068 -0.00025 0.00028
Fe3 -0.00398 -0.00118 0.00139
Fe4 0.00093 0.00080 0.00041
Fe5 -0.00058 0.00028 -0.00106
Fe6 -0.02771 -0.00480 -0.00661
Fe7 -0.00145 -0.00105 -0.00259
Fe8 -0.02582 -0.00380 0.00401
Fe9 -0.00173 0.00017 0.00006
Fe10 0.00131 -0.00152 -0.00040
Te1 -0.00019 0.00065 -0.00032
Te2 -0.00006 0.00045 0.00058
Te3 -0.00015 -0.00046 0.00025
Te4 -0.00025 -0.00096 -0.00068

S5 moved by -0.00001 0.01500 0.00001; energy -98979.699842
S1 -0.00004 0.00010 -0.00023
S2 0.00033 -0.00007 0.00073
S3 0.00115 0.00046 -0.01066
S4 -0.00039 0.00022 0.00190
S5 -0.00747 -0.11253 -0.00044
S6 -0.00158 -0.00171 -0.00011
S7 0.00099 0.00093 0.00991
S8 0.00148 0.00025 0.00060
S9 0.00053 0.00056 -0.00127
S10 -0.00018 0.00049 0.00136
S11 0.00082 0.00352 0.00858
S12 0.00022 -0.00043 0.00104
S13 -0.00129 0.04124 -0.00046
S14 0.00214 0.00015 -0.00083
S15 -0.00058 0.00497 -0.00817
S16 -0.00097 0.00109 -0.00008
V1 -0.00014 -0.00348 0.00173
V2 0.00063 0.00032 -0.00094
V3 0.00050 0.00369 0.00101
V4 0.00155 0.00210 0.00027
Fe1 0.00198 0.01307 -0.01087
Fe2 -0.00069 -0.00025 0.00024
Fe3 0.00123 0.01362 0.01127
Fe4 0.00089 0.00082 0.00015
Fe5 -0.00004 0.00168 0.00025
Fe6 0.00064 0.01714 0.01536
Fe7 -0.00145 -0.00102 -0.00265
Fe8 0.00166 0.01732 -0.01674
Fe9 -0.00167 0.00007 0.00004
Fe10 0.00042 -0.00396 -0.00069
Te1 -0.00019 0.00051 -0.00040
Te2 -0.00006 0.00050 0.00059
Te3 -0.00014 -0.00050 0.00024
Te4 -0.00025 -0.00086 -0.00071

S5 moved by 0.00001 -0.01500 -0.00001; energy -98979.699846
S1 0.00032 0.00053 0.00075
S2 0.00033 -0.00008 0.00072
S3 -0.00172 -0.00018 0.00927
S4 -0.00041 0.00023 0.00184
S5 0.00659 0.11128 0.00166
S6 -0.00167 -0.00139 -0.00005
S7 -0.00113 -0.00160 -0.00982
S8 0.00123 0.00127 -0.00054
S9 0.00002 -0.00093 -0.00162
S10 -0.00018 0.00051 0.00136
S11 -0.00022 -0.00503 -0.01104
S12 0.00020 -0.00047 0.00093
S13 0.00239 -0.04041 0.00108
S14 0.00205 0.00000 -0.00099
S15 0.00052 -0.00540 0.00902
S16 -0.00099 -0.00030 0.00161
V1 0.00045 0.00348 -0.00001
V2 0.00063 0.00032 -0.00092
V3 -0.00042 -0.00189 0.00092
V4 0.00155 0.00211 0.00027
Fe1 -0.00101 -0.01306 0.00893
Fe2 -0.00070 -0.00035 0.00033
Fe3 -0.00244 -0.01294 -0.01021
Fe4 0.00090 0.00043 0.00041
Fe5 -0.00075 -0.00248 -0.00171
Fe6 -0.00177 -0.01780 -0.01689
Fe7 -0.00146 -0.00097 -0.00261
Fe8 -0.00041 -0.01752 0.01696
Fe9 -0.00176 0.00065 0.00015
Fe10 0.00055 0.00229 0.00032
Te1 -0.00019 0.00072 -0.00027
Te2 -0.00005 0.00042 0.00056
Te3 -0.00016 -0.00043 0.00030
Te4 -0.00025 -0.00099 -0.00074

S5 moved by -0.00005 -0.00107 0.01496; energy -98979.699866
S1 0.00010 0.00030 0.00129
S2 0.00029 0.00049 0.00097
S3 -0.00008 -0.01066 0.01640
S4 -0.00038 0.00067 0.00624
S5 -0.00302 0.00748 -0.10907
S6 -0.00150 -0.00182 0.00453
S7 -0.00050 0.00965 0.01571
S8 0.00150 0.00022 0.00469
S9 0.00024 0.00054 -0.00139
S10 -0.00011 -0.00120 0.00091
S11 -0.00038 0.00915 0.00451
S12 0.00040 -0.00063 0.00451
S13 0.00085 -0.00298 -0.01671
S14 0.00220 -0.00033 0.00399
S15 0.00190 -0.00941 0.00873
S16 -0.00079 0.00114 0.00563
V1 -0.00007 0.00072 -0.00135
V2 0.00048 0.00003 -0.00115
V3 -0.00012 0.00022 -0.00502
V4 0.00161 0.00272 -0.00257
Fe1 0.00007 -0.00790 0.01350
Fe2 -0.00012 0.00072 -0.00520
Fe3 -0.00070 0.00547 0.01320
Fe4 0.00151 0.00079 -0.00430
Fe5 -0.00111 -0.00020 -0.00531
Fe6 0.00666 0.01278 0.03200
Fe7 -0.00215 -0.00109 -0.00682
Fe8 -0.00518 -0.01581 0.03139
Fe9 -0.00238 0.00067 -0.00484
Fe10 0.00146 -0.00143 -0.00521
Te1 -0.00020 0.00097 -0.00009
Te2 -0.00005 0.00025 0.00066
Te3 -0.00015 -0.00017 0.00051
Te4 -0.00026 -0.00134 -0.00035

S5 moved by 0.00005 0.00107 -0.01496; energy -98979.699852
S1 0.00017 0.00030 -0.00063
S2 0.00037 -0.00065 0.00049
S3 -0.00063 0.01111 -0.01827
S4 -0.00042 -0.00023 -0.00252
S5 0.00292 -0.00662 0.11043
S6 -0.00175 -0.00128 -0.00468
S7 0.00025 -0.01017 -0.01548
S8 0.00121 0.00131 -0.00462
S9 0.00029 -0.00093 -0.00144
S10 -0.00025 0.00220 0.00183
S11 0.00076 -0.01064 -0.00742
S12 0.00001 -0.00028 -0.00254
S13 0.00082 0.00365 0.01746
S14 0.00199 0.00048 -0.00580
S15 -0.00207 0.00875 -0.00778
S16 -0.00118 -0.00034 -0.00407
V1 0.00037 -0.00071 0.00313
V2 0.00078 0.00062 -0.00073
V3 0.00010 0.00157 0.00627
V4 0.00149 0.00150 0.00309
Fe1 0.00080 0.00776 -0.01511
Fe2 -0.00127 -0.00132 0.00576
Fe3 -0.00064 -0.00519 -0.01263
Fe4 0.00028 0.00045 0.00486
Fe5 0.00035 -0.00067 0.00375
Fe6 -0.00799 -0.01414 -0.03296
Fe7 -0.00075 -0.00090 0.00157
Fe8 0.00614 0.01477 -0.03067
Fe9 -0.00105 0.00005 0.00502
Fe10 -0.00048 -0.00015 0.00485
Te1 -0.00018 0.00027 -0.00058
Te2 -0.00006 0.00066 0.00050
Te3 -0.00015 -0.00076 0.00004
Te4 -0.00023 -0.00050 -0.00112

S6 moved by 0.01500 0.00000 0.00000; energy -98979.700179
S1 0.00014 0.00031 0.00027
S2 0.00033 -0.00003 0.00019
S3 -0.00033 0.00016 -0.00067
S4 0.00598 0.00049 0.00261
S5 -0.00056 0.00017 0.00074
S6 -0.06567 -0.00194 -0.00284
S7 -0.00050 -0.00055 0.00055
S8 -0.00183 -0.00007 0.00253
S9 0.00028 -0.00017 -0.00148
S10 0.00013 0.00048 0.00100
S11 0.00027 -0.00072 -0.00127
S12 -0.00027 0.00199 0.00124
S13 0.00071 0.00024 0.00029
S14 0.01190 0.00077 0.00024
S15 -0.00004 0.00007 -0.00005
S16 0.00382 -0.00148 0.00009
V1 0.00016 -0.00001 0.00086
V2 -0.00016 -0.00021 -0.00079
V3 0.00002 0.00095 0.00080
V4 0.00211 0.00255 0.00292
Fe1 0.00044 -0.00043 -0.00061
Fe2 -0.00013 -0.00064 -0.00012
Fe3 -0.00061 0.00014 0.00015
Fe4 0.02480 0.00566 -0.00613
Fe5 -0.00026 -0.00148 -0.00057
Fe6 -0.00048 -0.00030 -0.00037
Fe7 0.02111 -0.00676 0.00178
Fe8 0.00064 -0.00028 -0.00022
Fe9 -0.00097 0.00097 -0.00100
Fe10 -0.00034 0.00041 0.00005
Te1 -0.00020 0.00059 -0.00033
Te2 -0.00006 0.00046 0.00059
Te3 -0.00015 -0.00043 0.00031
Te4 -0.00024 -0.00091 -0.00075

S6 moved by -0.01500 0.00000 0.00000; energy -98979.700233
S1 0.00014 0.00032 0.00032
S2 0.00033 -0.00013 0.00132
S3 -0.00033 0.00024 -0.00082
S4 -0.00683 -0.00004 0.00101
S5 -0.00042 0.00007 0.00049
S6 0.06171 -0.00093 0.00257
S7 0.00022 -0.00010 -0.00053
S8 0.00471 0.00162 -0.00232
S9 0.00027 -0.00022 -0.00135
S10 -0.00047 0.00053 0.00181
S11 0.00025 -0.00073 -0.00128
S12 0.00078 -0.00288 0.00046
S13 0.00079 0.00043 0.00042
S14 -0.00766 -0.00047 -0.00198
S15 -0.00007 -0.00048 0.00087
S16 -0.00580 0.00226 0.00137
V1 0.00016 -0.00003 0.00088
V2 0.00140 0.00099 -0.00104
V3 0.00002 0.00090 0.00086
V4 0.00096 0.00148 -0.00281
Fe1 0.00044 -0.00049 -0.00049
Fe2 -0.00123 -0.00020 0.00070
Fe3 -0.00068 -0.00035 0.00009
Fe4 -0.02290 -0.00334 0.00484
Fe5 -0.00053 0.00063 -0.00088
Fe6 -0.00047 -0.00023 -0.00035
Fe7 -0.02358 0.00339 -0.00469
Fe8 0.00067 0.00015 -0.00002
Fe9 -0.00252 -0.00001 0.00130
Fe10 0.00132 -0.00206 -0.00043
Te1 -0.00018 0.00064 -0.00035
Te2 -0.00005 0.00047 0.00055
Te3 -0.00016 -0.00052 0.00021
Te4 -0.00026 -0.00092 -0.00071

S6 moved by -0.00001 0.01500 0.00001; energy -98979.700000
S1 0.00014 0.00036 0.00031
S2 0.00045 -0.00043 0.00161
S3 -0.00034 0.00024 -0.00108
S4 -0.00180 -0.00197 0.00901
S5 -0.00048 -0.00004 0.00034
S6 -0.00233 -0.08961 0.01770
S7 -0.00017 0.00002 -0.00113
S8 0.00027 0.00579 -0.00684
S9 0.00027 -0.00034 -0.00129
S10 -0.00033 0.00120 0.00167
S11 0.00023 -0.00072 -0.00153
S12 -0.00088 0.00295 -0.00845
S13 0.00080 0.00039 0.00007
S14 0.00310 0.04694 -0.00433
S15 0.00007 -0.00071 0.00057
S16 0.00079 -0.00037 0.00876
V1 0.00016 -0.00003 0.00087
V2 0.00081 -0.00245 -0.00187
V3 0.00001 0.00093 0.00098
V4 0.00107 0.00431 -0.00120
Fe1 0.00040 -0.00037 -0.00013
Fe2 -0.00189 0.00951 0.00976
Fe3 -0.00056 -0.00037 0.00043
Fe4 0.00486 0.01027 -0.01749
Fe5 0.00005 0.00118 0.00077
Fe6 -0.00043 -0.00028 -0.00005
Fe7 -0.00340 0.00812 -0.01619
Fe8 0.00060 0.00012 0.00005
Fe9 -0.00116 0.00965 0.00944
Fe10 0.00034 -0.00392 -0.00032
Te1 -0.00018 0.00069 -0.00034
Te2 -0.00005 0.00049 0.00050
Te3 -0.00015 -0.00058 0.00007
Te4 -0.00026 -0.00096 -0.00068

S6 moved by 0.00001 -0.01500 -0.00001; energy -98979.700045
S1 0.00013 0.00027 0.00027
S2 0.00021 0.00027 -0.00007
S3 -0.00033 0.00015 -0.00041
S4 0.00091 0.00217 -0.00561
S5 -0.00050 0.00028 0.00089
S6 -0.00141 0.08655 -0.01807
S7 -0.00012 -0.00065 0.00121
S8 0.00242 -0.00404 0.00686
S9 0.00028 -0.00005 -0.00152
S10 -0.00002 -0.00021 0.00118
S11 0.00029 -0.00073 -0.00102
S12 0.00133 -0.00403 0.01038
S13 0.00069 0.00028 0.00064
S14 0.00151 -0.04663 0.00277
S15 -0.00020 0.00034 0.00022
S16 -0.00302 0.00124 -0.00727
V1 0.00015 -0.00001 0.00086
V2 0.00045 0.00328 0.00008
V3 0.00003 0.00092 0.00067
V4 0.00200 -0.00029 0.00122
Fe1 0.00048 -0.00054 -0.00098
Fe2 0.00039 -0.00884 -0.00823
Fe3 -0.00072 0.00017 -0.00018
Fe4 -0.00289 -0.00909 0.01759
Fe5 -0.00083 -0.00211 -0.00228
Fe6 -0.00052 -0.00026 -0.00067
Fe7 0.00093 -0.01034 0.01202
Fe8 0.00072 -0.00027 -0.00028
Fe9 -0.00232 -0.00998 -0.01016
Fe10 0.00065 0.00241 -0.00006
Te1 -0.00020 0.00054 -0.00033
Te2 -0.00006 0.00046 0.00062
Te3 -0.00015 -0.00039 0.00044
Te4 -0.00024 -0.00087 -0.00078

S6 moved by -0.00005 -0.00107 0.01496; energy -98979.699821
S1 0.00008 -0.00027 0.00047
S2 0.00028 -0.00017 0.00080
S3 -0.00038 -0.00033 0.00376
S4 0.00022 0.01075 0.02038
S5 -0.00034 0.00009 0.00523
S6 -0.00460 0.02267 -0.11346
S7 0.00025 0.00063 0.00479
S8 0.00385 -0.00856 0.00766
S9 0.00037 0.00161 -0.00196
S10 -0.00026 -0.00049 0.00116
S11 0.00049 -0.00056 0.00240
S12 0.00022 -0.00986 0.00975
S13 0.00082 0.00057 0.00530
S14 0.00094 -0.00849 -0.02050
S15 0.00011 -0.00102 0.00539
S16 -0.00089 0.01081 0.01791
V1 0.00002 0.00024 0.00058
V2 0.00061 -0.00012 -0.00324
V3 0.00010 0.00034 -0.00200
V4 0.00184 0.00284 -0.00113
Fe1 0.00110 -0.00150 -0.00610
Fe2 -0.00101 0.00683 0.01482
Fe3 -0.00144 0.00017 -0.00494
Fe4 -0.00596 -0.01345 0.02960
Fe5 -0.00121 0.00036 -0.00504
Fe6 -0.00125 -0.00015 -0.00472
Fe7 0.00575 -0.01699 0.02826
Fe8 0.00135 0.00013 -0.00483
Fe9 -0.00193 0.00629 0.01432
Fe10 0.00153 -0.00209 -0.00547
Te1 -0.00020 0.00078 -0.00022
Te2 -0.00006 0.00016 0.00081
Te3 -0.00014 -0.00003 0.00067
Te4 -0.00026 -0.00121 -0.00048

S6 moved by 0.00005 0.00107 -0.01496; energy -98979.699825
S1 0.00019 0.00090 0.00011
S2 0.00038 -0.00001 0.00070
S3 -0.00029 0.00073 -0.00524
S4 -0.00102 -0.01014 -0.01649
S5 -0.00065 0.00014 -0.00400
S6 0.00035 -0.02582 0.11327
S7 -0.00052 -0.00126 -0.00477
S8 -0.00107 0.01037 -0.00781
S9 0.00017 -0.00199 -0.00088
S10 -0.00010 0.00151 0.00162
S11 0.00003 -0.00089 -0.00495
S12 0.00019 0.00864 -0.00766
S13 0.00068 0.00010 -0.00459
S14 0.00329 0.00862 0.01872
S15 -0.00023 0.00062 -0.00456
S16 -0.00115 -0.01011 -0.01660
V1 0.00029 -0.00027 0.00116
V2 0.00063 0.00085 0.00137
V3 -0.00005 0.00151 0.00366
V4 0.00125 0.00128 0.00140
Fe1 -0.00021 0.00059 0.00499
Fe2 -0.00038 -0.00694 -0.01385
Fe3 0.00015 -0.00038 0.00519
Fe4 0.00818 0.01574 -0.03014
Fe5 0.00041 -0.00115 0.00358
Fe6 0.00030 -0.00039 0.00399
Fe7 -0.00815 0.01393 -0.03219
Fe8 -0.00004 -0.00026 0.00459
Fe9 -0.00145 -0.00602 -0.01449
Fe10 -0.00055 0.00043 0.00507
Te1 -0.00018 0.00045 -0.00046
Te2 -0.00005 0.00076 0.00034
Te3 -0.00016 -0.00091 -0.00013
Te4 -0.00024 -0.00063 -0.00099

S7 moved by 0.01500 0.00000 0.00000; energy -98979.700094
S1 0.00012 0.00031 0.00036
S2 0.00033 -0.00009 0.00073
S3 -0.00026 0.00014 -0.00070
S4 -0.00042 0.00030 0.00187
S5 0.00575 0.00118 0.00031
S6 -0.00199 -0.00158 0.00032
S7 -0.07839 0.00624 -0.00031
S8 0.00794 0.00214 0.00000
S9 0.00027 -0.00022 -0.00135
S10 -0.00019 0.00052 0.00139
S11 0.00001 -0.00063 -0.00151
S12 0.00019 -0.00055 0.00096
S13 -0.00045 0.00049 -0.00088
S14 0.00211 -0.00015 -0.00128
S15 0.01038 -0.00182 0.00058
S16 -0.00251 0.00092 0.00253
V1 0.00018 -0.00001 0.00089
V2 0.00064 0.00034 -0.00096
V3 0.00001 0.00096 0.00052
V4 0.00155 0.00210 0.00026
Fe1 0.00056 -0.00020 -0.00099
Fe2 -0.00079 -0.00049 0.00039
Fe3 0.02601 -0.00351 0.00330
Fe4 -0.00010 0.00015 0.00039
Fe5 0.00283 -0.00080 -0.00191
Fe6 -0.00122 -0.00055 -0.00034
Fe7 -0.00147 -0.00082 -0.00268
Fe8 0.00404 -0.00055 0.00119
Fe9 -0.00161 0.00088 0.00045
Fe10 0.02713 -0.00440 -0.00328
Te1 -0.00019 0.00060 -0.00035
Te2 -0.00006 0.00045 0.00058
Te3 -0.00015 -0.00046 0.00028
Te4 -0.00025 -0.00089 -0.00076

S7 moved by -0.01500 0.00000 0.00000; energy -98979.700097
S1 0.00015 0.00032 0.00022
S2 0.00033 -0.00007 0.00072
S3 -0.00041 0.00025 -0.00077
S4 -0.00038 0.00015 0.00186
S5 -0.00674 -0.00094 0.00087
S6 -0.00127 -0.00152 -0.00044
S7 0.07836 -0.00888 0.00035
S8 -0.00521 -0.00057 0.00010
S9 0.00028 -0.00016 -0.00149
S10 -0.00018 0.00048 0.00134
S11 0.00050 -0.00080 -0.00107
S12 0.00022 -0.00036 0.00101
S13 0.00179 0.00018 0.00162
S14 0.00208 0.00029 -0.00057
S15 -0.01042 0.00126 0.00024
S16 0.00037 -0.00007 -0.00098
V1 0.00013 -0.00002 0.00084
V2 0.00062 0.00031 -0.00091
V3 0.00003 0.00089 0.00113
V4 0.00155 0.00211 0.00027
Fe1 0.00033 -0.00068 -0.00012
Fe2 -0.00060 -0.00013 0.00018
Fe3 -0.02735 0.00440 -0.00478
Fe4 0.00189 0.00102 0.00018
Fe5 -0.00357 -0.00005 0.00043
Fe6 0.00027 -0.00005 -0.00039
Fe7 -0.00144 -0.00116 -0.00258
Fe8 -0.00268 0.00040 -0.00143
Fe9 -0.00181 -0.00012 -0.00028
Fe10 -0.02616 0.00383 0.00461
Te1 -0.00019 0.00063 -0.00032
Te2 -0.00006 0.00046 0.00058
Te3 -0.00015 -0.00047 0.00027
Te4 -0.00025 -0.00094 -0.00071

S7 moved by -0.00001 0.01500 0.00001; energy -98979.699831
S1 0.00016 0.00042 0.00037
S2 0.00033 -0.00010 0.00070
S3 -0.00048 -0.00040 -0.00020
S4 -0.00039 0.00034 0.00204
S5 -0.00225 0.00141 0.01062
S6 -0.00185 -0.00122 0.00089
S7 0.00746 -0.11304 0.00033
S8 0.00079 0.00203 -0.00986
S9 0.00024 -0.00036 -0.00140
S10 -0.00019 0.00052 0.00135
S11 0.00033 0.00003 -0.00217
S12 0.00020 -0.00053 0.00095
S13 0.00086 0.00540 -0.00893
S14 0.00192 -0.00064 -0.00179
S15 0.00146 0.04014 0.00024
S16 -0.00053 0.00614 0.00981
V1 0.00020 0.00015 0.00068
V2 0.00065 0.00030 -0.00097
V3 -0.00001 0.00071 0.00055
V4 0.00156 0.00216 0.00041
Fe1 0.00014 0.00187 0.00048
Fe2 -0.00081 -0.00071 0.00048
Fe3 -0.00202 0.01751 -0.01729
Fe4 0.00091 -0.00253 0.00085
Fe5 -0.00212 0.01319 -0.01125
Fe6 -0.00033 -0.00344 -0.00055
Fe7 -0.00152 -0.00048 -0.00293
Fe8 -0.00101 0.01288 0.01062
Fe9 -0.00209 0.00252 -0.00083
Fe10 -0.00092 0.01605 0.01696
Te1 -0.00019 0.00064 -0.00031
Te2 -0.00006 0.00045 0.00057
Te3 -0.00015 -0.00046 0.00027
Te4 -0.00025 -0.00094 -0.00071

S7 moved by 0.00001 -0.01500 -0.00001; energy -98979.699833
S1 0.00012 0.00020 0.00021
S2 0.00033 -0.00006 0.00075
S3 -0.00017 0.00080 -0.00130
S4 -0.00040 0.00010 0.00168
S5 0.00143 -0.00112 -0.00944
S6 -0.00140 -0.00189 -0.00106
S7 -0.00776 0.11401 -0.00030
S8 0.00203 -0.00046 0.00996
S9 0.00031 -0.00001 -0.00144
S10 -0.00017 0.00049 0.00138
S11 0.00019 -0.00148 -0.00035
S12 0.00022 -0.00037 0.00102
S13 0.00071 -0.00470 0.00967
S14 0.00228 0.00079 -0.00001
S15 -0.00193 -0.04060 0.00058
S16 -0.00136 -0.00534 -0.00825
V1 0.00011 -0.00019 0.00106
V2 0.00062 0.00035 -0.00089
V3 0.00006 0.00115 0.00110
V4 0.00154 0.00206 0.00012
Fe1 0.00074 -0.00285 -0.00161
Fe2 -0.00058 0.00011 0.00009
Fe3 0.00063 -0.01762 0.01700
Fe4 0.00089 0.00383 -0.00027
Fe5 0.00140 -0.01499 0.01057
Fe6 -0.00063 0.00298 -0.00018
Fe7 -0.00139 -0.00152 -0.00232
Fe8 0.00238 -0.01396 -0.01170
Fe9 -0.00133 -0.00185 0.00104
Fe10 0.00180 -0.01754 -0.01682
Te1 -0.00019 0.00058 -0.00036
Te2 -0.00006 0.00047 0.00058
Te3 -0.00015 -0.00047 0.00027
Te4 -0.00025 -0.00089 -0.00076

S7 moved by -0.00005 -0.00107 0.01496; energy -98979.699865
S1 0.00006 -0.00026 0.00060
S2 0.00028 0.00052 0.00097
S3 -0.00045 -0.00075 0.00349
S4 -0.00033 0.00070 0.00651
S5 -0.00054 0.00980 0.01610
S6 -0.00108 -0.00275 0.00456
S7 -0.00031 0.00780 -0.10876
S8 0.00090 -0.00920 0.01742
S9 0.00033 0.00156 -0.00165
S10 -0.00011 -0.00128 0.00092
S11 0.00038 0.00026 0.00243
S12 0.00046 -0.00057 0.00484
S13 -0.00081 -0.00925 0.00909
S14 0.00244 0.00034 0.00427
S15 0.00006 -0.00289 -0.01673
S16 0.00033 0.00877 0.00782
V1 0.00008 -0.00007 0.00039
V2 0.00047 0.00000 -0.00122
V3 0.00004 0.00062 -0.00251
V4 0.00162 0.00271 -0.00263
Fe1 0.00099 -0.00097 -0.00629
Fe2 -0.00003 0.00095 -0.00559
Fe3 0.00566 -0.01440 0.03109
Fe4 0.00176 0.00163 -0.00508
Fe5 -0.00012 -0.00806 0.01400
Fe6 -0.00146 -0.00069 -0.00459
Fe7 -0.00218 -0.00126 -0.00710
Fe8 0.00053 0.00487 0.01321
Fe9 -0.00211 -0.00015 -0.00473
Fe10 -0.00617 0.01230 0.02870
Te1 -0.00020 0.00074 -0.00026
Te2 -0.00006 0.00026 0.00072
Te3 -0.00015 -0.00013 0.00057
Te4 -0.00026 -0.00118 -0.00052

S7 moved by 0.00005 0.00107 -0.01496; energy -98979.699866
S1 0.00022 0.00089 -0.00003
S2 0.00038 -0.00068 0.00049
S3 -0.00021 0.00114 -0.00495
S4 -0.00047 -0.00026 -0.00278
S5 -0.00044 -0.00966 -0.01507
S6 -0.00219 -0.00036 -0.00470
S7 0.00094 -0.00916 0.10889
S8 0.00183 0.01064 -0.01715
S9 0.00022 -0.00194 -0.00119
S10 -0.00026 0.00229 0.00181
S11 0.00013 -0.00169 -0.00498
S12 -0.00004 -0.00033 -0.00287
S13 0.00218 0.01018 -0.00857
S14 0.00176 -0.00021 -0.00612
S15 -0.00010 0.00241 0.01758
S16 -0.00243 -0.00772 -0.00611
V1 0.00024 0.00004 0.00135
V2 0.00079 0.00065 -0.00066
V3 0.00000 0.00122 0.00418
V4 0.00147 0.00151 0.00316
Fe1 -0.00009 0.00012 0.00519
Fe2 -0.00136 -0.00157 0.00617
Fe3 -0.00733 0.01510 -0.03169
Fe4 0.00003 -0.00045 0.00567
Fe5 -0.00068 0.00645 -0.01493
Fe6 0.00051 0.00010 0.00382
Fe7 -0.00073 -0.00072 0.00184
Fe8 0.00077 -0.00549 -0.01384
Fe9 -0.00131 0.00095 0.00485
Fe10 0.00681 -0.01313 -0.02845
Te1 -0.00018 0.00048 -0.00041
Te2 -0.00005 0.00066 0.00044
Te3 -0.00016 -0.00081 -0.00002
Te4 -0.00023 -0.00065 -0.00095

S8 moved by 0.01500 0.00000 0.00000; energy -98979.700115
S1 0.00014 0.00031 0.00030
S2 0.00035 -0.00009 0.00070
S3 -0.00034 0.00018 -0.00064
S4 -0.00068 0.00043 0.00206
S5 -0.00043 0.00024 0.00078
S6 -0.00499 -0.00264 0.00226
S7 0.00642 -0.00094 -0.00050
S8 -0.07720 -0.00539 -0.00363
S9 0.00027 -0.00017 -0.00143
S10 -0.00021 0.00049 0.00136
S11 0.00027 -0.00071 -0.00130
S12 0.00049 -0.00079 0.00121
S13 0.00048 0.00039 0.00030
S14 0.00681 -0.00256 -0.00188
S15 -0.00090 -0.00050 -0.00041
S16 0.00972 0.00329 0.00190
V1 0.00015 0.00000 0.00086
V2 0.00067 0.00041 -0.00107
V3 0.00002 0.00090 0.00076
V4 0.00151 0.00211 0.00051
Fe1 0.00046 -0.00040 -0.00069
Fe2 -0.00104 -0.00148 0.00116
Fe3 -0.00154 -0.00005 -0.00009
Fe4 0.02867 0.00343 -0.00102
Fe5 0.02673 0.00431 0.00325
Fe6 -0.00051 -0.00036 -0.00034
Fe7 -0.00090 0.00020 -0.00338
Fe8 0.00082 -0.00019 -0.00057
Fe9 0.00171 0.00128 -0.00087
Fe10 0.00373 -0.00138 0.00063
Te1 -0.00019 0.00061 -0.00033
Te2 -0.00006 0.00045 0.00058
Te3 -0.00015 -0.00046 0.00028
Te4 -0.00025 -0.00092 -0.00073

S8 moved by -0.01500 0.00000 0.00000; energy -98979.700075
S1 0.00014 0.00032 0.00028
S2 0.00031 -0.00006 0.00076
S3 -0.00033 0.00020 -0.00083
S4 -0.00012 0.00003 0.00166
S5 -0.00057 0.00000 0.00048
S6 0.00153 -0.00051 -0.00248
S7 -0.00673 0.00029 0.00048
S8 0.07973 0.00898 0.00382
S9 0.00027 -0.00020 -0.00141
S10 -0.00016 0.00051 0.00138
S11 0.00025 -0.00073 -0.00125
S12 -0.00008 -0.00014 0.00076
S13 0.00101 0.00027 0.00040
S14 -0.00253 0.00282 0.00012
S15 0.00069 0.00012 0.00124
S16 -0.01163 -0.00240 -0.00035
V1 0.00016 -0.00003 0.00087
V2 0.00060 0.00024 -0.00080
V3 0.00003 0.00095 0.00089
V4 0.00159 0.00210 0.00001
Fe1 0.00043 -0.00051 -0.00043
Fe2 -0.00032 0.00081 -0.00061
Fe3 0.00026 -0.00010 0.00031
Fe4 -0.02651 -0.00318 0.00321
Fe5 -0.02757 -0.00635 -0.00642
Fe6 -0.00044 -0.00018 -0.00039
Fe7 -0.00202 -0.00220 -0.00189
Fe8 0.00050 0.00002 0.00032
Fe9 -0.00510 -0.00056 0.00110
Fe10 -0.00270 -0.00020 -0.00101
Te1 -0.00019 0.00061 -0.00034
Te2 -0.00006 0.00046 0.00057
Te3 -0.00015 -0.00047 0.00026
Te4 -0.00025 -0.00091 -0.00073

S8 moved by -0.00001 0.01500 0.00001; energy -98979.699844
S1 0.00014 0.00030 0.00029
S2 0.00035 0.00002 0.00086
S3 -0.00031 0.00028 -0.00074
S4 -0.00044 -0.00070 0.00141
S5 -0.00024 -0.00040 0.00002
S6 -0.00244 0.00335 -0.00922
S7 0.00128 0.00090 -0.00984
S8 -0.00582 -0.11297 -0.00070
S9 0.00028 -0.00016 -0.00145
S10 -0.00013 0.00039 0.00132
S11 0.00026 -0.00086 -0.00119
S12 0.00011 0.00027 0.00090
S13 0.00080 0.00116 0.00125
S14 0.00350 -0.00047 0.00900
S15 -0.00028 0.00518 0.00973
S16 -0.00332 0.04108 0.00060
V1 0.00014 0.00001 0.00089
V2 0.00054 0.00024 -0.00070
V3 0.00003 0.00089 0.00082
V4 0.00147 0.00206 -0.00051
Fe1 0.00046 -0.00077 -0.00055
Fe2 -0.00053 0.00211 -0.00027
Fe3 -0.00074 -0.00344 0.00054
Fe4 0.00165 0.01773 -0.01582
Fe5 0.00114 0.01677 0.01612
Fe6 -0.00047 -0.00003 -0.00038
Fe7 -0.00069 -0.00264 -0.00095
Fe8 0.00100 0.00227 -0.00109
Fe9 0.00056 0.01412 0.01158
Fe10 0.00237 0.01361 -0.01175
Te1 -0.00019 0.00062 -0.00033
Te2 -0.00006 0.00044 0.00059
Te3 -0.00015 -0.00045 0.00029
Te4 -0.00025 -0.00092 -0.00072

S8 moved by 0.00001 -0.01500 -0.00001; energy -98979.699828
S1 0.00013 0.00033 0.00029
S2 0.00031 -0.00017 0.00060
S3 -0.00036 0.00012 -0.00075
S4 -0.00036 0.00112 0.00230
S5 -0.00072 0.00063 0.00118
S6 -0.00075 -0.00649 0.00905
S7 -0.00141 -0.00159 0.00983
S8 0.00846 0.11295 0.00078
S9 0.00026 -0.00022 -0.00139
S10 -0.00023 0.00061 0.00141
S11 0.00026 -0.00059 -0.00134
S12 0.00032 -0.00116 0.00106
S13 0.00070 -0.00047 -0.00050
S14 0.00082 0.00052 -0.01074
S15 0.00024 -0.00560 -0.00889
S16 0.00096 -0.04026 0.00092
V1 0.00018 -0.00005 0.00085
V2 0.00072 0.00041 -0.00116
V3 0.00002 0.00096 0.00084
V4 0.00162 0.00215 0.00099
Fe1 0.00042 -0.00016 -0.00057
Fe2 -0.00086 -0.00265 0.00082
Fe3 -0.00055 0.00317 -0.00031
Fe4 0.00010 -0.01660 0.01689
Fe5 -0.00203 -0.01774 -0.01814
Fe6 -0.00048 -0.00049 -0.00036
Fe7 -0.00219 0.00062 -0.00421
Fe8 0.00031 -0.00235 0.00084
Fe9 -0.00390 -0.01245 -0.01061
Fe10 -0.00132 -0.01423 0.01055
Te1 -0.00019 0.00061 -0.00034
Te2 -0.00006 0.00047 0.00056
Te3 -0.00015 -0.00048 0.00026
Te4 -0.00025 -0.00091 -0.00075

S8 moved by -0.00005 -0.00107 0.01496; energy -98979.699865
S1 0.00008 -0.00029 0.00058
S2 0.00027 0.00063 0.00105
S3 -0.00045 -0.00036 0.00382
S4 -0.00027 0.00051 0.00540
S5 -0.00088 0.00072 0.00537
S6 0.00086 -0.00889 0.00790
S7 -0.00030 -0.01028 0.01717
S8 -0.00126 0.00860 -0.10865
S9 0.00036 0.00160 -0.00184
S10 -0.00008 -0.00143 0.00095
S11 0.00043 -0.00043 0.00231
S12 0.00046 -0.00035 0.00534
S13 0.00057 -0.00055 0.00531
S14 0.00230 0.00890 0.01686
S15 -0.00130 0.00881 0.00764
S16 -0.00121 -0.00352 -0.01732
V1 0.00002 0.00025 0.00054
V2 0.00041 0.00024 -0.00105
V3 0.00006 0.00034 -0.00237
V4 0.00161 0.00240 -0.00342
Fe1 0.00110 -0.00138 -0.00640
Fe2 0.00034 0.00321 -0.00599
Fe3 -0.00161 0.00107 -0.00497
Fe4 -0.00379 -0.01479 0.03102
Fe5 0.00612 0.01127 0.02751
Fe6 -0.00120 -0.00026 -0.00442
Fe7 -0.00223 -0.00373 -0.00534
Fe8 0.00129 -0.00053 -0.00500
Fe9 -0.00115 0.00534 0.01299
Fe10 0.00012 -0.00679 0.01446
Te1 -0.00020 0.00080 -0.00021
Te2 -0.00006 0.00028 0.00068
Te3 -0.00015 -0.00015 0.00053
Te4 -0.00026 -0.00124 -0.00045

S8 moved by 0.00005 0.00107 -0.01496; energy -98979.699869
S1 0.00020 0.00092 -0.00001
S2 0.00039 -0.00079 0.00040
S3 -0.00021 0.00075 -0.00529
S4 -0.00053 -0.00006 -0.00170
S5 -0.00011 -0.00048 -0.00410
S6 -0.00413 0.00549 -0.00790
S7 0.00003 0.00971 -0.01739
S8 0.00467 -0.00628 0.10877
S9 0.00018 -0.00198 -0.00101
S10 -0.00029 0.00243 0.00178
S11 0.00009 -0.00101 -0.00486
S12 -0.00004 -0.00055 -0.00335
S13 0.00091 0.00119 -0.00460
S14 0.00192 -0.00869 -0.01843
S15 0.00104 -0.00942 -0.00705
S16 -0.00076 0.00434 0.01884
V1 0.00029 -0.00028 0.00120
V2 0.00085 0.00042 -0.00083
V3 -0.00002 0.00152 0.00401
V4 0.00149 0.00181 0.00397
Fe1 -0.00021 0.00047 0.00528
Fe2 -0.00173 -0.00382 0.00658
Fe3 0.00033 -0.00122 0.00518
Fe4 0.00534 0.01511 -0.02960
Fe5 -0.00724 -0.01295 -0.02962
Fe6 0.00025 -0.00029 0.00370
Fe7 -0.00068 0.00176 0.00008
Fe8 0.00004 0.00031 0.00477
Fe9 -0.00230 -0.00412 -0.01242
Fe10 0.00086 0.00601 -0.01543
Te1 -0.00018 0.00043 -0.00047
Te2 -0.00005 0.00063 0.00048
Te3 -0.00015 -0.00078 0.00002
Te4 -0.00023 -0.00059 -0.00102

S9 moved by 0.01500 0.00000 0.00000; energy -98979.699969
S1 0.00114 0.00032 0.00013
S2 0.00028 -0.00007 0.00071
S3 0.00017 -0.00060 -0.00130
S4 -0.00040 0.00024 0.00194
S5 -0.00007 0.00037 0.00060
S6 -0.00163 -0.00156 0.00000
S7 -0.00015 -0.00035 0.00004
S8 0.00135 0.00077 0.00009
S9 -0.09570 0.00201 -0.00317
S10 -0.00017 0.00046 0.00127
S11 0.00724 -0.00101 -0.00168
S12 0.00021 -0.00045 0.00104
S13 0.00015 0.00053 0.00071
S14 0.00209 0.00006 -0.00084
S15 -0.00008 -0.00018 0.00051
S16 -0.00099 0.00039 0.00086
V1 0.07311 -0.00193 0.00350
V2 0.00063 0.00032 -0.00091
V3 0.01452 0.00072 0.00068
V4 0.00155 0.00211 0.00023
Fe1 0.00107 -0.00015 0.00003
Fe2 -0.00070 -0.00028 0.00020
Fe3 -0.00065 -0.00001 0.00005
Fe4 0.00091 0.00062 0.00021
Fe5 -0.00040 -0.00044 -0.00081
Fe6 -0.00016 0.00002 -0.00064
Fe7 -0.00147 -0.00100 -0.00271
Fe8 0.00063 -0.00015 -0.00013
Fe9 -0.00172 0.00037 0.00003
Fe10 0.00050 -0.00079 -0.00027
Te1 -0.00006 0.00067 -0.00037
Te2 -0.00054 0.00048 0.00052
Te3 -0.00090 -0.00046 0.00018
Te4 0.00024 -0.00103 -0.00069

S9 moved by -0.01500 0.00000 0.00000; energy -98979.699959
S1 -0.00086 0.00041 0.00045
S2 0.00038 -0.00010 0.00077
S3 -0.00086 0.00102 -0.00025
S4 -0.00041 0.00019 0.00173
S5 -0.00090 -0.00014 0.00061
S6 -0.00163 -0.00154 -0.00020
S7 -0.00013 -0.00028 -0.00006
S8 0.00135 0.00075 -0.00009
S9 0.09621 0.00037 -0.00290
S10 -0.00019 0.00060 0.00155
S11 -0.00674 -0.00038 -0.00093
S12 0.00020 -0.00046 0.00089
S13 0.00137 0.00016 -0.00006
S14 0.00210 0.00010 -0.00104
S15 -0.00002 -0.00023 0.00026
S16 -0.00097 0.00040 0.00064
V1 -0.07277 -0.00067 0.00149
V2 0.00063 0.00033 -0.00098
V3 -0.01448 0.00075 0.00089
V4 0.00154 0.00211 0.00031
Fe1 -0.00020 -0.00080 -0.00104
Fe2 -0.00070 -0.00035 0.00045
Fe3 -0.00063 -0.00021 0.00025
Fe4 0.00088 0.00061 0.00041
Fe5 -0.00037 -0.00039 -0.00062
Fe6 -0.00077 -0.00054 0.00005
Fe7 -0.00143 -0.00098 -0.00248
Fe8 0.00067 0.00002 -0.00005
Fe9 -0.00169 0.00035 0.00022
Fe10 0.00047 -0.00082 -0.00006
Te1 -0.00032 0.00046 -0.00031
Te2 0.00042 0.00041 0.00062
Te3 0.00059 -0.00048 0.00039
Te4 -0.00073 -0.00066 -0.00090

S9 moved by -0.00001 0.01500 0.00001; energy -98979.699660
S1 -0.00039 0.01901 -0.00602
S2 0.00031 0.00037 0.00050
S3 -0.00002 0.00604 -0.00640
S4 -0.00033 0.00059 0.00388
S5 -0.00050 0.00086 0.00143
S6 -0.00160 -0.00170 0.00174
S7 -0.00017 -0.00050 0.00177
S8 0.00136 0.00079 0.00184
S9 0.00114 -0.13809 -0.00069
S10 -0.00017 -0.00118 0.00009
S11 0.00103 -0.00140 0.01013
S12 0.00031 -0.00042 0.00226
S13 0.00052 -0.00019 0.00323
S14 0.00206 -0.00017 0.00096
S15 -0.00011 -0.00005 0.00228
S16 -0.00101 0.00037 0.00263
V1 -0.00102 0.05212 -0.02966
V2 0.00058 0.00016 -0.00129
V3 0.00066 0.06461 0.03127
V4 0.00159 0.00223 -0.00049
Fe1 0.00048 0.00138 -0.00198
Fe2 -0.00048 0.00020 -0.00194
Fe3 -0.00094 0.00026 -0.00162
Fe4 0.00112 0.00073 -0.00157
Fe5 -0.00068 -0.00054 -0.00253
Fe6 -0.00104 -0.00388 -0.00320
Fe7 -0.00178 -0.00113 -0.00437
Fe8 0.00090 -0.00021 -0.00194
Fe9 -0.00197 0.00047 -0.00174
Fe10 0.00077 -0.00089 -0.00204
Te1 -0.00006 -0.00007 -0.00113
Te2 -0.00016 0.00270 0.00406
Te3 -0.00007 0.00010 -0.00156
Te4 -0.00029 -0.00257 0.00208

S9 moved by 0.00001 -0.01500 -0.00001; energy -98979.699661
S1 0.00065 -0.01818 0.00661
S2 0.00035 -0.00052 0.00095
S3 -0.00065 -0.00555 0.00500
S4 -0.00047 -0.00015 -0.00013
S5 -0.00047 -0.00063 -0.00015
S6 -0.00165 -0.00141 -0.00186
S7 -0.00011 -0.00014 -0.00171
S8 0.00134 0.00074 -0.00175
S9 -0.00062 0.13454 -0.00609
S10 -0.00020 0.00216 0.00263
S11 -0.00051 -0.00008 -0.01271
S12 0.00011 -0.00050 -0.00026
S13 0.00099 0.00087 -0.00247
S14 0.00214 0.00032 -0.00274
S15 0.00001 -0.00036 -0.00143
S16 -0.00094 0.00043 -0.00104
V1 0.00134 -0.05278 0.03257
V2 0.00068 0.00049 -0.00054
V3 -0.00062 -0.05923 -0.02715
V4 0.00151 0.00200 0.00099
Fe1 0.00042 -0.00226 0.00091
Fe2 -0.00091 -0.00081 0.00246
Fe3 -0.00036 -0.00047 0.00182
Fe4 0.00068 0.00052 0.00209
Fe5 -0.00011 -0.00029 0.00101
Fe6 0.00008 0.00335 0.00250
Fe7 -0.00113 -0.00085 -0.00091
Fe8 0.00042 0.00008 0.00167
Fe9 -0.00146 0.00025 0.00190
Fe10 0.00021 -0.00073 0.00162
Te1 -0.00032 0.00117 0.00055
Te2 0.00005 -0.00177 -0.00299
Te3 -0.00023 -0.00104 0.00205
Te4 -0.00021 0.00081 -0.00339

S9 moved by -0.00005 -0.00107 0.01496; energy -98979.699701
S1 0.00002 -0.00043 -0.00647
S2 0.00032 -0.00030 0.00249
S3 -0.00122 -0.00734 0.00905
S4 -0.00060 -0.00064 0.00049
S5 -0.00031 0.00024 0.00059
S6 -0.00170 -0.00142 -0.00076
S7 -0.00007 -0.00028 -0.00036
S8 0.00134 0.00073 -0.00055
S9 0.00039 0.01258 -0.12499
S10 -0.00018 0.00176 0.00636
S11 -0.00046 0.00649 0.00964
S12 0.00013 -0.00066 0.00102
S13 0.00134 -0.00027 -0.00117
S14 0.00226 0.00039 -0.00155
S15 0.00000 -0.00032 -0.00042
S16 -0.00095 0.00043 0.00010
V1 0.00088 -0.04499 0.06628
V2 0.00064 0.00049 -0.00183
V3 0.00017 0.03487 0.03516
V4 0.00151 0.00233 -0.00067
Fe1 0.00020 0.00084 0.00232
Fe2 -0.00078 -0.00103 0.00153
Fe3 -0.00056 -0.00055 0.00069
Fe4 0.00086 0.00053 0.00090
Fe5 -0.00030 -0.00029 -0.00012
Fe6 -0.00025 -0.00138 -0.00108
Fe7 -0.00122 -0.00063 -0.00166
Fe8 0.00054 0.00036 0.00040
Fe9 -0.00161 0.00036 0.00075
Fe10 0.00039 -0.00086 0.00045
Te1 -0.00012 -0.00759 -0.00004
Te2 -0.00016 0.00004 0.00174
Te3 -0.00032 -0.00087 0.00210
Te4 -0.00015 0.00740 -0.00039

S9 moved by 0.00005 0.00107 -0.01496; energy -98979.699792
S1 0.00025 0.00128 0.00717
S2 0.00034 0.00017 -0.00110
S3 0.00054 0.00733 -0.01018
S4 -0.00020 0.00103 0.00316
S5 -0.00066 0.00000 0.00063
S6 -0.00156 -0.00167 0.00057
S7 -0.00021 -0.00035 0.00036
S8 0.00136 0.00079 0.00056
S9 0.00018 -0.01247 0.12209
S10 -0.00018 -0.00084 -0.00373
S11 0.00095 -0.00780 -0.01209
S12 0.00029 -0.00026 0.00094
S13 0.00017 0.00095 0.00180
S14 0.00193 -0.00023 -0.00031
S15 -0.00011 -0.00009 0.00120
S16 -0.00101 0.00037 0.00142
V1 -0.00056 0.04332 -0.06502
V2 0.00061 0.00022 0.00017
V3 -0.00012 -0.03187 -0.03323
V4 0.00159 0.00193 0.00124
Fe1 0.00067 -0.00176 -0.00325
Fe2 -0.00061 0.00041 -0.00094
Fe3 -0.00072 0.00033 -0.00042
Fe4 0.00093 0.00071 -0.00031
Fe5 -0.00048 -0.00055 -0.00133
Fe6 -0.00069 0.00091 0.00038
Fe7 -0.00168 -0.00134 -0.00356
Fe8 0.00077 -0.00048 -0.00060
Fe9 -0.00181 0.00036 -0.00052
Fe10 0.00058 -0.00076 -0.00079
Te1 -0.00026 0.00878 -0.00054
Te2 0.00005 0.00079 -0.00091
Te3 0.00002 0.00000 -0.00201
Te4 -0.00034 -0.00920 -0.00086

S10 moved by 0.01500 0.00000 0.00000; energy -98979.699960
S1 0.00008 0.00030 0.00028
S2 0.00136 0.00006 0.00060
S3 -0.00033 0.00018 -0.00065
S4 -0.00006 0.00103 0.00135
S5 -0.00049 0.00012 0.00071
S6 -0.00132 -0.00172 -0.00014
S7 -0.00015 -0.00033 0.00012
S8 0.00132 0.00081 0.00016
S9 0.00029 -0.00015 -0.00147
S10 -0.09601 0.00084 0.00248
S11 0.00027 -0.00072 -0.00120
S12 0.00710 -0.00020 0.00065
S13 0.00074 0.00034 0.00046
S14 0.00163 -0.00008 -0.00051
S15 -0.00005 -0.00020 0.00051
S16 -0.00096 0.00033 0.00086
V1 0.00016 -0.00001 0.00087
V2 0.07374 -0.00015 -0.00140
V3 0.00003 0.00093 0.00077
V4 0.01600 0.00192 0.00005
Fe1 0.00045 -0.00048 -0.00067
Fe2 -0.00023 -0.00061 0.00075
Fe3 -0.00066 -0.00009 0.00002
Fe4 0.00091 0.00052 0.00020
Fe5 -0.00041 -0.00043 -0.00085
Fe6 -0.00049 -0.00026 -0.00046
Fe7 -0.00109 -0.00126 -0.00285
Fe8 0.00067 -0.00006 -0.00022
Fe9 -0.00171 0.00048 -0.00002
Fe10 0.00050 -0.00081 -0.00029
Te1 -0.00070 0.00057 -0.00033
Te2 0.00009 0.00049 0.00059
Te3 0.00035 -0.00045 0.00033
Te4 -0.00099 -0.00089 -0.00071

S10 moved by -0.01500 0.00000 0.00000; energy -98979.699970
S1 0.00019 0.00032 0.00026
S2 -0.00070 -0.00009 0.00084
S3 -0.00033 0.00020 -0.00077
S4 -0.00072 -0.00056 0.00245
S5 -0.00049 0.00012 0.00057
S6 -0.00192 -0.00141 0.00004
S7 -0.00013 -0.00031 -0.00003
S8 0.00138 0.00071 -0.00005
S9 0.00026 -0.00017 -0.00147
S10 0.09567 0.00291 0.00347
S11 0.00026 -0.00073 -0.00131
S12 -0.00666 -0.00064 0.00139
S13 0.00075 0.00034 0.00032
S14 0.00254 0.00022 -0.00124
S15 -0.00005 -0.00021 0.00038
S16 -0.00100 0.00047 0.00075
V1 0.00016 -0.00003 0.00090
V2 -0.07250 -0.00177 -0.00370
V3 0.00002 0.00092 0.00087
V4 -0.01289 0.00192 0.00059
Fe1 0.00044 -0.00046 -0.00052
Fe2 -0.00115 -0.00002 -0.00029
Fe3 -0.00064 -0.00011 0.00016
Fe4 0.00089 0.00073 0.00030
Fe5 -0.00038 -0.00041 -0.00070
Fe6 -0.00047 -0.00027 -0.00032
Fe7 -0.00186 -0.00071 -0.00258
Fe8 0.00065 -0.00007 -0.00008
Fe9 -0.00173 0.00024 0.00014
Fe10 0.00049 -0.00081 -0.00015
Te1 0.00031 0.00063 -0.00033
Te2 -0.00020 0.00033 0.00058
Te3 -0.00065 -0.00034 0.00034
Te4 0.00050 -0.00095 -0.00078

S10 moved by -0.00001 0.01500 0.00001; energy -98979.699674
S1 0.00016 0.00075 0.00046
S2 0.00071 0.01873 0.00702
S3 -0.00034 0.00055 -0.00266
S4 -0.00068 0.00606 0.00754
S5 -0.00049 0.00011 -0.00111
S6 -0.00165 -0.00086 -0.00104
S7 -0.00012 -0.00030 -0.00179
S8 0.00134 0.00066 -0.00193
S9 0.00020 -0.00187 -0.00023
S10 -0.00115 -0.13727 0.00024
S11 0.00017 -0.00073 -0.00249
S12 -0.00053 -0.00107 -0.01022
S13 0.00078 0.00027 -0.00146
S14 0.00224 -0.00013 -0.00384
S15 -0.00005 -0.00024 -0.00142
S16 -0.00096 0.00048 -0.00091
V1 0.00022 -0.00013 0.00129
V2 0.00195 0.05218 0.02996
V3 0.00000 0.00104 0.00166
V4 0.00090 0.06572 -0.03013
Fe1 0.00019 0.00000 0.00157
Fe2 -0.00072 0.00158 0.00156
Fe3 -0.00037 -0.00024 0.00188
Fe4 0.00073 0.00083 0.00206
Fe5 -0.00010 -0.00026 0.00108
Fe6 -0.00020 -0.00042 0.00121
Fe7 -0.00081 -0.00464 0.00016
Fe8 0.00039 -0.00013 0.00167
Fe9 -0.00141 -0.00006 0.00206
Fe10 0.00021 -0.00075 0.00162
Te1 -0.00019 0.00284 -0.00399
Te2 -0.00005 -0.00031 0.00159
Te3 -0.00016 -0.00207 -0.00253
Te4 -0.00021 -0.00032 0.00113

S10 moved by 0.00001 -0.01500 -0.00001; energy -98979.699649
S1 0.00012 -0.00011 0.00012
S2 -0.00003 -0.01870 -0.00559
S3 -0.00033 -0.00016 0.00116
S4 -0.00011 -0.00551 -0.00386
S5 -0.00050 0.00013 0.00231
S6 -0.00159 -0.00227 0.00087
S7 -0.00016 -0.00034 0.00179
S8 0.00136 0.00087 0.00195
S9 0.00034 0.00147 -0.00260
S10 0.00081 0.13511 0.00644
S11 0.00035 -0.00073 -0.00008
S12 0.00095 0.00016 0.01224
S13 0.00071 0.00041 0.00215
S14 0.00193 0.00025 0.00198
S15 -0.00006 -0.00017 0.00221
S16 -0.00100 0.00033 0.00244
V1 0.00010 0.00010 0.00042
V2 -0.00069 -0.05217 -0.03304
V3 0.00005 0.00083 0.00001
V4 0.00220 -0.05795 0.02830
Fe1 0.00069 -0.00092 -0.00265
Fe2 -0.00068 -0.00216 -0.00104
Fe3 -0.00092 0.00004 -0.00161
Fe4 0.00105 0.00043 -0.00148
Fe5 -0.00068 -0.00057 -0.00254
Fe6 -0.00075 -0.00011 -0.00191
Fe7 -0.00212 0.00266 -0.00554
Fe8 0.00092 -0.00001 -0.00188
Fe9 -0.00201 0.00076 -0.00184
Fe10 0.00076 -0.00086 -0.00198
Te1 -0.00019 -0.00160 0.00341
Te2 -0.00006 0.00111 -0.00053
Te3 -0.00014 0.00121 0.00293
Te4 -0.00029 -0.00152 -0.00254

S10 moved by -0.00005 -0.00107 0.01496; energy -98979.699795
S1 0.00021 0.00048 0.00209
S2 0.00017 -0.00162 -0.00681
S3 -0.00044 0.00098 -0.00163
S4 -0.00152 0.00644 0.00983
S5 -0.00045 0.00012 0.00028
S6 -0.00203 -0.00135 -0.00023
S7 -0.00012 -0.00033 -0.00030
S8 0.00134 0.00073 -0.00025
S9 0.00014 -0.00138 0.00350
S10 -0.00031 0.00694 -0.12200
S11 0.00021 -0.00064 -0.00097
S12 -0.00043 -0.00794 0.01293
S13 0.00088 0.00024 -0.00007
S14 0.00274 0.00145 -0.00152
S15 -0.00003 -0.00021 0.00001
S16 -0.00093 0.00049 0.00037
V1 0.00019 -0.00001 -0.00038
V2 0.00135 0.03649 0.06124
V3 0.00000 0.00071 0.00007
V4 0.00172 -0.03920 0.03654
Fe1 0.00037 0.00015 0.00033
Fe2 -0.00086 -0.00200 0.00302
Fe3 -0.00060 -0.00017 0.00043
Fe4 0.00103 0.00047 0.00053
Fe5 -0.00033 -0.00042 -0.00040
Fe6 -0.00044 -0.00067 -0.00001
Fe7 -0.00068 0.00041 -0.00223
Fe8 0.00060 -0.00003 0.00025
Fe9 -0.00161 0.00038 0.00070
Fe10 0.00043 -0.00080 0.00019
Te1 -0.00016 0.00064 0.00195
Te2 -0.00008 0.00888 0.00051
Te3 -0.00017 -0.00866 0.00076
Te4 -0.00018 -0.00059 0.00126

S10 moved by 0.00005 0.00107 -0.01496; energy -98979.699708
S1 0.00007 0.00018 -0.00145
S2 0.00049 0.00157 0.00821
S3 -0.00023 -0.00062 0.00019
S4 0.00073 -0.00633 -0.00634
S5 -0.00053 0.00012 0.00096
S6 -0.00123 -0.00174 0.00006
S7 -0.00017 -0.00031 0.00034
S8 0.00135 0.00081 0.00031
S9 0.00041 0.00092 -0.00622
S10 -0.00008 -0.00649 0.12498
S11 0.00032 -0.00082 -0.00157
S12 0.00091 0.00723 -0.01114
S13 0.00062 0.00044 0.00080
S14 0.00143 -0.00130 -0.00024
S15 -0.00008 -0.00019 0.00083
S16 -0.00103 0.00030 0.00119
V1 0.00013 0.00001 0.00191
V2 -0.00010 -0.03715 -0.06261
V3 0.00004 0.00118 0.00157
V4 0.00137 0.04531 -0.03655
Fe1 0.00052 -0.00107 -0.00143
Fe2 -0.00051 0.00137 -0.00256
Fe3 -0.00069 -0.00003 -0.00020
Fe4 0.00077 0.00075 0.00003
Fe5 -0.00046 -0.00042 -0.00110
Fe6 -0.00051 0.00016 -0.00073
Fe7 -0.00226 -0.00240 -0.00308
Fe8 0.00072 -0.00010 -0.00050
Fe9 -0.00183 0.00035 -0.00054
Fe10 0.00055 -0.00081 -0.00058
Te1 -0.00023 0.00050 -0.00226
Te2 -0.00003 -0.00796 0.00050
Te3 -0.00013 0.00773 -0.00042
Te4 -0.00032 -0.00119 -0.00235

S11 moved by 0.01500 0.00000 0.00000; energy -98979.700056
S1 0.00219 0.00047 0.00073
S2 0.00032 -0.00004 0.00071
S3 0.00888 0.00028 -0.00132
S4 -0.00039 0.00026 0.00211
S5 -0.00096 0.00060 0.00014
S6 -0.00162 -0.00158 0.00015
S7 -0.00038 -0.00024 0.00016
S8 0.00136 0.00076 0.00020
S9 0.00724 0.00054 -0.00218
S10 -0.00018 0.00041 0.00130
S11 -0.08397 -0.00493 0.00013
S12 0.00022 -0.00044 0.00117
S13 0.00710 -0.00050 0.00024
S14 0.00208 0.00003 -0.00069
S15 0.00003 -0.00006 0.00065
S16 -0.00100 0.00039 0.00103
V1 0.00829 -0.00055 0.00114
V2 0.00063 0.00029 -0.00096
V3 0.01959 0.00230 -0.00206
V4 0.00156 0.00212 0.00018
Fe1 0.00402 0.00136 0.00128
Fe2 -0.00067 -0.00025 0.00001
Fe3 -0.00149 -0.00018 -0.00017
Fe4 0.00092 0.00062 0.00005
Fe5 -0.00045 -0.00050 -0.00092
Fe6 0.02920 0.00042 0.00144
Fe7 -0.00151 -0.00099 -0.00288
Fe8 0.00080 0.00011 -0.00081
Fe9 -0.00175 0.00038 -0.00013
Fe10 0.00053 -0.00079 -0.00046
Te1 -0.00014 0.00059 -0.00038
Te2 -0.00010 0.00044 0.00059
Te3 -0.00019 -0.00042 0.00027
Te4 -0.00018 -0.00092 -0.00072

S11 moved by -0.01500 0.00000 0.00000; energy -98979.700049
S1 -0.00188 0.00038 0.00007
S2 0.00034 -0.00011 0.00074
S3 -0.00960 0.00010 -0.00022
S4 -0.00041 0.00018 0.00161
S5 0.00009 -0.00043 0.00121
S6 -0.00163 -0.00152 -0.00030
S7 0.00011 -0.00038 -0.00010
S8 0.00134 0.00076 -0.00014
S9 -0.00674 -0.00100 -0.00093
S10 -0.00019 0.00059 0.00142
S11 0.08422 0.00175 -0.00317
S12 0.00019 -0.00047 0.00080
S13 -0.00550 0.00116 0.00054
S14 0.00211 0.00012 -0.00113
S15 -0.00011 -0.00035 0.00013
S16 -0.00096 0.00041 0.00052
V1 -0.00802 0.00044 0.00067
V2 0.00063 0.00036 -0.00090
V3 -0.01956 0.00012 0.00180
V4 0.00154 0.00210 0.00035
Fe1 -0.00316 -0.00244 -0.00240
Fe2 -0.00072 -0.00036 0.00056
Fe3 0.00018 -0.00008 0.00042
Fe4 0.00087 0.00062 0.00051
Fe5 -0.00034 -0.00031 -0.00056
Fe6 -0.02998 0.00037 0.00003
Fe7 -0.00140 -0.00099 -0.00236
Fe8 0.00051 -0.00018 0.00062
Fe9 -0.00168 0.00033 0.00033
Fe10 0.00044 -0.00084 0.00008
Te1 -0.00025 0.00069 -0.00028
Te2 -0.00001 0.00046 0.00055
Te3 -0.00011 -0.00051 0.00026
Te4 -0.00031 -0.00095 -0.00072

S11 moved by -0.00001 0.01500 0.00001; energy -98979.699761
S1 0.00068 0.00617 -0.00576
S2 0.00033 -0.00008 0.00080
S3 -0.00120 0.03665 -0.00073
S4 -0.00042 0.00022 0.00198
S5 -0.00076 0.00440 0.01088
S6 -0.00162 -0.00155 0.00010
S7 -0.00005 0.00045 0.00106
S8 0.00136 0.00063 0.00031
S9 -0.00005 -0.00079 0.00572
S10 -0.00018 0.00050 0.00145
S11 -0.00305 -0.12233 -0.00684
S12 0.00020 -0.00051 0.00110
S13 0.00241 0.00105 -0.00932
S14 0.00213 0.00011 -0.00069
S15 0.00029 -0.00073 -0.00028
S16 -0.00092 0.00053 0.00090
V1 -0.00033 0.01345 0.01093
V2 0.00063 0.00033 -0.00098
V3 -0.00017 0.02993 -0.01515
V4 0.00154 0.00215 0.00006
Fe1 0.00257 0.01313 -0.01196
Fe2 -0.00067 -0.00027 0.00010
Fe3 -0.00085 -0.00308 0.00038
Fe4 0.00093 0.00064 0.00011
Fe5 -0.00042 -0.00010 -0.00091
Fe6 -0.00007 0.01898 0.02090
Fe7 -0.00145 -0.00101 -0.00270
Fe8 0.00099 0.00237 -0.00084
Fe9 -0.00174 0.00035 -0.00011
Fe10 0.00053 -0.00116 -0.00037
Te1 -0.00016 0.00018 -0.00030
Te2 -0.00005 0.00061 0.00062
Te3 -0.00016 -0.00062 0.00036
Te4 -0.00025 -0.00061 -0.00081

S11 moved by 0.00001 -0.01500 -0.00001; energy -98979.699771
S1 -0.00042 -0.00572 0.00621
S2 0.00033 -0.00007 0.00066
S3 0.00067 -0.03641 -0.00069
S4 -0.00038 0.00022 0.00176
S5 -0.00017 -0.00415 -0.00956
S6 -0.00163 -0.00156 -0.00024
S7 -0.00023 -0.00106 -0.00101
S8 0.00134 0.00090 -0.00025
S9 0.00058 0.00052 -0.00853
S10 -0.00018 0.00050 0.00128
S11 0.00350 0.12232 0.00454
S12 0.00022 -0.00040 0.00089
S13 -0.00105 -0.00022 0.00997
S14 0.00206 0.00004 -0.00112
S15 -0.00041 0.00031 0.00113
S16 -0.00104 0.00027 0.00067
V1 0.00063 -0.01430 -0.01012
V2 0.00064 0.00031 -0.00089
V3 0.00024 -0.02790 0.01615
V4 0.00156 0.00207 0.00046
Fe1 -0.00169 -0.01492 0.01183
Fe2 -0.00072 -0.00033 0.00045
Fe3 -0.00042 0.00283 -0.00012
Fe4 0.00086 0.00060 0.00044
Fe5 -0.00036 -0.00075 -0.00058
Fe6 -0.00086 -0.01939 -0.02124
Fe7 -0.00146 -0.00097 -0.00257
Fe8 0.00033 -0.00246 0.00054
Fe9 -0.00169 0.00037 0.00029
Fe10 0.00045 -0.00046 -0.00002
Te1 -0.00022 0.00102 -0.00038
Te2 -0.00006 0.00031 0.00053
Te3 -0.00014 -0.00030 0.00019
Te4 -0.00024 -0.00121 -0.00067

S11 moved by -0.00005 -0.00107 0.01496; energy -98979.699818
S1 -0.00018 -0.00776 0.00933
S2 0.00029 0.00036 0.00111
S3 0.00088 -0.00377 -0.01408
S4 -0.00038 0.00060 0.00538
S5 -0.00094 0.00967 0.00676
S6 -0.00162 -0.00181 0.00357
S7 -0.00034 -0.00125 0.00361
S8 0.00133 0.00084 0.00361
S9 -0.00011 0.01107 0.00964
S10 -0.00013 -0.00070 0.00157
S11 0.00208 0.00211 -0.11441
S12 0.00038 -0.00056 0.00383
S13 -0.00005 -0.00950 0.01721
S14 0.00210 -0.00032 0.00280
S15 -0.00054 0.00040 0.00424
S16 -0.00113 0.00030 0.00458
V1 -0.00040 0.00733 0.01649
V2 0.00052 0.00002 -0.00153
V3 -0.00120 -0.01256 0.03789
V4 0.00161 0.00251 -0.00199
Fe1 0.00003 -0.00887 0.01569
Fe2 -0.00028 0.00040 -0.00393
Fe3 -0.00129 0.00055 -0.00363
Fe4 0.00136 0.00077 -0.00349
Fe5 -0.00094 -0.00074 -0.00429
Fe6 0.00173 0.01265 0.02022
Fe7 -0.00204 -0.00100 -0.00601
Fe8 0.00108 -0.00021 -0.00427
Fe9 -0.00222 0.00065 -0.00359
Fe10 0.00106 -0.00089 -0.00407
Te1 -0.00018 -0.00071 -0.00192
Te2 -0.00008 0.00033 0.00099
Te3 -0.00013 -0.00005 0.00062
Te4 -0.00025 0.00015 -0.00194

S11 moved by 0.00005 0.00107 -0.01496; energy -98979.699854
S1 0.00051 0.00862 -0.00912
S2 0.00037 -0.00052 0.00034
S3 -0.00164 0.00402 0.01283
S4 -0.00042 -0.00016 -0.00164
S5 0.00039 -0.00926 -0.00512
S6 -0.00163 -0.00129 -0.00371
S7 0.00011 0.00068 -0.00351
S8 0.00138 0.00068 -0.00352
S9 0.00063 -0.01178 -0.01273
S10 -0.00024 0.00170 0.00115
S11 -0.00222 -0.00424 0.11175
S12 0.00004 -0.00034 -0.00185
S13 0.00156 0.01021 -0.01630
S14 0.00209 0.00047 -0.00460
S15 0.00047 -0.00082 -0.00349
S16 -0.00083 0.00051 -0.00302
V1 0.00073 -0.00770 -0.01511
V2 0.00074 0.00063 -0.00033
V3 0.00125 0.01553 -0.03719
V4 0.00149 0.00171 0.00251
Fe1 0.00091 0.00703 -0.01626
Fe2 -0.00111 -0.00101 0.00448
Fe3 -0.00001 -0.00089 0.00389
Fe4 0.00043 0.00048 0.00403
Fe5 0.00015 -0.00007 0.00277
Fe6 -0.00255 -0.01245 -0.02029
Fe7 -0.00087 -0.00098 0.00075
Fe8 0.00021 0.00027 0.00399
Fe9 -0.00121 0.00006 0.00376
Fe10 -0.00009 -0.00076 0.00367
Te1 -0.00020 0.00199 0.00131
Te2 -0.00003 0.00058 0.00014
Te3 -0.00017 -0.00089 -0.00009
Te4 -0.00024 -0.00202 0.00052

S12 moved by 0.01500 0.00000 0.00000; energy -98979.700049
S1 0.00013 0.00028 0.00027
S2 0.00237 0.00010 0.00075
S3 -0.00033 0.00015 -0.00049
S4 0.00887 0.00008 0.00177
S5 -0.00050 0.00013 0.00081
S6 -0.00205 -0.00278 -0.00010
S7 -0.00016 -0.00033 0.00027
S8 0.00164 0.00064 0.00026
S9 0.00028 -0.00008 -0.00151
S10 0.00671 -0.00029 0.00072
S11 0.00028 -0.00074 -0.00110
S12 -0.08460 0.00178 0.00323
S13 0.00073 0.00034 0.00058
S14 0.00717 -0.00026 -0.00121
S15 -0.00008 -0.00020 0.00061
S16 -0.00122 0.00051 0.00083
V1 0.00015 0.00001 0.00085
V2 0.00876 0.00043 -0.00065
V3 0.00003 0.00093 0.00071
V4 0.02107 0.00146 0.00039
Fe1 0.00047 -0.00052 -0.00083
Fe2 0.00308 -0.00206 0.00169
Fe3 -0.00068 -0.00006 -0.00010
Fe4 0.00150 0.00112 -0.00007
Fe5 -0.00048 -0.00046 -0.00100
Fe6 -0.00051 -0.00025 -0.00058
Fe7 0.02840 0.00086 -0.00473
Fe8 0.00069 -0.00008 -0.00034
Fe9 -0.00168 0.00033 -0.00042
Fe10 0.00055 -0.00075 -0.00043
Te1 -0.00024 0.00059 -0.00032
Te2 0.00000 0.00052 0.00057
Te3 -0.00008 -0.00047 0.00031
Te4 -0.00029 -0.00095 -0.00073

S12 moved by -0.01500 0.00000 0.00000; energy -98979.700042
S1 0.00014 0.00035 0.00030
S2 -0.00173 -0.00004 0.00035
S3 -0.00033 0.00024 -0.00097
S4 -0.00954 0.00034 0.00231
S5 -0.00049 0.00011 0.00042
S6 -0.00103 -0.00055 0.00003
S7 -0.00013 -0.00030 -0.00023
S8 0.00107 0.00085 -0.00023
S9 0.00027 -0.00028 -0.00136
S10 -0.00704 0.00119 0.00215
S11 0.00024 -0.00072 -0.00144
S12 0.08544 -0.00415 -0.00048
S13 0.00076 0.00033 0.00015
S14 -0.00317 0.00009 -0.00078
S15 -0.00003 -0.00021 0.00023
S16 -0.00075 0.00032 0.00071
V1 0.00016 -0.00004 0.00088
V2 -0.00745 0.00002 -0.00133
V3 0.00002 0.00093 0.00095
V4 -0.01789 0.00349 0.00285
Fe1 0.00041 -0.00041 -0.00030
Fe2 -0.00443 0.00126 -0.00124
Fe3 -0.00061 -0.00014 0.00033
Fe4 0.00023 0.00025 0.00060
Fe5 -0.00031 -0.00037 -0.00050
Fe6 -0.00044 -0.00028 -0.00016
Fe7 -0.03192 -0.00133 -0.00366
Fe8 0.00062 -0.00006 0.00009
Fe9 -0.00179 0.00029 0.00053
Fe10 0.00043 -0.00086 0.00003
Te1 -0.00014 0.00061 -0.00034
Te2 -0.00011 0.00043 0.00059
Te3 -0.00022 -0.00048 0.00024
Te4 -0.00021 -0.00088 -0.00073

S12 moved by -0.00001 0.01500 0.00001; energy -98979.699777
S1 0.00013 0.00029 0.00018
S2 -0.00019 0.00585 0.00629
S3 -0.00031 0.00017 -0.00083
S4 0.00102 0.03704 0.00329
S5 -0.00053 0.00014 0.00043
S6 0.00077 0.00191 -0.00921
S7 -0.00024 -0.00041 -0.00012
S8 0.00100 0.00149 0.00017
S9 0.00028 -0.00015 -0.00163
S10 0.00004 -0.00008 -0.00635
S11 0.00028 -0.00078 -0.00139
S12 0.00344 -0.12019 0.00713
S13 0.00069 0.00032 0.00017
S14 0.00056 -0.00214 0.00800
S15 -0.00012 -0.00009 0.00017
S16 -0.00106 -0.00047 0.00015
V1 0.00016 -0.00001 0.00096
V2 0.00126 0.01298 -0.01109
V3 0.00003 0.00101 0.00098
V4 0.00208 0.03233 0.01938
Fe1 0.00042 -0.00045 -0.00042
Fe2 -0.00299 0.01300 0.01109
Fe3 -0.00060 -0.00006 0.00034
Fe4 0.00014 -0.00008 0.00110
Fe5 -0.00037 -0.00054 -0.00051
Fe6 -0.00045 -0.00025 -0.00023
Fe7 -0.00375 0.01870 -0.02727
Fe8 0.00064 -0.00013 0.00003
Fe9 -0.00210 0.00165 -0.00060
Fe10 0.00042 -0.00065 -0.00009
Te1 -0.00020 0.00073 -0.00039
Te2 -0.00006 -0.00007 0.00065
Te3 -0.00014 -0.00002 0.00047
Te4 -0.00024 -0.00105 -0.00086

S12 moved by 0.00001 -0.01500 -0.00001; energy -98979.699780
S1 0.00014 0.00034 0.00038
S2 0.00087 -0.00623 -0.00491
S3 -0.00035 0.00022 -0.00067
S4 -0.00186 -0.03686 0.00062
S5 -0.00046 0.00010 0.00078
S6 -0.00409 -0.00506 0.00885
S7 -0.00005 -0.00024 0.00013
S8 0.00166 0.00006 -0.00013
S9 0.00027 -0.00023 -0.00124
S10 -0.00039 0.00115 0.00893
S11 0.00024 -0.00067 -0.00117
S12 -0.00260 0.12111 -0.00491
S13 0.00079 0.00035 0.00053
S14 0.00348 0.00254 -0.00970
S15 0.00000 -0.00032 0.00063
S16 -0.00091 0.00124 0.00134
V1 0.00015 -0.00002 0.00078
V2 0.00007 -0.01313 0.01014
V3 0.00001 0.00085 0.00070
V4 0.00116 -0.02786 -0.01712
Fe1 0.00046 -0.00047 -0.00068
Fe2 0.00167 -0.01454 -0.01164
Fe3 -0.00068 -0.00014 -0.00008
Fe4 0.00166 0.00120 -0.00050
Fe5 -0.00041 -0.00032 -0.00096
Fe6 -0.00050 -0.00027 -0.00048
Fe7 0.00049 -0.02066 0.02047
Fe8 0.00067 -0.00001 -0.00024
Fe9 -0.00142 -0.00097 0.00070
Fe10 0.00056 -0.00095 -0.00027
Te1 -0.00018 0.00049 -0.00027
Te2 -0.00005 0.00097 0.00051
Te3 -0.00016 -0.00089 0.00010
Te4 -0.00026 -0.00077 -0.00062

S12 moved by -0.00005 -0.00107 0.01496; energy -98979.699838
S1 0.00010 -0.00013 0.00064
S2 0.00014 0.00729 0.00875
S3 -0.00037 -0.00020 0.00278
S4 0.00094 -0.00085 -0.01078
S5 -0.00048 0.00017 0.00415
S6 -0.00147 -0.01114 0.00845
S7 -0.00016 -0.00035 0.00387
S8 0.00158 0.00064 0.00434
S9 0.00035 0.00107 -0.00129
S10 -0.00057 -0.01087 0.01325
S11 0.00045 -0.00062 0.00158
S12 0.00256 0.01421 -0.11243
S13 0.00072 0.00044 0.00408
S14 0.00130 0.00628 0.01463
S15 -0.00007 -0.00007 0.00417
S16 -0.00107 0.00069 0.00336
V1 0.00006 0.00025 0.00024
V2 0.00001 -0.01039 0.01611
V3 0.00008 0.00054 -0.00144
V4 0.00057 0.01342 0.03870
Fe1 0.00094 -0.00118 -0.00479
Fe2 -0.00095 0.00536 0.01411
Fe3 -0.00122 0.00018 -0.00356
Fe4 0.00109 -0.00025 -0.00259
Fe5 -0.00103 -0.00087 -0.00469
Fe6 -0.00106 -0.00022 -0.00369
Fe7 -0.00135 -0.01421 0.01605
Fe8 0.00121 0.00005 -0.00381
Fe9 -0.00261 0.00175 -0.00408
Fe10 0.00102 -0.00073 -0.00400
Te1 -0.00021 0.00068 0.00012
Te2 -0.00007 0.00185 -0.00100
Te3 -0.00015 -0.00149 -0.00083
Te4 -0.00024 -0.00129 -0.00038

S12 moved by 0.00005 0.00107 -0.01496; energy -98979.699810
S1 0.00018 0.00076 -0.00008
S2 0.00047 -0.00728 -0.00721
S3 -0.00029 0.00059 -0.00426
S4 -0.00153 0.00114 0.01466
S5 -0.00051 0.00007 -0.00294
S6 -0.00187 0.00814 -0.00886
S7 -0.00012 -0.00029 -0.00385
S8 0.00109 0.00089 -0.00431
S9 0.00020 -0.00145 -0.00158
S10 0.00023 0.01148 -0.01034
S11 0.00008 -0.00083 -0.00413
S12 -0.00126 -0.01520 0.11519
S13 0.00077 0.00024 -0.00337
S14 0.00264 -0.00621 -0.01671
S15 -0.00005 -0.00034 -0.00337
S16 -0.00089 0.00009 -0.00184
V1 0.00025 -0.00028 0.00150
V2 0.00128 0.01028 -0.01747
V3 -0.00003 0.00132 0.00312
V4 0.00268 -0.00812 -0.03642
Fe1 -0.00006 0.00026 0.00368
Fe2 -0.00047 -0.00666 -0.01412
Fe3 -0.00006 -0.00038 0.00381
Fe4 0.00066 0.00148 0.00316
Fe5 0.00024 0.00003 0.00322
Fe6 0.00011 -0.00031 0.00297
Fe7 -0.00221 0.01312 -0.02343
Fe8 0.00010 -0.00019 0.00359
Fe9 -0.00093 -0.00110 0.00413
Fe10 -0.00004 -0.00088 0.00363
Te1 -0.00017 0.00053 -0.00077
Te2 -0.00004 -0.00088 0.00212
Te3 -0.00015 0.00054 0.00136
Te4 -0.00026 -0.00054 -0.00107

S13 moved by 0.01500 0.00000 0.00000; energy -98979.700103
S1 0.00031 0.00046 0.00080
S2 0.00033 -0.00009 0.00079
S3 -0.00298 0.00162 0.00029
S4 -0.00042 0.00021 0.00180
S5 0.00981 -0.00164 0.00059
S6 -0.00167 -0.00150 -0.00001
S7 -0.00117 -0.00023 -0.00147
S8 0.00109 0.00080 -0.00013
S9 -0.00034 -0.00042 -0.00087
S10 -0.00018 0.00054 0.00149
S11 0.00652 0.00103 -0.00198
S12 0.00019 -0.00050 0.00096
S13 -0.07812 0.00752 0.00026
S14 0.00209 0.00010 -0.00100
S15 0.00637 0.00095 0.00003
S16 -0.00093 0.00027 0.00099
V1 0.00159 -0.00014 -0.00007
V2 0.00063 0.00034 -0.00097
V3 -0.00129 0.00057 -0.00046
V4 0.00154 0.00212 0.00020
Fe1 0.02726 -0.00420 -0.00459
Fe2 -0.00070 -0.00036 0.00034
Fe3 0.02672 -0.00435 0.00525
Fe4 0.00092 0.00051 0.00022
Fe5 -0.00122 -0.00058 -0.00094
Fe6 0.00287 -0.00111 0.00058
Fe7 -0.00144 -0.00096 -0.00257
Fe8 0.00401 -0.00062 0.00135
Fe9 -0.00176 0.00049 0.00018
Fe10 0.00065 -0.00054 -0.00065
Te1 -0.00019 0.00055 -0.00043
Te2 -0.00005 0.00042 0.00057
Te3 -0.00016 -0.00045 0.00030
Te4 -0.00024 -0.00081 -0.00087

S13 moved by -0.01500 0.00000 0.00000; energy -98979.700082
S1 -0.00003 0.00017 -0.00025
S2 0.00033 -0.00006 0.00066
S3 0.00236 -0.00128 -0.00160
S4 -0.00038 0.00024 0.00192
S5 -0.01079 0.00201 0.00076
S6 -0.00158 -0.00161 -0.00015
S7 0.00107 -0.00040 0.00154
S8 0.00162 0.00070 0.00021
S9 0.00088 0.00005 -0.00200
S10 -0.00018 0.00046 0.00123
S11 -0.00608 -0.00244 -0.00064
S12 0.00023 -0.00040 0.00101
S13 0.07954 -0.00479 0.00022
S14 0.00210 0.00005 -0.00082
S15 -0.00644 -0.00142 0.00081
S16 -0.00102 0.00053 0.00053
V1 -0.00125 0.00015 0.00174
V2 0.00063 0.00031 -0.00089
V3 0.00133 0.00123 0.00218
V4 0.00155 0.00209 0.00033
Fe1 -0.02641 0.00228 0.00180
Fe2 -0.00069 -0.00024 0.00023
Fe3 -0.02798 0.00296 -0.00324
Fe4 0.00087 0.00075 0.00033
Fe5 0.00044 -0.00016 -0.00052
Fe6 -0.00390 0.00049 -0.00137
Fe7 -0.00147 -0.00103 -0.00268
Fe8 -0.00274 0.00061 -0.00163
Fe9 -0.00167 0.00021 0.00002
Fe10 0.00032 -0.00113 0.00026
Te1 -0.00019 0.00068 -0.00024
Te2 -0.00006 0.00049 0.00058
Te3 -0.00014 -0.00048 0.00024
Te4 -0.00025 -0.00103 -0.00058

S13 moved by -0.00001 0.01500 0.00001; energy -98979.699834
S1 0.00007 0.00091 0.00025
S2 0.00033 -0.00006 0.00070
S3 0.00034 0.00527 0.00774
S4 -0.00040 0.00026 0.00205
S5 0.00092 0.04100 0.00018
S6 -0.00172 -0.00150 0.00017
S7 -0.00004 0.00470 -0.00939
S8 0.00141 0.00159 -0.00080
S9 0.00046 -0.00072 -0.00208
S10 -0.00018 0.00043 0.00126
S11 -0.00058 -0.00015 -0.01105
S12 0.00021 -0.00047 0.00109
S13 0.00692 -0.11392 0.00168
S14 0.00205 -0.00014 -0.00085
S15 -0.00206 0.00097 0.01100
S16 -0.00122 -0.00014 0.00168
V1 0.00007 0.00223 0.00065
V2 0.00063 0.00031 -0.00092
V3 0.00022 -0.00276 0.00236
V4 0.00155 0.00213 0.00021
Fe1 -0.00059 0.01605 0.01516
Fe2 -0.00070 -0.00032 0.00012
Fe3 -0.00178 0.01762 -0.01699
Fe4 0.00089 0.00033 0.00006
Fe5 -0.00029 -0.00400 -0.00142
Fe6 -0.00171 0.01528 -0.01178
Fe7 -0.00148 -0.00093 -0.00281
Fe8 -0.00111 0.01396 0.01116
Fe9 -0.00174 0.00062 -0.00012
Fe10 0.00019 0.00176 0.00065
Te1 -0.00019 0.00080 -0.00019
Te2 -0.00006 0.00045 0.00056
Te3 -0.00015 -0.00046 0.00026
Te4 -0.00025 -0.00111 -0.00057

S13 moved by 0.00001 -0.01500 -0.00001; energy -98979.699831
S1 0.00020 -0.00028 0.00031
S2 0.00033 -0.00010 0.00076
S3 -0.00098 -0.00485 -0.00927
S4 -0.00040 0.00018 0.00168
S5 -0.00158 -0.04065 0.00101
S6 -0.00153 -0.00160 -0.00031
S7 -0.00034 -0.00539 0.00936
S8 0.00129 -0.00005 0.00082
S9 0.00009 0.00034 -0.00078
S10 -0.00018 0.00057 0.00147
S11 0.00107 -0.00142 0.00857
S12 0.00020 -0.00044 0.00088
S13 -0.00548 0.11297 -0.00091
S14 0.00214 0.00028 -0.00098
S15 0.00175 -0.00142 -0.01009
S16 -0.00076 0.00092 -0.00009
V1 0.00023 -0.00224 0.00108
V2 0.00063 0.00034 -0.00095
V3 -0.00016 0.00457 -0.00060
V4 0.00154 0.00209 0.00032
Fe1 0.00150 -0.01710 -0.01681
Fe2 -0.00069 -0.00029 0.00045
Fe3 0.00061 -0.01791 0.01775
Fe4 0.00090 0.00090 0.00050
Fe5 -0.00047 0.00307 -0.00007
Fe6 0.00069 -0.01479 0.01016
Fe7 -0.00143 -0.00105 -0.00244
Fe8 0.00237 -0.01318 -0.01059
Fe9 -0.00169 0.00011 0.00032
Fe10 0.00079 -0.00329 -0.00102
Te1 -0.00019 0.00043 -0.00048
Te2 -0.00006 0.00046 0.00059
Te3 -0.00015 -0.00047 0.00028
Te4 -0.00024 -0.00072 -0.00090

S13 moved by -0.00005 -0.00107 0.01496; energy -98979.699854
S1 0.00009 -0.00120 0.00074
S2 0.00028 0.00052 0.00094
S3 0.00034 0.00771 0.00705
S4 -0.00037 0.00078 0.00653
S5 0.00026 -0.00352 -0.01648
S6 -0.00169 -0.00185 0.00483
S7 -0.00134 -0.01008 0.00896
S8 0.00130 0.00157 0.00510
S9 0.00065 0.00269 -0.00265
S10 -0.00011 -0.00129 0.00081
S11 0.00016 -0.01033 0.01536
S12 0.00042 -0.00064 0.00469
S13 0.00020 0.01012 -0.11040
S14 0.00205 -0.00044 0.00408
S15 0.00010 0.00944 0.01628
S16 -0.00123 -0.00015 0.00562
V1 -0.00055 0.00062 0.00187
V2 0.00049 0.00000 -0.00123
V3 0.00027 0.00032 -0.00370
V4 0.00162 0.00268 -0.00263
Fe1 -0.00448 0.01082 0.02703
Fe2 -0.00014 0.00071 -0.00542
Fe3 0.00582 -0.01637 0.03165
Fe4 0.00152 0.00093 -0.00491
Fe5 -0.00141 -0.00086 -0.00581
Fe6 -0.00063 -0.00671 0.01394
Fe7 -0.00224 -0.00103 -0.00714
Fe8 0.00053 0.00619 0.01385
Fe9 -0.00242 0.00061 -0.00474
Fe10 0.00119 -0.00090 -0.00505
Te1 -0.00020 0.00094 -0.00009
Te2 -0.00006 0.00033 0.00068
Te3 -0.00015 -0.00017 0.00051
Te4 -0.00027 -0.00142 -0.00025

S13 moved by 0.00005 0.00107 -0.01496; energy -98979.699847
S1 0.00019 0.00185 -0.00016
S2 0.00038 -0.00068 0.00052
S3 -0.00100 -0.00753 -0.00861
S4 -0.00043 -0.00034 -0.00280
S5 -0.00133 0.00379 0.01774
S6 -0.00157 -0.00126 -0.00498
S7 0.00115 0.00921 -0.00871
S8 0.00141 -0.00005 -0.00504
S9 -0.00010 -0.00308 -0.00019
S10 -0.00025 0.00229 0.00192
S11 0.00038 0.00905 -0.01817
S12 -0.00001 -0.00027 -0.00272
S13 0.00055 -0.00879 0.11098
S14 0.00214 0.00059 -0.00590
S15 -0.00021 -0.00976 -0.01525
S16 -0.00073 0.00095 -0.00409
V1 0.00086 -0.00066 -0.00015
V2 0.00078 0.00066 -0.00064
V3 -0.00022 0.00155 0.00540
V4 0.00148 0.00154 0.00316
Fe1 0.00565 -0.01255 -0.02884
Fe2 -0.00125 -0.00132 0.00599
Fe3 -0.00674 0.01518 -0.03045
Fe4 0.00027 0.00031 0.00546
Fe5 0.00062 0.00007 0.00435
Fe6 -0.00030 0.00694 -0.01524
Fe7 -0.00067 -0.00095 0.00189
Fe8 0.00081 -0.00579 -0.01374
Fe9 -0.00101 0.00010 0.00493
Fe10 -0.00022 -0.00077 0.00464
Te1 -0.00018 0.00029 -0.00058
Te2 -0.00005 0.00059 0.00047
Te3 -0.00016 -0.00076 0.00004
Te4 -0.00023 -0.00041 -0.00122

S14 moved by 0.01500 0.00000 0.00000; energy -98979.700239
S1 0.00014 0.00033 0.00036
S2 0.00046 -0.00023 0.00135
S3 -0.00035 0.00022 -0.00075
S4 -0.00337 -0.00152 0.00238
S5 -0.00052 0.00016 0.00072
S6 0.00819 -0.00077 -0.00121
S7 -0.00013 -0.00051 0.00035
S8 0.00597 0.00211 0.00029
S9 0.00027 -0.00023 -0.00126
S10 -0.00063 0.00065 0.00202
S11 0.00025 -0.00069 -0.00127
S12 0.00544 -0.00181 0.00036
S13 0.00074 0.00030 0.00031
S14 -0.06139 0.00303 -0.00111
S15 -0.00028 -0.00009 0.00013
S16 -0.00297 0.00060 -0.00107
V1 0.00016 -0.00002 0.00080
V2 0.00172 0.00067 -0.00134
V3 0.00002 0.00089 0.00078
V4 0.00045 0.00224 -0.00164
Fe1 0.00044 -0.00041 -0.00057
Fe2 0.02266 0.00279 -0.00368
Fe3 -0.00067 0.00004 0.00015
Fe4 0.00170 -0.00072 0.00117
Fe5 -0.00118 -0.00116 -0.00093
Fe6 -0.00048 -0.00032 -0.00036
Fe7 0.00007 -0.00117 -0.00055
Fe8 0.00067 -0.00019 -0.00021
Fe9 0.02273 -0.00367 0.00593
Fe10 0.00055 -0.00022 -0.00063
Te1 -0.00018 0.00066 -0.00032
Te2 -0.00005 0.00057 0.00043
Te3 -0.00015 -0.00063 0.00007
Te4 -0.00025 -0.00095 -0.00069

S14 moved by -0.01500 0.00000 0.00000; energy -98979.700172
S1 0.00014 0.00030 0.00022
S2 0.00020 0.00007 0.00007
S3 -0.00032 0.00017 -0.00073
S4 0.00256 0.00202 0.00123
S5 -0.00047 0.00008 0.00051
S6 -0.01137 -0.00239 0.00095
S7 -0.00016 -0.00014 -0.00030
S8 -0.00337 -0.00056 -0.00030
S9 0.00028 -0.00015 -0.00159
S10 0.00028 0.00035 0.00069
S11 0.00028 -0.00076 -0.00128
S12 -0.00493 0.00109 0.00185
S13 0.00075 0.00038 0.00041
S14 0.06605 -0.00292 -0.00051
S15 0.00016 -0.00030 0.00067
S16 0.00083 0.00009 0.00268
V1 0.00016 -0.00002 0.00094
V2 -0.00047 -0.00001 -0.00049
V3 0.00003 0.00096 0.00088
V4 0.00269 0.00196 0.00245
Fe1 0.00044 -0.00051 -0.00055
Fe2 -0.02420 -0.00458 0.00600
Fe3 -0.00062 -0.00024 0.00009
Fe4 0.00009 0.00206 -0.00050
Fe5 0.00040 0.00026 -0.00057
Fe6 -0.00047 -0.00021 -0.00037
Fe7 -0.00305 -0.00109 -0.00510
Fe8 0.00064 0.00005 -0.00003
Fe9 -0.02633 0.00566 -0.00767
Fe10 0.00044 -0.00134 0.00027
Te1 -0.00020 0.00056 -0.00035
Te2 -0.00006 0.00035 0.00073
Te3 -0.00015 -0.00030 0.00048
Te4 -0.00024 -0.00089 -0.00077

S14 moved by -0.00001 0.01500 0.00001; energy -98979.700019
S1 0.00015 0.00039 0.00038
S2 0.00030 0.00022 0.00141
S3 -0.00035 0.00028 -0.00129
S4 -0.00121 0.00466 -0.00659
S5 -0.00056 0.00019 0.00021
S6 -0.00129 0.04529 -0.00538
S7 -0.00036 -0.00103 0.00023
S8 -0.00126 0.00040 0.00882
S9 0.00026 -0.00044 -0.00111
S10 -0.00033 0.00031 0.00280
S11 0.00021 -0.00069 -0.00166
S12 0.00006 -0.00302 0.00686
S13 0.00078 0.00013 -0.00017
S14 0.00536 -0.08889 0.01772
S15 -0.00001 0.00038 -0.00108
S16 -0.00057 0.00459 -0.00746
V1 0.00017 -0.00005 0.00084
V2 0.00068 0.00309 -0.00039
V3 0.00000 0.00094 0.00102
V4 0.00121 -0.00204 -0.00506
Fe1 0.00037 -0.00030 0.00007
Fe2 0.00240 0.00929 -0.01553
Fe3 -0.00056 0.00010 0.00053
Fe4 0.00033 0.00957 0.00970
Fe5 -0.00019 -0.00434 -0.00102
Fe6 -0.00039 -0.00032 0.00017
Fe7 0.00039 0.00924 0.01212
Fe8 0.00056 -0.00033 0.00036
Fe9 -0.00553 0.01100 -0.01742
Fe10 0.00005 0.00172 0.00182
Te1 -0.00018 0.00066 -0.00032
Te2 -0.00005 0.00077 0.00026
Te3 -0.00016 -0.00086 -0.00013
Te4 -0.00025 -0.00093 -0.00070

S14 moved by 0.00001 -0.01500 -0.00001; energy -98979.700012
S1 0.00013 0.00024 0.00021
S2 0.00038 -0.00039 0.00018
S3 -0.00032 0.00012 -0.00021
S4 0.00030 -0.00433 0.01007
S5 -0.00042 0.00004 0.00101
S6 -0.00248 -0.04828 0.00513
S7 0.00008 0.00040 -0.00023
S8 0.00414 0.00137 -0.00876
S9 0.00029 0.00005 -0.00170
S10 -0.00003 0.00070 0.00007
S11 0.00030 -0.00076 -0.00089
S12 0.00037 0.00168 -0.00529
S13 0.00072 0.00055 0.00088
S14 -0.00069 0.08926 -0.01933
S15 -0.00010 -0.00077 0.00192
S16 -0.00143 -0.00371 0.00896
V1 0.00015 0.00002 0.00089
V2 0.00057 -0.00221 -0.00143
V3 0.00004 0.00090 0.00064
V4 0.00183 0.00597 0.00475
Fe1 0.00051 -0.00061 -0.00117
Fe2 -0.00396 -0.00997 0.01674
Fe3 -0.00073 -0.00032 -0.00028
Fe4 0.00158 -0.00962 -0.01004
Fe5 -0.00059 0.00355 -0.00044
Fe6 -0.00056 -0.00022 -0.00089
Fe7 -0.00300 -0.01004 -0.01553
Fe8 0.00075 0.00020 -0.00059
Fe9 0.00191 -0.01014 0.01715
Fe10 0.00093 -0.00341 -0.00223
Te1 -0.00020 0.00057 -0.00035
Te2 -0.00006 0.00016 0.00087
Te3 -0.00015 -0.00010 0.00064
Te4 -0.00024 -0.00090 -0.00076

S14 moved by -0.00005 -0.00107 0.01496; energy -98979.699814
S1 0.00008 -0.00030 0.00053
S2 0.00030 0.00142 0.00150
S3 -0.00041 -0.00034 0.00399
S4 0.00010 -0.00854 0.01011
S5 -0.00058 0.00019 0.00555
S6 -0.00061 -0.00843 -0.01961
S7 -0.00048 -0.00116 0.00515
S8 0.00053 0.01061 0.01764
S9 0.00037 0.00167 -0.00192
S10 0.00020 -0.00239 0.00044
S11 0.00048 -0.00052 0.00247
S12 -0.00001 0.00855 0.01694
S13 0.00066 0.00041 0.00539
S14 0.00228 0.02502 -0.11343
S15 -0.00028 0.00077 0.00552
S16 -0.00265 -0.00995 0.00885
V1 0.00002 0.00028 0.00052
V2 -0.00006 -0.00021 0.00019
V3 0.00009 0.00029 -0.00220
V4 0.00164 0.00256 -0.00576
Fe1 0.00113 -0.00143 -0.00642
Fe2 -0.00657 -0.01383 0.02951
Fe3 -0.00139 0.00028 -0.00475
Fe4 0.00090 0.00693 0.01540
Fe5 -0.00145 -0.00165 -0.00622
Fe6 -0.00126 -0.00026 -0.00480
Fe7 -0.00110 0.00467 0.01418
Fe8 0.00142 0.00012 -0.00547
Fe9 0.00610 -0.01440 0.03081
Fe10 0.00125 -0.00008 -0.00484
Te1 -0.00020 0.00078 -0.00022
Te2 -0.00006 0.00019 0.00076
Te3 -0.00015 -0.00003 0.00066
Te4 -0.00027 -0.00125 -0.00045

S14 moved by 0.00005 0.00107 -0.01496; energy -98979.699843
S1 0.00019 0.00092 0.00005
S2 0.00036 -0.00157 0.00000
S3 -0.00026 0.00074 -0.00547
S4 -0.00093 0.00874 -0.00632
S5 -0.00041 0.00005 -0.00431
S6 -0.00266 0.00530 0.01935
S7 0.00020 0.00052 -0.00508
S8 0.00217 -0.00911 -0.01780
S9 0.00017 -0.00205 -0.00092
S10 -0.00056 0.00339 0.00233
S11 0.00004 -0.00093 -0.00501
S12 0.00042 -0.00940 -0.01477
S13 0.00084 0.00026 -0.00467
S14 0.00291 -0.02484 0.11178
S15 0.00015 -0.00116 -0.00470
S16 0.00051 0.01095 -0.00754
V1 0.00029 -0.00030 0.00122
V2 0.00132 0.00092 -0.00204
V3 -0.00004 0.00156 0.00385
V4 0.00144 0.00160 0.00603
Fe1 -0.00025 0.00051 0.00529
Fe2 0.00480 0.01223 -0.02780
Fe3 0.00011 -0.00048 0.00499
Fe4 0.00089 -0.00625 -0.01522
Fe5 0.00068 0.00075 0.00472
Fe6 0.00030 -0.00028 0.00407
Fe7 -0.00177 -0.00626 -0.01877
Fe8 -0.00010 -0.00027 0.00523
Fe9 -0.00992 0.01624 -0.03175
Fe10 -0.00025 -0.00146 0.00446
Te1 -0.00018 0.00045 -0.00045
Te2 -0.00005 0.00074 0.00039
Te3 -0.00015 -0.00091 -0.00012
Te4 -0.00023 -0.00059 -0.00102

S15 moved by 0.01500 0.00000 0.00000; energy -98979.700091
S1 0.00015 0.00032 0.00046
S2 0.00033 -0.00008 0.00074
S3 -0.00059 0.00010 -0.00068
S4 -0.00041 0.00027 0.00186
S5 -0.00260 -0.00040 0.00258
S6 -0.00160 -0.00141 0.00009
S7 0.01023 0.00132 0.00025
S8 0.00062 0.00049 -0.00117
S9 0.00024 -0.00025 -0.00137
S10 -0.00018 0.00051 0.00139
S11 0.00033 -0.00037 -0.00176
S12 0.00019 -0.00051 0.00097
S13 0.00713 -0.00154 0.00038
S14 0.00188 0.00012 -0.00110
S15 -0.07894 -0.00877 -0.00102
S16 0.00556 -0.00040 0.00057
V1 0.00019 0.00004 0.00084
V2 0.00063 0.00034 -0.00094
V3 -0.00006 0.00080 0.00018
V4 0.00155 0.00210 0.00023
Fe1 -0.00053 0.00017 -0.00026
Fe2 -0.00070 -0.00039 0.00031
Fe3 0.00263 0.00064 -0.00115
Fe4 0.00103 0.00041 -0.00010
Fe5 0.02660 0.00463 0.00462
Fe6 -0.00021 -0.00089 0.00054
Fe7 -0.00150 -0.00091 -0.00267
Fe8 0.02770 0.00423 -0.00445
Fe9 -0.00271 0.00050 -0.00005
Fe10 0.00372 -0.00076 0.00096
Te1 -0.00019 0.00061 -0.00035
Te2 -0.00005 0.00045 0.00057
Te3 -0.00015 -0.00046 0.00027
Te4 -0.00025 -0.00091 -0.00075

S15 moved by -0.01500 0.00000 0.00000; energy -98979.700094
S1 0.00013 0.00031 0.00013
S2 0.00033 -0.00007 0.00071
S3 -0.00008 0.00029 -0.00083
S4 -0.00038 0.00017 0.00187
S5 0.00181 0.00070 -0.00130
S6 -0.00164 -0.00169 -0.00027
S7 -0.01058 -0.00209 -0.00022
S8 0.00220 0.00102 0.00122
S9 0.00030 -0.00013 -0.00147
S10 -0.00018 0.00049 0.00134
S11 0.00019 -0.00107 -0.00079
S12 0.00023 -0.00039 0.00100
S13 -0.00567 0.00226 0.00029
S14 0.00232 0.00003 -0.00068
S15 0.07867 0.00635 0.00179
S16 -0.00751 0.00120 0.00103
V1 0.00012 -0.00008 0.00090
V2 0.00063 0.00031 -0.00092
V3 0.00010 0.00106 0.00145
V4 0.00155 0.00211 0.00030
Fe1 0.00142 -0.00116 -0.00087
Fe2 -0.00068 -0.00020 0.00025
Fe3 -0.00397 -0.00087 0.00138
Fe4 0.00077 0.00087 0.00067
Fe5 -0.02731 -0.00435 -0.00439
Fe6 -0.00075 0.00037 -0.00121
Fe7 -0.00141 -0.00109 -0.00257
Fe8 -0.02645 -0.00333 0.00250
Fe9 -0.00071 0.00016 0.00024
Fe10 -0.00278 -0.00086 -0.00134
Te1 -0.00019 0.00061 -0.00032
Te2 -0.00006 0.00047 0.00058
Te3 -0.00015 -0.00047 0.00027
Te4 -0.00025 -0.00092 -0.00072

S15 moved by -0.00001 0.01500 0.00001; energy -98979.699831
S1 0.00015 0.00019 0.00033
S2 0.00033 -0.00005 0.00074
S3 -0.00031 0.00078 -0.00151
S4 -0.00037 0.00012 0.00177
S5 -0.00104 0.00530 -0.00812
S6 -0.00136 -0.00207 -0.00091
S7 -0.00151 0.04003 0.00022
S8 0.00101 0.00617 0.00954
S9 0.00030 -0.00003 -0.00152
S10 -0.00018 0.00046 0.00135
S11 0.00040 -0.00124 -0.00070
S12 0.00021 -0.00034 0.00113
S13 0.00187 0.00156 0.01007
S14 0.00220 0.00064 0.00009
S15 -0.00755 -0.11326 -0.00055
S16 0.00014 0.00158 -0.00936
V1 0.00005 -0.00013 0.00107
V2 0.00062 0.00034 -0.00089
V3 0.00000 0.00107 0.00051
V4 0.00155 0.00208 0.00017
Fe1 0.00032 -0.00352 -0.00100
Fe2 -0.00063 0.00018 0.00010
Fe3 0.00105 0.01337 0.01094
Fe4 0.00123 0.00301 -0.00064
Fe5 0.00114 0.01690 0.01672
Fe6 -0.00011 0.00180 0.00072
Fe7 -0.00135 -0.00137 -0.00239
Fe8 0.00199 0.01727 -0.01738
Fe9 -0.00164 -0.00302 0.00062
Fe10 0.00215 0.01252 -0.01093
Te1 -0.00019 0.00063 -0.00032
Te2 -0.00006 0.00047 0.00057
Te3 -0.00015 -0.00047 0.00027
Te4 -0.00025 -0.00094 -0.00070

S15 moved by 0.00001 -0.01500 -0.00001; energy -98979.699828
S1 0.00012 0.00044 0.00025
S2 0.00033 -0.00010 0.00072
S3 -0.00035 -0.00039 0.00004
S4 -0.00043 0.00033 0.00196
S5 0.00000 -0.00507 0.00933
S6 -0.00191 -0.00104 0.00079
S7 0.00160 -0.04072 -0.00020
S8 0.00162 -0.00461 -0.00952
S9 0.00025 -0.00035 -0.00132
S10 -0.00019 0.00054 0.00138
S11 0.00011 -0.00020 -0.00186
S12 0.00020 -0.00057 0.00084
S13 -0.00050 -0.00084 -0.00938
S14 0.00199 -0.00051 -0.00194
S15 0.00746 0.11448 0.00141
S16 -0.00228 -0.00073 0.01099
V1 0.00026 0.00010 0.00067
V2 0.00064 0.00031 -0.00097
V3 0.00004 0.00078 0.00115
V4 0.00155 0.00213 0.00036
Fe1 0.00057 0.00266 -0.00013
Fe2 -0.00076 -0.00080 0.00048
Fe3 -0.00240 -0.01455 -0.01154
Fe4 0.00056 -0.00183 0.00120
Fe5 -0.00182 -0.01763 -0.01769
Fe6 -0.00084 -0.00237 -0.00146
Fe7 -0.00156 -0.00060 -0.00287
Fe8 -0.00060 -0.01729 0.01663
Fe9 -0.00178 0.00380 -0.00042
Fe10 -0.00123 -0.01508 0.01138
Te1 -0.00019 0.00060 -0.00035
Te2 -0.00006 0.00045 0.00058
Te3 -0.00015 -0.00046 0.00028
Te4 -0.00025 -0.00089 -0.00076

S15 moved by -0.00005 -0.00107 0.01496; energy -98979.699869
S1 0.00010 -0.00024 0.00030
S2 0.00028 0.00053 0.00096
S3 -0.00021 0.00045 0.00417
S4 -0.00039 0.00078 0.00668
S5 0.00180 -0.00871 0.00881
S6 -0.00210 -0.00134 0.00495
S7 0.00007 -0.00339 -0.01717
S8 0.00061 0.00976 0.00747
S9 0.00040 0.00166 -0.00209
S10 -0.00011 -0.00131 0.00083
S11 0.00050 -0.00139 0.00250
S12 0.00040 -0.00069 0.00473
S13 0.00025 0.01070 0.01609
S14 0.00183 -0.00145 0.00404
S15 -0.00111 0.00671 -0.10874
S16 -0.00093 -0.00924 0.01828
V1 0.00003 0.00050 0.00059
V2 0.00049 -0.00002 -0.00123
V3 0.00022 0.00002 -0.00102
V4 0.00162 0.00271 -0.00273
Fe1 0.00140 -0.00197 -0.00663
Fe2 -0.00022 0.00056 -0.00551
Fe3 -0.00049 0.00492 0.01309
Fe4 0.00135 0.00034 -0.00480
Fe5 0.00638 0.01267 0.02828
Fe6 -0.00130 0.00046 -0.00539
Fe7 -0.00222 -0.00084 -0.00730
Fe8 -0.00547 -0.01473 0.03045
Fe9 -0.00270 0.00140 -0.00527
Fe10 0.00022 -0.00853 0.01494
Te1 -0.00020 0.00082 -0.00017
Te2 -0.00006 0.00028 0.00071
Te3 -0.00015 -0.00014 0.00055
Te4 -0.00026 -0.00129 -0.00040

S15 moved by 0.00005 0.00107 -0.01496; energy -98979.699859
S1 0.00017 0.00086 0.00029
S2 0.00038 -0.00069 0.00050
S3 -0.00045 -0.00007 -0.00566
S4 -0.00041 -0.00034 -0.00297
S5 -0.00270 0.00920 -0.00772
S6 -0.00114 -0.00175 -0.00514
S7 -0.00041 0.00269 0.01720
S8 0.00221 -0.00802 -0.00719
S9 0.00015 -0.00203 -0.00076
S10 -0.00025 0.00231 0.00190
S11 0.00000 -0.00004 -0.00506
S12 0.00002 -0.00021 -0.00276
S13 0.00124 -0.01016 -0.01555
S14 0.00238 0.00163 -0.00582
S15 0.00013 -0.00782 0.10953
S16 -0.00105 0.00995 -0.01649
V1 0.00028 -0.00052 0.00116
V2 0.00078 0.00067 -0.00065
V3 -0.00018 0.00184 0.00260
V4 0.00148 0.00150 0.00325
Fe1 -0.00052 0.00100 0.00549
Fe2 -0.00116 -0.00115 0.00607
Fe3 -0.00076 -0.00561 -0.01324
Fe4 0.00044 0.00098 0.00533
Fe5 -0.00682 -0.01273 -0.02918
Fe6 0.00033 -0.00094 0.00479
Fe7 -0.00068 -0.00116 0.00207
Fe8 0.00716 0.01554 -0.03158
Fe9 -0.00072 -0.00074 0.00549
Fe10 0.00077 0.00613 -0.01476
Te1 -0.00018 0.00040 -0.00050
Te2 -0.00005 0.00064 0.00044
Te3 -0.00016 -0.00080 0.00000
Te4 -0.00023 -0.00054 -0.00108

S16 moved by 0.01500 0.00000 0.00000; energy -98979.700083
S1 0.00013 0.00033 0.00031
S2 0.00030 -0.00010 0.00072
S3 -0.00036 0.00020 -0.00072
S4 -0.00028 0.00030 0.00191
S5 -0.00084 0.00013 0.00080
S6 0.00320 0.00031 0.00017
S7 -0.00151 0.00008 0.00145
S8 0.01198 -0.00126 -0.00026
S9 0.00026 -0.00022 -0.00140
S10 -0.00016 0.00052 0.00141
S11 0.00024 -0.00067 -0.00141
S12 -0.00002 -0.00050 0.00089
S13 0.00080 0.00011 0.00010
S14 0.00035 0.00046 -0.00243
S15 0.00647 0.00101 0.00054
S16 -0.07916 0.00878 0.00210
V1 0.00018 -0.00001 0.00085
V2 0.00063 0.00038 -0.00101
V3 0.00001 0.00091 0.00079
V4 0.00157 0.00207 0.00037
Fe1 0.00042 -0.00030 -0.00057
Fe2 -0.00001 -0.00090 0.00037
Fe3 -0.00046 0.00024 0.00058
Fe4 0.00450 -0.00011 0.00127
Fe5 0.00275 -0.00058 -0.00176
Fe6 -0.00044 -0.00040 -0.00020
Fe7 -0.00166 -0.00059 -0.00355
Fe8 -0.00025 -0.00037 0.00005
Fe9 0.02480 -0.00355 0.00377
Fe10 0.02724 -0.00595 -0.00489
Te1 -0.00019 0.00062 -0.00033
Te2 -0.00006 0.00047 0.00056
Te3 -0.00015 -0.00049 0.00025
Te4 -0.00025 -0.00092 -0.00073

S16 moved by -0.01500 0.00000 0.00000; energy -98979.700113
S1 0.00014 0.00030 0.00027
S2 0.00036 -0.00005 0.00074
S3 -0.00031 0.00019 -0.00076
S4 -0.00051 0.00009 0.00181
S5 -0.00013 0.00011 0.00041
S6 -0.00642 -0.00347 -0.00038
S7 0.00137 -0.00075 -0.00137
S8 -0.00935 0.00299 0.00042
S9 0.00028 -0.00015 -0.00145
S10 -0.00020 0.00048 0.00131
S11 0.00028 -0.00078 -0.00112
S12 0.00044 -0.00036 0.00107
S13 0.00070 0.00057 0.00064
S14 0.00415 -0.00040 0.00069
S15 -0.00660 -0.00142 0.00022
S16 0.07701 -0.00602 -0.00061
V1 0.00014 -0.00003 0.00089
V2 0.00063 0.00026 -0.00084
V3 0.00004 0.00094 0.00086
V4 0.00153 0.00215 0.00014
Fe1 0.00046 -0.00063 -0.00055
Fe2 -0.00137 0.00040 0.00017
Fe3 -0.00084 -0.00046 -0.00034
Fe4 -0.00276 0.00142 -0.00071
Fe5 -0.00358 -0.00033 0.00024
Fe6 -0.00051 -0.00012 -0.00053
Fe7 -0.00123 -0.00152 -0.00164
Fe8 0.00157 0.00029 -0.00030
Fe9 -0.02835 0.00327 -0.00193
Fe10 -0.02625 0.00334 0.00285
Te1 -0.00019 0.00061 -0.00034
Te2 -0.00006 0.00044 0.00060
Te3 -0.00015 -0.00044 0.00030
Te4 -0.00025 -0.00092 -0.00073

S16 moved by -0.00001 0.01500 0.00001; energy -98979.699845
S1 0.00014 0.00032 0.00032
S2 0.00031 -0.00017 0.00061
S3 -0.00034 0.00005 -0.00077
S4 -0.00050 0.00132 0.00253
S5 -0.00064 0.00081 0.00142
S6 -0.00361 -0.00242 0.01041
S7 0.00033 0.00543 0.00868
S8 0.00441 0.04148 -0.00104
S9 0.00027 -0.00022 -0.00140
S10 -0.00025 0.00058 0.00147
S11 0.00025 -0.00060 -0.00136
S12 0.00030 -0.00133 0.00124
S13 0.00061 -0.00019 -0.00023
S14 0.00231 0.00420 -0.01111
S15 -0.00090 0.00092 -0.00912
S16 0.00650 -0.11240 0.00116
V1 0.00016 -0.00003 0.00084
V2 0.00078 0.00045 -0.00126
V3 0.00001 0.00095 0.00069
V4 0.00158 0.00204 0.00092
Fe1 0.00043 -0.00025 -0.00041
Fe2 -0.00125 -0.00249 0.00127
Fe3 -0.00103 0.00198 -0.00083
Fe4 -0.00139 0.01441 0.01185
Fe5 -0.00226 0.01445 -0.01171
Fe6 -0.00047 -0.00056 -0.00022
Fe7 -0.00204 0.00189 -0.00437
Fe8 0.00076 -0.00321 0.00045
Fe9 -0.00291 0.01752 -0.01600
Fe10 -0.00090 0.01538 0.01623
Te1 -0.00019 0.00061 -0.00033
Te2 -0.00006 0.00048 0.00056
Te3 -0.00015 -0.00048 0.00025
Te4 -0.00025 -0.00091 -0.00074

S16 moved by 0.00001 -0.01500 -0.00001; energy -98979.699841
S1 0.00014 0.00031 0.00026
S2 0.00035 0.00001 0.00085
S3 -0.00033 0.00034 -0.00071
S4 -0.00032 -0.00086 0.00119
S5 -0.00034 -0.00058 -0.00017
S6 0.00014 -0.00080 -0.01046
S7 -0.00067 -0.00605 -0.00869
S8 -0.00128 -0.03987 0.00104
S9 0.00028 -0.00016 -0.00145
S10 -0.00011 0.00043 0.00127
S11 0.00027 -0.00085 -0.00118
S12 0.00012 0.00038 0.00074
S13 0.00087 0.00087 0.00094
S14 0.00180 -0.00411 0.00922
S15 0.00070 -0.00138 0.00993
S16 -0.00840 0.11173 0.00050
V1 0.00016 0.00000 0.00090
V2 0.00049 0.00022 -0.00061
V3 0.00004 0.00090 0.00097
V4 0.00151 0.00216 -0.00041
Fe1 0.00046 -0.00067 -0.00071
Fe2 -0.00017 0.00181 -0.00063
Fe3 -0.00026 -0.00216 0.00105
Fe4 0.00313 -0.01225 -0.01051
Fe5 0.00140 -0.01427 0.00946
Fe6 -0.00048 0.00003 -0.00051
Fe7 -0.00087 -0.00379 -0.00093
Fe8 0.00056 0.00303 -0.00072
Fe9 -0.00047 -0.01690 0.01671
Fe10 0.00196 -0.01721 -0.01715
Te1 -0.00019 0.00061 -0.00034
Te2 -0.00006 0.00044 0.00059
Te3 -0.00015 -0.00045 0.00029
Te4 -0.00025 -0.00092 -0.00073

S16 moved by -0.00005 -0.00107 0.01496; energy -98979.699879
S1 0.00009 -0.00029 0.00046
S2 0.00029 0.00044 0.00101
S3 -0.00034 -0.00036 0.00390
S4 -0.00043 0.00106 0.00716
S5 -0.00007 -0.00078 0.00535
S6 -0.00214 0.00646 0.01710
S7 0.00165 0.00815 0.00693
S8 0.00220 -0.00224 -0.01798
S9 0.00038 0.00165 -0.00195
S10 -0.00012 -0.00118 0.00083
S11 0.00052 -0.00062 0.00255
S12 0.00026 -0.00097 0.00352
S13 0.00098 0.00126 0.00533
S14 0.00027 -0.00858 0.00754
S15 -0.00026 -0.01040 0.01764
S16 -0.00034 0.00916 -0.10753
V1 0.00001 0.00028 0.00055
V2 0.00047 -0.00023 -0.00142
V3 0.00011 0.00031 -0.00195
V4 0.00162 0.00296 -0.00280
Fe1 0.00113 -0.00147 -0.00609
Fe2 -0.00018 -0.00167 -0.00414
Fe3 -0.00133 -0.00064 -0.00470
Fe4 0.00039 0.00604 0.01383
Fe5 -0.00009 -0.00628 0.01331
Fe6 -0.00129 -0.00011 -0.00506
Fe7 -0.00244 0.00103 -0.00737
Fe8 0.00158 0.00102 -0.00542
Fe9 0.00337 -0.01455 0.03082
Fe10 -0.00559 0.01084 0.02788
Te1 -0.00020 0.00081 -0.00020
Te2 -0.00006 0.00023 0.00074
Te3 -0.00015 -0.00010 0.00059
Te4 -0.00026 -0.00126 -0.00043

S16 moved by 0.00005 0.00107 -0.01496; energy -98979.699861
S1 0.00019 0.00091 0.00011
S2 0.00037 -0.00060 0.00044
S3 -0.00032 0.00075 -0.00538
S4 -0.00036 -0.00063 -0.00345
S5 -0.00089 0.00101 -0.00413
S6 -0.00110 -0.00959 -0.01706
S7 -0.00179 -0.00903 -0.00705
S8 0.00044 0.00384 0.01804
S9 0.00016 -0.00202 -0.00090
S10 -0.00024 0.00218 0.00190
S11 0.00000 -0.00083 -0.00508
S12 0.00015 0.00009 -0.00158
S13 0.00050 -0.00058 -0.00459
S14 0.00403 0.00842 -0.00913
S15 0.00012 0.01009 -0.01704
S16 -0.00248 -0.00762 0.10896
V1 0.00030 -0.00031 0.00120
V2 0.00079 0.00087 -0.00044
V3 -0.00007 0.00154 0.00361
V4 0.00148 0.00126 0.00331
Fe1 -0.00025 0.00055 0.00496
Fe2 -0.00122 0.00114 0.00471
Fe3 0.00002 0.00035 0.00499
Fe4 0.00143 -0.00427 -0.01286
Fe5 -0.00068 0.00619 -0.01539
Fe6 0.00033 -0.00041 0.00433
Fe7 -0.00044 -0.00307 0.00219
Fe8 -0.00027 -0.00109 0.00514
Fe9 -0.00649 0.01440 -0.02982
Fe10 0.00691 -0.01322 -0.02887
Te1 -0.00018 0.00042 -0.00048
Te2 -0.00005 0.00068 0.00042
Te3 -0.00016 -0.00083 -0.00003
Te4 -0.00023 -0.00058 -0.00104

V1 moved by 0.01500 0.00000 0.00000; energy -98979.699755
S1 0.01720 0.00062 0.00049
S2 0.00035 -0.00010 0.00075
S3 0.03559 -0.00083 0.00327
S4 -0.00042 0.00017 0.00166
S5 -0.00166 -0.00018 0.00030
S6 -0.00163 -0.00154 -0.00027
S7 -0.00011 -0.00028 -0.00012
S8 0.00134 0.00074 -0.00017
S9 0.07320 -0.00012 -0.00176
S10 -0.00018 0.00060 0.00148
S11 0.00841 -0.00123 -0.00192
S12 0.00020 -0.00045 0.00084
S13 0.00220 0.00027 -0.00045
S14 0.00210 0.00010 -0.00111
S15 -0.00001 -0.00031 0.00021
S16 -0.00096 0.00040 0.00056
V1 -0.12344 0.00206 -0.00246
V2 0.00067 0.00034 -0.00091
V3 -0.00448 0.00129 0.00214
V4 0.00154 0.00210 0.00036
Fe1 -0.00287 -0.00076 -0.00047
Fe2 -0.00071 -0.00036 0.00051
Fe3 -0.00069 -0.00028 0.00031
Fe4 0.00087 0.00061 0.00048
Fe5 -0.00036 -0.00039 -0.00055
Fe6 -0.00356 -0.00083 -0.00026
Fe7 -0.00142 -0.00098 -0.00242
Fe8 0.00073 0.00010 -0.00017
Fe9 -0.00168 0.00034 0.00029
Fe10 0.00045 -0.00081 0.00003
Te1 0.00010 0.00048 -0.00051
Te2 -0.00015 0.00038 0.00061
Te3 -0.00019 -0.00041 0.00031
Te4 -0.00039 -0.00073 -0.00105

V1 moved by -0.01500 0.00000 0.00000; energy -98979.699756
S1 -0.01694 0.00049 0.00028
S2 0.00031 -0.00007 0.00075
S3 -0.03630 0.00040 -0.00297
S4 -0.00039 0.00023 0.00191
S5 0.00072 0.00041 0.00079
S6 -0.00163 -0.00155 -0.00001
S7 -0.00016 -0.00036 0.00003
S8 0.00136 0.00078 0.00009
S9 -0.07268 0.00214 -0.00350
S10 -0.00018 0.00048 0.00142
S11 -0.00790 -0.00028 -0.00077
S12 0.00021 -0.00046 0.00104
S13 -0.00065 0.00042 0.00097
S14 0.00210 0.00008 -0.00084
S15 -0.00009 -0.00010 0.00047
S16 -0.00100 0.00040 0.00086
V1 0.12373 -0.00391 0.00483
V2 0.00060 0.00032 -0.00096
V3 0.00454 0.00049 -0.00038
V4 0.00156 0.00212 0.00020
Fe1 0.00370 -0.00013 -0.00038
Fe2 -0.00069 -0.00030 0.00023
Fe3 -0.00058 0.00005 0.00004
Fe4 0.00091 0.00062 0.00021
Fe5 -0.00040 -0.00043 -0.00081
Fe6 0.00265 0.00015 -0.00028
Fe7 -0.00146 -0.00099 -0.00269
Fe8 0.00056 -0.00022 0.00006
Fe9 -0.00172 0.00037 0.00004
Fe10 0.00051 -0.00081 -0.00028
Te1 -0.00048 0.00045 -0.00043
Te2 0.00004 0.00048 0.00056
Te3 -0.00011 -0.00049 0.00025
Te4 -0.00010 -0.00077 -0.00073

V1 moved by -0.00001 0.01500 0.00001; energy -98979.699356
S1 -0.00072 0.04688 0.02978
S2 0.00034 -0.00002 0.00078
S3 -0.00214 0.03160 -0.01695
S4 -0.00040 0.00015 0.00207
S5 -0.00087 -0.00337 0.00109
S6 -0.00162 -0.00157 0.00020
S7 -0.00013 -0.00015 -0.00001
S8 0.00137 0.00079 0.00031
S9 -0.00042 0.05243 -0.04252
S10 -0.00017 0.00037 0.00132
S11 -0.00020 0.01374 0.00792
S12 0.00023 -0.00045 0.00127
S13 0.00060 0.00256 0.00114
S14 0.00209 0.00003 -0.00060
S15 0.00001 -0.00033 0.00094
S16 -0.00097 0.00038 0.00110
V1 0.00321 -0.17512 0.02757
V2 0.00061 0.00039 -0.00063
V3 -0.00030 0.03591 -0.01010
V4 0.00155 0.00217 0.00005
Fe1 0.00182 -0.00880 -0.00302
Fe2 -0.00066 -0.00026 -0.00010
Fe3 -0.00067 0.00040 -0.00022
Fe4 0.00093 0.00064 -0.00001
Fe5 -0.00044 -0.00053 -0.00112
Fe6 -0.00059 0.00416 0.00412
Fe7 -0.00151 -0.00094 -0.00294
Fe8 0.00079 -0.00050 -0.00017
Fe9 -0.00176 0.00037 -0.00021
Fe10 0.00052 -0.00073 -0.00044
Te1 -0.00013 -0.00221 -0.00068
Te2 -0.00007 0.00083 0.00075
Te3 -0.00020 -0.00099 0.00044
Te4 -0.00011 0.00215 -0.00114

V1 moved by 0.00001 -0.01500 -0.00001; energy -98979.699369
S1 0.00096 -0.04926 -0.03143
S2 0.00032 -0.00012 0.00066
S3 0.00145 -0.03143 0.01616
S4 -0.00040 0.00030 0.00170
S5 -0.00012 0.00359 0.00017
S6 -0.00164 -0.00154 -0.00031
S7 -0.00015 -0.00049 0.00008
S8 0.00133 0.00073 -0.00022
S9 0.00093 -0.05248 0.03842
S10 -0.00019 0.00060 0.00136
S11 0.00079 -0.01402 -0.00918
S12 0.00019 -0.00045 0.00074
S13 0.00090 -0.00192 -0.00046
S14 0.00210 0.00010 -0.00118
S15 -0.00012 -0.00009 -0.00007
S16 -0.00099 0.00041 0.00050
V1 -0.00292 0.17696 -0.02404
V2 0.00065 0.00027 -0.00119
V3 0.00037 -0.03425 0.01168
V4 0.00155 0.00206 0.00047
Fe1 -0.00087 0.00788 0.00186
Fe2 -0.00072 -0.00034 0.00060
Fe3 -0.00062 -0.00062 0.00042
Fe4 0.00087 0.00060 0.00052
Fe5 -0.00035 -0.00031 -0.00041
Fe6 -0.00042 -0.00460 -0.00503
Fe7 -0.00141 -0.00104 -0.00237
Fe8 0.00053 0.00040 -0.00015
Fe9 -0.00167 0.00035 0.00036
Fe10 0.00046 -0.00089 0.00002
Te1 -0.00025 0.00345 0.00005
Te2 -0.00004 0.00009 0.00039
Te3 -0.00011 0.00005 0.00009
Te4 -0.00039 -0.00400 -0.00022

V1 moved by -0.00005 -0.00107 0.01496; energy -98979.699584
S1 -0.00038 0.02117 0.02976
S2 0.00032 -0.00027 0.00006
S3 0.00283 -0.02053 0.03895
S4 -0.00032 0.00075 0.00201
S5 -0.00043 0.00123 -0.00158
S6 -0.00164 -0.00154 -0.00041
S7 -0.00011 -0.00051 -0.00050
S8 0.00134 0.00078 -0.00035
S9 0.00111 -0.03451 0.06526
S10 -0.00020 0.00089 0.00022
S11 0.00048 0.00898 0.01459
S12 0.00018 -0.00038 0.00035
S13 -0.00014 -0.00003 0.00123
S14 0.00204 0.00005 -0.00131
S15 -0.00008 0.00000 0.00007
S16 -0.00100 0.00037 0.00040
V1 -0.00334 0.03836 -0.15029
V2 0.00067 0.00006 -0.00159
V3 0.00082 -0.01050 -0.03000
V4 0.00155 0.00176 0.00098
Fe1 0.00023 0.00173 0.01957
Fe2 -0.00074 -0.00014 0.00070
Fe3 -0.00054 0.00047 0.00003
Fe4 0.00084 0.00062 0.00067
Fe5 -0.00033 -0.00039 -0.00035
Fe6 -0.00035 -0.00612 0.00367
Fe7 -0.00141 -0.00124 -0.00230
Fe8 0.00056 -0.00065 0.00066
Fe9 -0.00166 0.00033 0.00049
Fe10 0.00043 -0.00079 0.00020
Te1 -0.00020 0.00374 0.00513
Te2 -0.00004 0.00120 0.00033
Te3 -0.00013 -0.00115 0.00147
Te4 -0.00035 -0.00372 0.00185

V1 moved by 0.00005 0.00107 -0.01496; energy -98979.699486
S1 0.00063 -0.02055 -0.02907
S2 0.00034 0.00016 0.00136
S3 -0.00347 0.01952 -0.03914
S4 -0.00049 -0.00046 0.00150
S5 -0.00052 -0.00101 0.00282
S6 -0.00162 -0.00155 0.00016
S7 -0.00016 -0.00011 0.00045
S8 0.00135 0.00075 0.00031
S9 -0.00053 0.03504 -0.06725
S10 -0.00017 0.00002 0.00251
S11 -0.00002 -0.01000 -0.01734
S12 0.00022 -0.00056 0.00161
S13 0.00166 0.00071 -0.00069
S14 0.00218 0.00012 -0.00061
S15 -0.00001 -0.00042 0.00064
S16 -0.00096 0.00043 0.00105
V1 0.00359 -0.03849 0.14861
V2 0.00058 0.00073 0.00015
V3 -0.00076 0.01252 0.03201
V4 0.00155 0.00254 -0.00043
Fe1 0.00057 -0.00266 -0.01964
Fe2 -0.00067 -0.00052 -0.00006
Fe3 -0.00074 -0.00070 0.00027
Fe4 0.00095 0.00061 -0.00001
Fe5 -0.00044 -0.00043 -0.00104
Fe6 -0.00054 0.00568 -0.00411
Fe7 -0.00148 -0.00068 -0.00285
Fe8 0.00074 0.00054 -0.00077
Fe9 -0.00176 0.00038 -0.00021
Fe10 0.00054 -0.00082 -0.00049
Te1 -0.00018 -0.00288 -0.00606
Te2 -0.00007 -0.00042 0.00077
Te3 -0.00017 0.00025 -0.00118
Te4 -0.00014 0.00226 -0.00326

V2 moved by 0.01500 0.00000 0.00000; energy -98979.699761
S1 0.00016 0.00031 0.00025
S2 0.01742 0.00008 0.00068
S3 -0.00034 0.00020 -0.00080
S4 0.03622 0.00057 0.00449
S5 -0.00049 0.00012 0.00053
S6 -0.00240 -0.00141 0.00001
S7 -0.00013 -0.00030 -0.00008
S8 0.00139 0.00067 -0.00013
S9 0.00028 -0.00020 -0.00150
S10 0.07295 0.00305 0.00363
S11 0.00026 -0.00073 -0.00134
S12 0.00832 0.00015 0.00051
S13 0.00074 0.00034 0.00029
S14 0.00316 0.00009 -0.00151
S15 -0.00005 -0.00022 0.00034
S16 -0.00099 0.00055 0.00070
V1 0.00019 -0.00003 0.00092
V2 -0.12390 -0.00405 -0.00536
V3 0.00001 0.00094 0.00090
V4 -0.00288 0.00192 0.00191
Fe1 0.00044 -0.00046 -0.00049
Fe2 -0.00360 -0.00003 -0.00002
Fe3 -0.00063 -0.00011 0.00020
Fe4 0.00092 0.00087 0.00026
Fe5 -0.00038 -0.00040 -0.00066
Fe6 -0.00046 -0.00026 -0.00029
Fe7 -0.00490 -0.00056 -0.00326
Fe8 0.00064 -0.00007 -0.00004
Fe9 -0.00178 0.00008 0.00010
Fe10 0.00048 -0.00081 -0.00012
Te1 -0.00029 0.00063 -0.00032
Te2 0.00025 0.00030 0.00062
Te3 -0.00031 -0.00032 0.00036
Te4 -0.00029 -0.00094 -0.00077

V2 moved by -0.01500 0.00000 0.00000; energy -98979.699735
S1 0.00011 0.00030 0.00027
S2 -0.01674 0.00024 0.00055
S3 -0.00032 0.00014 -0.00052
S4 -0.03695 -0.00095 -0.00250
S5 -0.00049 0.00012 0.00083
S6 -0.00083 -0.00178 0.00001
S7 -0.00015 -0.00034 0.00024
S8 0.00132 0.00085 0.00032
S9 0.00028 -0.00009 -0.00152
S10 -0.07329 0.00036 0.00149
S11 0.00027 -0.00072 -0.00112
S12 -0.00789 -0.00106 0.00166
S13 0.00074 0.00034 0.00058
S14 0.00097 -0.00002 -0.00015
S15 -0.00006 -0.00019 0.00063
S16 -0.00098 0.00025 0.00100
V1 0.00012 0.00000 0.00083
V2 0.12518 0.00287 0.00287
V3 0.00003 0.00091 0.00072
V4 0.00598 0.00225 -0.00131
Fe1 0.00047 -0.00051 -0.00080
Fe2 0.00225 -0.00054 0.00031
Fe3 -0.00068 -0.00008 -0.00009
Fe4 0.00088 0.00040 0.00016
Fe5 -0.00043 -0.00044 -0.00097
Fe6 -0.00051 -0.00025 -0.00057
Fe7 0.00187 -0.00154 -0.00235
Fe8 0.00069 -0.00006 -0.00034
Fe9 -0.00168 0.00063 -0.00006
Fe10 0.00052 -0.00081 -0.00040
Te1 -0.00009 0.00053 -0.00038
Te2 -0.00036 0.00031 0.00082
Te3 0.00001 -0.00027 0.00051
Te4 -0.00021 -0.00086 -0.00071

V2 moved by -0.00001 0.01500 0.00001; energy -98979.699365
S1 0.00014 0.00040 0.00027
S2 0.00105 0.04653 -0.02817
S3 -0.00034 0.00014 -0.00101
S4 0.00122 0.03193 0.01730
S5 -0.00049 0.00012 0.00030
S6 -0.00229 -0.00435 -0.00086
S7 -0.00013 -0.00035 -0.00034
S8 0.00142 0.00070 -0.00008
S9 0.00027 -0.00038 -0.00127
S10 0.00062 0.05282 0.04273
S11 0.00023 -0.00071 -0.00160
S12 0.00037 0.01308 -0.00918
S13 0.00076 0.00032 0.00000
S14 0.00246 0.00279 -0.00122
S15 -0.00004 -0.00019 0.00004
S16 -0.00092 0.00049 0.00021
V1 0.00017 0.00004 0.00052
V2 -0.00275 -0.17443 -0.02777
V3 0.00002 0.00096 0.00109
V4 0.00176 0.03659 0.00880
Fe1 0.00040 -0.00039 -0.00009
Fe2 -0.00209 -0.00862 0.00314
Fe3 -0.00059 -0.00014 0.00046
Fe4 0.00100 -0.00002 0.00059
Fe5 -0.00034 -0.00047 -0.00043
Fe6 -0.00042 -0.00023 -0.00002
Fe7 -0.00030 0.00339 -0.00458
Fe8 0.00060 -0.00006 0.00024
Fe9 -0.00156 0.00100 0.00062
Fe10 0.00043 -0.00073 0.00024
Te1 -0.00019 0.00101 -0.00055
Te2 -0.00005 -0.00235 0.00096
Te3 -0.00015 0.00253 0.00054
Te4 -0.00025 -0.00143 -0.00088

V2 moved by 0.00001 -0.01500 -0.00001; energy -98979.699364
S1 0.00014 0.00025 0.00033
S2 -0.00036 -0.04970 0.03190
S3 -0.00033 0.00026 -0.00052
S4 -0.00204 -0.03172 -0.01444
S5 -0.00049 0.00012 0.00089
S6 -0.00110 0.00137 0.00054
S7 -0.00016 -0.00030 0.00032
S8 0.00125 0.00087 0.00011
S9 0.00028 -0.00004 -0.00151
S10 -0.00094 -0.05151 -0.03869
S11 0.00029 -0.00073 -0.00098
S12 -0.00004 -0.01299 0.00970
S13 0.00073 0.00035 0.00067
S14 0.00178 -0.00250 -0.00047
S15 -0.00006 -0.00022 0.00073
S16 -0.00104 0.00026 0.00130
V1 0.00015 -0.00008 0.00117
V2 0.00402 0.17711 0.02421
V3 0.00002 0.00089 0.00059
V4 0.00129 -0.03269 -0.00862
Fe1 0.00048 -0.00051 -0.00096
Fe2 0.00063 0.00804 -0.00246
Fe3 -0.00069 -0.00007 -0.00018
Fe4 0.00081 0.00114 0.00005
Fe5 -0.00044 -0.00037 -0.00101
Fe6 -0.00052 -0.00031 -0.00066
Fe7 -0.00239 -0.00541 0.00002
Fe8 0.00070 -0.00007 -0.00044
Fe9 -0.00185 -0.00018 -0.00037
Fe10 0.00054 -0.00088 -0.00057
Te1 -0.00019 0.00023 -0.00011
Te2 -0.00006 0.00329 0.00014
Te3 -0.00015 -0.00349 -0.00012
Te4 -0.00024 -0.00041 -0.00056

V2 moved by -0.00005 -0.00107 0.01496; energy -98979.699542
S1 0.00010 0.00058 -0.00033
S2 -0.00018 -0.02849 0.03464
S3 -0.00029 -0.00045 -0.00039
S4 0.00293 0.01568 0.03812
S5 -0.00052 0.00011 0.00046
S6 -0.00141 -0.00237 -0.00236
S7 -0.00017 -0.00036 -0.00022
S8 0.00121 0.00099 -0.00003
S9 0.00031 -0.00059 -0.00245
S10 0.00064 0.02842 0.06214
S11 0.00024 -0.00078 -0.00186
S12 0.00055 -0.01153 0.01770
S13 0.00070 0.00035 0.00012
S14 0.00162 0.00034 0.00030
S15 -0.00006 -0.00016 0.00018
S16 -0.00107 0.00008 0.00033
V1 0.00018 0.00032 -0.00016
V2 -0.00281 -0.01279 -0.14618
V3 0.00001 0.00127 0.00144
V4 0.00215 0.00856 -0.03244
Fe1 0.00043 -0.00063 -0.00025
Fe2 -0.00110 -0.00104 0.01892
Fe3 -0.00061 -0.00011 0.00037
Fe4 0.00076 -0.00017 0.00082
Fe5 -0.00036 -0.00049 -0.00055
Fe6 -0.00042 0.00002 -0.00014
Fe7 -0.00162 0.00364 0.00248
Fe8 0.00063 -0.00008 0.00011
Fe9 -0.00163 0.00120 -0.00007
Fe10 0.00045 -0.00068 0.00009
Te1 -0.00020 -0.00033 -0.00059
Te2 -0.00005 -0.00263 0.00637
Te3 -0.00014 0.00221 0.00277
Te4 -0.00028 -0.00009 0.00068

V2 moved by 0.00005 0.00107 -0.01496; energy -98979.699629
S1 0.00017 0.00010 0.00094
S2 0.00088 0.02751 -0.03287
S3 -0.00037 0.00072 -0.00094
S4 -0.00376 -0.01637 -0.03513
S5 -0.00047 0.00013 0.00081
S6 -0.00176 -0.00082 0.00227
S7 -0.00012 -0.00028 0.00028
S8 0.00150 0.00052 0.00012
S9 0.00024 0.00012 -0.00035
S10 -0.00105 -0.02678 -0.06030
S11 0.00029 -0.00069 -0.00071
S12 -0.00007 0.01152 -0.01574
S13 0.00078 0.00032 0.00064
S14 0.00253 -0.00029 -0.00208
S15 -0.00004 -0.00025 0.00068
S16 -0.00089 0.00074 0.00125
V1 0.00014 -0.00024 0.00151
V2 0.00412 0.01374 0.14702
V3 0.00003 0.00065 0.00021
V4 0.00094 -0.00409 0.03295
Fe1 0.00047 -0.00032 -0.00087
Fe2 -0.00021 0.00037 -0.01930
Fe3 -0.00069 -0.00009 -0.00017
Fe4 0.00101 0.00147 -0.00031
Fe5 -0.00043 -0.00035 -0.00097
Fe6 -0.00053 -0.00050 -0.00062
Fe7 -0.00146 -0.00548 -0.00831
Fe8 0.00069 -0.00005 -0.00039
Fe9 -0.00183 -0.00054 0.00020
Fe10 0.00054 -0.00093 -0.00052
Te1 -0.00019 0.00143 -0.00004
Te2 -0.00006 0.00323 -0.00501
Te3 -0.00015 -0.00283 -0.00231
Te4 -0.00023 -0.00169 -0.00194

V3 moved by 0.01500 0.00000 0.00000; energy -98979.699812
S1 0.08499 0.00175 -0.00238
S2 0.00033 -0.00007 0.00071
S3 0.00850 -0.00003 -0.00099
S4 -0.00039 0.00024 0.00194
S5 -0.00020 0.00057 0.00058
S6 -0.00163 -0.00156 0.00000
S7 -0.00015 -0.00034 0.00003
S8 0.00135 0.00077 0.00006
S9 0.01476 0.00042 -0.00124
S10 -0.00018 0.00048 0.00135
S11 0.01984 -0.00123 -0.00192
S12 0.00021 -0.00045 0.00104
S13 -0.00056 0.00055 0.00058
S14 0.00209 0.00006 -0.00085
S15 -0.00013 -0.00023 0.00060
S16 -0.00099 0.00039 0.00086
V1 -0.00438 -0.00040 0.00161
V2 0.00062 0.00032 -0.00094
V3 -0.11646 -0.00086 0.00538
V4 0.00155 0.00212 0.00025
Fe1 -0.00310 -0.00005 -0.00109
Fe2 -0.00069 -0.00029 0.00020
Fe3 -0.00052 -0.00007 0.00015
Fe4 0.00090 0.00062 0.00021
Fe5 -0.00040 -0.00047 -0.00079
Fe6 -0.00259 -0.00025 -0.00197
Fe7 -0.00147 -0.00099 -0.00270
Fe8 0.00060 -0.00023 -0.00026
Fe9 -0.00172 0.00037 0.00003
Fe10 0.00050 -0.00077 -0.00025
Te1 0.00025 0.00052 -0.00021
Te2 -0.00023 0.00049 0.00053
Te3 -0.00016 -0.00048 0.00029
Te4 -0.00055 -0.00088 -0.00080

V3 moved by -0.01500 0.00000 0.00000; energy -98979.699809
S1 -0.08455 0.00168 -0.00015
S2 0.00033 -0.00008 0.00075
S3 -0.00921 0.00040 -0.00056
S4 -0.00041 0.00020 0.00177
S5 -0.00076 -0.00035 0.00073
S6 -0.00163 -0.00154 -0.00015
S7 -0.00013 -0.00028 0.00000
S8 0.00135 0.00076 -0.00002
S9 -0.01423 -0.00089 -0.00173
S10 -0.00019 0.00053 0.00139
S11 -0.01930 -0.00084 0.00044
S12 0.00020 -0.00046 0.00093
S13 0.00206 0.00018 0.00007
S14 0.00210 0.00009 -0.00098
S15 0.00003 -0.00019 0.00020
S16 -0.00097 0.00041 0.00068
V1 0.00463 0.00026 0.00009
V2 0.00064 0.00033 -0.00092
V3 0.11626 0.00069 -0.00163
V4 0.00154 0.00210 0.00028
Fe1 0.00400 -0.00099 0.00003
Fe2 -0.00070 -0.00032 0.00038
Fe3 -0.00077 -0.00016 0.00009
Fe4 0.00089 0.00062 0.00036
Fe5 -0.00039 -0.00036 -0.00069
Fe6 0.00174 -0.00016 0.00129
Fe7 -0.00143 -0.00100 -0.00253
Fe8 0.00071 0.00012 0.00004
Fe9 -0.00170 0.00034 0.00017
Fe10 0.00048 -0.00085 -0.00012
Te1 -0.00063 0.00087 -0.00043
Te2 0.00012 0.00037 0.00060
Te3 -0.00014 -0.00041 0.00022
Te4 0.00005 -0.00108 -0.00060

V3 moved by -0.00001 0.01500 0.00001; energy -98979.699327
S1 0.00053 0.06104 -0.04468
S2 0.00034 -0.00010 0.00055
S3 0.00014 0.00553 0.00295
S4 -0.00038 0.00018 0.00139
S5 0.00012 0.00295 0.00007
S6 -0.00160 -0.00155 -0.00062
S7 -0.00011 -0.00055 -0.00028
S8 0.00133 0.00073 -0.00053
S9 0.00028 0.06004 0.03538
S10 -0.00018 0.00060 0.00113
S11 0.00139 0.02792 -0.01261
S12 0.00021 -0.00037 0.00063
S13 0.00038 -0.00336 -0.00044
S14 0.00206 0.00009 -0.00150
S15 -0.00019 -0.00005 -0.00044
S16 -0.00100 0.00042 0.00020
V1 0.00052 0.03505 -0.00808
V2 0.00065 0.00035 -0.00063
V3 -0.00062 -0.18077 0.02575
V4 0.00155 0.00207 0.00076
Fe1 -0.00046 0.00259 0.00402
Fe2 -0.00076 -0.00040 0.00085
Fe3 -0.00052 -0.00039 0.00073
Fe4 0.00082 0.00060 0.00084
Fe5 -0.00028 -0.00027 -0.00010
Fe6 -0.00113 -0.01131 -0.00479
Fe7 -0.00142 -0.00095 -0.00228
Fe8 0.00042 0.00043 0.00022
Fe9 -0.00164 0.00032 0.00067
Fe10 0.00040 -0.00087 0.00030
Te1 -0.00032 0.00520 0.00101
Te2 -0.00002 -0.00055 -0.00040
Te3 -0.00013 0.00036 -0.00062
Te4 -0.00035 -0.00499 0.00057

V3 moved by 0.00001 -0.01500 -0.00001; energy -98979.699292
S1 -0.00036 -0.06007 0.04342
S2 0.00032 -0.00004 0.00090
S3 -0.00076 -0.00444 -0.00362
S4 -0.00042 0.00027 0.00243
S5 -0.00110 -0.00264 0.00103
S6 -0.00165 -0.00156 0.00055
S7 -0.00018 -0.00012 0.00037
S8 0.00137 0.00080 0.00066
S9 0.00032 -0.06377 -0.04051
S10 -0.00018 0.00038 0.00159
S11 -0.00074 -0.02989 0.01132
S12 0.00021 -0.00053 0.00141
S13 0.00104 0.00397 0.00133
S14 0.00213 0.00004 -0.00024
S15 0.00007 -0.00034 0.00137
S16 -0.00097 0.00037 0.00144
V1 -0.00027 -0.03510 0.01002
V2 0.00061 0.00029 -0.00124
V3 0.00076 0.18557 -0.02169
V4 0.00155 0.00215 -0.00027
Fe1 0.00135 -0.00320 -0.00514
Fe2 -0.00062 -0.00019 -0.00038
Fe3 -0.00076 0.00024 -0.00058
Fe4 0.00098 0.00064 -0.00037
Fe5 -0.00052 -0.00058 -0.00146
Fe6 0.00012 0.01036 0.00354
Fe7 -0.00151 -0.00103 -0.00306
Fe8 0.00089 -0.00060 -0.00056
Fe9 -0.00180 0.00041 -0.00056
Fe10 0.00059 -0.00074 -0.00076
Te1 -0.00005 -0.00417 -0.00160
Te2 -0.00009 0.00151 0.00153
Te3 -0.00017 -0.00132 0.00120
Te4 -0.00014 0.00334 -0.00209

V3 moved by -0.00005 -0.00107 0.01496; energy -98979.699634
S1 0.00089 -0.03921 0.06965
S2 0.00036 -0.00035 0.00021
S3 -0.00058 0.00995 0.01746
S4 -0.00038 0.00005 -0.00070
S5 -0.00042 0.00015 -0.00472
S6 -0.00165 -0.00140 -0.00285
S7 -0.00043 -0.00048 -0.00329
S8 0.00129 0.00075 -0.00312
S9 0.00007 0.02404 0.03197
S10 -0.00023 0.00131 0.00065
S11 -0.00221 -0.01893 0.03673
S12 0.00009 -0.00031 -0.00125
S13 -0.00068 0.00241 -0.00422
S14 0.00205 0.00026 -0.00387
S15 -0.00066 -0.00056 -0.00140
S16 -0.00101 0.00027 -0.00197
V1 0.00146 -0.01322 -0.03029
V2 0.00072 0.00057 -0.00031
V3 0.00414 0.03748 -0.13803
V4 0.00153 0.00171 0.00219
Fe1 0.00003 -0.00669 -0.00177
Fe2 -0.00104 -0.00082 0.00349
Fe3 0.00019 -0.00046 0.00335
Fe4 0.00052 0.00042 0.00313
Fe5 0.00008 -0.00079 0.00219
Fe6 -0.00135 0.00584 0.01315
Fe7 -0.00104 -0.00099 -0.00013
Fe8 0.00017 -0.00062 0.00051
Fe9 -0.00130 0.00024 0.00294
Fe10 0.00008 -0.00014 0.00277
Te1 -0.00019 0.00064 0.00208
Te2 -0.00005 0.00143 0.00072
Te3 -0.00013 -0.00152 0.00031
Te4 -0.00026 -0.00104 0.00442

V3 moved by 0.00005 0.00107 -0.01496; energy -98979.699605
S1 -0.00071 0.04161 -0.07031
S2 0.00030 0.00020 0.00120
S3 0.00002 -0.00958 -0.01811
S4 -0.00041 0.00041 0.00447
S5 0.00028 0.00050 0.00633
S6 -0.00159 -0.00172 0.00271
S7 0.00017 0.00000 0.00338
S8 0.00142 0.00077 0.00317
S9 0.00037 -0.02530 -0.03515
S10 -0.00013 -0.00032 0.00200
S11 0.00202 0.01636 -0.03771
S12 0.00033 -0.00057 0.00324
S13 0.00184 -0.00110 0.00456
S14 0.00214 -0.00012 0.00206
S15 0.00056 0.00009 0.00219
S16 -0.00095 0.00054 0.00353
V1 -0.00100 0.01341 0.03192
V2 0.00055 0.00008 -0.00154
V3 -0.00367 -0.03623 0.14103
V4 0.00158 0.00250 -0.00163
Fe1 0.00086 0.00574 0.00039
Fe2 -0.00035 0.00022 -0.00295
Fe3 -0.00141 -0.00011 -0.00294
Fe4 0.00128 0.00082 -0.00258
Fe5 -0.00086 -0.00006 -0.00369
Fe6 0.00001 -0.00679 -0.01557
Fe7 -0.00188 -0.00100 -0.00517
Fe8 0.00114 0.00079 -0.00101
Fe9 -0.00213 0.00047 -0.00276
Fe10 0.00089 -0.00149 -0.00316
Te1 -0.00019 0.00059 -0.00261
Te2 -0.00006 -0.00051 0.00039
Te3 -0.00017 0.00060 0.00015
Te4 -0.00023 -0.00081 -0.00582

V4 moved by 0.01500 0.00000 0.00000; energy -98979.699835
S1 0.00013 0.00031 0.00026
S2 0.08478 0.00114 0.00093
S3 -0.00032 0.00017 -0.00065
S4 0.00851 0.00052 0.00205
S5 -0.00049 0.00012 0.00068
S6 -0.00104 -0.00204 0.00018
S7 -0.00014 -0.00031 0.00010
S8 0.00131 0.00069 0.00009
S9 0.00028 -0.00014 -0.00147
S10 0.01427 -0.00017 0.00158
S11 0.00027 -0.00074 -0.00121
S12 0.01968 -0.00027 -0.00049
S13 0.00074 0.00034 0.00044
S14 0.00096 -0.00025 -0.00081
S15 -0.00006 -0.00021 0.00049
S16 -0.00096 0.00043 0.00085
V1 0.00015 -0.00002 0.00086
V2 -0.00376 0.00049 -0.00031
V3 0.00003 0.00093 0.00081
V4 -0.11442 0.00216 0.00357
Fe1 0.00045 -0.00048 -0.00066
Fe2 -0.00425 -0.00097 -0.00043
Fe3 -0.00065 -0.00009 0.00004
Fe4 0.00075 0.00072 0.00028
Fe5 -0.00040 -0.00042 -0.00081
Fe6 -0.00049 -0.00026 -0.00045
Fe7 -0.00400 -0.00072 -0.00524
Fe8 0.00067 -0.00007 -0.00019
Fe9 -0.00176 0.00020 -0.00010
Fe10 0.00049 -0.00081 -0.00028
Te1 -0.00037 0.00051 -0.00031
Te2 0.00039 0.00068 0.00061
Te3 -0.00046 -0.00059 0.00030
Te4 -0.00026 -0.00087 -0.00072

V4 moved by -0.01500 0.00000 0.00000; energy -98979.699790
S1 0.00014 0.00032 0.00031
S2 -0.08427 0.00149 0.00358
S3 -0.00034 0.00021 -0.00082
S4 -0.00926 -0.00011 0.00182
S5 -0.00049 0.00012 0.00055
S6 -0.00219 -0.00111 -0.00035
S7 -0.00014 -0.00033 -0.00006
S8 0.00139 0.00084 -0.00003
S9 0.00027 -0.00023 -0.00139
S10 -0.01461 0.00108 0.00124
S11 0.00025 -0.00072 -0.00133
S12 -0.01926 -0.00119 0.00146
S13 0.00075 0.00033 0.00029
S14 0.00320 0.00037 -0.00096
S15 -0.00005 -0.00020 0.00034
S16 -0.00100 0.00036 0.00070
V1 0.00017 -0.00001 0.00087
V2 0.00508 0.00002 -0.00154
V3 0.00002 0.00093 0.00086
V4 0.11781 0.00011 -0.00492
Fe1 0.00043 -0.00044 -0.00047
Fe2 0.00285 0.00025 0.00091
Fe3 -0.00063 -0.00011 0.00019
Fe4 0.00102 0.00053 0.00027
Fe5 -0.00038 -0.00042 -0.00068
Fe6 -0.00046 -0.00027 -0.00030
Fe7 0.00090 -0.00111 -0.00031
Fe8 0.00065 -0.00006 -0.00005
Fe9 -0.00169 0.00050 0.00026
Fe10 0.00049 -0.00080 -0.00011
Te1 -0.00001 0.00065 -0.00033
Te2 -0.00051 0.00040 0.00052
Te3 0.00016 -0.00047 0.00019
Te4 -0.00023 -0.00092 -0.00072

V4 moved by -0.00001 0.01500 0.00001; energy -98979.699348
S1 0.00013 0.00029 0.00044
S2 -0.00015 0.06043 0.04537
S3 -0.00035 0.00014 -0.00021
S4 -0.00059 0.00552 -0.00070
S5 -0.00048 0.00011 0.00118
S6 -0.00120 0.00089 0.00084
S7 -0.00015 -0.00027 0.00058
S8 0.00134 0.00074 0.00028
S9 0.00027 -0.00009 -0.00120
S10 -0.00022 0.06068 -0.03538
S11 0.00027 -0.00068 -0.00091
S12 -0.00086 0.02931 0.01324
S13 0.00077 0.00035 0.00089
S14 0.00230 -0.00381 -0.00074
S15 -0.00006 -0.00023 0.00097
S16 -0.00102 0.00032 0.00159
V1 0.00015 0.00003 0.00049
V2 0.00048 0.03502 0.00777
V3 0.00003 0.00089 0.00045
V4 0.00257 -0.17888 -0.02216
Fe1 0.00052 -0.00054 -0.00112
Fe2 0.00019 0.00260 -0.00473
Fe3 -0.00073 -0.00007 -0.00043
Fe4 0.00091 0.00141 -0.00031
Fe5 -0.00048 -0.00034 -0.00124
Fe6 -0.00056 -0.00025 -0.00081
Fe7 -0.00174 -0.01209 -0.00098
Fe8 0.00074 -0.00004 -0.00066
Fe9 -0.00197 -0.00055 -0.00063
Fe10 0.00058 -0.00092 -0.00084
Te1 -0.00019 -0.00040 0.00074
Te2 -0.00006 0.00513 -0.00099
Te3 -0.00016 -0.00458 -0.00095
Te4 -0.00024 -0.00010 0.00015

V4 moved by 0.00001 -0.01500 -0.00001; energy -98979.699283
S1 0.00014 0.00035 0.00015
S2 0.00090 -0.06023 -0.04197
S3 -0.00031 0.00028 -0.00137
S4 -0.00030 -0.00439 0.00331
S5 -0.00050 0.00012 -0.00003
S6 -0.00229 -0.00370 -0.00106
S7 -0.00014 -0.00037 -0.00063
S8 0.00133 0.00083 -0.00030
S9 0.00027 -0.00032 -0.00162
S10 -0.00017 -0.06300 0.04049
S11 0.00025 -0.00076 -0.00170
S12 0.00123 -0.03089 -0.01272
S13 0.00074 0.00032 -0.00026
S14 0.00202 0.00421 -0.00111
S15 -0.00005 -0.00018 -0.00023
S16 -0.00094 0.00044 -0.00010
V1 0.00017 -0.00007 0.00125
V2 0.00080 -0.03424 -0.00978
V3 0.00001 0.00096 0.00125
V4 0.00036 0.18581 0.01969
Fe1 0.00035 -0.00036 0.00011
Fe2 -0.00158 -0.00290 0.00543
Fe3 -0.00054 -0.00015 0.00075
Fe4 0.00093 -0.00029 0.00098
Fe5 -0.00028 -0.00050 -0.00016
Fe6 -0.00038 -0.00028 0.00017
Fe7 -0.00087 0.00943 -0.00306
Fe8 0.00056 -0.00009 0.00051
Fe9 -0.00143 0.00134 0.00093
Fe10 0.00039 -0.00069 0.00055
Te1 -0.00019 0.00168 -0.00139
Te2 -0.00005 -0.00440 0.00204
Te3 -0.00015 0.00381 0.00152
Te4 -0.00026 -0.00176 -0.00164

V4 moved by -0.00005 -0.00107 0.01496; energy -98979.699736
S1 0.00015 0.00058 -0.00033
S2 0.00120 0.03235 0.06334
S3 -0.00026 0.00031 -0.00332
S4 0.00005 -0.01057 0.02317
S5 -0.00054 0.00012 -0.00229
S6 0.00013 -0.00227 -0.00248
S7 -0.00017 -0.00021 -0.00293
S8 0.00139 0.00026 -0.00367
S9 0.00023 -0.00096 -0.00238
S10 -0.00036 -0.03388 0.03906
S11 0.00017 -0.00092 -0.00360
S12 0.00040 0.01604 0.03904
S13 0.00068 0.00027 -0.00263
S14 -0.00025 -0.00326 -0.00638
S15 -0.00010 -0.00027 -0.00269
S16 -0.00089 0.00081 -0.00245
V1 0.00024 -0.00023 0.00158
V2 0.00222 0.00722 -0.03355
V3 0.00001 0.00144 0.00282
V4 0.00611 -0.00630 -0.12692
Fe1 0.00004 0.00000 0.00270
Fe2 -0.00096 0.00469 -0.00192
Fe3 -0.00017 -0.00025 0.00308
Fe4 -0.00014 0.00239 0.00277
Fe5 0.00007 -0.00006 0.00237
Fe6 -0.00001 -0.00019 0.00223
Fe7 -0.00667 -0.00379 -0.00042
Fe8 0.00023 -0.00027 0.00290
Fe9 -0.00216 -0.00217 0.00218
Fe10 -0.00002 -0.00073 0.00264
Te1 -0.00021 -0.00033 -0.00030
Te2 -0.00007 -0.00045 0.00325
Te3 -0.00014 0.00057 0.00595
Te4 -0.00019 0.00008 -0.00083

V4 moved by 0.00005 0.00107 -0.01496; energy -98979.699727
S1 0.00013 0.00006 0.00092
S2 -0.00034 -0.03145 -0.06172
S3 -0.00041 0.00009 0.00179
S4 -0.00070 0.01019 -0.02031
S5 -0.00045 0.00012 0.00348
S6 -0.00485 -0.00009 0.00087
S7 -0.00015 -0.00048 0.00294
S8 0.00101 0.00158 0.00379
S9 0.00031 0.00055 -0.00040
S10 0.00020 0.03320 -0.03555
S11 0.00035 -0.00052 0.00101
S12 0.00272 -0.01563 -0.03626
S13 0.00081 0.00039 0.00328
S14 0.00372 0.00503 0.00564
S15 -0.00002 -0.00010 0.00341
S16 -0.00111 -0.00035 0.00374
V1 0.00008 0.00020 0.00014
V2 -0.00093 -0.00577 0.03165
V3 0.00004 0.00042 -0.00113
V4 -0.00288 0.00989 0.12922
Fe1 0.00083 -0.00090 -0.00375
Fe2 -0.00026 -0.00574 0.00239
Fe3 -0.00111 0.00007 -0.00279
Fe4 0.00194 -0.00204 -0.00201
Fe5 -0.00084 -0.00088 -0.00382
Fe6 -0.00093 -0.00035 -0.00290
Fe7 0.00324 0.00046 -0.00642
Fe8 0.00108 0.00012 -0.00310
Fe9 -0.00173 0.00322 -0.00251
Fe10 0.00097 -0.00082 -0.00295
Te1 -0.00019 0.00154 -0.00027
Te2 -0.00004 0.00147 -0.00234
Te3 -0.00016 -0.00157 -0.00552
Te4 -0.00028 -0.00189 -0.00056

Fe1 moved by 0.01500 0.00000 0.00000; energy -98979.700305
S1 -0.00009 0.00008 0.00046
S2 0.00032 0.00000 0.00075
S3 0.02927 -0.00090 -0.00252
S4 -0.00040 0.00029 0.00249
S5 0.00256 0.00168 0.00034
S6 -0.00162 -0.00159 0.00057
S7 -0.00002 -0.00061 0.00054
S8 0.00137 0.00078 0.00068
S9 0.00089 -0.00014 -0.00163
S10 -0.00018 0.00025 0.00127
S11 0.00382 0.00133 -0.00152
S12 0.00024 -0.00047 0.00148
S13 0.02756 -0.00020 -0.00386
S14 0.00210 0.00000 -0.00023
S15 -0.00103 -0.00034 0.00135
S16 -0.00100 0.00038 0.00146
V1 -0.00309 0.00129 0.00087
V2 0.00062 0.00028 -0.00096
V3 -0.00354 0.00001 0.00030
V4 0.00156 0.00219 -0.00012
Fe1 -0.05087 -0.00199 0.00496
Fe2 -0.00062 -0.00016 -0.00049
Fe3 -0.00267 0.00016 0.00001
Fe4 0.00098 0.00066 -0.00039
Fe5 -0.00047 -0.00050 -0.00134
Fe6 -0.00083 0.00022 0.00115
Fe7 -0.00156 -0.00100 -0.00323
Fe8 -0.00137 -0.00104 -0.00089
Fe9 -0.00180 0.00040 -0.00057
Fe10 0.00054 -0.00075 -0.00086
Te1 -0.00019 0.00071 -0.00030
Te2 -0.00006 0.00043 0.00059
Te3 -0.00016 -0.00042 0.00029
Te4 -0.00025 -0.00103 -0.00065

Fe1 moved by -0.01500 0.00000 0.00000; energy -98979.700292
S1 0.00038 0.00054 0.00011
S2 0.00034 -0.00016 0.00071
S3 -0.02993 0.00024 -0.00067
S4 -0.00040 0.00015 0.00122
S5 -0.00354 -0.00132 0.00084
S6 -0.00163 -0.00151 -0.00074
S7 -0.00026 -0.00001 -0.00050
S8 0.00133 0.00074 -0.00064
S9 -0.00037 -0.00021 -0.00117
S10 -0.00019 0.00076 0.00146
S11 -0.00336 -0.00294 -0.00096
S12 0.00018 -0.00043 0.00048
S13 -0.02611 0.00186 0.00627
S14 0.00209 0.00015 -0.00161
S15 0.00093 -0.00009 -0.00056
S16 -0.00095 0.00042 0.00008
V1 0.00348 -0.00141 0.00105
V2 0.00065 0.00037 -0.00091
V3 0.00356 0.00182 0.00128
V4 0.00154 0.00202 0.00066
Fe1 0.05179 0.00122 -0.00604
Fe2 -0.00077 -0.00045 0.00108
Fe3 0.00138 -0.00037 0.00004
Fe4 0.00081 0.00059 0.00096
Fe5 -0.00032 -0.00032 -0.00014
Fe6 -0.00012 -0.00073 -0.00185
Fe7 -0.00135 -0.00098 -0.00201
Fe8 0.00268 0.00095 0.00066
Fe9 -0.00162 0.00032 0.00078
Fe10 0.00044 -0.00088 0.00050
Te1 -0.00019 0.00051 -0.00038
Te2 -0.00006 0.00049 0.00056
Te3 -0.00015 -0.00051 0.00026
Te4 -0.00025 -0.00079 -0.00083

Fe1 moved by -0.00001 0.01500 0.00001; energy -98979.700185
S1 -0.00026 -0.00149 0.00174
S2 0.00034 -0.00022 0.00089
S3 -0.00084 0.01915 0.01358
S4 -0.00043 0.00002 0.00084
S5 -0.00040 0.01270 -0.00582
S6 -0.00160 -0.00147 -0.00111
S7 0.00013 0.00203 -0.00035
S8 0.00141 0.00045 -0.00092
S9 0.00061 0.00163 -0.00001
S10 -0.00019 0.00096 0.00200
S11 0.00218 0.01385 -0.00878
S12 0.00015 -0.00044 0.00027
S13 -0.00254 0.01694 0.01358
S14 0.00214 0.00023 -0.00186
S15 0.00059 -0.00330 -0.00128
S16 -0.00082 0.00060 -0.00022
V1 -0.00019 -0.00837 0.00259
V2 0.00066 0.00039 -0.00107
V3 0.00049 0.00388 -0.00517
V4 0.00153 0.00202 0.00070
Fe1 -0.00110 -0.06586 -0.01600
Fe2 -0.00080 -0.00055 0.00150
Fe3 -0.00043 -0.01009 0.00437
Fe4 0.00078 0.00058 0.00140
Fe5 -0.00026 -0.00015 0.00014
Fe6 0.00040 0.01383 0.00408
Fe7 -0.00127 -0.00098 -0.00163
Fe8 0.00156 0.00454 -0.00321
Fe9 -0.00158 0.00028 0.00102
Fe10 0.00039 -0.00088 0.00086
Te1 -0.00018 -0.00027 -0.00133
Te2 -0.00006 0.00034 0.00068
Te3 -0.00015 -0.00035 0.00023
Te4 -0.00024 0.00000 -0.00172

Fe1 moved by 0.00001 -0.01500 -0.00001; energy -98979.700200
S1 0.00051 0.00211 -0.00120
S2 0.00032 0.00006 0.00056
S3 0.00020 -0.01887 -0.01575
S4 -0.00037 0.00042 0.00291
S5 -0.00062 -0.01343 0.00800
S6 -0.00166 -0.00164 0.00098
S7 -0.00036 -0.00270 0.00041
S8 0.00130 0.00107 0.00099
S9 -0.00003 -0.00202 -0.00288
S10 -0.00017 0.00003 0.00071
S11 -0.00161 -0.01419 0.00513
S12 0.00026 -0.00047 0.00172
S13 0.00397 -0.01621 -0.01224
S14 0.00205 -0.00009 0.00007
S15 -0.00074 0.00288 0.00216
S16 -0.00114 0.00019 0.00179
V1 0.00044 0.00831 -0.00067
V2 0.00061 0.00026 -0.00078
V3 -0.00045 -0.00192 0.00686
V4 0.00157 0.00220 -0.00018
Fe1 0.00204 0.06492 0.01502
Fe2 -0.00059 -0.00005 -0.00096
Fe3 -0.00087 0.00992 -0.00430
Fe4 0.00102 0.00067 -0.00087
Fe5 -0.00052 -0.00070 -0.00165
Fe6 -0.00133 -0.01433 -0.00479
Fe7 -0.00164 -0.00100 -0.00365
Fe8 -0.00024 -0.00478 0.00295
Fe9 -0.00185 0.00044 -0.00085
Fe10 0.00059 -0.00074 -0.00126
Te1 -0.00020 0.00151 0.00069
Te2 -0.00005 0.00058 0.00047
Te3 -0.00015 -0.00058 0.00030
Te4 -0.00025 -0.00186 0.00030

Fe1 moved by -0.00005 -0.00107 0.01496; energy -98979.699878
S1 0.00027 0.00039 0.00081
S2 0.00038 -0.00076 0.00065
S3 -0.00166 0.01482 0.02342
S4 -0.00046 -0.00049 -0.00356
S5 0.00037 -0.01108 0.01488
S6 -0.00170 -0.00113 -0.00551
S7 -0.00060 0.00055 -0.00567
S8 0.00121 0.00080 -0.00575
S9 0.00077 -0.00178 0.00117
S10 -0.00026 0.00257 0.00234
S11 0.00197 -0.01322 0.01421
S12 -0.00006 -0.00033 -0.00320
S13 -0.00241 0.01548 0.02887
S14 0.00208 0.00069 -0.00665
S15 0.00019 -0.00041 -0.00554
S16 -0.00101 0.00053 -0.00465
V1 0.00015 -0.00194 0.01992
V2 0.00079 0.00076 -0.00057
V3 -0.00056 0.00534 0.00058
V4 0.00146 0.00150 0.00339
Fe1 0.00632 -0.01127 -0.10717
Fe2 -0.00135 -0.00158 0.00685
Fe3 -0.00071 -0.00273 0.02568
Fe4 0.00021 0.00018 0.00595
Fe5 0.00046 -0.00020 0.00485
Fe6 -0.00308 0.00149 -0.02194
Fe7 -0.00056 -0.00085 0.00254
Fe8 -0.00024 0.00322 0.00599
Fe9 -0.00095 0.00011 0.00574
Fe10 -0.00038 -0.00041 0.00504
Te1 -0.00018 -0.00025 -0.00121
Te2 -0.00006 0.00050 0.00047
Te3 -0.00015 -0.00070 -0.00005
Te4 -0.00023 0.00018 -0.00188

Fe1 moved by 0.00005 0.00107 -0.01496; energy -98979.699908
S1 0.00001 0.00027 -0.00030
S2 0.00028 0.00060 0.00080
S3 0.00109 -0.01512 -0.02537
S4 -0.00034 0.00093 0.00729
S5 -0.00138 0.01057 -0.01331
S6 -0.00156 -0.00197 0.00537
S7 0.00030 -0.00120 0.00562
S8 0.00148 0.00074 0.00580
S9 -0.00025 0.00136 -0.00397
S10 -0.00011 -0.00157 0.00038
S11 -0.00141 0.01254 -0.01704
S12 0.00047 -0.00058 0.00517
S13 0.00368 -0.01401 -0.02746
S14 0.00211 -0.00054 0.00484
S15 -0.00033 0.00001 0.00641
S16 -0.00096 0.00026 0.00623
V1 0.00016 0.00178 -0.01879
V2 0.00048 -0.00010 -0.00130
V3 0.00061 -0.00339 0.00126
V4 0.00164 0.00271 -0.00287
Fe1 -0.00519 0.01017 0.10585
Fe2 -0.00004 0.00097 -0.00629
Fe3 -0.00060 0.00261 -0.02483
Fe4 0.00159 0.00105 -0.00541
Fe5 -0.00124 -0.00066 -0.00635
Fe6 0.00211 -0.00199 0.02107
Fe7 -0.00234 -0.00113 -0.00780
Fe8 0.00156 -0.00339 -0.00629
Fe9 -0.00248 0.00061 -0.00556
Fe10 0.00137 -0.00118 -0.00545
Te1 -0.00020 0.00148 0.00056
Te2 -0.00006 0.00042 0.00068
Te3 -0.00015 -0.00024 0.00060
Te4 -0.00027 -0.00202 0.00043

Fe2 moved by 0.01500 0.00000 0.00000; energy -98979.700259
S1 0.00013 0.00024 0.00031
S2 0.00002 0.00013 0.00088
S3 -0.00034 0.00013 -0.00019
S4 0.03001 -0.00042 0.00330
S5 -0.00051 0.00013 0.00120
S6 -0.00107 -0.00268 -0.00045
S7 -0.00023 -0.00044 0.00069
S8 0.00098 0.00093 0.00108
S9 0.00028 0.00003 -0.00150
S10 0.00030 0.00048 0.00115
S11 0.00029 -0.00070 -0.00084
S12 0.00400 -0.00285 0.00058
S13 0.00074 0.00033 0.00093
S14 0.02557 0.00383 -0.00717
S15 -0.00006 -0.00014 0.00090
S16 -0.00030 -0.00016 0.00128
V1 0.00015 0.00001 0.00083
V2 -0.00233 -0.00109 -0.00159
V3 0.00003 0.00086 0.00048
V4 -0.00199 0.00298 0.00002
Fe1 0.00052 -0.00057 -0.00124
Fe2 -0.05590 0.00214 0.00458
Fe3 -0.00072 -0.00001 -0.00045
Fe4 0.00183 -0.00026 0.00050
Fe5 -0.00042 -0.00067 -0.00137
Fe6 -0.00057 -0.00027 -0.00087
Fe7 -0.00163 -0.00138 -0.00121
Fe8 0.00074 -0.00008 -0.00073
Fe9 0.00061 0.00043 -0.00032
Fe10 0.00055 -0.00065 -0.00068
Te1 -0.00019 0.00064 -0.00032
Te2 -0.00005 0.00037 0.00061
Te3 -0.00014 -0.00036 0.00032
Te4 -0.00026 -0.00096 -0.00071

Fe2 moved by -0.01500 0.00000 0.00000; energy -98979.700281
S1 0.00015 0.00038 0.00026
S2 0.00063 -0.00029 0.00057
S3 -0.00032 0.00026 -0.00127
S4 -0.03073 -0.00018 0.00218
S5 -0.00047 0.00011 0.00005
S6 -0.00217 -0.00040 0.00034
S7 -0.00005 -0.00020 -0.00064
S8 0.00171 0.00060 -0.00102
S9 0.00027 -0.00040 -0.00136
S10 -0.00063 0.00052 0.00150
S11 0.00024 -0.00075 -0.00168
S12 -0.00351 0.00181 0.00137
S13 0.00076 0.00035 -0.00018
S14 -0.02128 -0.00256 0.00362
S15 -0.00005 -0.00027 -0.00006
S16 -0.00166 0.00092 0.00031
V1 0.00017 -0.00005 0.00091
V2 0.00352 0.00164 -0.00047
V3 0.00001 0.00100 0.00118
V4 0.00512 0.00122 0.00061
Fe1 0.00036 -0.00036 0.00010
Fe2 0.05438 -0.00259 -0.00393
Fe3 -0.00057 -0.00020 0.00067
Fe4 -0.00007 0.00148 0.00008
Fe5 -0.00037 -0.00017 -0.00014
Fe6 -0.00039 -0.00026 0.00012
Fe7 -0.00130 -0.00058 -0.00412
Fe8 0.00058 -0.00005 0.00047
Fe9 -0.00407 0.00030 0.00057
Fe10 0.00043 -0.00096 0.00027
Te1 -0.00019 0.00058 -0.00036
Te2 -0.00006 0.00053 0.00057
Te3 -0.00016 -0.00056 0.00024
Te4 -0.00024 -0.00087 -0.00076

Fe2 moved by -0.00001 0.01500 0.00001; energy -98979.700176
S1 0.00012 0.00017 0.00012
S2 0.00073 -0.00183 -0.00068
S3 -0.00034 0.00001 0.00028
S4 -0.00066 0.01907 -0.01269
S5 -0.00055 0.00017 0.00163
S6 -0.00181 0.00701 0.00701
S7 -0.00032 -0.00072 0.00124
S8 0.00023 0.00315 0.00370
S9 0.00030 0.00031 -0.00210
S10 -0.00049 0.00236 -0.00017
S11 0.00031 -0.00069 -0.00057
S12 -0.00145 0.01391 0.00860
S13 0.00069 0.00032 0.00136
S14 0.00582 0.00965 -0.01357
S15 -0.00015 0.00029 0.00128
S16 -0.00168 -0.00171 -0.00083
V1 0.00013 0.00002 0.00105
V2 0.00092 -0.00802 -0.00233
V3 0.00004 0.00083 0.00031
V4 0.00094 0.00491 0.00569
Fe1 0.00058 -0.00071 -0.00183
Fe2 0.00164 -0.06715 0.01383
Fe3 -0.00079 0.00006 -0.00081
Fe4 0.00021 -0.00583 0.00425
Fe5 -0.00059 -0.00148 -0.00215
Fe6 -0.00063 -0.00024 -0.00126
Fe7 -0.00252 0.01463 -0.00628
Fe8 0.00082 -0.00010 -0.00124
Fe9 -0.00144 0.01160 -0.00473
Fe10 0.00059 0.00030 -0.00097
Te1 -0.00019 0.00048 -0.00048
Te2 -0.00006 -0.00050 0.00169
Te3 -0.00015 0.00052 0.00135
Te4 -0.00026 -0.00078 -0.00070

Fe2 moved by 0.00001 -0.01500 -0.00001; energy -98979.700188
S1 0.00016 0.00046 0.00046
S2 -0.00005 0.00168 0.00216
S3 -0.00033 0.00039 -0.00178
S4 -0.00017 -0.01876 0.01708
S5 -0.00043 0.00007 -0.00042
S6 -0.00137 -0.01136 -0.00815
S7 0.00004 0.00009 -0.00122
S8 0.00253 -0.00160 -0.00368
S9 0.00024 -0.00070 -0.00073
S10 0.00009 -0.00138 0.00294
S11 0.00021 -0.00076 -0.00198
S12 0.00185 -0.01364 -0.00547
S13 0.00080 0.00035 -0.00066
S14 -0.00152 -0.00961 0.01108
S15 0.00004 -0.00069 -0.00048
S16 -0.00037 0.00258 0.00232
V1 0.00018 -0.00006 0.00068
V2 0.00040 0.00864 0.00025
V3 0.00001 0.00103 0.00136
V4 0.00216 -0.00055 -0.00517
Fe1 0.00030 -0.00021 0.00074
Fe2 -0.00316 0.06652 -0.01322
Fe3 -0.00050 -0.00026 0.00107
Fe4 0.00159 0.00719 -0.00368
Fe5 -0.00019 0.00063 0.00067
Fe6 -0.00032 -0.00029 0.00055
Fe7 -0.00043 -0.01658 0.00099
Fe8 0.00049 -0.00004 0.00102
Fe9 -0.00197 -0.01092 0.00501
Fe10 0.00039 -0.00189 0.00060
Te1 -0.00019 0.00075 -0.00018
Te2 -0.00006 0.00143 -0.00057
Te3 -0.00015 -0.00147 -0.00084
Te4 -0.00024 -0.00105 -0.00076

Fe2 moved by -0.00005 -0.00107 0.01496; energy -98979.699942
S1 0.00021 0.00102 0.00027
S2 0.00037 0.00019 0.00182
S3 -0.00027 0.00097 -0.00630
S4 -0.00050 -0.01722 0.02800
S5 -0.00049 0.00008 -0.00495
S6 -0.00202 0.00652 0.01425
S7 -0.00002 -0.00009 -0.00595
S8 0.00231 0.00006 -0.00657
S9 0.00015 -0.00243 -0.00030
S10 0.00038 0.00164 0.00434
S11 -0.00002 -0.00090 -0.00554
S12 0.00179 0.01015 0.01549
S13 0.00081 0.00018 -0.00544
S14 -0.00288 -0.01619 0.02702
S15 -0.00002 -0.00042 -0.00547
S16 -0.00084 0.00151 -0.00349
V1 0.00030 -0.00037 0.00124
V2 0.00046 0.00364 0.01877
V3 -0.00006 0.00155 0.00413
V4 0.00094 -0.00312 -0.00288
Fe1 -0.00035 0.00078 0.00620
Fe2 0.00337 0.01796 -0.09970
Fe3 0.00025 -0.00058 0.00582
Fe4 0.00087 0.00516 0.01036
Fe5 0.00051 0.00047 0.00532
Fe6 0.00043 -0.00040 0.00481
Fe7 -0.00321 -0.00456 -0.02296
Fe8 -0.00020 -0.00027 0.00576
Fe9 -0.00123 -0.00393 0.01353
Fe10 -0.00038 -0.00103 0.00557
Te1 -0.00018 0.00062 -0.00039
Te2 -0.00006 0.00152 -0.00058
Te3 -0.00018 -0.00177 -0.00111
Te4 -0.00022 -0.00072 -0.00107

Fe2 moved by 0.00005 0.00107 -0.01496; energy -98979.699914
S1 0.00006 -0.00039 0.00031
S2 0.00029 -0.00033 -0.00030
S3 -0.00039 -0.00058 0.00481
S4 -0.00035 0.01681 -0.02351
S5 -0.00050 0.00016 0.00616
S6 -0.00124 -0.01008 -0.01462
S7 -0.00026 -0.00055 0.00596
S8 0.00038 0.00147 0.00660
S9 0.00040 0.00204 -0.00253
S10 -0.00070 -0.00068 -0.00162
S11 0.00054 -0.00055 0.00299
S12 -0.00137 -0.01055 -0.01338
S13 0.00069 0.00049 0.00615
S14 0.00745 0.01748 -0.02975
S15 -0.00009 0.00002 0.00627
S16 -0.00113 -0.00070 0.00501
V1 0.00001 0.00034 0.00050
V2 0.00080 -0.00310 -0.02010
V3 0.00011 0.00031 -0.00247
V4 0.00216 0.00739 0.00327
Fe1 0.00123 -0.00170 -0.00730
Fe2 -0.00513 -0.01876 0.09995
Fe3 -0.00153 0.00037 -0.00557
Fe4 0.00092 -0.00397 -0.00981
Fe5 -0.00129 -0.00131 -0.00679
Fe6 -0.00138 -0.00013 -0.00552
Fe7 0.00033 0.00254 0.01778
Fe8 0.00151 0.00013 -0.00598
Fe9 -0.00221 0.00466 -0.01326
Fe10 0.00136 -0.00058 -0.00593
Te1 -0.00020 0.00061 -0.00027
Te2 -0.00005 -0.00059 0.00169
Te3 -0.00013 0.00082 0.00163
Te4 -0.00028 -0.00111 -0.00040

Fe3 moved by 0.01500 0.00000 0.00000; energy -98979.700294
S1 0.00012 0.00042 0.00016
S2 0.00034 -0.00017 0.00068
S3 -0.00006 -0.00010 -0.00136
S4 -0.00040 0.00014 0.00114
S5 0.00289 0.00203 0.00074
S6 -0.00160 -0.00147 -0.00086
S7 0.02660 -0.00218 0.00738
S8 0.00045 0.00068 -0.00096
S9 0.00026 -0.00048 -0.00137
S10 -0.00019 0.00078 0.00143
S11 -0.00058 -0.00095 -0.00192
S12 0.00017 -0.00041 0.00040
S13 0.02803 -0.00029 0.00576
S14 0.00207 0.00016 -0.00166
S15 0.00323 0.00144 0.00066
S16 -0.00079 0.00001 0.00009
V1 0.00010 -0.00004 0.00097
V2 0.00065 0.00037 -0.00089
V3 0.00015 0.00105 0.00165
V4 0.00154 0.00201 0.00073
Fe1 -0.00159 -0.00024 -0.00050
Fe2 -0.00077 -0.00045 0.00117
Fe3 -0.05132 0.00217 -0.01005
Fe4 0.00084 0.00058 0.00102
Fe5 -0.00238 -0.00149 0.00006
Fe6 -0.00248 -0.00123 -0.00003
Fe7 -0.00134 -0.00100 -0.00193
Fe8 -0.00006 -0.00077 -0.00263
Fe9 -0.00166 0.00037 0.00088
Fe10 -0.00157 -0.00062 -0.00041
Te1 -0.00019 0.00058 -0.00035
Te2 -0.00006 0.00049 0.00056
Te3 -0.00015 -0.00052 0.00023
Te4 -0.00024 -0.00086 -0.00078

Fe3 moved by -0.01500 0.00000 0.00000; energy -98979.700313
S1 0.00015 0.00021 0.00041
S2 0.00032 0.00001 0.00077
S3 -0.00060 0.00050 -0.00013
S4 -0.00040 0.00031 0.00259
S5 -0.00383 -0.00164 0.00053
S6 -0.00166 -0.00163 0.00072
S7 -0.02676 0.00045 -0.00561
S8 0.00225 0.00087 0.00100
S9 0.00028 0.00010 -0.00148
S10 -0.00017 0.00023 0.00130
S11 0.00109 -0.00052 -0.00061
S12 0.00024 -0.00049 0.00157
S13 -0.02666 0.00208 -0.00683
S14 0.00212 -0.00002 -0.00017
S15 -0.00337 -0.00201 0.00012
S16 -0.00117 0.00078 0.00149
V1 0.00021 0.00001 0.00077
V2 0.00061 0.00028 -0.00098
V3 -0.00010 0.00081 0.00002
V4 0.00156 0.00220 -0.00020
Fe1 0.00247 -0.00067 -0.00040
Fe2 -0.00062 -0.00016 -0.00060
Fe3 0.05003 -0.00240 0.01032
Fe4 0.00095 0.00065 -0.00047
Fe5 0.00159 0.00063 -0.00156
Fe6 0.00153 0.00072 -0.00070
Fe7 -0.00157 -0.00098 -0.00333
Fe8 0.00137 0.00064 0.00239
Fe9 -0.00177 0.00036 -0.00068
Fe10 0.00256 -0.00100 -0.00018
Te1 -0.00019 0.00065 -0.00032
Te2 -0.00006 0.00043 0.00059
Te3 -0.00015 -0.00041 0.00031
Te4 -0.00025 -0.00097 -0.00069

Fe3 moved by -0.00001 0.01500 0.00001; energy -98979.700191
S1 0.00015 0.00001 0.00028
S2 0.00033 -0.00003 0.00072
S3 -0.00031 0.00212 -0.00081
S4 -0.00038 0.00024 0.00221
S5 0.00060 0.01289 0.00646
S6 -0.00138 -0.00182 0.00018
S7 -0.00408 0.01725 -0.01322
S8 0.00139 -0.00253 0.00095
S9 0.00037 0.00017 -0.00184
S10 -0.00017 0.00036 0.00129
S11 0.00021 -0.00368 -0.00078
S12 0.00024 -0.00041 0.00127
S13 -0.00294 0.01809 -0.01447
S14 0.00224 0.00028 -0.00052
S15 0.00071 0.01426 0.00720
S16 -0.00065 0.00248 0.00043
V1 -0.00001 0.00050 0.00148
V2 0.00062 0.00029 -0.00095
V3 0.00007 0.00061 0.00066
V4 0.00156 0.00215 0.00011
Fe1 0.00071 -0.01043 -0.00386
Fe2 -0.00060 -0.00015 -0.00018
Fe3 0.00167 -0.06557 0.01878
Fe4 0.00098 0.00076 0.00006
Fe5 0.00061 0.00449 0.00285
Fe6 0.00044 0.00426 0.00307
Fe7 -0.00150 -0.00108 -0.00294
Fe8 0.00085 0.01540 -0.00426
Fe9 -0.00164 0.00028 -0.00036
Fe10 0.00061 -0.01088 -0.00377
Te1 -0.00019 0.00068 -0.00028
Te2 -0.00006 0.00046 0.00058
Te3 -0.00015 -0.00045 0.00029
Te4 -0.00025 -0.00101 -0.00064

Fe3 moved by 0.00001 -0.01500 -0.00001; energy -98979.700194
S1 0.00013 0.00062 0.00029
S2 0.00033 -0.00012 0.00074
S3 -0.00034 -0.00175 -0.00065
S4 -0.00042 0.00020 0.00152
S5 -0.00162 -0.01369 -0.00618
S6 -0.00187 -0.00128 -0.00033
S7 0.00385 -0.01787 0.01382
S8 0.00134 0.00408 -0.00087
S9 0.00018 -0.00055 -0.00101
S10 -0.00019 0.00064 0.00144
S11 0.00031 0.00223 -0.00178
S12 0.00017 -0.00049 0.00070
S13 0.00440 -0.01744 0.01458
S14 0.00195 -0.00013 -0.00131
S15 -0.00080 -0.01366 -0.00540
S16 -0.00136 -0.00166 0.00114
V1 0.00032 -0.00052 0.00025
V2 0.00065 0.00036 -0.00092
V3 -0.00002 0.00123 0.00101
V4 0.00154 0.00207 0.00042
Fe1 0.00016 0.00956 0.00288
Fe2 -0.00079 -0.00046 0.00074
Fe3 -0.00296 0.06534 -0.01855
Fe4 0.00081 0.00048 0.00051
Fe5 -0.00140 -0.00524 -0.00436
Fe6 -0.00140 -0.00488 -0.00378
Fe7 -0.00141 -0.00090 -0.00231
Fe8 0.00048 -0.01553 0.00400
Fe9 -0.00179 0.00045 0.00055
Fe10 0.00039 0.00922 0.00324
Te1 -0.00019 0.00055 -0.00039
Te2 -0.00005 0.00045 0.00057
Te3 -0.00015 -0.00048 0.00026
Te4 -0.00024 -0.00083 -0.00082

Fe3 moved by -0.00005 -0.00107 0.01496; energy -98979.699819
S1 0.00021 0.00091 -0.00009
S2 0.00038 -0.00067 0.00048
S3 -0.00004 -0.00046 -0.00470
S4 -0.00042 -0.00032 -0.00275
S5 -0.00187 0.00960 0.01377
S6 -0.00162 -0.00123 -0.00514
S7 0.00418 -0.01918 0.03152
S8 0.00115 0.00143 -0.00507
S9 0.00017 -0.00193 -0.00097
S10 -0.00025 0.00225 0.00181
S11 -0.00003 -0.00026 -0.00505
S12 -0.00001 -0.00025 -0.00271
S13 0.00506 -0.01780 0.03082
S14 0.00211 0.00047 -0.00578
S15 -0.00136 0.01027 0.01399
S16 -0.00055 -0.00069 -0.00413
V1 0.00030 -0.00037 0.00071
V2 0.00078 0.00065 -0.00063
V3 0.00005 0.00160 0.00403
V4 0.00148 0.00152 0.00315
Fe1 0.00042 0.00456 0.02495
Fe2 -0.00126 -0.00126 0.00594
Fe3 -0.01084 0.02329 -0.11439
Fe4 0.00033 0.00052 0.00527
Fe5 0.00035 -0.00442 0.00396
Fe6 0.00015 -0.00446 0.00380
Fe7 -0.00067 -0.00100 0.00188
Fe8 0.00279 -0.00557 -0.02393
Fe9 -0.00099 -0.00010 0.00478
Fe10 0.00064 0.00323 0.02537
Te1 -0.00018 0.00048 -0.00040
Te2 -0.00005 0.00067 0.00044
Te3 -0.00016 -0.00082 -0.00001
Te4 -0.00023 -0.00065 -0.00093

Fe3 moved by 0.00005 0.00107 -0.01496; energy -98979.699812
S1 0.00007 -0.00029 0.00066
S2 0.00028 0.00051 0.00097
S3 -0.00062 0.00086 0.00323
S4 -0.00038 0.00076 0.00648
S5 0.00083 -0.00988 -0.01267
S6 -0.00164 -0.00188 0.00498
S7 -0.00427 0.01758 -0.03071
S8 0.00155 0.00010 0.00514
S9 0.00038 0.00155 -0.00188
S10 -0.00012 -0.00125 0.00093
S11 0.00055 -0.00120 0.00250
S12 0.00042 -0.00066 0.00468
S13 -0.00376 0.01944 -0.03086
S14 0.00208 -0.00032 0.00396
S15 0.00130 -0.01012 -0.01303
S16 -0.00140 0.00148 0.00565
V1 0.00001 0.00034 0.00105
V2 0.00049 0.00000 -0.00125
V3 0.00000 0.00025 -0.00236
V4 0.00162 0.00270 -0.00263
Fe1 0.00046 -0.00547 -0.02666
Fe2 -0.00013 0.00065 -0.00537
Fe3 0.00952 -0.02349 0.11459
Fe4 0.00146 0.00072 -0.00472
Fe5 -0.00113 0.00358 -0.00549
Fe6 -0.00111 0.00393 -0.00450
Fe7 -0.00224 -0.00099 -0.00713
Fe8 -0.00148 0.00542 0.02369
Fe9 -0.00243 0.00081 -0.00459
Fe10 0.00036 -0.00486 -0.02514
Te1 -0.00020 0.00075 -0.00027
Te2 -0.00006 0.00025 0.00071
Te3 -0.00015 -0.00011 0.00056
Te4 -0.00026 -0.00118 -0.00054

Fe4 moved by 0.01500 0.00000 0.00000; energy -98979.700292
S1 0.00013 0.00024 0.00034
S2 0.00035 -0.00005 0.00093
S3 -0.00035 0.00013 -0.00017
S4 -0.00049 0.00029 0.00253
S5 -0.00053 0.00012 0.00124
S6 0.02220 0.00178 -0.00601
S7 -0.00115 -0.00035 0.00091
S8 0.02878 0.00211 -0.00518
S9 0.00028 0.00003 -0.00144
S10 -0.00017 0.00034 0.00149
S11 0.00028 -0.00069 -0.00080
S12 0.00084 -0.00119 0.00114
S13 0.00077 0.00032 0.00098
S14 0.00293 -0.00048 -0.00088
S15 0.00007 0.00015 0.00085
S16 0.00263 -0.00188 0.00007
V1 0.00014 0.00002 0.00081
V2 0.00065 0.00041 -0.00104
V3 0.00003 0.00084 0.00044
V4 0.00141 0.00210 -0.00084
Fe1 0.00052 -0.00057 -0.00126
Fe2 0.00029 -0.00094 0.00017
Fe3 -0.00070 0.00000 -0.00045
Fe4 -0.05302 -0.00082 0.00937
Fe5 -0.00241 -0.00091 -0.00083
Fe6 -0.00057 -0.00026 -0.00091
Fe7 0.00099 -0.00120 -0.00198
Fe8 0.00070 -0.00013 -0.00079
Fe9 -0.00247 0.00047 0.00238
Fe10 -0.00149 0.00045 -0.00085
Te1 -0.00019 0.00065 -0.00031
Te2 -0.00006 0.00046 0.00055
Te3 -0.00015 -0.00047 0.00025
Te4 -0.00025 -0.00097 -0.00068

Fe4 moved by -0.01500 0.00000 0.00000; energy -98979.700264
S1 0.00014 0.00039 0.00024
S2 0.00031 -0.00010 0.00053
S3 -0.00032 0.00026 -0.00131
S4 -0.00031 0.00011 0.00118
S5 -0.00047 0.00012 0.00001
S6 -0.02549 -0.00601 0.00747
S7 0.00084 -0.00037 -0.00083
S8 -0.02638 0.00052 0.00368
S9 0.00026 -0.00041 -0.00140
S10 -0.00019 0.00066 0.00125
S11 0.00024 -0.00076 -0.00174
S12 -0.00043 0.00033 0.00081
S13 0.00072 0.00034 -0.00027
S14 0.00133 0.00077 -0.00081
S15 -0.00019 -0.00052 -0.00011
S16 -0.00464 0.00264 0.00141
V1 0.00017 -0.00005 0.00092
V2 0.00061 0.00023 -0.00081
V3 0.00002 0.00101 0.00122
V4 0.00168 0.00212 0.00134
Fe1 0.00036 -0.00034 0.00014
Fe2 -0.00161 0.00043 0.00031
Fe3 -0.00058 -0.00017 0.00068
Fe4 0.05507 0.00205 -0.00897
Fe5 0.00164 -0.00008 -0.00046
Fe6 -0.00038 -0.00027 0.00018
Fe7 -0.00387 -0.00091 -0.00328
Fe8 0.00061 -0.00003 0.00053
Fe9 -0.00096 0.00024 -0.00220
Fe10 0.00247 -0.00190 0.00051
Te1 -0.00019 0.00057 -0.00036
Te2 -0.00006 0.00045 0.00060
Te3 -0.00015 -0.00047 0.00030
Te4 -0.00024 -0.00086 -0.00078

Fe4 moved by -0.00001 0.01500 0.00001; energy -98979.700191
S1 0.00013 0.00028 0.00029
S2 0.00034 -0.00032 0.00028
S3 -0.00035 0.00017 -0.00047
S4 -0.00065 0.00211 0.00508
S5 -0.00067 0.00031 0.00079
S6 0.00275 0.00817 -0.01363
S7 -0.00055 -0.00350 0.00079
S8 0.00472 0.01793 -0.01399
S9 0.00028 -0.00009 -0.00150
S10 -0.00029 0.00071 0.00126
S11 0.00026 -0.00070 -0.00113
S12 0.00065 -0.00114 0.00006
S13 0.00063 0.00005 0.00065
S14 0.00068 0.01029 0.00690
S15 -0.00030 0.00220 0.00027
S16 -0.00174 0.01322 0.00646
V1 0.00015 0.00000 0.00087
V2 0.00086 -0.00022 -0.00180
V3 0.00002 0.00090 0.00063
V4 0.00163 0.00290 0.00270
Fe1 0.00048 -0.00050 -0.00098
Fe2 -0.00158 -0.00687 0.00443
Fe3 -0.00068 0.00003 0.00003
Fe4 -0.00048 -0.06618 0.01704
Fe5 -0.00061 -0.01024 -0.00409
Fe6 -0.00049 -0.00028 -0.00049
Fe7 -0.00205 0.00994 -0.00878
Fe8 0.00065 -0.00006 -0.00054
Fe9 -0.00263 0.01706 -0.00461
Fe10 -0.00051 0.00413 0.00356
Te1 -0.00019 0.00060 -0.00033
Te2 -0.00006 0.00041 0.00064
Te3 -0.00015 -0.00040 0.00034
Te4 -0.00025 -0.00091 -0.00073

Fe4 moved by 0.00001 -0.01500 -0.00001; energy -98979.700174
S1 0.00014 0.00035 0.00029
S2 0.00032 0.00016 0.00121
S3 -0.00031 0.00022 -0.00102
S4 -0.00019 -0.00166 -0.00145
S5 -0.00031 -0.00008 0.00044
S6 -0.00621 -0.01118 0.01414
S7 0.00032 0.00286 -0.00083
S8 -0.00186 -0.01640 0.01345
S9 0.00027 -0.00029 -0.00133
S10 -0.00008 0.00030 0.00151
S11 0.00026 -0.00075 -0.00142
S12 -0.00021 0.00011 0.00185
S13 0.00086 0.00063 0.00008
S14 0.00347 -0.00892 -0.00772
S15 0.00015 -0.00263 0.00057
S16 -0.00020 -0.01346 -0.00581
V1 0.00016 -0.00004 0.00086
V2 0.00039 0.00094 -0.00006
V3 0.00003 0.00095 0.00103
V4 0.00145 0.00122 -0.00238
Fe1 0.00041 -0.00042 -0.00012
Fe2 0.00015 0.00616 -0.00380
Fe3 -0.00061 -0.00026 0.00020
Fe4 0.00230 0.06737 -0.01665
Fe5 -0.00018 0.00950 0.00277
Fe6 -0.00046 -0.00025 -0.00023
Fe7 -0.00080 -0.01186 0.00367
Fe8 0.00067 -0.00006 0.00029
Fe9 -0.00076 -0.01628 0.00477
Fe10 0.00149 -0.00588 -0.00392
Te1 -0.00019 0.00063 -0.00034
Te2 -0.00006 0.00051 0.00051
Te3 -0.00016 -0.00054 0.00019
Te4 -0.00025 -0.00092 -0.00074

Fe4 moved by -0.00005 -0.00107 0.01496; energy -98979.699887
S1 0.00019 0.00091 0.00007
S2 0.00039 -0.00055 0.00074
S3 -0.00027 0.00069 -0.00536
S4 -0.00010 -0.00077 -0.00353
S5 -0.00061 -0.00002 -0.00400
S6 -0.00768 -0.02033 0.03000
S7 0.00001 0.00048 -0.00540
S8 -0.00097 -0.01635 0.02970
S9 0.00017 -0.00202 -0.00095
S10 -0.00023 0.00226 0.00175
S11 0.00003 -0.00089 -0.00505
S12 -0.00016 0.00038 -0.00177
S13 0.00070 0.00015 -0.00486
S14 0.00298 0.00946 0.01465
S15 -0.00042 -0.00129 -0.00467
S16 0.00008 0.01035 0.01443
V1 0.00029 -0.00028 0.00121
V2 0.00067 0.00064 -0.00028
V3 -0.00005 0.00153 0.00374
V4 0.00155 0.00140 0.00236
Fe1 -0.00023 0.00066 0.00523
Fe2 -0.00042 0.00412 0.01038
Fe3 0.00010 -0.00035 0.00511
Fe4 0.01037 0.02234 -0.10529
Fe5 -0.00062 0.00375 0.02427
Fe6 0.00031 -0.00042 0.00410
Fe7 -0.00096 -0.00548 0.00994
Fe8 -0.00009 -0.00042 0.00456
Fe9 -0.00418 -0.00462 -0.02443
Fe10 -0.00023 -0.00502 0.00440
Te1 -0.00018 0.00043 -0.00048
Te2 -0.00005 0.00063 0.00045
Te3 -0.00016 -0.00078 0.00002
Te4 -0.00023 -0.00058 -0.00104

Fe4 moved by 0.00005 0.00107 -0.01496; energy -98979.699874
S1 0.00008 -0.00029 0.00050
S2 0.00027 0.00038 0.00072
S3 -0.00039 -0.00030 0.00388
S4 -0.00071 0.00123 0.00727
S5 -0.00036 0.00026 0.00521
S6 0.00405 0.01613 -0.02922
S7 -0.00027 -0.00111 0.00539
S8 0.00389 0.01880 -0.03057
S9 0.00037 0.00164 -0.00190
S10 -0.00014 -0.00125 0.00099
S11 0.00049 -0.00056 0.00252
S12 0.00058 -0.00130 0.00376
S13 0.00080 0.00054 0.00559
S14 0.00112 -0.00881 -0.01634
S15 0.00032 0.00088 0.00557
S16 -0.00198 -0.01004 -0.01300
V1 0.00002 0.00025 0.00053
V2 0.00060 0.00002 -0.00160
V3 0.00010 0.00032 -0.00208
V4 0.00155 0.00281 -0.00183
Fe1 0.00111 -0.00159 -0.00635
Fe2 -0.00096 -0.00471 -0.00979
Fe3 -0.00139 0.00013 -0.00487
Fe4 -0.00847 -0.02104 0.10636
Fe5 -0.00014 -0.00452 -0.02637
Fe6 -0.00126 -0.00010 -0.00483
Fe7 -0.00196 0.00351 -0.01526
Fe8 0.00140 0.00031 -0.00479
Fe9 0.00075 0.00536 0.02461
Fe10 0.00121 0.00337 -0.00475
Te1 -0.00020 0.00080 -0.00020
Te2 -0.00006 0.00029 0.00070
Te3 -0.00015 -0.00015 0.00053
Te4 -0.00026 -0.00125 -0.00043

Fe5 moved by 0.01500 0.00000 0.00000; energy -98979.700298
S1 0.00015 0.00041 0.00025
S2 0.00034 -0.00018 0.00070
S3 -0.00030 0.00025 -0.00148
S4 -0.00039 0.00015 0.00115
S5 -0.00030 0.00047 -0.00009
S6 -0.00149 -0.00110 -0.00085
S7 0.00307 -0.00216 0.00020
S8 0.02858 0.00290 0.00783
S9 0.00026 -0.00047 -0.00135
S10 -0.00019 0.00079 0.00145
S11 0.00021 -0.00076 -0.00182
S12 0.00012 -0.00044 0.00035
S13 -0.00008 0.00044 -0.00064
S14 0.00130 0.00027 -0.00197
S15 0.02682 0.00074 0.00633
S16 0.00218 -0.00134 0.00093
V1 0.00017 -0.00006 0.00093
V2 0.00066 0.00037 -0.00089
V3 0.00002 0.00104 0.00131
V4 0.00154 0.00201 0.00071
Fe1 0.00037 -0.00034 0.00030
Fe2 -0.00072 -0.00051 0.00117
Fe3 -0.00263 0.00089 0.00092
Fe4 -0.00112 0.00041 -0.00009
Fe5 -0.05105 -0.00326 -0.01153
Fe6 -0.00039 -0.00031 0.00030
Fe7 -0.00136 -0.00093 -0.00187
Fe8 -0.00142 -0.00022 -0.00024
Fe9 -0.00363 0.00135 0.00092
Fe10 -0.00002 -0.00013 -0.00256
Te1 -0.00019 0.00059 -0.00035
Te2 -0.00006 0.00049 0.00055
Te3 -0.00015 -0.00052 0.00022
Te4 -0.00025 -0.00087 -0.00077

Fe5 moved by -0.01500 0.00000 0.00000; energy -98979.700309
S1 0.00013 0.00022 0.00033
S2 0.00033 0.00002 0.00076
S3 -0.00036 0.00014 0.00000
S4 -0.00041 0.00029 0.00258
S5 -0.00067 -0.00024 0.00131
S6 -0.00177 -0.00199 0.00071
S7 -0.00333 0.00135 -0.00012
S8 -0.02572 -0.00028 -0.00597
S9 0.00029 0.00010 -0.00149
S10 -0.00017 0.00021 0.00128
S11 0.00032 -0.00069 -0.00072
S12 0.00029 -0.00047 0.00162
S13 0.00158 0.00025 0.00138
S14 0.00289 -0.00013 0.00014
S15 -0.02709 -0.00223 -0.00729
S16 -0.00415 0.00231 0.00059
V1 0.00014 0.00003 0.00081
V2 0.00061 0.00028 -0.00098
V3 0.00003 0.00081 0.00035
V4 0.00156 0.00221 -0.00018
Fe1 0.00052 -0.00059 -0.00142
Fe2 -0.00067 -0.00011 -0.00060
Fe3 0.00135 -0.00112 -0.00068
Fe4 0.00293 0.00085 0.00045
Fe5 0.05027 0.00241 0.01002
Fe6 -0.00056 -0.00022 -0.00104
Fe7 -0.00155 -0.00105 -0.00339
Fe8 0.00273 0.00007 0.00020
Fe9 0.00020 -0.00061 -0.00073
Fe10 0.00100 -0.00149 0.00218
Te1 -0.00019 0.00064 -0.00032
Te2 -0.00006 0.00043 0.00060
Te3 -0.00015 -0.00041 0.00032
Te4 -0.00025 -0.00096 -0.00069

Fe5 moved by -0.00001 0.01500 0.00001; energy -98979.700197
S1 0.00013 0.00033 0.00038
S2 0.00034 -0.00015 0.00069
S3 -0.00041 -0.00002 -0.00114
S4 -0.00045 0.00026 0.00190
S5 -0.00117 0.00221 0.00100
S6 -0.00270 0.00004 0.00077
S7 -0.00053 0.01428 -0.00672
S8 0.00668 0.01804 0.01375
S9 0.00025 -0.00031 -0.00130
S10 -0.00020 0.00066 0.00138
S11 0.00016 -0.00040 -0.00159
S12 0.00017 -0.00055 0.00053
S13 0.00051 -0.00319 -0.00038
S14 0.00142 -0.00389 -0.00237
S15 0.00440 0.01708 0.01411
S16 -0.00113 0.01424 -0.00397
V1 0.00018 -0.00013 0.00088
V2 0.00065 0.00028 -0.00100
V3 -0.00003 0.00108 0.00047
V4 0.00155 0.00218 0.00071
Fe1 0.00036 -0.00018 -0.00031
Fe2 -0.00094 -0.00135 0.00110
Fe3 -0.00170 0.00482 -0.00353
Fe4 0.00051 -0.00923 0.00367
Fe5 -0.00320 -0.06446 -0.01956
Fe6 -0.00045 -0.00050 0.00035
Fe7 -0.00145 0.00015 -0.00296
Fe8 0.00054 -0.01009 0.00342
Fe9 -0.00298 0.00546 -0.00371
Fe10 0.00015 0.01367 0.00372
Te1 -0.00019 0.00058 -0.00037
Te2 -0.00005 0.00045 0.00059
Te3 -0.00015 -0.00046 0.00028
Te4 -0.00025 -0.00087 -0.00079

Fe5 moved by 0.00001 -0.01500 -0.00001; energy -98979.700210
S1 0.00015 0.00030 0.00019
S2 0.00032 -0.00001 0.00076
S3 -0.00025 0.00042 -0.00034
S4 -0.00035 0.00018 0.00183
S5 0.00023 -0.00194 0.00024
S6 -0.00058 -0.00324 -0.00096
S7 0.00023 -0.01389 0.00579
S8 -0.00397 -0.01648 -0.01307
S9 0.00029 -0.00006 -0.00154
S10 -0.00017 0.00034 0.00135
S11 0.00035 -0.00105 -0.00095
S12 0.00025 -0.00034 0.00145
S13 0.00093 0.00388 0.00108
S14 0.00285 0.00399 0.00060
S15 -0.00456 -0.01746 -0.01390
S16 -0.00088 -0.01446 0.00646
V1 0.00013 0.00010 0.00085
V2 0.00061 0.00037 -0.00086
V3 0.00008 0.00077 0.00119
V4 0.00155 0.00203 -0.00018
Fe1 0.00053 -0.00073 -0.00082
Fe2 -0.00045 0.00077 -0.00054
Fe3 0.00041 -0.00492 0.00379
Fe4 0.00133 0.01053 -0.00325
Fe5 0.00242 0.06358 0.01808
Fe6 -0.00051 -0.00003 -0.00108
Fe7 -0.00145 -0.00215 -0.00227
Fe8 0.00076 0.00991 -0.00352
Fe9 -0.00043 -0.00483 0.00389
Fe10 0.00085 -0.01525 -0.00410
Te1 -0.00019 0.00064 -0.00030
Te2 -0.00006 0.00047 0.00057
Te3 -0.00015 -0.00047 0.00027
Te4 -0.00025 -0.00097 -0.00068

Fe5 moved by -0.00005 -0.00107 0.01496; energy -98979.699845
S1 0.00019 0.00090 0.00003
S2 0.00038 -0.00069 0.00048
S3 -0.00022 0.00074 -0.00540
S4 -0.00044 -0.00033 -0.00276
S5 -0.00015 0.00095 -0.00385
S6 -0.00140 -0.00015 -0.00434
S7 -0.00132 -0.01180 0.01398
S8 0.00578 0.01700 0.02908
S9 0.00018 -0.00195 -0.00096
S10 -0.00025 0.00229 0.00184
S11 0.00009 -0.00091 -0.00479
S12 -0.00004 -0.00022 -0.00292
S13 0.00055 -0.00008 -0.00472
S14 0.00197 0.00006 -0.00629
S15 0.00396 0.01530 0.02912
S16 -0.00194 -0.01159 0.01489
V1 0.00028 -0.00036 0.00121
V2 0.00078 0.00061 -0.00069
V3 -0.00003 0.00159 0.00384
V4 0.00148 0.00156 0.00328
Fe1 -0.00015 0.00041 0.00508
Fe2 -0.00129 -0.00164 0.00617
Fe3 0.00024 0.00314 0.00537
Fe4 0.00075 -0.00210 0.02541
Fe5 -0.01078 -0.01453 -0.11271
Fe6 0.00029 -0.00027 0.00361
Fe7 -0.00075 -0.00073 0.00173
Fe8 0.00072 -0.00275 0.02438
Fe9 -0.00093 0.00362 0.00542
Fe10 0.00268 0.00221 -0.02444
Te1 -0.00018 0.00042 -0.00047
Te2 -0.00005 0.00065 0.00045
Te3 -0.00016 -0.00080 0.00000
Te4 -0.00023 -0.00059 -0.00103

Fe5 moved by 0.00005 0.00107 -0.01496; energy -98979.699863
S1 0.00009 -0.00027 0.00055
S2 0.00028 0.00053 0.00097
S3 -0.00044 -0.00035 0.00393
S4 -0.00036 0.00078 0.00649
S5 -0.00084 -0.00071 0.00511
S6 -0.00185 -0.00296 0.00417
S7 0.00098 0.01198 -0.01426
S8 -0.00293 -0.01466 -0.02855
S9 0.00036 0.00157 -0.00189
S10 -0.00011 -0.00129 0.00089
S11 0.00043 -0.00054 0.00225
S12 0.00045 -0.00069 0.00489
S13 0.00094 0.00076 0.00543
S14 0.00223 0.00008 0.00448
S15 -0.00422 -0.01651 -0.02878
S16 0.00004 0.01159 -0.01303
V1 0.00003 0.00033 0.00054
V2 0.00048 0.00004 -0.00119
V3 0.00007 0.00027 -0.00219
V4 0.00161 0.00266 -0.00275
Fe1 0.00103 -0.00133 -0.00620
Fe2 -0.00010 0.00103 -0.00560
Fe3 -0.00154 -0.00334 -0.00511
Fe4 0.00104 0.00338 -0.02424
Fe5 0.01001 0.01369 0.11124
Fe6 -0.00125 -0.00026 -0.00434
Fe7 -0.00216 -0.00125 -0.00699
Fe8 0.00059 0.00257 -0.02523
Fe9 -0.00249 -0.00291 -0.00525
Fe10 -0.00170 -0.00383 0.02406
Te1 -0.00020 0.00080 -0.00020
Te2 -0.00006 0.00027 0.00070
Te3 -0.00015 -0.00014 0.00055
Te4 -0.00026 -0.00125 -0.00044

Fe6 moved by 0.01500 0.00000 0.00000; energy -98979.700278
S1 -0.00006 0.00078 0.00008
S2 0.00034 -0.00017 0.00069
S3 0.00266 -0.00186 -0.00027
S4 -0.00040 0.00014 0.00113
S5 0.02679 0.00184 0.00910
S6 -0.00163 -0.00150 -0.00085
S7 -0.00088 -0.00017 -0.00096
S8 0.00131 0.00077 -0.00070
S9 0.00057 -0.00077 -0.00124
S10 -0.00019 0.00078 0.00142
S11 0.02975 -0.00077 -0.00005
S12 0.00017 -0.00043 0.00040
S13 0.00420 -0.00079 0.00010
S14 0.00209 0.00016 -0.00169
S15 0.00023 0.00017 -0.00039
S16 -0.00094 0.00040 -0.00004
V1 -0.00297 -0.00009 0.00095
V2 0.00065 0.00038 -0.00087
V3 -0.00219 0.00027 -0.00004
V4 0.00154 0.00202 0.00072
Fe1 0.00007 0.00040 -0.00306
Fe2 -0.00078 -0.00046 0.00118
Fe3 -0.00266 0.00082 0.00080
Fe4 0.00080 0.00060 0.00106
Fe5 -0.00031 -0.00038 0.00003
Fe6 -0.05358 -0.00011 -0.00630
Fe7 -0.00133 -0.00099 -0.00192
Fe8 -0.00136 -0.00017 -0.00042
Fe9 -0.00161 0.00029 0.00087
Fe10 0.00038 -0.00083 0.00053
Te1 -0.00019 0.00064 -0.00030
Te2 -0.00005 0.00047 0.00054
Te3 -0.00015 -0.00052 0.00024
Te4 -0.00025 -0.00090 -0.00076

Fe6 moved by -0.01500 0.00000 0.00000; energy -98979.700292
S1 0.00033 -0.00014 0.00062
S2 0.00032 0.00001 0.00077
S3 -0.00331 0.00197 -0.00124
S4 -0.00040 0.00030 0.00259
S5 -0.02750 -0.00060 -0.00594
S6 -0.00163 -0.00160 0.00069
S7 0.00061 -0.00047 0.00100
S8 0.00138 0.00076 0.00075
S9 -0.00004 0.00036 -0.00160
S10 -0.00017 0.00023 0.00132
S11 -0.02944 -0.00159 -0.00460
S12 0.00024 -0.00048 0.00157
S13 -0.00257 0.00160 0.00057
S14 0.00210 -0.00001 -0.00014
S15 -0.00031 -0.00057 0.00117
S16 -0.00101 0.00040 0.00159
V1 0.00324 0.00008 0.00079
V2 0.00061 0.00027 -0.00099
V3 0.00215 0.00152 0.00141
V4 0.00156 0.00220 -0.00019
Fe1 0.00079 -0.00133 0.00201
Fe2 -0.00061 -0.00015 -0.00060
Fe3 0.00134 -0.00101 -0.00058
Fe4 0.00099 0.00064 -0.00050
Fe5 -0.00048 -0.00043 -0.00151
Fe6 0.05257 -0.00039 0.00607
Fe7 -0.00157 -0.00100 -0.00333
Fe8 0.00267 0.00010 0.00006
Fe9 -0.00182 0.00043 -0.00068
Fe10 0.00060 -0.00080 -0.00091
Te1 -0.00019 0.00060 -0.00037
Te2 -0.00006 0.00044 0.00061
Te3 -0.00015 -0.00041 0.00030
Te4 -0.00024 -0.00093 -0.00071

Fe6 moved by -0.00001 0.01500 0.00001; energy -98979.700170
S1 0.00049 0.00206 0.00081
S2 0.00033 -0.00005 0.00058
S3 -0.00202 0.01771 -0.00892
S4 -0.00038 0.00026 0.00196
S5 0.00344 0.01758 0.01573
S6 -0.00166 -0.00156 0.00004
S7 -0.00037 -0.00353 -0.00060
S8 0.00126 0.00099 0.00005
S9 0.00056 -0.00382 -0.00282
S10 -0.00018 0.00035 0.00094
S11 0.00025 0.01847 0.01235
S12 0.00022 -0.00044 0.00103
S13 -0.00003 0.01486 -0.00493
S14 0.00205 0.00002 -0.00091
S15 -0.00070 0.00186 0.00126
S16 -0.00112 0.00010 0.00090
V1 -0.00034 0.00443 -0.00468
V2 0.00063 0.00037 -0.00067
V3 -0.00001 -0.00994 0.00637
V4 0.00155 0.00212 0.00035
Fe1 0.00089 0.01363 0.00220
Fe2 -0.00070 -0.00028 0.00015
Fe3 -0.00162 0.00442 -0.00377
Fe4 0.00090 0.00061 0.00012
Fe5 -0.00043 -0.00065 -0.00076
Fe6 -0.00033 -0.06804 -0.01748
Fe7 -0.00149 -0.00097 -0.00277
Fe8 0.00075 -0.01006 0.00274
Fe9 -0.00172 0.00040 0.00012
Fe10 0.00049 -0.00057 -0.00032
Te1 -0.00021 0.00148 0.00026
Te2 -0.00005 0.00044 0.00050
Te3 -0.00015 -0.00054 0.00010
Te4 -0.00025 -0.00174 0.00008

Fe6 moved by 0.00001 -0.01500 -0.00001; energy -98979.700180
S1 -0.00026 -0.00146 -0.00020
S2 0.00033 -0.00011 0.00088
S3 0.00139 -0.01627 0.00626
S4 -0.00041 0.00018 0.00177
S5 -0.00440 -0.01738 -0.01383
S6 -0.00159 -0.00154 -0.00019
S7 0.00013 0.00289 0.00066
S8 0.00144 0.00053 0.00000
S9 0.00000 0.00342 -0.00001
S10 -0.00019 0.00065 0.00179
S11 0.00023 -0.01992 -0.01559
S12 0.00019 -0.00046 0.00095
S13 0.00158 -0.01519 0.00660
S14 0.00215 0.00012 -0.00091
S15 0.00056 -0.00231 -0.00044
S16 -0.00084 0.00069 0.00065
V1 0.00064 -0.00434 0.00651
V2 0.00064 0.00028 -0.00119
V3 0.00008 0.01173 -0.00481
V4 0.00155 0.00209 0.00018
Fe1 -0.00007 -0.01453 -0.00328
Fe2 -0.00069 -0.00033 0.00041
Fe3 0.00033 -0.00473 0.00400
Fe4 0.00089 0.00063 0.00043
Fe5 -0.00035 -0.00018 -0.00073
Fe6 -0.00066 0.06756 0.01707
Fe7 -0.00142 -0.00102 -0.00248
Fe8 0.00060 0.00998 -0.00311
Fe9 -0.00170 0.00031 0.00007
Fe10 0.00049 -0.00105 -0.00006
Te1 -0.00017 -0.00026 -0.00094
Te2 -0.00006 0.00047 0.00065
Te3 -0.00016 -0.00039 0.00044
Te4 -0.00024 -0.00009 -0.00155

Fe6 moved by -0.00005 -0.00107 0.01496; energy -98979.699924
S1 -0.00069 0.00038 0.00179
S2 0.00037 -0.00062 0.00056
S3 -0.00152 -0.01369 0.01003
S4 -0.00045 -0.00027 -0.00232
S5 0.00519 0.01545 0.03354
S6 -0.00163 -0.00124 -0.00441
S7 -0.00007 -0.00018 -0.00411
S8 0.00138 0.00074 -0.00402
S9 -0.00014 -0.00274 -0.00239
S10 -0.00025 0.00206 0.00183
S11 0.00064 0.01829 0.01968
S12 0.00000 -0.00032 -0.00233
S13 0.00165 -0.01179 0.01463
S14 0.00210 0.00060 -0.00530
S15 0.00089 0.00071 -0.00472
S16 -0.00080 0.00058 -0.00392
V1 0.00031 0.00442 0.00537
V2 0.00078 0.00063 -0.00068
V3 -0.00146 -0.00269 0.01554
V4 0.00148 0.00161 0.00279
Fe1 0.00197 0.00305 -0.02211
Fe2 -0.00119 -0.00121 0.00537
Fe3 -0.00020 0.00281 0.00482
Fe4 0.00035 0.00050 0.00474
Fe5 0.00029 0.00032 0.00327
Fe6 -0.00703 -0.01293 -0.10299
Fe7 -0.00076 -0.00097 0.00142
Fe8 0.00072 -0.00207 0.02594
Fe9 -0.00112 -0.00006 0.00452
Fe10 -0.00016 -0.00110 0.00420
Te1 -0.00019 0.00088 -0.00034
Te2 -0.00003 0.00056 0.00041
Te3 -0.00018 -0.00074 -0.00001
Te4 -0.00024 -0.00098 -0.00081

Fe6 moved by 0.00005 0.00107 -0.01496; energy -98979.699948
S1 0.00108 0.00026 -0.00170
S2 0.00029 0.00047 0.00085
S3 0.00077 0.01477 -0.01059
S4 -0.00034 0.00074 0.00610
S5 -0.00499 -0.01418 -0.03143
S6 -0.00161 -0.00187 0.00427
S7 -0.00014 -0.00025 0.00426
S8 0.00133 0.00078 0.00411
S9 0.00058 0.00240 -0.00075
S10 -0.00011 -0.00107 0.00082
S11 -0.00070 -0.02091 -0.02189
S12 0.00042 -0.00056 0.00432
S13 -0.00036 0.01230 -0.01385
S14 0.00209 -0.00047 0.00350
S15 -0.00093 -0.00118 0.00538
S16 -0.00115 0.00025 0.00546
V1 0.00021 -0.00401 -0.00392
V2 0.00049 0.00001 -0.00119
V3 0.00173 0.00402 -0.01165
V4 0.00163 0.00259 -0.00223
Fe1 -0.00095 -0.00381 0.02067
Fe2 -0.00020 0.00062 -0.00485
Fe3 -0.00102 -0.00340 -0.00451
Fe4 0.00144 0.00076 -0.00419
Fe5 -0.00107 -0.00112 -0.00479
Fe6 0.00495 0.01166 0.09875
Fe7 -0.00217 -0.00103 -0.00673
Fe8 0.00060 0.00240 -0.02574
Fe9 -0.00231 0.00076 -0.00435
Fe10 0.00112 -0.00058 -0.00461
Te1 -0.00019 0.00038 -0.00026
Te2 -0.00009 0.00039 0.00075
Te3 -0.00012 -0.00020 0.00056
Te4 -0.00025 -0.00091 -0.00058

Fe7 moved by 0.01500 0.00000 0.00000; energy -98979.700249
S1 0.00015 0.00042 0.00031
S2 0.00013 -0.00063 0.00103
S3 -0.00033 0.00031 -0.00150
S4 0.00235 0.00169 0.00080
S5 -0.00050 0.00012 -0.00009
S6 0.02068 -0.00314 0.00591
S7 -0.00016 -0.00038 -0.00072
S8 0.00192 0.00149 -0.00071
S9 0.00026 -0.00051 -0.00123
S10 0.00020 0.00113 0.00216
S11 0.00021 -0.00072 -0.00185
S12 0.03080 -0.00278 0.00269
S13 0.00076 0.00031 -0.00042
S14 0.00353 0.00172 -0.00048
S15 -0.00010 -0.00010 -0.00035
S16 -0.00120 -0.00016 -0.00028
V1 0.00017 -0.00006 0.00090
V2 -0.00273 0.00136 -0.00100
V3 0.00000 0.00098 0.00126
V4 -0.00077 0.00168 -0.00441
Fe1 0.00034 -0.00028 0.00034
Fe2 -0.00079 -0.00142 -0.00162
Fe3 -0.00053 -0.00015 0.00090
Fe4 0.00332 0.00002 0.00078
Fe5 -0.00030 -0.00041 -0.00004
Fe6 -0.00035 -0.00030 0.00033
Fe7 -0.05671 -0.00094 -0.00330
Fe8 0.00055 -0.00010 0.00063
Fe9 -0.00066 0.00186 -0.00019
Fe10 0.00043 -0.00067 0.00059
Te1 -0.00018 0.00063 -0.00037
Te2 -0.00006 0.00051 0.00053
Te3 -0.00017 -0.00060 0.00012
Te4 -0.00025 -0.00088 -0.00073

Fe7 moved by -0.01500 0.00000 0.00000; energy -98979.700295
S1 0.00012 0.00021 0.00025
S2 0.00056 0.00042 0.00013
S3 -0.00033 0.00007 0.00003
S4 -0.00312 -0.00170 0.00304
S5 -0.00049 0.00012 0.00131
S6 -0.02407 0.00123 -0.00791
S7 -0.00013 -0.00026 0.00074
S8 0.00079 0.00001 0.00074
S9 0.00029 0.00013 -0.00164
S10 -0.00056 -0.00018 0.00050
S11 0.00032 -0.00074 -0.00069
S12 -0.02955 0.00140 0.00189
S13 0.00073 0.00037 0.00114
S14 0.00041 -0.00159 -0.00136
S15 -0.00001 -0.00031 0.00117
S16 -0.00078 0.00098 0.00180
V1 0.00014 0.00003 0.00083
V2 0.00405 -0.00066 -0.00097
V3 0.00004 0.00089 0.00041
V4 0.00414 0.00246 0.00603
Fe1 0.00055 -0.00065 -0.00146
Fe2 -0.00045 0.00064 0.00210
Fe3 -0.00075 -0.00005 -0.00066
Fe4 -0.00154 0.00122 -0.00013
Fe5 -0.00049 -0.00042 -0.00145
Fe6 -0.00060 -0.00022 -0.00107
Fe7 0.05295 -0.00093 -0.00325
Fe8 0.00076 -0.00003 -0.00086
Fe9 -0.00286 -0.00123 0.00026
Fe10 0.00055 -0.00094 -0.00097
Te1 -0.00020 0.00058 -0.00029
Te2 -0.00006 0.00043 0.00061
Te3 -0.00013 -0.00033 0.00044
Te4 -0.00024 -0.00095 -0.00074

Fe7 moved by -0.00001 0.01500 0.00001; energy -98979.700150
S1 0.00014 0.00034 0.00039
S2 0.00013 0.00160 -0.00035
S3 -0.00033 0.00020 -0.00079
S4 0.00114 0.01765 0.01099
S5 -0.00044 0.00009 0.00052
S6 -0.00680 0.00766 -0.01525
S7 0.00003 0.00020 -0.00022
S8 0.00258 -0.00082 -0.00285
S9 0.00027 -0.00033 -0.00108
S10 -0.00046 -0.00317 0.00252
S11 0.00026 -0.00074 -0.00128
S12 0.00128 0.01926 -0.01098
S13 0.00078 0.00040 0.00033
S14 0.00204 0.00911 0.00483
S15 0.00003 -0.00058 0.00055
S16 -0.00054 0.00323 0.00304
V1 0.00016 0.00003 0.00060
V2 0.00114 0.00478 0.00393
V3 0.00003 0.00097 0.00084
V4 0.00174 -0.00871 -0.00234
Fe1 0.00043 -0.00045 -0.00042
Fe2 -0.00106 0.01528 -0.00217
Fe3 -0.00066 -0.00019 0.00011
Fe4 0.00075 0.01152 -0.00341
Fe5 -0.00033 0.00074 -0.00040
Fe6 -0.00047 -0.00024 -0.00033
Fe7 -0.00138 -0.07011 0.01029
Fe8 0.00065 -0.00002 0.00004
Fe9 -0.00101 -0.00554 0.00472
Fe10 0.00055 -0.00184 -0.00054
Te1 -0.00019 0.00056 -0.00023
Te2 -0.00006 0.00132 -0.00001
Te3 -0.00015 -0.00123 -0.00045
Te4 -0.00024 -0.00096 -0.00058

Fe7 moved by 0.00001 -0.01500 -0.00001; energy -98979.700180
S1 0.00014 0.00029 0.00018
S2 0.00057 -0.00176 0.00178
S3 -0.00033 0.00019 -0.00069
S4 -0.00201 -0.01616 -0.00615
S5 -0.00055 0.00015 0.00072
S6 0.00338 -0.01080 0.01440
S7 -0.00031 -0.00084 0.00026
S8 0.00016 0.00243 0.00289
S9 0.00028 -0.00005 -0.00177
S10 0.00009 0.00412 0.00023
S11 0.00026 -0.00071 -0.00126
S12 -0.00087 -0.02010 0.01349
S13 0.00071 0.00028 0.00040
S14 0.00213 -0.01018 -0.00754
S15 -0.00015 0.00018 0.00029
S16 -0.00148 -0.00244 -0.00148
V1 0.00015 -0.00006 0.00114
V2 0.00016 -0.00401 -0.00583
V3 0.00002 0.00089 0.00082
V4 0.00135 0.01280 0.00268
Fe1 0.00045 -0.00047 -0.00071
Fe2 -0.00025 -0.01594 0.00275
Fe3 -0.00063 -0.00001 0.00012
Fe4 0.00105 -0.01028 0.00402
Fe5 -0.00046 -0.00156 -0.00109
Fe6 -0.00048 -0.00029 -0.00040
Fe7 -0.00137 0.06819 -0.01542
Fe8 0.00067 -0.00011 -0.00029
Fe9 -0.00242 0.00637 -0.00452
Fe10 0.00043 0.00021 0.00013
Te1 -0.00019 0.00066 -0.00044
Te2 -0.00006 -0.00041 0.00117
Te3 -0.00015 0.00030 0.00099
Te4 -0.00025 -0.00086 -0.00087

Fe7 moved by -0.00005 -0.00107 0.01496; energy -98979.700030
S1 0.00020 0.00090 0.00027
S2 -0.00074 -0.00044 0.00428
S3 -0.00032 0.00080 -0.00511
S4 -0.00208 0.01154 0.00648
S5 -0.00054 0.00010 -0.00362
S6 0.00106 -0.01555 0.02931
S7 -0.00022 -0.00067 -0.00448
S8 0.00044 0.00260 -0.00240
S9 0.00016 -0.00192 -0.00063
S10 -0.00019 0.00342 0.00195
S11 0.00000 -0.00079 -0.00469
S12 0.00105 -0.02477 0.02141
S13 0.00079 0.00014 -0.00421
S14 0.00377 0.01329 0.01640
S15 -0.00012 0.00008 -0.00434
S16 -0.00201 -0.00162 -0.00450
V1 0.00029 -0.00030 0.00116
V2 0.00016 -0.00191 0.00412
V3 -0.00006 0.00133 0.00341
V4 -0.00059 0.00346 0.00412
Fe1 -0.00017 0.00055 0.00472
Fe2 0.00086 -0.00522 -0.02060
Fe3 0.00006 -0.00040 0.00465
Fe4 0.00150 -0.00662 0.01287
Fe5 0.00037 -0.00088 0.00362
Fe6 0.00023 -0.00042 0.00374
Fe7 -0.00150 0.01641 -0.08485
Fe8 -0.00001 -0.00025 0.00432
Fe9 -0.00160 0.00744 0.00927
Fe10 -0.00014 0.00010 0.00471
Te1 -0.00015 0.00066 -0.00051
Te2 -0.00004 0.00035 0.00030
Te3 -0.00017 -0.00072 -0.00019
Te4 -0.00027 -0.00071 -0.00098

Fe7 moved by 0.00005 0.00107 -0.01496; energy -98979.700099
S1 0.00008 -0.00025 0.00032
S2 0.00126 0.00009 -0.00299
S3 -0.00034 -0.00039 0.00351
S4 0.00172 -0.01206 -0.00402
S5 -0.00046 0.00014 0.00474
S6 -0.00686 0.01467 -0.03177
S7 -0.00011 -0.00003 0.00443
S8 0.00194 -0.00067 0.00246
S9 0.00038 0.00147 -0.00213
S10 0.00011 -0.00271 0.00124
S11 0.00051 -0.00065 0.00205
S12 0.00249 0.02509 -0.01720
S13 0.00070 0.00051 0.00479
S14 -0.00061 -0.01165 -0.01701
S15 -0.00002 -0.00044 0.00497
S16 -0.00008 0.00196 0.00556
V1 0.00003 0.00026 0.00057
V2 0.00099 0.00395 -0.00540
V3 0.00010 0.00053 -0.00168
V4 0.00422 -0.00095 -0.00301
Fe1 0.00103 -0.00143 -0.00568
Fe2 -0.00216 0.00420 0.02077
Fe3 -0.00132 0.00022 -0.00427
Fe4 0.00032 0.00667 -0.01174
Fe5 -0.00112 -0.00009 -0.00499
Fe6 -0.00116 -0.00013 -0.00434
Fe7 -0.00096 -0.02030 0.07935
Fe8 0.00131 0.00009 -0.00444
Fe9 -0.00240 -0.00631 -0.00971
Fe10 0.00109 -0.00161 -0.00496
Te1 -0.00024 0.00057 -0.00012
Te2 -0.00007 0.00077 0.00065
Te3 -0.00013 -0.00040 0.00054
Te4 -0.00021 -0.00113 -0.00048

Fe8 moved by 0.01500 0.00000 0.00000; energy -98979.700318
S1 0.00011 0.00025 0.00037
S2 0.00032 0.00001 0.00076
S3 -0.00123 0.00002 0.00022
S4 -0.00039 0.00029 0.00255
S5 0.02602 0.00171 -0.00572
S6 -0.00163 -0.00161 0.00062
S7 0.00324 -0.00206 -0.00022
S8 0.00152 0.00110 0.00070
S9 0.00025 0.00005 -0.00152
S10 -0.00017 0.00024 0.00129
S11 0.00040 -0.00037 -0.00085
S12 0.00024 -0.00047 0.00154
S13 0.00410 -0.00136 0.00012
S14 0.00212 -0.00002 -0.00015
S15 0.02700 0.00058 -0.00491
S16 -0.00188 0.00051 0.00170
V1 0.00024 0.00012 0.00078
V2 0.00061 0.00027 -0.00097
V3 -0.00004 0.00069 0.00027
V4 0.00156 0.00220 -0.00016
Fe1 -0.00159 0.00048 -0.00139
Fe2 -0.00061 -0.00014 -0.00057
Fe3 -0.00136 0.00009 0.00227
Fe4 0.00094 0.00062 -0.00046
Fe5 -0.00247 -0.00051 -0.00080
Fe6 -0.00248 -0.00022 -0.00015
Fe7 -0.00156 -0.00101 -0.00329
Fe8 -0.04930 -0.00167 0.00965
Fe9 -0.00177 0.00039 -0.00059
Fe10 -0.00152 0.00013 -0.00100
Te1 -0.00019 0.00065 -0.00031
Te2 -0.00006 0.00042 0.00059
Te3 -0.00015 -0.00041 0.00031
Te4 -0.00025 -0.00097 -0.00068

Fe8 moved by -0.01500 0.00000 0.00000; energy -98979.700299
S1 0.00016 0.00037 0.00023
S2 0.00034 -0.00017 0.00070
S3 0.00055 0.00034 -0.00170
S4 -0.00041 0.00015 0.00117
S5 -0.02700 -0.00041 0.00531
S6 -0.00161 -0.00149 -0.00078
S7 -0.00348 0.00132 0.00024
S8 0.00119 0.00041 -0.00061
S9 0.00029 -0.00043 -0.00132
S10 -0.00019 0.00077 0.00145
S11 0.00011 -0.00103 -0.00177
S12 0.00017 -0.00043 0.00043
S13 -0.00264 0.00212 0.00062
S14 0.00208 0.00017 -0.00166
S15 -0.02714 -0.00207 0.00739
S16 -0.00006 0.00032 -0.00017
V1 0.00007 -0.00015 0.00095
V2 0.00065 0.00037 -0.00090
V3 0.00007 0.00116 0.00128
V4 0.00154 0.00202 0.00069
Fe1 0.00246 -0.00133 0.00030
Fe2 -0.00078 -0.00046 0.00113
Fe3 0.00007 -0.00028 -0.00204
Fe4 0.00086 0.00064 0.00103
Fe5 0.00168 -0.00028 -0.00090
Fe6 0.00154 -0.00036 -0.00026
Fe7 -0.00135 -0.00099 -0.00196
Fe8 0.05064 0.00154 -0.00990
Fe9 -0.00166 0.00031 0.00078
Fe10 0.00250 -0.00181 0.00060
Te1 -0.00019 0.00057 -0.00036
Te2 -0.00006 0.00049 0.00056
Te3 -0.00015 -0.00052 0.00024
Te4 -0.00024 -0.00086 -0.00078

Fe8 moved by -0.00001 0.01500 0.00001; energy -98979.700191
S1 0.00012 0.00043 0.00036
S2 0.00033 -0.00006 0.00077
S3 -0.00066 -0.00272 -0.00015
S4 -0.00042 0.00025 0.00202
S5 0.00275 0.01752 -0.01373
S6 -0.00184 -0.00136 0.00013
S7 -0.00062 0.01362 0.00666
S8 0.00126 0.00308 -0.00024
S9 0.00019 -0.00034 -0.00101
S10 -0.00018 0.00044 0.00140
S11 0.00039 0.00171 -0.00135
S12 0.00020 -0.00051 0.00110
S13 0.00017 0.01337 0.00686
S14 0.00198 -0.00019 -0.00074
S15 0.00367 0.01708 -0.01319
S16 -0.00133 -0.00272 0.00163
V1 0.00031 -0.00047 0.00025
V2 0.00063 0.00033 -0.00094
V3 -0.00016 0.00145 0.00008
V4 0.00155 0.00213 0.00007
Fe1 -0.00055 0.00414 0.00311
Fe2 -0.00071 -0.00033 0.00009
Fe3 -0.00136 0.01536 -0.00432
Fe4 0.00084 0.00062 -0.00008
Fe5 -0.00054 -0.01044 -0.00418
Fe6 -0.00061 -0.01026 -0.00315
Fe7 -0.00149 -0.00095 -0.00279
Fe8 -0.00091 -0.06549 0.01797
Fe9 -0.00181 0.00054 0.00001
Fe10 -0.00051 0.00406 0.00364
Te1 -0.00019 0.00057 -0.00037
Te2 -0.00005 0.00043 0.00058
Te3 -0.00015 -0.00044 0.00030
Te4 -0.00025 -0.00085 -0.00080

Fe8 moved by 0.00001 -0.01500 -0.00001; energy -98979.700194
S1 0.00016 0.00019 0.00023
S2 0.00033 -0.00010 0.00069
S3 0.00000 0.00309 -0.00139
S4 -0.00038 0.00019 0.00171
S5 -0.00365 -0.01732 0.01436
S6 -0.00141 -0.00174 -0.00028
S7 0.00033 -0.01324 -0.00568
S8 0.00148 -0.00153 0.00029
S9 0.00036 -0.00004 -0.00183
S10 -0.00018 0.00056 0.00133
S11 0.00010 -0.00313 -0.00122
S12 0.00022 -0.00039 0.00087
S13 0.00140 -0.01377 -0.00712
S14 0.00222 0.00034 -0.00108
S15 -0.00385 -0.01748 0.01460
S16 -0.00067 0.00352 -0.00003
V1 -0.00001 0.00043 0.00150
V2 0.00064 0.00032 -0.00092
V3 0.00019 0.00041 0.00148
V4 0.00155 0.00209 0.00045
Fe1 0.00144 -0.00517 -0.00419
Fe2 -0.00068 -0.00028 0.00048
Fe3 0.00006 -0.01557 0.00454
Fe4 0.00095 0.00062 0.00065
Fe5 -0.00025 0.00955 0.00254
Fe6 -0.00034 0.00977 0.00266
Fe7 -0.00142 -0.00104 -0.00246
Fe8 0.00222 0.06538 -0.01818
Fe9 -0.00162 0.00019 0.00018
Fe10 0.00149 -0.00557 -0.00404
Te1 -0.00019 0.00066 -0.00030
Te2 -0.00006 0.00048 0.00057
Te3 -0.00015 -0.00049 0.00024
Te4 -0.00025 -0.00098 -0.00066

Fe8 moved by -0.00005 -0.00107 0.01496; energy -98979.699818
S1 0.00020 0.00075 0.00054
S2 0.00038 -0.00068 0.00049
S3 -0.00014 0.00117 -0.00619
S4 -0.00043 -0.00026 -0.00279
S5 -0.00394 -0.01748 0.03103
S6 -0.00171 -0.00140 -0.00479
S7 0.00116 0.01011 0.01396
S8 0.00091 -0.00036 -0.00495
S9 0.00024 -0.00197 -0.00110
S10 -0.00025 0.00228 0.00186
S11 -0.00046 -0.00160 -0.00542
S12 -0.00001 -0.00031 -0.00272
S13 0.00229 0.00997 0.01436
S14 0.00201 0.00057 -0.00625
S15 -0.00399 -0.01891 0.03165
S16 -0.00079 0.00121 -0.00450
V1 0.00003 0.00001 0.00166
V2 0.00079 0.00067 -0.00065
V3 -0.00011 0.00127 0.00169
V4 0.00148 0.00152 0.00323
Fe1 -0.00025 -0.00389 0.00512
Fe2 -0.00129 -0.00144 0.00608
Fe3 -0.00309 -0.00532 -0.02368
Fe4 0.00024 0.00020 0.00494
Fe5 -0.00060 0.00371 0.02486
Fe6 -0.00069 0.00338 0.02556
Fe7 -0.00071 -0.00083 0.00179
Fe8 0.01067 0.02277 -0.11425
Fe9 -0.00107 0.00016 0.00514
Fe10 -0.00023 -0.00497 0.00435
Te1 -0.00018 0.00048 -0.00045
Te2 -0.00005 0.00063 0.00044
Te3 -0.00016 -0.00079 -0.00001
Te4 -0.00023 -0.00063 -0.00099

Fe8 moved by 0.00005 0.00107 -0.01496; energy -98979.699818
S1 0.00008 -0.00013 0.00001
S2 0.00028 0.00052 0.00096
S3 -0.00050 -0.00080 0.00472
S4 -0.00037 0.00071 0.00652
S5 0.00319 0.01869 -0.03065
S6 -0.00155 -0.00171 0.00465
S7 -0.00150 -0.01022 -0.01381
S8 0.00178 0.00189 0.00494
S9 0.00031 0.00161 -0.00177
S10 -0.00011 -0.00128 0.00087
S11 0.00099 0.00011 0.00296
S12 0.00042 -0.00060 0.00469
S13 -0.00075 -0.00978 -0.01379
S14 0.00217 -0.00043 0.00442
S15 0.00365 0.01755 -0.02996
S16 -0.00119 -0.00041 0.00609
V1 0.00029 -0.00003 0.00009
V2 0.00048 -0.00001 -0.00123
V3 0.00016 0.00057 0.00006
V4 0.00162 0.00270 -0.00270
Fe1 0.00114 0.00294 -0.00620
Fe2 -0.00010 0.00082 -0.00552
Fe3 0.00181 0.00509 0.02392
Fe4 0.00155 0.00103 -0.00440
Fe5 -0.00020 -0.00459 -0.02573
Fe6 -0.00025 -0.00384 -0.02700
Fe7 -0.00221 -0.00115 -0.00705
Fe8 -0.00936 -0.02289 0.11402
Fe9 -0.00236 0.00057 -0.00496
Fe10 0.00121 0.00338 -0.00478
Te1 -0.00020 0.00074 -0.00022
Te2 -0.00006 0.00028 0.00072
Te3 -0.00015 -0.00015 0.00056
Te4 -0.00026 -0.00120 -0.00047

Fe9 moved by 0.01500 0.00000 0.00000; energy -98979.700254
S1 0.00015 0.00040 0.00026
S2 0.00037 -0.00016 0.00078
S3 -0.00032 0.00028 -0.00139
S4 0.00020 0.00049 0.00085
S5 -0.00047 0.00016 -0.00005
S6 -0.00089 -0.00095 -0.00026
S7 -0.00003 -0.00069 -0.00045
S8 0.00480 0.00304 0.00077
S9 0.00026 -0.00044 -0.00134
S10 -0.00017 0.00080 0.00150
S11 0.00023 -0.00075 -0.00177
S12 0.00027 -0.00079 0.00013
S13 0.00071 0.00032 -0.00034
S14 0.02672 -0.00426 0.00780
S15 -0.00104 -0.00016 -0.00056
S16 0.02566 -0.00024 0.00490
V1 0.00018 -0.00006 0.00092
V2 0.00058 0.00048 -0.00082
V3 0.00001 0.00101 0.00125
V4 0.00151 0.00183 0.00005
Fe1 0.00035 -0.00033 0.00022
Fe2 0.00163 -0.00007 0.00077
Fe3 -0.00058 -0.00004 0.00084
Fe4 0.00013 -0.00030 -0.00226
Fe5 -0.00231 -0.00165 -0.00004
Fe6 -0.00037 -0.00027 0.00023
Fe7 -0.00038 -0.00027 -0.00224
Fe8 0.00060 -0.00015 0.00052
Fe9 -0.05561 0.00335 -0.00981
Fe10 -0.00151 -0.00024 -0.00011
Te1 -0.00019 0.00059 -0.00036
Te2 -0.00006 0.00048 0.00056
Te3 -0.00015 -0.00052 0.00023
Te4 -0.00025 -0.00087 -0.00077

Fe9 moved by -0.01500 0.00000 0.00000; energy -98979.700307
S1 0.00013 0.00023 0.00032
S2 0.00029 0.00000 0.00067
S3 -0.00034 0.00011 -0.00010
S4 -0.00100 -0.00003 0.00288
S5 -0.00050 0.00007 0.00127
S6 -0.00244 -0.00212 0.00014
S7 -0.00023 0.00007 0.00041
S8 -0.00201 -0.00140 -0.00072
S9 0.00029 0.00007 -0.00150
S10 -0.00019 0.00020 0.00123
S11 0.00029 -0.00070 -0.00076
S12 0.00015 -0.00012 0.00184
S13 0.00079 0.00037 0.00108
S14 -0.02231 0.00314 -0.00788
S15 0.00096 -0.00030 0.00143
S16 -0.02746 0.00218 -0.00498
V1 0.00014 0.00003 0.00082
V2 0.00068 0.00018 -0.00105
V3 0.00003 0.00085 0.00041
V4 0.00158 0.00237 0.00049
Fe1 0.00053 -0.00060 -0.00133
Fe2 -0.00305 -0.00061 -0.00026
Fe3 -0.00070 -0.00019 -0.00062
Fe4 0.00165 0.00157 0.00281
Fe5 0.00152 0.00089 -0.00142
Fe6 -0.00058 -0.00025 -0.00096
Fe7 -0.00257 -0.00168 -0.00310
Fe8 0.00071 0.00004 -0.00076
Fe9 0.05185 -0.00259 0.00977
Fe10 0.00246 -0.00146 -0.00004
Te1 -0.00019 0.00064 -0.00031
Te2 -0.00006 0.00044 0.00059
Te3 -0.00015 -0.00042 0.00032
Te4 -0.00025 -0.00096 -0.00070

Fe9 moved by -0.00001 0.01500 0.00001; energy -98979.700189
S1 0.00014 0.00028 0.00030
S2 0.00036 0.00034 0.00119
S3 -0.00032 0.00017 -0.00049
S4 -0.00046 -0.00085 -0.00107
S5 -0.00030 -0.00018 0.00090
S6 -0.00112 0.00890 0.00727
S7 0.00038 0.00185 -0.00039
S8 0.00225 0.01356 0.00528
S9 0.00028 -0.00008 -0.00141
S10 -0.00006 0.00010 0.00137
S11 0.00029 -0.00073 -0.00098
S12 0.00025 0.00085 0.00248
S13 0.00089 0.00059 0.00063
S14 -0.00252 0.01071 -0.01514
S15 0.00010 -0.00362 0.00122
S16 -0.00445 0.01758 -0.01275
V1 0.00014 0.00000 0.00084
V2 0.00035 0.00093 -0.00001
V3 0.00004 0.00088 0.00072
V4 0.00140 0.00114 -0.00274
Fe1 0.00048 -0.00054 -0.00081
Fe2 -0.00063 0.01098 -0.00324
Fe3 -0.00064 -0.00019 -0.00034
Fe4 0.00098 0.01727 -0.00355
Fe5 0.00059 0.00467 0.00292
Fe6 -0.00054 -0.00022 -0.00077
Fe7 0.00014 -0.00701 0.00417
Fe8 0.00070 0.00011 -0.00032
Fe9 0.00126 -0.06634 0.01839
Fe10 0.00070 -0.01079 -0.00343
Te1 -0.00019 0.00064 -0.00033
Te2 -0.00006 0.00046 0.00055
Te3 -0.00016 -0.00048 0.00026
Te4 -0.00025 -0.00095 -0.00071

Fe9 moved by 0.00001 -0.01500 -0.00001; energy -98979.700178
S1 0.00014 0.00035 0.00027
S2 0.00030 -0.00050 0.00029
S3 -0.00035 0.00022 -0.00100
S4 -0.00036 0.00122 0.00474
S5 -0.00068 0.00041 0.00033
S6 -0.00210 -0.01074 -0.00652
S7 -0.00061 -0.00252 0.00041
S8 0.00041 -0.01302 -0.00615
S9 0.00026 -0.00030 -0.00143
S10 -0.00030 0.00091 0.00139
S11 0.00023 -0.00071 -0.00157
S12 0.00019 -0.00177 -0.00055
S13 0.00061 0.00008 0.00009
S14 0.00683 -0.01040 0.01404
S15 -0.00025 0.00319 -0.00043
S16 0.00239 -0.01684 0.01377
V1 0.00017 -0.00003 0.00090
V2 0.00091 -0.00025 -0.00184
V3 0.00001 0.00097 0.00094
V4 0.00170 0.00302 0.00315
Fe1 0.00040 -0.00038 -0.00030
Fe2 -0.00075 -0.01153 0.00374
Fe3 -0.00065 -0.00002 0.00058
Fe4 0.00076 -0.01608 0.00411
Fe5 -0.00137 -0.00561 -0.00439
Fe6 -0.00041 -0.00031 0.00005
Fe7 -0.00299 0.00490 -0.00927
Fe8 0.00062 -0.00024 0.00006
Fe9 -0.00472 0.06703 -0.01840
Fe10 0.00027 0.00924 0.00322
Te1 -0.00019 0.00059 -0.00034
Te2 -0.00006 0.00046 0.00060
Te3 -0.00015 -0.00046 0.00028
Te4 -0.00024 -0.00088 -0.00076

Fe9 moved by -0.00005 -0.00107 0.01496; energy -98979.699883
S1 0.00019 0.00091 0.00008
S2 0.00039 -0.00078 0.00057
S3 -0.00027 0.00074 -0.00540
S4 -0.00050 0.00036 -0.00179
S5 -0.00047 0.00009 -0.00433
S6 -0.00277 0.00776 0.01461
S7 0.00018 -0.00140 -0.00479
S8 0.00026 0.01060 0.01304
S9 0.00018 -0.00201 -0.00093
S10 -0.00027 0.00247 0.00212
S11 0.00003 -0.00092 -0.00498
S12 -0.00026 -0.00117 -0.00325
S13 0.00082 0.00010 -0.00451
S14 0.00931 -0.01849 0.03063
S15 -0.00021 0.00057 -0.00500
S16 0.00193 -0.01671 0.03045
V1 0.00028 -0.00030 0.00122
V2 0.00073 0.00077 -0.00109
V3 -0.00005 0.00154 0.00373
V4 0.00138 0.00140 0.00279
Fe1 -0.00024 0.00047 0.00517
Fe2 -0.00115 -0.00598 0.01355
Fe3 0.00013 -0.00055 0.00481
Fe4 0.00317 -0.00522 -0.02429
Fe5 0.00037 -0.00458 0.00407
Fe6 0.00030 -0.00025 0.00410
Fe7 -0.00181 0.00404 0.00669
Fe8 -0.00003 -0.00017 0.00493
Fe9 -0.01161 0.02362 -0.10569
Fe10 0.00063 0.00340 0.02457
Te1 -0.00018 0.00043 -0.00047
Te2 -0.00005 0.00066 0.00045
Te3 -0.00016 -0.00083 -0.00003
Te4 -0.00023 -0.00058 -0.00103

Fe9 moved by 0.00005 0.00107 -0.01496; energy -98979.699875
S1 0.00008 -0.00029 0.00049
S2 0.00027 0.00062 0.00088
S3 -0.00039 -0.00034 0.00393
S4 -0.00030 0.00008 0.00553
S5 -0.00051 0.00015 0.00556
S6 -0.00040 -0.01034 -0.01461
S7 -0.00047 0.00077 0.00487
S8 0.00238 -0.00960 -0.01312
S9 0.00037 0.00164 -0.00192
S10 -0.00009 -0.00147 0.00061
S11 0.00049 -0.00053 0.00244
S12 0.00068 0.00028 0.00524
S13 0.00068 0.00057 0.00523
S14 -0.00477 0.01753 -0.03154
S15 0.00010 -0.00097 0.00580
S16 -0.00407 0.01842 -0.02973
V1 0.00003 0.00027 0.00052
V2 0.00053 -0.00013 -0.00079
V3 0.00010 0.00032 -0.00207
V4 0.00172 0.00282 -0.00225
Fe1 0.00112 -0.00139 -0.00629
Fe2 -0.00024 0.00536 -0.01304
Fe3 -0.00142 0.00035 -0.00457
Fe4 -0.00137 0.00646 0.02484
Fe5 -0.00116 0.00373 -0.00554
Fe6 -0.00125 -0.00028 -0.00483
Fe7 -0.00112 -0.00601 -0.01194
Fe8 0.00134 0.00003 -0.00517
Fe9 0.00806 -0.02278 0.10636
Fe10 0.00034 -0.00497 -0.02556
Te1 -0.00020 0.00080 -0.00020
Te2 -0.00006 0.00025 0.00071
Te3 -0.00015 -0.00010 0.00058
Te4 -0.00026 -0.00125 -0.00045

Fe10 moved by 0.01500 0.00000 0.00000; energy -98979.700317
S1 0.00013 0.00023 0.00031
S2 0.00033 0.00002 0.00077
S3 -0.00036 0.00010 -0.00004
S4 -0.00044 0.00030 0.00259
S5 -0.00132 0.00006 0.00159
S6 -0.00245 -0.00172 0.00094
S7 0.02655 -0.00220 -0.00735
S8 0.00458 0.00268 -0.00022
S9 0.00029 0.00009 -0.00150
S10 -0.00018 0.00023 0.00129
S11 0.00031 -0.00068 -0.00070
S12 0.00027 -0.00052 0.00152
S13 0.00090 0.00003 0.00104
S14 0.00216 -0.00037 -0.00018
S15 0.00318 0.00143 0.00028
S16 0.02571 -0.00048 -0.00464
V1 0.00013 0.00001 0.00081
V2 0.00061 0.00027 -0.00098
V3 0.00003 0.00083 0.00042
V4 0.00155 0.00221 -0.00022
Fe1 0.00049 -0.00055 -0.00145
Fe2 -0.00063 -0.00019 -0.00059
Fe3 -0.00271 0.00002 0.00036
Fe4 -0.00108 -0.00036 -0.00052
Fe5 -0.00090 -0.00077 0.00143
Fe6 -0.00058 -0.00027 -0.00101
Fe7 -0.00151 -0.00094 -0.00324
Fe8 -0.00136 -0.00109 -0.00092
Fe9 -0.00370 0.00057 0.00014
Fe10 -0.04933 0.00139 0.01014
Te1 -0.00019 0.00064 -0.00032
Te2 -0.00006 0.00043 0.00060
Te3 -0.00015 -0.00041 0.00032
Te4 -0.00025 -0.00097 -0.00069

Fe10 moved by -0.01500 0.00000 0.00000; energy -98979.700303
S1 0.00015 0.00040 0.00026
S2 0.00033 -0.00017 0.00069
S3 -0.00031 0.00029 -0.00144
S4 -0.00036 0.00013 0.00114
S5 0.00032 0.00020 -0.00034
S6 -0.00079 -0.00141 -0.00112
S7 -0.02673 0.00049 0.00567
S8 -0.00185 -0.00101 0.00025
S9 0.00025 -0.00047 -0.00135
S10 -0.00019 0.00077 0.00144
S11 0.00021 -0.00076 -0.00185
S12 0.00015 -0.00038 0.00046
S13 0.00058 0.00063 -0.00034
S14 0.00204 0.00052 -0.00162
S15 -0.00332 -0.00197 0.00057
S16 -0.02777 0.00235 0.00791
V1 0.00018 -0.00005 0.00092
V2 0.00065 0.00038 -0.00088
V3 0.00001 0.00102 0.00124
V4 0.00155 0.00201 0.00075
Fe1 0.00039 -0.00036 0.00032
Fe2 -0.00075 -0.00040 0.00115
Fe3 0.00143 -0.00020 0.00009
Fe4 0.00288 0.00164 0.00108
Fe5 0.00011 -0.00007 -0.00292
Fe6 -0.00037 -0.00027 0.00028
Fe7 -0.00139 -0.00106 -0.00201
Fe8 0.00267 0.00092 0.00068
Fe9 0.00027 0.00013 -0.00016
Fe10 0.05031 -0.00300 -0.01054
Te1 -0.00019 0.00058 -0.00036
Te2 -0.00006 0.00049 0.00056
Te3 -0.00015 -0.00052 0.00023
Te4 -0.00025 -0.00087 -0.00078

Fe10 moved by -0.00001 0.01500 0.00001; energy -98979.700191
S1 0.00015 0.00036 0.00016
S2 0.00033 -0.00007 0.00071
S3 -0.00025 0.00042 -0.00080
S4 -0.00032 0.00010 0.00129
S5 0.00029 -0.00300 -0.00027
S6 -0.00042 -0.00477 -0.00155
S7 -0.00423 0.01648 0.01368
S8 0.00076 0.01419 -0.00491
S9 0.00028 -0.00027 -0.00148
S10 -0.00018 0.00056 0.00137
S11 0.00029 -0.00108 -0.00136
S12 0.00027 -0.00030 0.00107
S13 0.00102 0.00288 0.00048
S14 0.00270 0.00258 -0.00005
S15 -0.00001 0.01411 -0.00642
S16 -0.00570 0.01672 0.01430
V1 0.00016 0.00006 0.00089
V2 0.00063 0.00040 -0.00080
V3 0.00006 0.00086 0.00152
V4 0.00155 0.00199 0.00030
Fe1 0.00051 -0.00053 -0.00018
Fe2 -0.00055 0.00079 0.00015
Fe3 -0.00044 -0.01018 0.00354
Fe4 0.00208 0.00559 -0.00357
Fe5 0.00028 0.01403 0.00330
Fe6 -0.00050 -0.00002 -0.00061
Fe7 -0.00131 -0.00201 -0.00183
Fe8 0.00163 0.00481 -0.00395
Fe9 -0.00110 -0.00963 0.00353
Fe10 0.00272 -0.06479 -0.01827
Te1 -0.00019 0.00062 -0.00032
Te2 -0.00006 0.00048 0.00056
Te3 -0.00015 -0.00049 0.00025
Te4 -0.00025 -0.00092 -0.00072

Fe10 moved by 0.00001 -0.01500 -0.00001; energy -98979.700215
S1 0.00013 0.00027 0.00041
S2 0.00033 -0.00008 0.00074
S3 -0.00041 -0.00002 -0.00068
S4 -0.00047 0.00034 0.00245
S5 -0.00122 0.00325 0.00147
S6 -0.00290 0.00155 0.00143
S7 0.00403 -0.01712 -0.01425
S8 0.00196 -0.01364 0.00594
S9 0.00026 -0.00011 -0.00137
S10 -0.00018 0.00045 0.00135
S11 0.00023 -0.00037 -0.00118
S12 0.00015 -0.00060 0.00091
S13 0.00043 -0.00217 0.00025
S14 0.00158 -0.00255 -0.00179
S15 -0.00010 -0.01348 0.00628
S16 0.00362 -0.01588 -0.01216
V1 0.00016 -0.00010 0.00085
V2 0.00063 0.00025 -0.00106
V3 -0.00001 0.00099 0.00015
V4 0.00155 0.00223 0.00025
Fe1 0.00038 -0.00039 -0.00095
Fe2 -0.00086 -0.00139 0.00044
Fe3 -0.00083 0.00993 -0.00317
Fe4 -0.00028 -0.00443 0.00410
Fe5 -0.00107 -0.01489 -0.00479
Fe6 -0.00046 -0.00050 -0.00012
Fe7 -0.00159 0.00004 -0.00344
Fe8 -0.00032 -0.00484 0.00372
Fe9 -0.00234 0.01041 -0.00348
Fe10 -0.00173 0.06317 0.01791
Te1 -0.00019 0.00061 -0.00035
Te2 -0.00006 0.00043 0.00059
Te3 -0.00015 -0.00044 0.00030
Te4 -0.00025 -0.00091 -0.00075

Fe10 moved by -0.00005 -0.00107 0.01496; energy -98979.699857
S1 0.00019 0.00092 0.00006
S2 0.00037 -0.00068 0.00052
S3 -0.00031 0.00085 -0.00524
S4 -0.00043 -0.00021 -0.00310
S5 -0.00032 -0.00015 -0.00440
S6 -0.00148 -0.00144 -0.00523
S7 -0.00379 0.01492 0.02853
S8 0.00217 -0.01177 0.01471
S9 0.00017 -0.00201 -0.00094
S10 -0.00025 0.00229 0.00188
S11 -0.00001 -0.00088 -0.00514
S12 -0.00003 -0.00038 -0.00283
S13 0.00028 0.00100 -0.00441
S14 0.00160 0.00192 -0.00551
S15 0.00112 -0.01193 0.01477
S16 -0.00466 0.01626 0.02969
V1 0.00031 -0.00025 0.00122
V2 0.00077 0.00072 -0.00060
V3 -0.00005 0.00145 0.00379
V4 0.00146 0.00142 0.00298
Fe1 -0.00024 0.00059 0.00473
Fe2 -0.00118 -0.00118 0.00599
Fe3 -0.00075 -0.00294 0.02457
Fe4 0.00014 0.00398 0.00538
Fe5 -0.00281 0.00247 -0.02501
Fe6 0.00025 -0.00041 0.00405
Fe7 -0.00068 -0.00125 0.00217
Fe8 -0.00020 0.00343 0.00501
Fe9 -0.00179 -0.00223 0.02498
Fe10 0.01079 -0.01422 -0.11155
Te1 -0.00018 0.00043 -0.00047
Te2 -0.00005 0.00066 0.00044
Te3 -0.00016 -0.00081 -0.00001
Te4 -0.00023 -0.00059 -0.00103

Fe10 moved by 0.00005 0.00107 -0.01496; energy -98979.699858
S1 0.00009 -0.00030 0.00051
S2 0.00029 0.00051 0.00093
S3 -0.00035 -0.00046 0.00376
S4 -0.00037 0.00066 0.00682
S5 -0.00065 0.00039 0.00561
S6 -0.00179 -0.00165 0.00512
S7 0.00367 -0.01634 -0.02906
S8 0.00047 0.01249 -0.01437
S9 0.00038 0.00163 -0.00191
S10 -0.00011 -0.00129 0.00085
S11 0.00054 -0.00058 0.00262
S12 0.00044 -0.00054 0.00480
S13 0.00123 -0.00032 0.00519
S14 0.00257 -0.00177 0.00364
S15 -0.00117 0.01233 -0.01425
S16 0.00256 -0.01467 -0.02757
V1 0.00000 0.00022 0.00053
V2 0.00049 -0.00007 -0.00128
V3 0.00009 0.00040 -0.00213
V4 0.00163 0.00279 -0.00245
Fe1 0.00112 -0.00153 -0.00585
Fe2 -0.00021 0.00055 -0.00542
Fe3 -0.00052 0.00267 -0.02496
Fe4 0.00165 -0.00276 -0.00486
Fe5 0.00202 -0.00330 0.02353
Fe6 -0.00120 -0.00011 -0.00479
Fe7 -0.00223 -0.00072 -0.00743
Fe8 0.00152 -0.00354 -0.00521
Fe9 -0.00166 0.00301 -0.02418
Fe10 -0.00983 0.01258 0.11118
Te1 -0.00020 0.00080 -0.00020
Te2 -0.00006 0.00026 0.00072
Te3 -0.00015 -0.00012 0.00056
Te4 -0.00026 -0.00125 -0.00044

Te1 moved by 0.01500 0.00000 0.00000; energy -98979.700535
S1 -0.00031 0.00034 0.00028
S2 0.00108 -0.00008 0.00072
S3 -0.00038 0.00020 -0.00074
S4 -0.00036 0.00021 0.00185
S5 -0.00049 0.00012 0.00060
S6 -0.00163 -0.00154 -0.00009
S7 -0.00014 -0.00032 0.00001
S8 0.00135 0.00077 0.00002
S9 0.00040 -0.00003 -0.00134
S10 -0.00069 0.00050 0.00141
S11 0.00032 -0.00070 -0.00125
S12 0.00016 -0.00046 0.00097
S13 0.00075 0.00034 0.00035
S14 0.00210 0.00008 -0.00092
S15 -0.00005 -0.00021 0.00041
S16 -0.00098 0.00040 0.00077
V1 0.00044 0.00005 0.00087
V2 0.00053 0.00033 -0.00094
V3 0.00046 0.00078 0.00083
V4 0.00137 0.00211 0.00025
Fe1 0.00044 -0.00045 -0.00055
Fe2 -0.00069 -0.00031 0.00030
Fe3 -0.00064 -0.00010 0.00013
Fe4 0.00090 0.00062 0.00029
Fe5 -0.00039 -0.00042 -0.00073
Fe6 -0.00048 -0.00029 -0.00037
Fe7 -0.00144 -0.00099 -0.00258
Fe8 0.00065 -0.00006 -0.00011
Fe9 -0.00171 0.00036 0.00011
Fe10 0.00049 -0.00081 -0.00018
Te1 -0.01967 0.00016 -0.00055
Te2 0.00819 0.00056 0.00075
Te3 0.00155 -0.00044 0.00025
Te4 0.00891 -0.00069 -0.00077

Te1 moved by -0.01500 0.00000 0.00000; energy -98979.700540
S1 0.00059 0.00030 0.00025
S2 -0.00042 -0.00007 0.00075
S3 -0.00028 0.00019 -0.00074
S4 -0.00044 0.00023 0.00188
S5 -0.00049 0.00012 0.00063
S6 -0.00162 -0.00156 -0.00006
S7 -0.00014 -0.00032 0.00002
S8 0.00135 0.00076 0.00003
S9 0.00014 -0.00029 -0.00149
S10 0.00032 0.00049 0.00135
S11 0.00021 -0.00075 -0.00129
S12 0.00026 -0.00044 0.00101
S13 0.00074 0.00034 0.00037
S14 0.00209 0.00007 -0.00090
S15 -0.00005 -0.00020 0.00042
S16 -0.00098 0.00040 0.00079
V1 -0.00013 -0.00007 0.00088
V2 0.00073 0.00032 -0.00093
V3 -0.00042 0.00104 0.00085
V4 0.00173 0.00211 0.00027
Fe1 0.00044 -0.00047 -0.00057
Fe2 -0.00070 -0.00031 0.00027
Fe3 -0.00064 -0.00010 0.00011
Fe4 0.00090 0.00062 0.00027
Fe5 -0.00039 -0.00042 -0.00075
Fe6 -0.00047 -0.00024 -0.00036
Fe7 -0.00146 -0.00099 -0.00267
Fe8 0.00066 -0.00007 -0.00012
Fe9 -0.00172 0.00036 0.00009
Fe10 0.00049 -0.00081 -0.00020
Te1 0.01929 0.00107 -0.00048
Te2 -0.00830 0.00038 0.00076
Te3 -0.00185 -0.00050 0.00030
Te4 -0.00940 -0.00118 -0.00069

Te1 moved by -0.00001 0.01500 0.00001; energy -98979.700254
S1 0.00045 -0.00085 0.00068
S2 0.00035 0.00044 0.00257
S3 -0.00019 -0.00012 -0.00020
S4 -0.00045 0.00002 0.00202
S5 -0.00052 0.00001 0.00096
S6 -0.00165 -0.00148 0.00011
S7 -0.00015 -0.00029 0.00015
S8 0.00135 0.00077 0.00021
S9 0.00038 -0.00089 -0.00941
S10 -0.00021 0.00263 0.00134
S11 0.00021 -0.00114 -0.00263
S12 0.00020 -0.00033 0.00103
S13 0.00069 0.00051 0.00069
S14 0.00214 0.00011 -0.00074
S15 -0.00005 -0.00019 0.00063
S16 -0.00098 0.00040 0.00098
V1 0.00017 -0.00284 0.00373
V2 0.00068 0.00071 -0.00156
V3 -0.00016 0.00562 0.00109
V4 0.00148 0.00109 -0.00063
Fe1 0.00054 -0.00131 -0.00145
Fe2 -0.00067 -0.00040 0.00023
Fe3 -0.00068 -0.00004 -0.00002
Fe4 0.00094 0.00061 0.00009
Fe5 -0.00042 -0.00045 -0.00094
Fe6 -0.00046 0.00058 -0.00004
Fe7 -0.00144 -0.00106 -0.00259
Fe8 0.00070 -0.00010 -0.00025
Fe9 -0.00174 0.00038 -0.00009
Fe10 0.00052 -0.00081 -0.00038
Te1 -0.00063 -0.05784 0.00518
Te2 0.00016 0.00938 0.00242
Te3 -0.00008 -0.00215 -0.00227
Te4 -0.00046 0.04905 -0.00091

Te1 moved by 0.00001 -0.01500 -0.00001; energy -98979.700170
S1 -0.00017 0.00157 0.00018
S2 0.00031 -0.00051 -0.00146
S3 -0.00049 0.00060 -0.00132
S4 -0.00032 0.00053 0.00179
S5 -0.00045 0.00023 0.00027
S6 -0.00160 -0.00163 -0.00024
S7 -0.00013 -0.00035 -0.00011
S8 0.00135 0.00076 -0.00016
S9 0.00016 0.00030 0.00716
S10 -0.00015 -0.00184 0.00078
S11 0.00031 -0.00031 0.00016
S12 0.00022 -0.00057 0.00085
S13 0.00082 0.00015 0.00002
S14 0.00203 0.00001 -0.00107
S15 -0.00005 -0.00022 0.00020
S16 -0.00098 0.00040 0.00058
V1 0.00014 0.00282 -0.00254
V2 0.00058 -0.00007 0.00020
V3 0.00020 -0.00376 0.00034
V4 0.00162 0.00317 0.00146
Fe1 0.00034 0.00048 0.00043
Fe2 -0.00072 -0.00010 0.00022
Fe3 -0.00061 -0.00017 0.00024
Fe4 0.00085 0.00064 0.00046
Fe5 -0.00037 -0.00038 -0.00055
Fe6 -0.00049 -0.00116 -0.00069
Fe7 -0.00149 -0.00097 -0.00271
Fe8 0.00062 -0.00002 0.00001
Fe9 -0.00169 0.00033 0.00027
Fe10 0.00046 -0.00081 -0.00001
Te1 0.00025 0.05713 -0.00639
Te2 -0.00027 -0.01043 -0.00025
Te3 -0.00022 0.00329 0.00288
Te4 -0.00004 -0.04906 -0.00104

Te1 moved by -0.00005 -0.00107 0.01496; energy -98979.699516
S1 0.00008 -0.00022 0.00139
S2 0.00032 0.00053 0.00106
S3 -0.00017 -0.00125 -0.00026
S4 -0.00047 -0.00008 0.00189
S5 -0.00050 0.00006 0.00084
S6 -0.00162 -0.00155 0.00003
S7 -0.00016 -0.00030 0.00008
S8 0.00135 0.00077 0.00015
S9 0.00025 -0.00090 -0.00108
S10 -0.00018 -0.00321 0.00352
S11 0.00021 -0.00065 -0.00287
S12 0.00022 -0.00053 0.00147
S13 0.00065 0.00048 0.00061
S14 0.00212 0.00011 -0.00080
S15 -0.00007 -0.00019 0.00057
S16 -0.00098 0.00040 0.00091
V1 0.00011 -0.00018 0.00654
V2 0.00067 0.00009 -0.00138
V3 0.00015 0.00192 0.00344
V4 0.00156 0.00324 0.00022
Fe1 0.00048 -0.00149 -0.00153
Fe2 -0.00068 -0.00050 0.00027
Fe3 -0.00066 -0.00004 0.00007
Fe4 0.00092 0.00062 0.00015
Fe5 -0.00041 -0.00045 -0.00087
Fe6 -0.00044 0.00032 -0.00038
Fe7 -0.00149 -0.00086 -0.00279
Fe8 0.00068 -0.00010 -0.00023
Fe9 -0.00173 0.00037 -0.00003
Fe10 0.00051 -0.00079 -0.00032
Te1 -0.00015 0.01128 -0.13449
Te2 -0.00008 -0.00113 0.11589
Te3 -0.00015 -0.00220 0.01267
Te4 -0.00030 -0.00356 -0.00473

Te1 moved by 0.00005 0.00107 -0.01496; energy -98979.699644
S1 0.00018 0.00077 -0.00105
S2 0.00034 -0.00073 0.00061
S3 -0.00047 0.00150 -0.00114
S4 -0.00034 0.00044 0.00177
S5 -0.00048 0.00017 0.00040
S6 -0.00164 -0.00154 -0.00018
S7 -0.00013 -0.00034 -0.00005
S8 0.00135 0.00076 -0.00009
S9 0.00032 0.00061 -0.00235
S10 -0.00019 0.00440 -0.00043
S11 0.00031 -0.00079 0.00019
S12 0.00019 -0.00038 0.00056
S13 0.00083 0.00021 0.00014
S14 0.00209 0.00006 -0.00101
S15 -0.00004 -0.00022 0.00027
S16 -0.00098 0.00039 0.00065
V1 0.00019 0.00017 -0.00432
V2 0.00060 0.00059 -0.00070
V3 -0.00010 -0.00002 -0.00148
V4 0.00153 0.00096 0.00008
Fe1 0.00041 0.00045 0.00030
Fe2 -0.00071 -0.00018 0.00037
Fe3 -0.00063 -0.00016 0.00017
Fe4 0.00088 0.00061 0.00040
Fe5 -0.00038 -0.00039 -0.00062
Fe6 -0.00051 -0.00078 -0.00035
Fe7 -0.00141 -0.00109 -0.00244
Fe8 0.00064 -0.00004 -0.00002
Fe9 -0.00169 0.00036 0.00022
Fe10 0.00047 -0.00082 -0.00007
Te1 -0.00023 -0.00824 0.14368
Te2 -0.00002 0.00359 -0.12453
Te3 -0.00014 -0.00035 -0.01536
Te4 -0.00021 0.00001 0.00637

Te2 moved by 0.01500 0.00000 0.00000; energy -98979.700536
S1 0.00089 0.00026 0.00039
S2 -0.00012 -0.00006 0.00077
S3 -0.00029 0.00020 -0.00075
S4 -0.00044 0.00021 0.00187
S5 -0.00049 0.00011 0.00062
S6 -0.00163 -0.00155 -0.00008
S7 -0.00014 -0.00032 0.00001
S8 0.00135 0.00076 0.00002
S9 -0.00021 -0.00030 -0.00155
S10 -0.00004 0.00053 0.00134
S11 0.00021 -0.00072 -0.00130
S12 0.00026 -0.00045 0.00097
S13 0.00075 0.00034 0.00036
S14 0.00210 0.00008 -0.00091
S15 -0.00005 -0.00020 0.00041
S16 -0.00098 0.00040 0.00077
V1 0.00006 -0.00004 0.00089
V2 0.00093 0.00034 -0.00093
V3 -0.00015 0.00096 0.00084
V4 0.00200 0.00209 0.00024
Fe1 0.00044 -0.00047 -0.00056
Fe2 -0.00069 -0.00030 0.00028
Fe3 -0.00064 -0.00010 0.00012
Fe4 0.00090 0.00062 0.00028
Fe5 -0.00039 -0.00042 -0.00074
Fe6 -0.00047 -0.00026 -0.00033
Fe7 -0.00145 -0.00099 -0.00261
Fe8 0.00066 -0.00006 -0.00011
Fe9 -0.00171 0.00036 0.00010
Fe10 0.00049 -0.00081 -0.00019
Te1 0.00805 0.00085 -0.00052
Te2 -0.01959 0.00041 0.00079
Te3 0.00898 -0.00047 0.00026
Te4 0.00145 -0.00100 -0.00074

Te2 moved by -0.01500 0.00000 0.00000; energy -98979.700538
S1 -0.00062 0.00037 0.00017
S2 0.00078 -0.00008 0.00074
S3 -0.00037 0.00018 -0.00073
S4 -0.00035 0.00022 0.00186
S5 -0.00049 0.00013 0.00061
S6 -0.00163 -0.00155 -0.00007
S7 -0.00014 -0.00032 0.00002
S8 0.00135 0.00076 0.00003
S9 0.00075 -0.00008 -0.00132
S10 -0.00033 0.00052 0.00138
S11 0.00031 -0.00073 -0.00125
S12 0.00015 -0.00045 0.00100
S13 0.00074 0.00034 0.00037
S14 0.00209 0.00007 -0.00091
S15 -0.00006 -0.00020 0.00042
S16 -0.00098 0.00040 0.00078
V1 0.00025 0.00000 0.00086
V2 0.00033 0.00032 -0.00095
V3 0.00020 0.00089 0.00083
V4 0.00109 0.00209 0.00027
Fe1 0.00044 -0.00046 -0.00056
Fe2 -0.00070 -0.00030 0.00029
Fe3 -0.00064 -0.00010 0.00011
Fe4 0.00090 0.00062 0.00027
Fe5 -0.00039 -0.00042 -0.00075
Fe6 -0.00048 -0.00027 -0.00040
Fe7 -0.00145 -0.00099 -0.00264
Fe8 0.00066 -0.00007 -0.00013
Fe9 -0.00171 0.00036 0.00009
Fe10 0.00049 -0.00081 -0.00020
Te1 -0.00843 0.00040 -0.00050
Te2 0.01948 0.00050 0.00073
Te3 -0.00928 -0.00051 0.00028
Te4 -0.00194 -0.00084 -0.00073

Te2 moved by -0.00001 0.01500 0.00001; energy -98979.700253
S1 0.00010 0.00082 -0.00152
S2 0.00022 -0.00123 0.00035
S3 -0.00029 0.00001 -0.00095
S4 -0.00062 -0.00009 0.00121
S5 -0.00049 0.00016 0.00040
S6 -0.00163 -0.00154 -0.00038
S7 -0.00015 -0.00033 -0.00019
S8 0.00135 0.00075 -0.00016
S9 0.00030 0.00195 -0.00137
S10 -0.00010 -0.00029 0.00950
S11 0.00025 -0.00058 -0.00135
S12 0.00025 -0.00097 0.00228
S13 0.00072 0.00032 0.00022
S14 0.00220 0.00036 -0.00117
S15 -0.00006 -0.00020 0.00023
S16 -0.00096 0.00042 0.00055
V1 0.00011 0.00035 0.00148
V2 0.00062 -0.00249 -0.00382
V3 0.00008 -0.00008 0.00162
V4 0.00169 0.00688 -0.00026
Fe1 0.00041 -0.00053 -0.00047
Fe2 -0.00078 -0.00123 0.00123
Fe3 -0.00061 -0.00010 0.00033
Fe4 0.00090 0.00058 0.00045
Fe5 -0.00036 -0.00043 -0.00055
Fe6 -0.00046 -0.00030 -0.00028
Fe7 -0.00142 -0.00014 -0.00276
Fe8 0.00062 -0.00009 0.00006
Fe9 -0.00169 0.00036 0.00031
Fe10 0.00046 -0.00078 0.00001
Te1 -0.00011 0.00954 -0.00217
Te2 -0.00009 -0.05791 -0.00518
Te3 -0.00017 0.04948 0.00047
Te4 -0.00029 -0.00264 0.00189

Te2 moved by 0.00001 -0.01500 -0.00001; energy -98979.700171
S1 0.00018 -0.00011 0.00245
S2 0.00045 0.00116 0.00083
S3 -0.00039 0.00050 -0.00059
S4 -0.00015 0.00062 0.00257
S5 -0.00049 0.00008 0.00081
S6 -0.00161 -0.00157 0.00023
S7 -0.00013 -0.00031 0.00022
S8 0.00135 0.00078 0.00019
S9 0.00024 -0.00256 -0.00085
S10 -0.00026 0.00110 -0.00738
S11 0.00027 -0.00088 -0.00110
S12 0.00016 0.00008 -0.00038
S13 0.00079 0.00034 0.00048
S14 0.00197 -0.00025 -0.00066
S15 -0.00004 -0.00021 0.00058
S16 -0.00099 0.00038 0.00100
V1 0.00021 -0.00039 -0.00026
V2 0.00063 0.00314 0.00249
V3 -0.00004 0.00197 -0.00022
V4 0.00141 -0.00265 0.00106
Fe1 0.00047 -0.00028 -0.00052
Fe2 -0.00061 0.00072 -0.00076
Fe3 -0.00068 -0.00011 -0.00010
Fe4 0.00089 0.00067 0.00012
Fe5 -0.00042 -0.00040 -0.00093
Fe6 -0.00049 -0.00028 -0.00045
Fe7 -0.00151 -0.00188 -0.00254
Fe8 0.00069 -0.00003 -0.00029
Fe9 -0.00174 0.00035 -0.00011
Fe10 0.00052 -0.00083 -0.00039
Te1 -0.00028 -0.01029 0.00049
Te2 -0.00002 0.05685 0.00686
Te3 -0.00013 -0.04855 0.00055
Te4 -0.00021 0.00289 -0.00343

Te2 moved by -0.00005 -0.00107 0.01496; energy -98979.699656
S1 0.00025 -0.00042 0.00064
S2 0.00034 0.00053 0.00207
S3 -0.00037 0.00042 -0.00060
S4 -0.00013 0.00157 0.00251
S5 -0.00049 0.00013 0.00071
S6 -0.00161 -0.00160 0.00017
S7 -0.00014 -0.00032 0.00016
S8 0.00135 0.00078 0.00014
S9 0.00023 0.00324 0.00006
S10 -0.00019 0.00161 0.00110
S11 0.00028 -0.00069 -0.00086
S12 0.00019 -0.00035 -0.00060
S13 0.00074 0.00033 0.00048
S14 0.00195 -0.00023 -0.00073
S15 -0.00006 -0.00021 0.00056
S16 -0.00100 0.00038 0.00095
V1 0.00018 0.00015 0.00066
V2 0.00054 0.00094 0.00479
V3 -0.00002 0.00003 0.00093
V4 0.00158 0.00030 0.00288
Fe1 0.00046 -0.00037 -0.00068
Fe2 -0.00067 0.00084 -0.00079
Fe3 -0.00066 -0.00010 -0.00003
Fe4 0.00088 0.00068 0.00015
Fe5 -0.00042 -0.00041 -0.00088
Fe6 -0.00051 -0.00032 -0.00054
Fe7 -0.00149 -0.00161 -0.00286
Fe8 0.00068 -0.00006 -0.00027
Fe9 -0.00173 0.00034 -0.00005
Fe10 0.00051 -0.00082 -0.00034
Te1 -0.00020 0.00205 0.12531
Te2 0.00002 -0.00027 -0.14264
Te3 -0.00018 -0.00627 -0.00721
Te4 -0.00029 -0.00026 0.01482

Te2 moved by 0.00005 0.00107 -0.01496; energy -98979.699542
S1 0.00003 0.00099 -0.00032
S2 0.00032 -0.00078 -0.00033
S3 -0.00028 -0.00012 -0.00082
S4 -0.00071 -0.00129 0.00109
S5 -0.00049 0.00010 0.00052
S6 -0.00166 -0.00148 -0.00033
S7 -0.00014 -0.00032 -0.00014
S8 0.00134 0.00075 -0.00009
S9 0.00033 -0.00339 -0.00337
S10 -0.00018 -0.00055 0.00239
S11 0.00024 -0.00076 -0.00177
S12 0.00022 -0.00058 0.00272
S13 0.00074 0.00036 0.00026
S14 0.00227 0.00043 -0.00110
S15 -0.00005 -0.00020 0.00027
S16 -0.00096 0.00042 0.00060
V1 0.00012 -0.00017 0.00138
V2 0.00074 -0.00028 -0.00724
V3 0.00006 0.00182 0.00095
V4 0.00151 0.00401 -0.00275
Fe1 0.00043 -0.00063 -0.00052
Fe2 -0.00072 -0.00160 0.00150
Fe3 -0.00062 -0.00010 0.00027
Fe4 0.00093 0.00054 0.00041
Fe5 -0.00037 -0.00043 -0.00061
Fe6 -0.00044 -0.00016 -0.00018
Fe7 -0.00139 -0.00030 -0.00234
Fe8 0.00064 -0.00008 0.00003
Fe9 -0.00170 0.00039 0.00025
Fe10 0.00047 -0.00079 -0.00004
Te1 -0.00018 0.00059 -0.11572
Te2 -0.00013 0.00293 0.13340
Te3 -0.00011 0.00367 0.00432
Te4 -0.00022 -0.00300 -0.01270

Te3 moved by 0.01500 0.00000 0.00000; energy -98979.700537
S1 0.00062 0.00039 0.00036
S2 0.00029 -0.00009 0.00075
S3 -0.00028 0.00020 -0.00074
S4 -0.00042 0.00021 0.00188
S5 -0.00049 0.00013 0.00062
S6 -0.00162 -0.00155 -0.00007
S7 -0.00014 -0.00032 0.00002
S8 0.00135 0.00076 0.00003
S9 -0.00047 -0.00010 -0.00161
S10 0.00031 0.00050 0.00134
S11 0.00022 -0.00073 -0.00125
S12 0.00028 -0.00045 0.00099
S13 0.00074 0.00034 0.00037
S14 0.00210 0.00007 -0.00091
S15 -0.00006 -0.00020 0.00042
S16 -0.00098 0.00040 0.00078
V1 0.00012 -0.00006 0.00089
V2 0.00047 0.00035 -0.00092
V3 0.00001 0.00095 0.00086
V4 0.00124 0.00209 0.00027
Fe1 0.00044 -0.00046 -0.00056
Fe2 -0.00069 -0.00030 0.00026
Fe3 -0.00064 -0.00010 0.00011
Fe4 0.00090 0.00062 0.00027
Fe5 -0.00039 -0.00042 -0.00075
Fe6 -0.00047 -0.00026 -0.00040
Fe7 -0.00147 -0.00099 -0.00265
Fe8 0.00066 -0.00007 -0.00013
Fe9 -0.00172 0.00035 0.00009
Fe10 0.00049 -0.00081 -0.00020
Te1 0.00151 0.00068 -0.00034
Te2 0.00907 0.00048 0.00058
Te3 -0.01933 -0.00046 0.00050
Te4 0.00837 -0.00115 -0.00088

Te3 moved by -0.01500 0.00000 0.00000; energy -98979.700543
S1 -0.00034 0.00023 0.00020
S2 0.00037 -0.00009 0.00074
S3 -0.00038 0.00019 -0.00074
S4 -0.00038 0.00022 0.00184
S5 -0.00049 0.00011 0.00061
S6 -0.00163 -0.00155 -0.00008
S7 -0.00014 -0.00032 0.00001
S8 0.00135 0.00077 0.00002
S9 0.00102 -0.00025 -0.00128
S10 -0.00068 0.00051 0.00138
S11 0.00030 -0.00072 -0.00129
S12 0.00014 -0.00046 0.00099
S13 0.00075 0.00034 0.00036
S14 0.00210 0.00008 -0.00091
S15 -0.00005 -0.00020 0.00041
S16 -0.00098 0.00040 0.00078
V1 0.00020 0.00003 0.00086
V2 0.00079 0.00034 -0.00093
V3 0.00003 0.00090 0.00081
V4 0.00186 0.00210 0.00025
Fe1 0.00045 -0.00046 -0.00056
Fe2 -0.00070 -0.00031 0.00031
Fe3 -0.00064 -0.00010 0.00012
Fe4 0.00090 0.00062 0.00028
Fe5 -0.00039 -0.00042 -0.00074
Fe6 -0.00048 -0.00027 -0.00034
Fe7 -0.00144 -0.00099 -0.00261
Fe8 0.00066 -0.00006 -0.00012
Fe9 -0.00171 0.00036 0.00010
Fe10 0.00049 -0.00081 -0.00019
Te1 -0.00189 0.00055 -0.00035
Te2 -0.00919 0.00049 0.00059
Te3 0.01903 -0.00049 0.00040
Te4 -0.00887 -0.00072 -0.00093

Te3 moved by -0.00001 0.01500 0.00001; energy -98979.700167
S1 0.00015 0.00063 0.00230
S2 0.00041 0.00181 0.00057
S3 -0.00038 0.00062 -0.00043
S4 -0.00012 0.00041 0.00285
S5 -0.00049 0.00009 0.00090
S6 -0.00158 -0.00165 0.00036
S7 -0.00014 -0.00032 0.00036
S8 0.00136 0.00077 0.00033
S9 0.00028 0.00022 -0.00144
S10 -0.00024 -0.00125 -0.00732
S11 0.00030 -0.00089 -0.00081
S12 0.00021 -0.00001 -0.00004
S13 0.00077 0.00033 0.00064
S14 0.00192 -0.00032 -0.00049
S15 -0.00005 -0.00021 0.00074
S16 -0.00100 0.00038 0.00114
V1 0.00020 -0.00054 -0.00017
V2 0.00060 0.00333 0.00210
V3 -0.00001 0.00178 -0.00032
V4 0.00149 -0.00209 0.00124
Fe1 0.00049 -0.00028 -0.00071
Fe2 -0.00059 0.00075 -0.00100
Fe3 -0.00070 -0.00009 -0.00024
Fe4 0.00089 0.00070 -0.00003
Fe5 -0.00045 -0.00041 -0.00107
Fe6 -0.00053 -0.00037 -0.00064
Fe7 -0.00160 -0.00178 -0.00291
Fe8 0.00071 -0.00004 -0.00043
Fe9 -0.00177 0.00035 -0.00027
Fe10 0.00054 -0.00084 -0.00053
Te1 -0.00017 -0.00317 -0.00167
Te2 -0.00004 0.04852 -0.00049
Te3 -0.00012 -0.05724 0.00891
Te4 -0.00036 0.01082 -0.00142

Te3 moved by 0.00001 -0.01500 -0.00001; energy -98979.700252
S1 0.00013 0.00007 -0.00137
S2 0.00025 -0.00192 0.00060
S3 -0.00031 -0.00011 -0.00113
S4 -0.00065 0.00012 0.00093
S5 -0.00049 0.00015 0.00032
S6 -0.00167 -0.00146 -0.00051
S7 -0.00014 -0.00032 -0.00033
S8 0.00134 0.00075 -0.00030
S9 0.00026 -0.00088 -0.00076
S10 -0.00012 0.00204 0.00943
S11 0.00022 -0.00057 -0.00164
S12 0.00021 -0.00089 0.00194
S13 0.00074 0.00033 0.00005
S14 0.00225 0.00044 -0.00133
S15 -0.00006 -0.00020 0.00008
S16 -0.00096 0.00042 0.00041
V1 0.00012 0.00050 0.00139
V2 0.00065 -0.00268 -0.00343
V3 0.00005 0.00011 0.00173
V4 0.00161 0.00630 -0.00043
Fe1 0.00039 -0.00053 -0.00028
Fe2 -0.00080 -0.00126 0.00147
Fe3 -0.00059 -0.00012 0.00047
Fe4 0.00090 0.00055 0.00060
Fe5 -0.00033 -0.00042 -0.00041
Fe6 -0.00042 -0.00022 -0.00009
Fe7 -0.00132 -0.00024 -0.00238
Fe8 0.00060 -0.00008 0.00021
Fe9 -0.00166 0.00037 0.00047
Fe10 0.00044 -0.00078 0.00016
Te1 -0.00022 0.00229 0.00099
Te2 -0.00007 -0.04951 0.00208
Te3 -0.00019 0.05843 -0.00777
Te4 -0.00014 -0.01067 -0.00116

Te3 moved by -0.00005 -0.00107 0.01496; energy -98979.699629
S1 0.00012 0.00033 -0.00060
S2 0.00035 -0.00025 0.00211
S3 -0.00037 0.00001 -0.00056
S4 -0.00010 0.00087 0.00250
S5 -0.00047 0.00009 0.00082
S6 -0.00159 -0.00172 0.00027
S7 -0.00013 -0.00032 0.00027
S8 0.00136 0.00078 0.00025
S9 0.00017 -0.00206 0.00048
S10 -0.00018 -0.00201 0.00258
S11 0.00026 -0.00062 -0.00097
S12 0.00024 -0.00030 0.00002
S13 0.00077 0.00033 0.00057
S14 0.00191 -0.00026 -0.00058
S15 -0.00006 -0.00021 0.00066
S16 -0.00100 0.00038 0.00105
V1 0.00018 0.00022 0.00229
V2 0.00056 0.00046 0.00130
V3 0.00006 -0.00005 0.00098
V4 0.00160 0.00119 0.00571
Fe1 0.00045 -0.00052 -0.00088
Fe2 -0.00066 0.00066 -0.00087
Fe3 -0.00068 -0.00009 -0.00014
Fe4 0.00088 0.00068 0.00006
Fe5 -0.00043 -0.00041 -0.00099
Fe6 -0.00050 -0.00041 -0.00064
Fe7 -0.00160 -0.00163 -0.00304
Fe8 0.00069 -0.00004 -0.00038
Fe9 -0.00175 0.00035 -0.00017
Fe10 0.00053 -0.00083 -0.00045
Te1 -0.00023 -0.00075 0.01532
Te2 -0.00009 -0.00194 -0.00666
Te3 -0.00007 0.01086 -0.14292
Te4 -0.00020 -0.00279 0.12262

Te3 moved by 0.00005 0.00107 -0.01496; energy -98979.699543
S1 0.00015 0.00028 0.00089
S2 0.00031 0.00007 -0.00037
S3 -0.00028 0.00027 -0.00086
S4 -0.00074 -0.00057 0.00109
S5 -0.00052 0.00015 0.00040
S6 -0.00168 -0.00136 -0.00044
S7 -0.00015 -0.00032 -0.00026
S8 0.00134 0.00075 -0.00020
S9 0.00038 0.00174 -0.00374
S10 -0.00018 0.00332 0.00091
S11 0.00026 -0.00082 -0.00167
S12 0.00017 -0.00062 0.00208
S13 0.00071 0.00036 0.00016
S14 0.00231 0.00047 -0.00125
S15 -0.00005 -0.00020 0.00016
S16 -0.00095 0.00042 0.00049
V1 0.00012 -0.00022 -0.00025
V2 0.00071 0.00022 -0.00362
V3 -0.00002 0.00189 0.00092
V4 0.00148 0.00307 -0.00569
Fe1 0.00043 -0.00048 -0.00031
Fe2 -0.00073 -0.00143 0.00159
Fe3 -0.00060 -0.00011 0.00039
Fe4 0.00093 0.00054 0.00051
Fe5 -0.00035 -0.00043 -0.00049
Fe6 -0.00045 -0.00006 -0.00008
Fe7 -0.00128 -0.00028 -0.00212
Fe8 0.00062 -0.00010 0.00014
Fe9 -0.00167 0.00038 0.00038
Fe10 0.00045 -0.00078 0.00008
Te1 -0.00016 0.00355 -0.01252
Te2 -0.00001 0.00461 0.00449
Te3 -0.00022 -0.01377 0.13269
Te4 -0.00030 -0.00054 -0.11350

Te4 moved by 0.01500 0.00000 0.00000; energy -98979.700536
S1 0.00010 0.00024 0.00028
S2 0.00084 -0.00009 0.00073
S3 -0.00035 0.00016 -0.00074
S4 -0.00035 0.00022 0.00185
S5 -0.00049 0.00012 0.00059
S6 -0.00162 -0.00156 -0.00009
S7 -0.00014 -0.00032 0.00000
S8 0.00135 0.00076 0.00001
S9 0.00076 -0.00023 -0.00132
S10 -0.00093 0.00055 0.00146
S11 0.00033 -0.00073 -0.00128
S12 0.00017 -0.00044 0.00100
S13 0.00075 0.00033 0.00034
S14 0.00209 0.00007 -0.00093
S15 -0.00005 -0.00020 0.00040
S16 -0.00098 0.00040 0.00076
V1 0.00001 0.00014 0.00077
V2 0.00060 0.00032 -0.00097
V3 -0.00028 0.00081 0.00081
V4 0.00153 0.00212 0.00030
Fe1 0.00044 -0.00045 -0.00054
Fe2 -0.00070 -0.00031 0.00032
Fe3 -0.00064 -0.00011 0.00014
Fe4 0.00089 0.00062 0.00030
Fe5 -0.00039 -0.00042 -0.00073
Fe6 -0.00048 -0.00027 -0.00036
Fe7 -0.00146 -0.00099 -0.00265
Fe8 0.00065 -0.00007 -0.00010
Fe9 -0.00171 0.00036 0.00011
Fe10 0.00049 -0.00080 -0.00017
Te1 0.00896 0.00044 -0.00038
Te2 0.00164 0.00042 0.00056
Te3 0.00847 -0.00059 0.00049
Te4 -0.01947 -0.00050 -0.00095

Te4 moved by -0.01500 0.00000 0.00000; energy -98979.700543
S1 0.00018 0.00036 0.00026
S2 -0.00018 -0.00007 0.00074
S3 -0.00031 0.00022 -0.00074
S4 -0.00045 0.00022 0.00188
S5 -0.00049 0.00012 0.00063
S6 -0.00164 -0.00154 -0.00006
S7 -0.00014 -0.00032 0.00003
S8 0.00135 0.00077 0.00004
S9 -0.00021 -0.00014 -0.00151
S10 0.00056 0.00048 0.00132
S11 0.00019 -0.00072 -0.00127
S12 0.00025 -0.00046 0.00098
S13 0.00074 0.00034 0.00038
S14 0.00210 0.00008 -0.00089
S15 -0.00005 -0.00020 0.00043
S16 -0.00098 0.00040 0.00079
V1 0.00030 -0.00014 0.00096
V2 0.00067 0.00033 -0.00091
V3 0.00033 0.00102 0.00086
V4 0.00156 0.00210 0.00021
Fe1 0.00044 -0.00047 -0.00058
Fe2 -0.00069 -0.00030 0.00026
Fe3 -0.00065 -0.00010 0.00011
Fe4 0.00090 0.00062 0.00026
Fe5 -0.00039 -0.00042 -0.00076
Fe6 -0.00047 -0.00026 -0.00037
Fe7 -0.00145 -0.00099 -0.00260
Fe8 0.00066 -0.00007 -0.00013
Fe9 -0.00172 0.00036 0.00008
Fe10 0.00049 -0.00081 -0.00020
Te1 -0.00934 0.00084 -0.00031
Te2 -0.00175 0.00050 0.00062
Te3 -0.00877 -0.00038 0.00040
Te4 0.01897 -0.00136 -0.00088

Te4 moved by -0.00001 0.01500 0.00001; energy -98979.700161
S1 -0.00009 0.00221 0.00038
S2 0.00033 0.00022 -0.00130
S3 -0.00052 0.00041 -0.00155
S4 -0.00033 0.00064 0.00161
S5 -0.00044 0.00019 0.00020
S6 -0.00162 -0.00160 -0.00036
S7 -0.00012 -0.00034 -0.00024
S8 0.00135 0.00076 -0.00030
S9 0.00009 -0.00202 0.00712
S10 -0.00015 0.00096 0.00134
S11 0.00028 -0.00043 -0.00012
S12 0.00017 -0.00059 0.00055
S13 0.00086 0.00014 -0.00017
S14 0.00205 0.00004 -0.00124
S15 -0.00004 -0.00023 0.00004
S16 -0.00098 0.00040 0.00044
V1 0.00018 0.00307 -0.00219
V2 0.00059 -0.00019 0.00012
V3 0.00012 -0.00323 0.00029
V4 0.00158 0.00296 0.00149
Fe1 0.00032 0.00052 0.00066
Fe2 -0.00074 -0.00010 0.00042
Fe3 -0.00059 -0.00020 0.00037
Fe4 0.00084 0.00063 0.00061
Fe5 -0.00034 -0.00037 -0.00041
Fe6 -0.00046 -0.00112 -0.00046
Fe7 -0.00143 -0.00107 -0.00246
Fe8 0.00060 0.00000 0.00017
Fe9 -0.00167 0.00032 0.00043
Fe10 0.00044 -0.00081 0.00013
Te1 0.00004 0.04872 0.00093
Te2 -0.00013 -0.00336 0.00197
Te3 -0.00037 0.01126 0.00080
Te4 0.00020 -0.05777 -0.00929

Te4 moved by 0.00001 -0.01500 -0.00001; energy -98979.700257
S1 0.00036 -0.00153 0.00048
S2 0.00033 -0.00031 0.00240
S3 -0.00015 0.00007 0.00003
S4 -0.00044 -0.00009 0.00221
S5 -0.00054 0.00005 0.00103
S6 -0.00163 -0.00151 0.00023
S7 -0.00016 -0.00030 0.00028
S8 0.00135 0.00077 0.00035
S9 0.00046 0.00140 -0.00935
S10 -0.00021 -0.00021 0.00076
S11 0.00024 -0.00103 -0.00234
S12 0.00024 -0.00031 0.00134
S13 0.00065 0.00053 0.00088
S14 0.00212 0.00007 -0.00058
S15 -0.00006 -0.00018 0.00079
S16 -0.00098 0.00040 0.00112
V1 0.00013 -0.00309 0.00339
V2 0.00066 0.00083 -0.00148
V3 -0.00008 0.00509 0.00114
V4 0.00153 0.00130 -0.00066
Fe1 0.00056 -0.00135 -0.00168
Fe2 -0.00065 -0.00039 0.00003
Fe3 -0.00070 -0.00002 -0.00015
Fe4 0.00095 0.00062 -0.00006
Fe5 -0.00044 -0.00047 -0.00108
Fe6 -0.00049 0.00054 -0.00027
Fe7 -0.00150 -0.00096 -0.00285
Fe8 0.00072 -0.00012 -0.00041
Fe9 -0.00176 0.00039 -0.00025
Fe10 0.00054 -0.00080 -0.00052
Te1 -0.00043 -0.04937 -0.00202
Te2 0.00002 0.00216 -0.00082
Te3 0.00007 -0.01021 0.00084
Te4 -0.00070 0.05805 0.00723

Te4 moved by -0.00005 -0.00107 0.01496; energy -98979.699563
S1 0.00030 0.00013 0.00136
S2 0.00030 -0.00015 0.00041
S3 -0.00009 -0.00065 -0.00004
S4 -0.00047 0.00025 0.00201
S5 -0.00055 0.00013 0.00104
S6 -0.00165 -0.00149 0.00021
S7 -0.00017 -0.00030 0.00025
S8 0.00135 0.00078 0.00034
S9 0.00041 0.00292 -0.00216
S10 -0.00014 0.00236 0.00367
S11 0.00026 -0.00081 -0.00268
S12 0.00021 -0.00057 0.00142
S13 0.00058 0.00053 0.00093
S14 0.00215 0.00013 -0.00059
S15 -0.00007 -0.00017 0.00080
S16 -0.00098 0.00039 0.00112
V1 -0.00002 -0.00071 0.00393
V2 0.00061 0.00021 0.00003
V3 -0.00008 0.00259 0.00635
V4 0.00155 0.00294 -0.00010
Fe1 0.00054 -0.00164 -0.00198
Fe2 -0.00067 -0.00036 0.00000
Fe3 -0.00069 0.00000 -0.00009
Fe4 0.00096 0.00062 -0.00007
Fe5 -0.00044 -0.00048 -0.00107
Fe6 -0.00050 0.00067 -0.00041
Fe7 -0.00144 -0.00081 -0.00285
Fe8 0.00071 -0.00015 -0.00042
Fe9 -0.00176 0.00039 -0.00023
Fe10 0.00054 -0.00079 -0.00052
Te1 -0.00028 -0.00222 -0.00423
Te2 -0.00006 0.00377 0.01250
Te3 -0.00011 -0.00192 0.11291
Te4 -0.00029 -0.00561 -0.13182

Te4 moved by 0.00005 0.00107 -0.01496; energy -98979.699651
S1 -0.00003 0.00043 -0.00113
S2 0.00035 -0.00003 0.00136
S3 -0.00054 0.00087 -0.00131
S4 -0.00036 0.00007 0.00164
S5 -0.00044 0.00011 0.00021
S6 -0.00161 -0.00160 -0.00035
S7 -0.00011 -0.00034 -0.00021
S8 0.00135 0.00075 -0.00027
S9 0.00017 -0.00289 -0.00159
S10 -0.00022 -0.00130 -0.00042
S11 0.00027 -0.00064 -0.00003
S12 0.00020 -0.00034 0.00066
S13 0.00089 0.00017 -0.00015
S14 0.00206 0.00005 -0.00121
S15 -0.00004 -0.00023 0.00006
S16 -0.00098 0.00040 0.00046
V1 0.00030 0.00066 -0.00166
V2 0.00066 0.00047 -0.00225
V3 0.00013 -0.00065 -0.00423
V4 0.00155 0.00127 0.00031
Fe1 0.00035 0.00055 0.00068
Fe2 -0.00072 -0.00035 0.00065
Fe3 -0.00060 -0.00020 0.00032
Fe4 0.00085 0.00061 0.00060
Fe5 -0.00035 -0.00036 -0.00044
Fe6 -0.00045 -0.00109 -0.00032
Fe7 -0.00146 -0.00112 -0.00237
Fe8 0.00060 0.00000 0.00015
Fe9 -0.00167 0.00033 0.00040
Fe10 0.00044 -0.00082 0.00012
Te1 -0.00010 0.00506 0.00723
Te2 -0.00005 -0.00145 -0.01518
Te3 -0.00019 -0.00039 -0.12343
Te4 -0.00023 0.00198 0.14170
```

The force constants are Φ(iα, jβ) = −ΔF(jβ)/Δu(iα), with the forces at rest taken off. In the first cell the force on S1 changes by -0.11240 eV/Å along its shift, so its spring that way is 0.11240/0.015 = 7.493 eV/Å² from this one sense. The two senses are averaged, and symmetry supplies the other atoms.

An exact Φ is symmetric, and each row sums to zero over the atoms, since moving the whole crystal costs nothing. The raw one is asymmetric by 0.0022 eV/Å² in root mean square and 0.041 at most, and its sums miss zero by up to 0.0011. Both faults were taken out. That repair, weighted by the masses and applied to a mode's eigenvector, measures the mode's noise, which is taken as no less than the root-mean-square asymmetry divided by the mode's mean mass, weighted by the squared displacements. For the lowest mode its size is 3.1e-05 eV/Å²/amu, which is worth 521.47 × √3.1e-05 = 2.9 cm⁻¹. A mode whose frequency is under its own noise can't be told from zero.

Each site's own block of Φ gives the springs that hold it when all other atoms stand still, and the frequencies at which it would rattle alone:

| Site | Atoms | Principal springs (eV/Å²) | Lone frequencies (cm⁻¹) |
| --- | --- | --- | --- |
| S1 | 1 | 7.21 7.50 9.67 | 247 252 286 |
| S2 | 1 | 7.20 7.48 9.67 | 247 252 286 |
| S3 | 1 | 6.49 7.33 8.51 | 235 249 269 |
| S4 | 1 | 6.54 7.30 8.52 | 235 249 269 |
| S5 | 1 | 5.17 7.31 7.61 | 209 249 254 |
| S6 | 1 | 4.23 5.25 8.14 | 189 211 263 |
| S7 | 1 | 5.12 7.27 7.67 | 208 248 255 |
| S8 | 1 | 5.11 7.27 7.65 | 208 248 255 |
| S9 | 1 | 6.40 8.20 9.13 | 233 264 278 |
| S10 | 1 | 6.39 8.22 9.13 | 233 264 278 |
| S11 | 1 | 5.58 7.42 8.35 | 217 251 266 |
| S12 | 1 | 5.64 7.37 8.29 | 219 250 265 |
| S13 | 1 | 5.18 7.36 7.66 | 210 250 255 |
| S14 | 1 | 4.22 5.26 8.14 | 189 211 263 |
| S15 | 1 | 5.15 7.29 7.71 | 209 249 256 |
| S16 | 1 | 5.10 7.24 7.57 | 208 248 253 |
| V1 | 1 | 8.20 8.85 12.79 | 209 217 261 |
| V2 | 1 | 8.25 8.90 12.79 | 210 218 261 |
| V3 | 1 | 7.71 8.57 12.90 | 203 214 262 |
| V4 | 1 | 7.63 8.28 12.65 | 202 210 260 |
| Fe1 | 1 | 3.33 4.09 7.55 | 127 141 192 |
| Fe2 | 1 | 3.56 4.23 6.95 | 132 144 184 |
| Fe3 | 1 | 3.27 3.94 8.10 | 126 139 199 |
| Fe4 | 1 | 3.48 4.05 7.51 | 130 140 191 |
| Fe5 | 1 | 3.26 3.85 8.11 | 126 137 199 |
| Fe6 | 1 | 3.45 4.09 7.34 | 130 141 189 |
| Fe7 | 1 | 3.66 4.05 5.99 | 133 140 171 |
| Fe8 | 1 | 3.23 3.97 8.04 | 125 139 198 |
| Fe9 | 1 | 3.46 3.96 7.61 | 130 139 193 |
| Fe10 | 1 | 3.21 3.88 8.02 | 125 137 198 |
| Te1 | 1 | 1.30 3.81 9.30 | 53 90 141 |
| Te2 | 1 | 1.30 3.80 9.28 | 53 90 141 |
| Te3 | 1 | 1.28 3.80 9.23 | 52 90 140 |
| Te4 | 1 | 1.28 3.81 9.23 | 52 90 140 |

### The modes

Dividing Φ by the square roots of the two masses gives the dynamical matrix, whose eigenvalues are the squared frequencies. Three are the crystal's rigid translations, which leaves 99 optical modes. The matrix was first split by the point group's representations, so that each mode has a label however close two frequencies lie. By symmetry the optical modes are 99A, allowed in both Raman and infrared spectra.

For the highest mode the eigenvalue is 0.4567 eV/Å²/amu, and 521.47 × √0.4567 = 352.4 cm⁻¹. The number of atoms that take part is the inverse of the sum of the squares of their shares of the kinetic energy.

| Mode | cm⁻¹ | THz | Symmetry | Allowed in | Atoms taking part | Kinetic energy and motion |
| --- | --- | --- | --- | --- | --- | --- |
| 1 | 3.7 | 0.11 | A | Raman and infrared | 7.7 | Te 71% |
| 2 | 13.0 | 0.39 | A | Raman and infrared | 7.7 | Te 71% |
| 3 | 21.4 | 0.64 | A | Raman and infrared | 20.8 | S 42%, Fe 29%, V 28% |
| 4 | 22.0 | 0.66 | A | Raman and infrared | 22.2 | S 40%, V 27%, Fe 27% |
| 5 | 37.7 | 1.13 | A | Raman and infrared | 4.6 | Te 90% |
| 6 | 39.6 | 1.19 | A | Raman and infrared | 7.7 | Te 65%, Fe 20% |
| 7 | 45.1 | 1.35 | A | Raman and infrared | 20.2 | S 37%, Fe 33%, V 24% |
| 8 | 46.8 | 1.40 | A | Raman and infrared | 17.7 | S 39%, Fe 36%, V 25% |
| 9 | 53.7 | 1.61 | A | Raman and infrared | 4.0 | Te 100% |
| 10 | 55.6 | 1.67 | A | Raman and infrared | 4.0 | Te 100% |
| 11 | 59.6 | 1.79 | A | Raman and infrared | 21.4 | S 42%, Fe 31%, V 27% |
| 12 | 63.3 | 1.90 | A | Raman and infrared | 21.0 | Fe 44%, S 34%, V 19% |
| 13 | 67.2 | 2.02 | A | Raman and infrared | 18.8 | Fe 43%, S 32%, V 20% |
| 14 | 69.0 | 2.07 | A | Raman and infrared | 4.7 | Te 92% |
| 15 | 70.8 | 2.12 | A | Raman and infrared | 4.0 | Te 100% |
| 16 | 82.0 | 2.46 | A | Raman and infrared | 13.3 | Fe 64%, S 24% |
| 17 | 84.9 | 2.55 | A | Raman and infrared | 13.7 | Fe 64%, S 24% |
| 18 | 87.9 | 2.63 | A | Raman and infrared | 10.9 | Fe 84%, S 15% |
| 19 | 93.1 | 2.79 | A | Raman and infrared | 20.9 | Fe 45%, S 33%, V 20% |
| 20 | 95.3 | 2.86 | A | Raman and infrared | 11.0 | Fe 84% |
| 21 | 98.5 | 2.95 | A | Raman and infrared | 15.8 | Fe 69%, S 22% |
| 22 | 100.6 | 3.02 | A | Raman and infrared | 8.7 | Fe 82% |
| 23 | 102.3 | 3.07 | A | Raman and infrared | 9.0 | Fe 80% |
| 24 | 106.3 | 3.19 | A | Raman and infrared | 8.4 | Fe 83% |
| 25 | 111.0 | 3.33 | A | Raman and infrared | 13.0 | Fe 78% |
| 26 | 113.3 | 3.40 | A | Raman and infrared | 17.3 | Fe 55%, V 15% |
| 27 | 114.7 | 3.44 | A | Raman and infrared | 6.8 | Te 75%, Fe 17% |
| 28 | 116.3 | 3.49 | A | Raman and infrared | 11.7 | Fe 81% |
| 29 | 116.5 | 3.49 | A | Raman and infrared | 7.0 | Fe 78% |
| 30 | 118.6 | 3.55 | A | Raman and infrared | 12.0 | Fe 79% |
| 31 | 122.4 | 3.67 | A | Raman and infrared | 11.2 | Fe 73% |
| 32 | 124.6 | 3.73 | A | Raman and infrared | 7.1 | Fe 87% |
| 33 | 126.7 | 3.80 | A | Raman and infrared | 6.5 | Fe 90% |
| 34 | 127.1 | 3.81 | A | Raman and infrared | 19.3 | Fe 50%, V 26%, S 19% |
| 35 | 130.0 | 3.90 | A | Raman and infrared | 5.5 | Te 85% |
| 36 | 131.3 | 3.94 | A | Raman and infrared | 14.8 | Fe 63%, V 16% |
| 37 | 135.6 | 4.06 | A | Raman and infrared | 13.5 | Fe 78% |
| 38 | 141.6 | 4.25 | A | Raman and infrared | 4.1 | V 62%, S 33% |
| 39 | 142.2 | 4.26 | A | Raman and infrared | 4.4 | V 59%, S 32% |
| 40 | 144.4 | 4.33 | A | Raman and infrared | 14.3 | Fe 40%, S 34%, V 26% |
| 41 | 148.3 | 4.45 | A | Raman and infrared | 14.6 | Fe 63%, S 29% |
| 42 | 150.5 | 4.51 | A | Raman and infrared | 8.7 | Fe 84% |
| 43 | 166.6 | 5.00 | A | Raman and infrared | 4.5 | S 74%, Fe 23%; stretches Fe–S |
| 44 | 171.4 | 5.14 | A | Raman and infrared | 17.0 | Fe 52%, S 42% |
| 45 | 172.8 | 5.18 | A | Raman and infrared | 15.9 | Fe 56%, S 31% |
| 46 | 180.4 | 5.41 | A | Raman and infrared | 10.5 | S 46%, V 27%, Fe 22% |
| 47 | 181.9 | 5.45 | A | Raman and infrared | 5.9 | S 46%, V 41% |
| 48 | 184.6 | 5.53 | A | Raman and infrared | 4.8 | Te 90% |
| 49 | 186.5 | 5.59 | A | Raman and infrared | 10.0 | S 61%, Fe 21%, V 18% |
| 50 | 195.6 | 5.86 | A | Raman and infrared | 20.4 | S 49%, Fe 45%; stretches Fe–S |
| 51 | 198.2 | 5.94 | A | Raman and infrared | 6.0 | Te 81% |
| 52 | 199.5 | 5.98 | A | Raman and infrared | 5.2 | S 70%, Fe 20%; stretches Fe–S |
| 53 | 202.1 | 6.06 | A | Raman and infrared | 4.9 | S 83%; stretches Fe–S |
| 54 | 204.8 | 6.14 | A | Raman and infrared | 18.4 | Fe 56%, S 34% |
| 55 | 209.9 | 6.29 | A | Raman and infrared | 4.6 | S 84%, Fe 15%; stretches Fe–S |
| 56 | 211.6 | 6.34 | A | Raman and infrared | 5.2 | S 90%; stretches Fe–S |
| 57 | 215.0 | 6.44 | A | Raman and infrared | 15.3 | S 73%, Fe 25%; stretches Fe–S |
| 58 | 215.6 | 6.46 | A | Raman and infrared | 8.3 | S 76%, Fe 24%; stretches Fe–S |
| 59 | 217.9 | 6.53 | A | Raman and infrared | 13.0 | S 58%, Fe 42%; stretches Fe–S |
| 60 | 221.4 | 6.64 | A | Raman and infrared | 7.4 | S 86%; stretches Fe–S |
| 61 | 222.5 | 6.67 | A | Raman and infrared | 12.1 | S 71%, Fe 26%; stretches Fe–S |
| 62 | 224.8 | 6.74 | A | Raman and infrared | 9.4 | S 83%, Fe 17%; stretches Fe–S |
| 63 | 228.2 | 6.84 | A | Raman and infrared | 16.9 | S 72%, Fe 25%; stretches Fe–S |
| 64 | 231.2 | 6.93 | A | Raman and infrared | 7.1 | S 81%, Fe 18%; stretches Fe–S |
| 65 | 233.3 | 7.00 | A | Raman and infrared | 12.1 | S 78%, Fe 21%; stretches Fe–S |
| 66 | 234.0 | 7.01 | A | Raman and infrared | 16.2 | S 62%, Fe 37%; stretches Fe–S |
| 67 | 235.6 | 7.06 | A | Raman and infrared | 10.8 | S 80%, Fe 19%; stretches Fe–S |
| 68 | 238.5 | 7.15 | A | Raman and infrared | 7.5 | S 78%, Fe 20%; stretches Fe–S |
| 69 | 239.6 | 7.18 | A | Raman and infrared | 7.9 | S 80%, Fe 18%; stretches Fe–S |
| 70 | 244.1 | 7.32 | A | Raman and infrared | 13.7 | S 76%, Fe 23%; stretches Fe–S |
| 71 | 244.9 | 7.34 | A | Raman and infrared | 7.3 | S 88%; stretches Fe–S |
| 72 | 251.1 | 7.53 | A | Raman and infrared | 15.8 | S 84%; stretches Fe–S |
| 73 | 252.4 | 7.57 | A | Raman and infrared | 14.1 | S 80%, Fe 17%; stretches Fe–S |
| 74 | 259.0 | 7.76 | A | Raman and infrared | 12.1 | S 81%, Fe 15%; stretches Fe–S |
| 75 | 263.5 | 7.90 | A | Raman and infrared | 14.0 | S 75%, Fe 23%; stretches Fe–S |
| 76 | 267.4 | 8.02 | A | Raman and infrared | 15.7 | S 79%, Fe 20%; stretches Fe–S |
| 77 | 288.4 | 8.65 | A | Raman and infrared | 5.4 | S 66%, V 33%; stretches V–S |
| 78 | 288.4 | 8.65 | A | Raman and infrared | 5.4 | S 66%, V 33%; stretches V–S |
| 79 | 292.5 | 8.77 | A | Raman and infrared | 7.9 | S 81%; stretches Fe–S |
| 80 | 297.4 | 8.92 | A | Raman and infrared | 11.5 | S 84%; stretches Fe–S and V–S |
| 81 | 298.9 | 8.96 | A | Raman and infrared | 11.2 | S 77% |
| 82 | 304.4 | 9.12 | A | Raman and infrared | 9.2 | S 88%; stretches Fe–S |
| 83 | 307.0 | 9.20 | A | Raman and infrared | 5.7 | S 77%, V 18%; stretches V–S |
| 84 | 310.2 | 9.30 | A | Raman and infrared | 11.0 | S 91%; stretches Fe–S |
| 85 | 310.8 | 9.32 | A | Raman and infrared | 10.3 | S 88%; stretches Fe–S |
| 86 | 311.2 | 9.33 | A | Raman and infrared | 3.9 | S 60%, V 39%; stretches V–S |
| 87 | 311.4 | 9.33 | A | Raman and infrared | 4.4 | S 62%, V 37%; stretches V–S |
| 88 | 312.7 | 9.38 | A | Raman and infrared | 12.7 | S 88%; stretches Fe–S |
| 89 | 313.3 | 9.39 | A | Raman and infrared | 8.9 | S 83%, Fe 15%; stretches Fe–S |
| 90 | 314.5 | 9.43 | A | Raman and infrared | 9.1 | S 93%; stretches Fe–S |
| 91 | 315.4 | 9.46 | A | Raman and infrared | 7.6 | S 79%, Fe 19%; stretches Fe–S |
| 92 | 317.0 | 9.50 | A | Raman and infrared | 8.7 | S 95%; stretches Fe–S |
| 93 | 319.0 | 9.56 | A | Raman and infrared | 6.7 | S 77%, Fe 22%; stretches Fe–S |
| 94 | 326.3 | 9.78 | A | Raman and infrared | 5.3 | S 66%, V 32%; stretches V–S |
| 95 | 328.1 | 9.83 | A | Raman and infrared | 4.6 | S 65%, V 35%; stretches V–S |
| 96 | 342.9 | 10.28 | A | Raman and infrared | 6.1 | V 52%, S 47%; stretches V–S |
| 97 | 344.9 | 10.34 | A | Raman and infrared | 7.5 | V 52%, S 48%; stretches V–S |
| 98 | 350.3 | 10.50 | A | Raman and infrared | 4.3 | S 54%, V 46%; stretches V–S |
| 99 | 352.4 | 10.57 | A | Raman and infrared | 4.4 | S 54%, V 46%; stretches V–S |

The eigenvectors of the lowest and highest modes follow, weighted by mass and of unit length, with one partner of any degenerate set:

| Atom | 4 cm⁻¹ (A) | 13 cm⁻¹ (A) | 21 cm⁻¹ (A) | 350 cm⁻¹ (A) | 352 cm⁻¹ (A) |
| --- | --- | --- | --- | --- | --- |
| S1 | 0.081 0.001 -0.001 | 0.004 0.063 0.003 | 0.201 0.074 0.002 | -0.006 -0.242 0.223 | -0.007 -0.401 0.420 |
| S2 | 0.081 -0.001 0.000 | -0.006 0.066 -0.004 | -0.189 -0.084 -0.007 | -0.012 0.413 0.399 | 0.005 -0.193 -0.211 |
| S3 | 0.084 0.000 0.000 | 0.003 0.075 0.002 | 0.187 0.074 0.000 | -0.001 0.013 0.027 | 0.006 -0.014 0.116 |
| S4 | 0.084 -0.001 0.000 | -0.004 0.081 -0.003 | -0.177 -0.073 -0.002 | 0.012 0.022 0.136 | -0.010 -0.025 -0.094 |
| S5 | 0.085 0.000 0.000 | 0.002 0.089 0.001 | 0.131 0.050 0.000 | -0.004 -0.024 -0.035 | -0.004 -0.022 -0.047 |
| S6 | 0.085 -0.001 0.000 | -0.001 0.094 0.001 | -0.139 -0.046 0.002 | 0.006 0.015 -0.051 | -0.003 -0.003 0.016 |
| S7 | 0.086 0.000 0.000 | 0.001 0.096 0.001 | 0.043 0.018 -0.004 | -0.002 0.006 -0.018 | -0.003 0.006 0.001 |
| S8 | 0.086 0.000 0.000 | 0.001 0.097 0.002 | -0.052 -0.017 -0.002 | 0.001 -0.005 -0.019 | -0.001 0.001 -0.005 |
| S9 | 0.087 0.000 0.000 | 0.004 0.066 0.002 | 0.203 0.082 0.002 | 0.000 -0.035 -0.024 | 0.007 -0.097 0.152 |
| S10 | 0.086 -0.001 0.000 | -0.005 0.072 -0.002 | -0.190 -0.083 -0.002 | 0.008 0.122 0.113 | -0.008 -0.071 -0.140 |
| S11 | 0.084 0.001 -0.001 | 0.004 0.074 0.003 | 0.183 0.067 0.004 | -0.008 -0.066 0.054 | -0.011 -0.091 0.126 |
| S12 | 0.084 -0.001 0.000 | -0.003 0.076 -0.004 | -0.172 -0.079 -0.007 | -0.009 0.097 0.134 | 0.003 -0.038 -0.079 |
| S13 | 0.085 0.000 0.000 | 0.002 0.089 0.001 | 0.128 0.054 0.000 | -0.005 0.030 -0.042 | -0.007 0.037 -0.043 |
| S14 | 0.085 -0.001 0.000 | 0.000 0.095 0.001 | -0.134 -0.055 -0.004 | -0.007 -0.019 -0.059 | 0.003 0.010 0.014 |
| S15 | 0.086 0.000 0.000 | 0.001 0.096 0.002 | 0.039 0.015 -0.001 | 0.000 -0.005 -0.021 | 0.000 -0.005 -0.001 |
| S16 | 0.086 0.000 0.000 | 0.000 0.097 0.001 | -0.057 -0.018 0.003 | -0.002 0.006 -0.022 | 0.000 -0.002 -0.005 |
| V1 | 0.107 0.000 0.000 | 0.005 0.084 -0.001 | 0.253 0.097 -0.002 | 0.001 -0.022 -0.024 | -0.009 0.070 -0.192 |
| V2 | 0.107 -0.002 0.000 | -0.006 0.089 0.002 | -0.237 -0.102 -0.002 | -0.011 -0.085 -0.181 | 0.011 0.083 0.153 |
| V3 | 0.104 0.001 -0.001 | 0.005 0.083 0.005 | 0.255 0.098 0.011 | 0.010 0.271 -0.192 | 0.015 0.391 -0.401 |
| V4 | 0.103 -0.002 -0.001 | -0.008 0.087 -0.010 | -0.240 -0.106 -0.012 | 0.019 -0.411 -0.370 | -0.008 0.166 0.212 |
| Fe1 | 0.112 0.000 -0.001 | 0.003 0.108 0.002 | 0.220 0.081 0.005 | 0.001 -0.009 -0.010 | 0.001 -0.016 -0.027 |
| Fe2 | 0.112 -0.001 0.000 | -0.002 0.116 -0.001 | -0.206 -0.086 -0.005 | -0.001 0.012 -0.026 | 0.001 -0.006 0.019 |
| Fe3 | 0.113 0.000 0.000 | 0.002 0.124 0.002 | 0.119 0.045 -0.005 | 0.005 -0.007 0.029 | 0.004 -0.006 0.022 |
| Fe4 | 0.113 -0.001 0.000 | 0.000 0.126 0.002 | -0.140 -0.058 -0.010 | -0.005 0.003 0.026 | 0.001 -0.002 -0.002 |
| Fe5 | 0.113 0.000 0.000 | 0.001 0.130 0.002 | -0.009 0.003 -0.003 | 0.003 0.004 0.017 | 0.001 0.001 0.003 |
| Fe6 | 0.112 0.000 0.000 | 0.005 0.110 0.002 | 0.216 0.092 -0.012 | 0.004 0.021 0.028 | 0.002 0.026 0.023 |
| Fe7 | 0.112 -0.001 0.000 | -0.001 0.118 0.004 | -0.203 -0.079 0.001 | -0.004 -0.025 0.005 | 0.004 0.008 0.008 |
| Fe8 | 0.113 0.000 0.000 | 0.002 0.123 0.002 | 0.116 0.048 -0.001 | -0.002 0.000 0.013 | -0.001 -0.001 0.005 |
| Fe9 | 0.113 -0.001 0.000 | 0.000 0.128 0.002 | -0.143 -0.045 0.006 | 0.005 -0.011 0.027 | 0.000 0.002 -0.001 |
| Fe10 | 0.113 0.000 0.000 | 0.002 0.129 0.002 | -0.009 -0.002 -0.001 | -0.002 0.001 0.012 | 0.000 0.000 0.000 |
| Te1 | -0.414 0.003 0.002 | 0.000 -0.417 -0.013 | 0.012 -0.036 -0.010 | 0.000 -0.009 0.000 | 0.000 0.003 0.002 |
| Te2 | -0.412 0.002 0.001 | -0.004 -0.423 0.009 | -0.010 0.047 -0.010 | 0.000 0.004 0.002 | 0.000 0.007 -0.002 |
| Te3 | -0.432 0.002 0.001 | 0.000 -0.426 -0.019 | -0.007 0.047 0.023 | 0.000 -0.003 0.005 | 0.000 -0.006 -0.003 |
| Te4 | -0.432 -0.001 0.001 | -0.003 -0.419 0.008 | 0.008 -0.038 0.024 | 0.000 0.007 0.001 | 0.000 -0.002 0.004 |

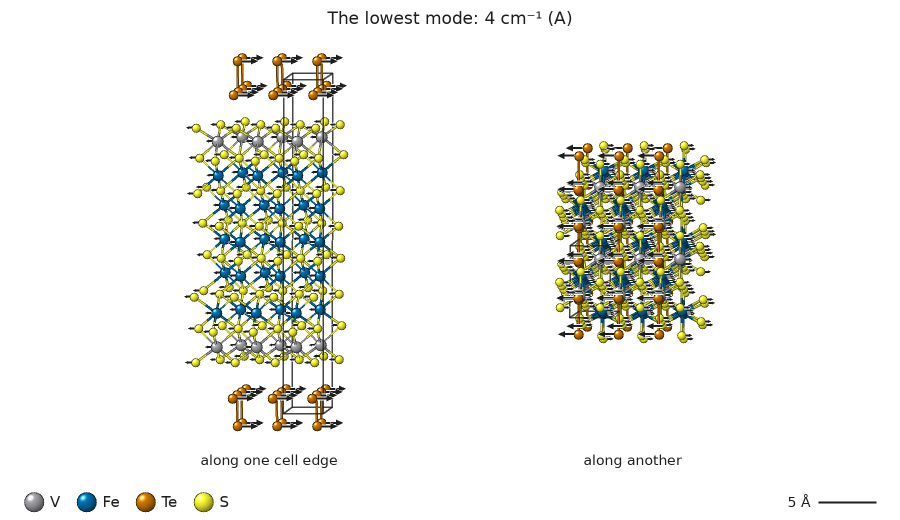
The lowest mode of polymorph S605 of V2Fe5Te2S8, at 4 cm⁻¹ (A). Its kinetic energy and motion: Te 71%. The arrows give the atoms' displacements, much enlarged and seen along two edges of the cell. Those under 15% of the largest are left out.

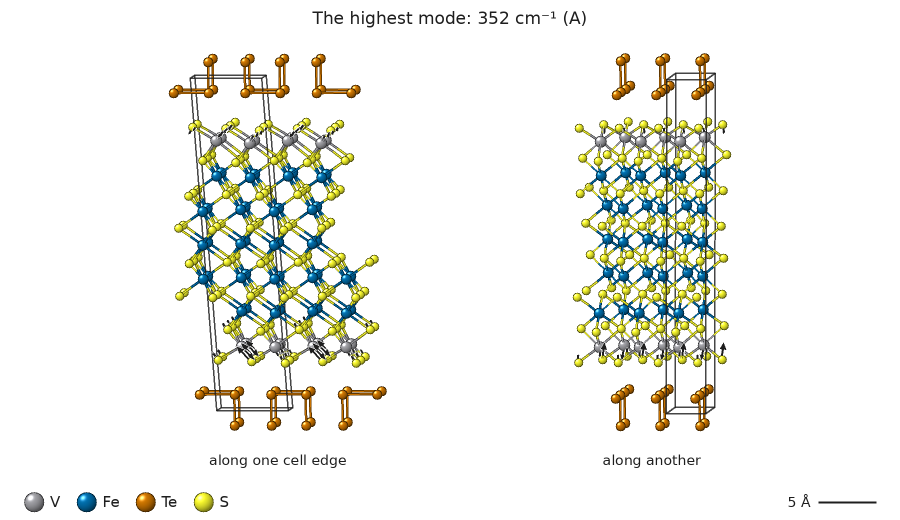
The highest mode of polymorph S605 of V2Fe5Te2S8, at 352 cm⁻¹ (A). Its kinetic energy and motion: S 54%, V 46%; stretches V–S. The arrows give the atoms' displacements, much enlarged and seen along two edges of the cell. Those under 15% of the largest are left out.

### Convergence and error bars

To test the settings, a mode was frozen in, by 0.03 Å for the atom that moves most, in both senses. The table has its normal coordinate Q in Å √amu, and the returned forces projected on it, in eV/(Å √amu). The frequency is 521.47 times the root of (F₋ − F₊)/2Q.

| Mode | k-mesh | Cutoff (eV) | Q | F₊ | F₋ | cm⁻¹ |
| --- | --- | --- | --- | --- | --- | --- |
| 4 cm⁻¹ (A) | 10×6×2 | 500 | 0.78479 | -0.000072 | 0.000006 | 3.68 |
| 4 cm⁻¹ (A) | 15×9×2 | 500 | 0.78479 | -0.000068 | 0.000002 | 3.47 |
| 4 cm⁻¹ (A) | 10×6×2 | 650 | 0.78479 | -0.000072 | 0.000006 | 3.68 |
| 352 cm⁻¹ (A) | 10×6×2 | 500 | 0.29251 | -0.137629 | 0.129483 | 352.37 |
| 352 cm⁻¹ (A) | 15×9×2 | 500 | 0.29251 | -0.141218 | 0.124914 | 351.72 |
| 352 cm⁻¹ (A) | 10×6×2 | 650 | 0.29251 | -0.137615 | 0.129452 | 352.34 |

So the mode at 4 cm⁻¹ (A) moves by 0.22 for the finer mesh, 0.01 for the higher cutoff, 0.01 for freezing the mode in place of single atoms and 1.01 for the noise in the force constants, which add in quadrature to ±1.1 cm⁻¹.

So the mode at 352 cm⁻¹ (A) moves by 0.65 for the finer mesh, 0.03 for the higher cutoff, 0.06 for freezing the mode in place of single atoms and 0.09 for the noise in the force constants, which add in quadrature to ±0.7 cm⁻¹.

The error bars are numerical, and rounded up. They leave out the functional's own error, which is usually the larger, and all effects of temperature.

### Against the learned potential

The search for structures calculated the same modes in its learned interatomic potential, which is neither PET-MAD nor PET-OMat, and returned the frequencies in the last column.

| Place | DFT (cm⁻¹) | Potential (cm⁻¹) |
| --- | --- | --- |
| 1 | 4 | 6 |
| 2 | 13 | 15 |
| 3 | 21 | 25 |
| 4 | 22 | 25 |
| 5 | 38 | 36 |
| 6 | 40 | 38 |
| 7 | 45 | 42 |
| 8 | 47 | 49 |
| 9 | 54 | 52 |
| 10 | 56 | 52 |
| 11 | 60 | 58 |
| 12 | 63 | 60 |
| 13 | 67 | 65 |
| 14 | 69 | 74 |
| 15 | 71 | 75 |
| 16 | 82 | 76 |
| 17 | 85 | 76 |
| 18 | 88 | 84 |
| 19 | 93 | 86 |
| 20 | 95 | 92 |
| 21 | 98 | 92 |
| 22 | 101 | 94 |
| 23 | 102 | 97 |
| 24 | 106 | 97 |
| 25 | 111 | 99 |
| 26 | 113 | 100 |
| 27 | 115 | 106 |
| 28 | 116 | 114 |
| 29 | 117 | 115 |
| 30 | 119 | 116 |
| 31 | 122 | 116 |
| 32 | 125 | 119 |
| 33 | 127 | 120 |
| 34 | 127 | 122 |
| 35 | 130 | 125 |
| 36 | 131 | 126 |
| 37 | 136 | 126 |
| 38 | 142 | 130 |
| 39 | 142 | 130 |
| 40 | 144 | 131 |
| 41 | 148 | 133 |
| 42 | 150 | 135 |
| 43 | 167 | 137 |
| 44 | 171 | 138 |
| 45 | 173 | 156 |
| 46 | 180 | 163 |
| 47 | 182 | 172 |
| 48 | 185 | 175 |
| 49 | 186 | 182 |
| 50 | 196 | 184 |
| 51 | 198 | 184 |
| 52 | 199 | 189 |
| 53 | 202 | 200 |
| 54 | 205 | 205 |
| 55 | 210 | 206 |
| 56 | 212 | 215 |
| 57 | 215 | 217 |
| 58 | 216 | 224 |
| 59 | 218 | 232 |
| 60 | 221 | 233 |
| 61 | 222 | 235 |
| 62 | 225 | 239 |
| 63 | 228 | 242 |
| 64 | 231 | 243 |
| 65 | 233 | 244 |
| 66 | 234 | 246 |
| 67 | 236 | 247 |
| 68 | 239 | 249 |
| 69 | 240 | 250 |
| 70 | 244 | 251 |
| 71 | 245 | 251 |
| 72 | 251 | 252 |
| 73 | 252 | 257 |
| 74 | 259 | 258 |
| 75 | 264 | 266 |
| 76 | 267 | 267 |
| 77 | 288 | 275 |
| 78 | 288 | 281 |
| 79 | 292 | 287 |
| 80 | 297 | 290 |
| 81 | 299 | 291 |
| 82 | 304 | 293 |
| 83 | 307 | 294 |
| 84 | 310 | 296 |
| 85 | 311 | 298 |
| 86 | 311 | 304 |
| 87 | 311 | 304 |
| 88 | 313 | 305 |
| 89 | 313 | 306 |
| 90 | 314 | 311 |
| 91 | 315 | 314 |
| 92 | 317 | 316 |
| 93 | 319 | 319 |
| 94 | 326 | 320 |
| 95 | 328 | 321 |
| 96 | 343 | 322 |
| 97 | 345 | 323 |
| 98 | 350 | 328 |
| 99 | 352 | 331 |

Paired in order of frequency, the learned potential's 99 optical modes differ from DFT's by 10 cm⁻¹ in root mean square (5.5% of DFT's mean frequency), and by 33 at most. Above 100 cm⁻¹ the potential is 2.5% lower at the median. Its lowest is 6 cm⁻¹ and its highest 331. Each method is on its own relaxed cell.

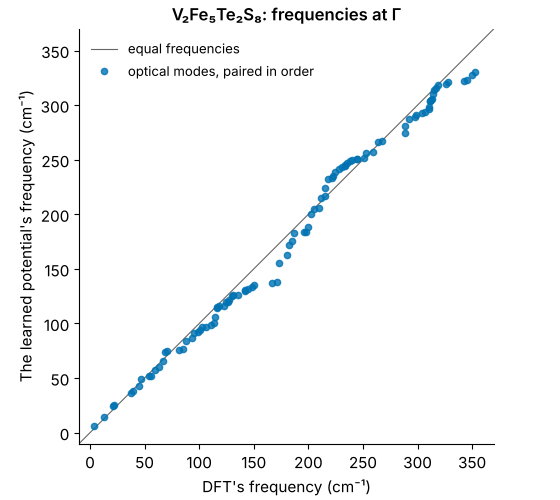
The optical frequencies at Γ of polymorph S605 of V2Fe5Te2S8, in the learned potential against DFT, paired in order of frequency and not by symmetry. An imaginary frequency is drawn as negative.


```
Our DFT code, r²SCAN+rVV10+U with spin, the search for a lower electronic state: 34 atoms (P1 at rest), 5×3×1 k-points, 500 eV, 5.3 min on one NVIDIA H100 GPU
Our DFT code, r²SCAN+rVV10+U with spin, a relaxation of the cell and the atoms: 34 atoms (P1 at rest), 10×6×2 k-points, 500 eV, 85.5 min on one NVIDIA H100 GPU
Our DFT code, r²SCAN+rVV10+U with spin, the forces and stress at rest: 34 atoms (P1 at rest), 10×6×2 k-points, 500 eV, 22 s on one NVIDIA H100 GPU
Our DFT code, r²SCAN+rVV10+U with spin, the forces of a displaced cell: 34 atoms (P1 at rest), 10×6×2 k-points, 500 eV, 27 s (median of 204 runs) on one NVIDIA H100 GPU
Our DFT code, r²SCAN+rVV10+U with spin, the forces of a frozen mode: 34 atoms (P1 at rest), 10×6×2 k-points, 500 eV, 27 s (median of 4 runs) on one NVIDIA H100 GPU
Our DFT code, r²SCAN+rVV10+U with spin, the forces of a frozen mode: 34 atoms (P1 at rest), 15×9×2 k-points, 500 eV, 57 s (median of 4 runs) on one NVIDIA H100 GPU
Our DFT code, r²SCAN+rVV10+U with spin, the forces of a frozen mode: 34 atoms (P1 at rest), 10×6×2 k-points, 650 eV, 37 s (median of 4 runs) on one NVIDIA H100 GPU
```

### Limits

Only Γ was calculated, so these modes say nothing of distortions that enlarge the cell. They are harmonic, at 0 K.

## Isotope shifts of the vibrations: polymorph S605 of V2Fe5Te2S8

The modes are from r²SCAN+rVV10 with a Hubbard U of 2.32 eV on Fe and 1.72 eV on V, in our DFT code. The log of the vibrations tells of the spins and the U.

Changing an isotope changes the masses and leaves the force constants alone, so the shifts show which atoms each line belongs to. The dynamical matrix was built again from the force constants that were calculated for the vibrations at Γ, with each of the elements below in turn given another mass, and modes were paired by the overlap of their eigenvectors. A star marks a pair whose squared overlap is under 0.7, where the new mass mixes neighbouring modes and the shift means little. The masses are physical constants.

| Element | Usual mass (amu) | Substituted mass (amu) |
| --- | --- | --- |
| S | 32.060 | 33.968 |
| Fe | 55.845 | 56.935 |
| Te | 127.600 | 129.906 |

| cm⁻¹ | Symmetry | S's share (%), and shift with ³⁴S (cm⁻¹) | Fe's share (%), and shift with ⁵⁷Fe (cm⁻¹) | Te's share (%), and shift with ¹³⁰Te (cm⁻¹) |
| --- | --- | --- | --- | --- |
| 3.7 | A | 11, -0.01 | 13, 0.00 | 71, -0.02 |
| 13.0 | A | 11, -0.04 | 15, -0.02 | 71, -0.08 |
| 21.4 | A | 42, -0.26 | 29, -0.06 | 1, 0.00 |
| 22.0 | A | 40, -0.26 | 27, -0.06 | 5, -0.01 |
| 37.7 | A | 3, -0.04 | 5, -0.02 | 90, -0.30 |
| 39.6 | A | 12, -0.14 | 20, -0.08 | 65, -0.23 |
| 45.1 | A | 37, -0.49 | 33, -0.14 | 6, -0.02 |
| 46.8 | A | 39, -0.53 | 36, -0.16 | 1, 0.00 |
| 53.7 | A | 0, 0.00 | 0, 0.00 | 100, -0.48 |
| 55.6 | A | 0, 0.00 | 0, 0.00 | 100, -0.50 |
| 59.6 | A | 42, -0.73 | 31, -0.18 | 1, 0.00 |
| 63.3 | A | 34, -0.64 | 44, -0.27 | 3, -0.02 |
| 67.2 | A | 32, -0.64 | 43, -0.28 | 5, -0.04 |
| 69.0 | A | 3, -0.05 | 3, -0.02 | 92, -0.55 |
| 70.8 | A | 0, 0.00 | 0, 0.00 | 100, -0.63 |
| 82.0 | A | 24, -0.59 | 64, -0.50 | 0, 0.00 |
| 84.9 | A | 24, -0.60 | 64, -0.52 | 0, 0.00 |
| 87.9 | A | 15, -0.40 | 84, -0.72 | 0, 0.00 |
| 93.1 | A | 33, -0.91 | 45, -0.41 | 2, -0.02 |
| 95.3 | A | 15, -0.42 | 84, -0.77 | 0, 0.00 |
| 98.5 | A | 22, -0.63 | 69, -0.65 | 1, -0.01 |
| 100.6 | A | 12, -0.35 | 82, -0.80 | 0, 0.00 |
| 102.3 | A | 14, -0.42 | 80, -0.79 | 0, 0.00 |
| 106.3 | A | 14, -0.43 | 83, -0.85 | 0, 0.00 |
| 111.0 | A | 12, -0.41 | 78, -0.85 | 6, -0.08 |
| 113.3 | A | 15, -0.54 | 55, -0.65 | 15, -0.27 |
| 114.7 | A | 5, -0.14 | 17, -0.17 | 75, -0.64 |
| 116.3 | A | 12, -0.44 | 81, -0.91 | 2, -0.01 |
| 116.5 | A | 12, -0.37 | 78, -0.85 | 1, 0.00 |
| 118.6 | A | 12, -0.42 | 79, -0.89 | 0, 0.00 |
| 122.4 | A | 14, -0.55 | 73, -0.89 | 1, -0.02 |
| 124.6 | A | 7, -0.27 | 87, -1.05 | 0, 0.00 |
| 126.7 | A | 7, -0.29 | 90, -1.10 | 1, -0.01 |
| 127.1 | A | 19, -0.71 | 50, -0.59 | 5, -0.09 |
| 130.0 | A | 3, -0.14 | 9, -0.19 | 85, -0.98 |
| 131.3 | A | 15, -0.54 | 63, -0.71 | 6, -0.04 |
| 135.6 | A | 14, -0.59 | 78, -1.02 | 0, -0.01 |
| 141.6 | A | 33, -1.38 | 5, -0.07 | 0, 0.00 |
| 142.2 | A | 32, -1.36 | 8, -0.11 | 0, 0.00 |
| 144.4 | A | 34, -1.44 | 40, -0.55 | 1, -0.01 |
| 148.3 | A | 29, -1.27 | 63, -0.91 | 0, 0.00 |
| 150.5 | A | 11, -0.51 | 84, -1.21 | 0, 0.00 |
| 166.6 | A | 74, -3.52 | 23, -0.36 | 0, 0.00 |
| 171.4 | A | 42, -2.18 | 52, -0.87 | 0, -0.01 |
| 172.8 | A | 31, -1.62 | 56, -0.95 | 0, -0.01 |
| 180.4 | A | 46, -2.46 | 22, -0.40 | 4, -0.11 |
| 181.9 | A | 46, -2.48 | 8, -0.13 | 4, -0.13 |
| 184.6 | A | 4, -0.11 | 1, -0.03 | 90, -1.38 |
| 186.5 | A | 61, -3.34 | 21, -0.36 | 0, 0.00 |
| 195.6 | A | 49, -3.14 | 45, -0.88 | 4, -0.16 |
| 198.2 | A | 8, 0.13* | 11, -0.28 | 81, -1.45 |
| 199.5 | A | 70, -4.17 | 20, -0.33 | 10, -0.08 |
| 202.1 | A | 83, -5.04 | 14, -0.28 | 1, -0.01 |
| 204.8 | A | 34, -1.94 | 56, -1.07 | 5, -0.07 |
| 209.9 | A | 84, -5.05 | 15, -0.31 | 0, 0.00 |
| 211.6 | A | 90, -5.39 | 10, -0.20 | 0, 0.00 |
| 215.0 | A | 73, -4.50 | 25, -0.54 | 0, 0.00 |
| 215.6 | A | 76, -4.59 | 24, -0.48 | 0, 0.00 |
| 217.9 | A | 58, -3.67 | 42, -0.87 | 0, 0.00 |
| 221.4 | A | 86, -5.43 | 14, -0.30 | 0, 0.00 |
| 222.5 | A | 71, -4.44 | 26, -0.55 | 0, 0.00 |
| 224.8 | A | 83, -5.26 | 17, -0.35 | 0, 0.00 |
| 228.2 | A | 72, -4.66 | 25, -0.55 | 0, 0.00 |
| 231.2 | A | 81, -5.44 | 18, -0.43 | 0, 0.00 |
| 233.3 | A | 78, -5.32 | 21, -0.57 | 0, 0.00 |
| 234.0 | A | 62, -4.08 | 37, -0.71 | 0, 0.00 |
| 235.6 | A | 80, -5.32 | 19, -0.42 | 0, 0.00 |
| 238.5 | A | 78, -5.27 | 20, -0.46 | 0, 0.00 |
| 239.6 | A | 80, -5.20 | 18, -0.40 | 0, 0.00 |
| 244.1 | A | 76, -5.06* | 23, -0.53 | 0, 0.00 |
| 244.9 | A | 88, -6.21* | 11, -0.24 | 0, 0.00 |
| 251.1 | A | 84, -5.98 | 14, -0.34 | 0, 0.00 |
| 252.4 | A | 80, -5.69 | 17, -0.42 | 0, 0.00 |
| 259.0 | A | 81, -5.94 | 15, -0.37 | 0, 0.00 |
| 263.5 | A | 75, -5.60 | 23, -0.58 | 0, 0.00 |
| 267.4 | A | 79, -5.90 | 20, -0.50 | 0, 0.00 |
| 288.4 | A | 66, -5.37 | 1, -0.04 | 0, 0.00 |
| 288.4 | A | 66, -5.37 | 1, -0.03 | 0, 0.00 |
| 292.5 | A | 81, -6.74 | 11, -0.30 | 0, 0.00 |
| 297.4 | A | 84, -7.21 | 8, -0.24 | 0, 0.00 |
| 298.9 | A | 77, -6.53 | 9, -0.25 | 0, 0.00 |
| 304.4 | A | 88, -7.67 | 4, -0.11 | 0, 0.00 |
| 307.0 | A | 77, -6.73 | 5, -0.14 | 0, 0.00 |
| 310.2 | A | 91, -8.23 | 6, -0.21 | 0, 0.00 |
| 310.8 | A | 88, -7.92 | 7, -0.21 | 0, 0.00 |
| 311.2 | A | 60, -5.10* | 0, -0.01 | 0, 0.00 |
| 311.4 | A | 62, -4.97* | 1, -0.03 | 0, 0.00 |
| 312.7 | A | 88, -7.89 | 10, -0.31 | 0, 0.00 |
| 313.3 | A | 83, -7.50* | 15, -0.47 | 0, 0.00 |
| 314.5 | A | 93, -8.46* | 4, -0.13 | 0, 0.00 |
| 315.4 | A | 79, -6.84 | 19, -0.52 | 0, 0.00 |
| 317.0 | A | 95, -8.62 | 3, -0.12 | 0, 0.00 |
| 319.0 | A | 77, -6.78 | 22, -0.64 | 0, 0.00 |
| 326.3 | A | 66, -6.01 | 1, -0.04 | 0, 0.00 |
| 328.1 | A | 65, -5.94 | 0, -0.01 | 0, 0.00 |
| 342.9 | A | 47, -4.51 | 1, -0.02 | 0, 0.00 |
| 344.9 | A | 48, -4.57 | 1, -0.02 | 0, 0.00 |
| 350.3 | A | 54, -5.26 | 1, -0.02 | 0, 0.00 |
| 352.4 | A | 54, -5.32 | 0, -0.01 | 0, 0.00 |

For a small change of mass, or a mode that the element dominates, and unless the mode mixes with a near one of its own symmetry, a shift is close to ω[√(1 − s(1 − m/m′)) − 1], where m and m′ are the two masses and s is the element's share of the kinetic energy. That is exact for a diatomic molecule, and for any mode to first order in the change of mass. For the mode at 317 cm⁻¹ (A) with ³⁴S that is 317.0 × [√(1 − 0.948 × 0.0562) − 1] = -8.56 cm⁻¹, against -8.62 from the whole matrix. The shifts are harmonic, and leave out the change of volume and the disorder of a mixture of isotopes.

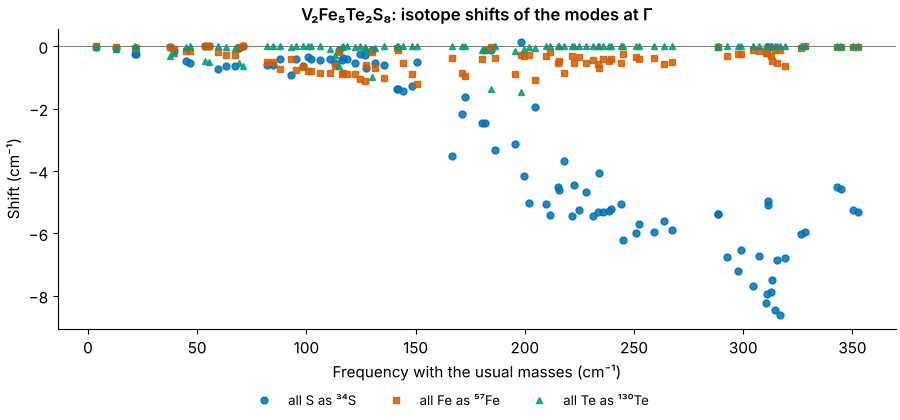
How far each real mode at Γ of polymorph S605 of V2Fe5Te2S8 moves when all atoms of one element are given another isotope's mass.

## The vibrations under pressure: polymorph S605 of V2Fe5Te2S8

The modes are from r²SCAN+rVV10 with a Hubbard U of 2.32 eV on Fe and 1.72 eV on V, in our DFT code. The log of the vibrations tells of the spins and the U.

Pressure shortens bonds and usually raises their frequencies, and a mode that falls instead may point to a coming distortion. The elastic constants and the atoms' shifts under strain, from strained cells, gave the cell and the atoms for a small pressure of each sign. Each of those cells then had its force constants calculated as the relaxed one had, by displacements of 0.015 Å in r²SCAN+rVV10 with a Hubbard U of 2.32 eV on Fe and 1.72 eV on V, in our DFT code.

The relaxed cell was strained in each of the six ways, in both senses, with the atoms held at their fractional places. The stress in GPa, positive in tension, and the forces in eV/Å are from r²SCAN+rVV10 with a Hubbard U of 2.32 eV on Fe and 1.72 eV on V on a mesh of 11×6×2 k-points. Shears are engineering strains, and tensors are listed as xx, yy, zz, yz, xz and xy. Our DFT code returned:

```
strain xx +1%
stress 1.4032 0.3931 0.3858 -0.0068 0.0174 -0.0015
S1 -0.00455 -0.05952 0.10136
S2 0.00449 -0.06067 -0.10081
S3 -0.00742 0.02172 0.00360
S4 0.00500 0.01915 -0.00060
S5 -0.01339 -0.01807 -0.00769
S6 0.01214 0.00563 0.00091
S7 -0.02120 0.02577 0.00051
S8 -0.01576 -0.02190 -0.01016
S9 0.00173 -0.04124 0.10614
S10 -0.00296 -0.03998 -0.10317
S11 0.01224 0.01062 0.03237
S12 -0.00980 0.00950 -0.02765
S13 0.01370 -0.02142 0.00175
S14 -0.01644 0.00757 0.00052
S15 0.01690 0.02812 0.00813
S16 0.01724 -0.02404 -0.00414
V1 0.00371 0.03769 -0.05940
V2 -0.00194 0.03960 0.05700
V3 0.00331 0.05469 -0.06116
V4 -0.00160 0.05278 0.06468
Fe1 0.00096 0.00195 0.00932
Fe2 0.00077 0.00677 -0.01192
Fe3 0.00011 -0.00202 0.00308
Fe4 0.00048 -0.00662 0.00149
Fe5 0.00026 -0.00207 -0.00062
Fe6 -0.00526 -0.00971 -0.01628
Fe7 0.00731 -0.01356 0.01403
Fe8 0.00028 0.00078 -0.00209
Fe9 -0.00062 0.00031 0.00329
Fe10 0.00006 -0.00023 -0.00168
Te1 -0.00016 0.05636 0.06066
Te2 -0.00106 0.05696 -0.06057
Te3 0.00018 -0.05766 -0.06176
Te4 0.00130 -0.05727 0.06088

strain xx -1%
stress -1.5329 -0.5564 -0.7040 0.0148 -0.0173 -0.0010
S1 0.00458 0.06018 -0.08079
S2 -0.00369 0.05955 0.07962
S3 0.00050 -0.02020 -0.00391
S4 -0.00076 -0.02006 0.00902
S5 0.00694 0.01773 0.00620
S6 -0.01327 -0.00257 -0.00043
S7 0.00644 -0.01868 0.00150
S8 0.00705 0.01922 0.00080
S9 -0.00272 0.03515 -0.08728
S10 0.00281 0.03550 0.08649
S11 -0.00719 -0.01098 -0.02780
S12 0.00863 -0.00718 0.03030
S13 -0.00309 0.01966 -0.00308
S14 0.01223 -0.00357 0.00168
S15 -0.00529 -0.01966 -0.00191
S16 -0.00565 0.01947 -0.00032
V1 -0.00105 -0.03308 0.04311
V2 0.00290 -0.03368 -0.04490
V3 -0.00199 -0.05536 0.05052
V4 0.00463 -0.05261 -0.03852
Fe1 0.00396 -0.00120 0.00347
Fe2 -0.00659 -0.00660 0.00494
Fe3 -0.00128 -0.00122 0.00081
Fe4 0.00209 0.00539 -0.01027
Fe5 -0.00059 0.00056 -0.00162
Fe6 -0.00173 0.00554 0.01801
Fe7 -0.00380 0.00563 -0.02359
Fe8 0.00126 0.00132 0.00092
Fe9 -0.00485 0.00260 -0.01212
Fe10 0.00019 -0.00170 -0.00139
Te1 -0.00068 0.02850 0.12098
Te2 -0.00046 0.02867 -0.12039
Te3 0.00029 -0.02764 -0.11985
Te4 0.00019 -0.02865 0.11980

strain yy +1%
stress 0.4479 1.3966 0.3837 -0.0022 -0.0065 0.0016
S1 0.00279 0.01514 0.09947
S2 -0.00192 0.01472 -0.09904
S3 -0.01283 0.01201 0.01175
S4 0.01035 0.01194 -0.00777
S5 -0.02177 -0.01101 0.00435
S6 0.01975 0.00431 -0.00730
S7 -0.02598 0.01060 0.00288
S8 -0.02621 -0.01083 -0.00324
S9 -0.00189 0.03876 0.09294
S10 0.00089 0.04040 -0.09047
S11 0.00634 0.00815 -0.00302
S12 -0.00494 0.00946 0.00788
S13 0.02298 -0.01061 -0.00254
S14 -0.02055 0.00687 0.00549
S15 0.02581 0.01062 -0.00102
S16 0.02630 -0.01327 -0.00725
V1 0.00539 -0.02232 -0.04922
V2 -0.00341 -0.02107 0.04790
V3 -0.00251 -0.04339 -0.04508
V4 0.00374 -0.04607 0.04833
Fe1 0.00199 -0.00280 0.00415
Fe2 -0.00032 -0.00867 -0.00571
Fe3 -0.00025 -0.00116 0.00409
Fe4 0.00190 0.00195 0.00134
Fe5 0.00009 -0.00129 -0.00251
Fe6 -0.00207 0.00329 -0.00188
Fe7 0.00052 -0.00480 -0.00163
Fe8 0.00026 0.00150 -0.00060
Fe9 -0.00381 0.00750 -0.00017
Fe10 -0.00043 -0.00015 -0.00169
Te1 -0.00039 0.05594 0.09192
Te2 -0.00067 0.05710 -0.09173
Te3 0.00010 -0.05661 -0.09766
Te4 0.00073 -0.05619 0.09705

strain yy -1%
stress -0.4970 -1.5664 -0.7677 0.0053 0.0121 -0.0034
S1 -0.00364 -0.02762 -0.08790
S2 0.00352 -0.02896 0.08728
S3 0.00630 -0.00116 -0.01527
S4 -0.00594 -0.00379 0.01777
S5 0.01380 0.00056 -0.00784
S6 -0.01855 -0.00502 0.00999
S7 0.01462 0.00456 -0.00336
S8 0.01850 0.00096 -0.00455
S9 0.00177 -0.05098 -0.09084
S10 -0.00136 -0.05083 0.09072
S11 0.00095 0.00210 0.00741
S12 -0.00002 0.00203 -0.00620
S13 -0.01375 -0.00266 0.00398
S14 0.01889 -0.00635 -0.00594
S15 -0.01579 0.00542 0.00655
S16 -0.01840 0.00128 0.00498
V1 -0.00419 0.03050 0.04842
V2 0.00530 0.03088 -0.05083
V3 0.00473 0.05438 0.03483
V4 -0.00205 0.05782 -0.02502
Fe1 0.00371 0.00079 0.00665
Fe2 -0.00629 0.00619 0.00114
Fe3 -0.00122 -0.00068 -0.00126
Fe4 0.00125 -0.00158 -0.00940
Fe5 -0.00027 -0.00086 -0.00014
Fe6 -0.00443 -0.00687 0.00791
Fe7 0.00278 -0.00214 -0.00975
Fe8 0.00112 -0.00074 -0.00009
Fe9 -0.00155 -0.00458 -0.00843
Fe10 0.00065 -0.00143 -0.00093
Te1 -0.00038 0.03314 0.14155
Te2 -0.00062 0.03301 -0.14113
Te3 0.00025 -0.03321 -0.13527
Te4 0.00029 -0.03416 0.13497

strain zz +1%
stress 0.5252 0.4918 1.4488 -0.0094 -0.0162 -0.0038
S1 -0.00221 -0.01678 0.11650
S2 0.00181 -0.01788 -0.11909
S3 -0.00390 0.00784 -0.02178
S4 0.00362 0.00577 0.02695
S5 -0.00694 -0.01305 0.00214
S6 0.00892 -0.00391 0.00375
S7 -0.00705 0.01431 0.00055
S8 -0.00426 -0.01175 -0.00083
S9 0.00196 -0.00123 0.08187
S10 -0.00069 -0.00134 -0.08397
S11 0.00473 0.01435 -0.01712
S12 0.00040 0.02054 0.02151
S13 0.00913 -0.01241 0.00031
S14 -0.00987 -0.00333 -0.00268
S15 0.00798 0.01354 -0.00043
S16 0.00495 -0.01101 0.00166
V1 -0.00031 0.01050 0.00473
V2 0.00167 0.00928 -0.00579
V3 -0.00335 -0.00353 -0.04406
V4 0.00717 0.00064 0.06299
Fe1 0.00039 0.00250 0.01034
Fe2 -0.00072 -0.00035 -0.00055
Fe3 -0.00088 -0.00080 0.00048
Fe4 0.00030 0.00429 -0.01322
Fe5 -0.00044 0.00057 -0.00080
Fe6 0.00085 -0.00094 0.02187
Fe7 -0.00922 0.00012 -0.03107
Fe8 0.00043 0.00080 0.00176
Fe9 -0.00395 -0.00163 -0.01510
Fe10 0.00039 -0.00172 -0.00109
Te1 -0.00046 0.03622 -0.08102
Te2 -0.00033 0.03578 0.08128
Te3 0.00012 -0.03729 0.07952
Te4 -0.00024 -0.03810 -0.07959

strain zz -1%
stress -0.5679 -0.6784 -1.8376 0.0144 0.0079 0.0019
S1 0.00254 0.01159 -0.09253
S2 -0.00109 0.01046 0.09419
S3 -0.00352 -0.00270 0.02205
S4 0.00192 -0.00507 -0.02021
S5 0.00094 0.00796 -0.00191
S6 -0.01156 0.00759 -0.00712
S7 -0.00678 -0.00385 0.00216
S8 -0.00508 0.00587 -0.00761
S9 -0.00310 -0.00837 -0.06022
S10 0.00102 -0.00611 0.06551
S11 -0.00076 -0.00909 0.02258
S12 0.00201 -0.01058 -0.01780
S13 0.00183 0.00597 -0.00162
S14 0.00407 0.01060 0.00594
S15 0.00362 -0.00178 0.00521
S16 0.00698 0.00264 -0.00681
V1 0.00294 -0.00389 -0.02109
V2 -0.00104 0.00050 0.01762
V3 0.00438 0.00803 0.02653
V4 -0.00331 0.00204 -0.02862
Fe1 0.00519 -0.00267 0.00168
Fe2 -0.00525 -0.00147 -0.00688
Fe3 -0.00054 -0.00195 0.00339
Fe4 0.00228 -0.00686 0.00643
Fe5 0.00019 -0.00189 -0.00136
Fe6 -0.00858 -0.00448 -0.02067
Fe7 0.01238 -0.01103 0.01823
Fe8 0.00097 0.00113 -0.00168
Fe9 -0.00267 0.00503 0.00672
Fe10 -0.00039 -0.00042 -0.00137
Te1 -0.00039 0.03022 0.29868
Te2 -0.00105 0.03176 -0.29840
Te3 0.00030 -0.02976 -0.29686
Te4 0.00156 -0.02939 0.29582

strain yz +2%
stress -0.0431 -0.1284 -0.2158 0.8354 -0.0066 -0.0026
S1 0.00259 0.19045 0.00793
S2 0.00350 -0.20475 -0.00661
S3 0.00134 -0.01354 0.03542
S4 0.01165 0.02034 0.04175
S5 -0.01047 0.00114 -0.03165
S6 -0.00347 0.00135 -0.00839
S7 -0.00326 0.00708 0.01421
S8 -0.01547 -0.00583 -0.02951
S9 0.00090 0.18299 -0.00335
S10 0.00048 -0.19770 -0.01353
S11 0.00337 -0.02687 0.00954
S12 -0.00345 0.04102 0.00785
S13 -0.00406 -0.00015 -0.03367
S14 0.00459 -0.00086 -0.00586
S15 0.00880 0.00573 0.01447
S16 0.00678 -0.00696 -0.03068
V1 -0.00525 -0.09922 -0.02590
V2 -0.00493 0.10652 -0.01810
V3 0.00324 -0.14771 -0.00800
V4 0.00407 0.16369 0.02607
Fe1 -0.00505 -0.00816 0.02030
Fe2 -0.00711 -0.01777 -0.00165
Fe3 0.00125 -0.00307 0.00713
Fe4 -0.00103 0.02614 0.01107
Fe5 0.00168 -0.00289 0.00518
Fe6 0.00870 0.00090 0.01896
Fe7 0.00316 -0.03858 -0.00498
Fe8 0.00085 -0.00220 0.00422
Fe9 -0.00196 0.02863 0.00497
Fe10 -0.00111 0.00012 0.00634
Te1 -0.00061 0.01085 0.11507
Te2 -0.00145 0.08742 -0.08188
Te3 0.00094 -0.00683 -0.12029
Te4 0.00077 -0.09127 0.07358

strain yz -2%
stress -0.0001 -0.1080 -0.1690 -0.8265 0.0034 0.0056
S1 -0.00306 -0.20323 0.00500
S2 -0.00142 0.18960 -0.00257
S3 -0.00661 0.02228 -0.03497
S4 -0.00962 -0.01453 -0.04300
S5 0.00589 -0.00428 0.02886
S6 -0.00414 0.00549 0.00440
S7 -0.00344 0.00370 -0.01426
S8 0.01167 0.00191 0.02384
S9 -0.00178 -0.19945 0.01439
S10 -0.00029 0.18523 0.00821
S11 0.00256 0.03324 -0.00146
S12 0.00196 -0.03524 -0.01269
S13 0.00723 -0.00905 0.03072
S14 -0.00323 0.00957 0.01287
S15 -0.00384 0.00598 -0.01172
S16 -0.00434 -0.00254 0.02679
V1 0.00766 0.10840 0.01526
V2 0.00589 -0.09124 0.02481
V3 -0.00100 0.15952 -0.00446
V4 -0.00275 -0.15649 -0.01254
Fe1 0.01074 0.00882 -0.00838
Fe2 -0.00001 0.01679 -0.00157
Fe3 -0.00220 -0.00027 -0.00279
Fe4 0.00542 -0.03080 -0.01556
Fe5 -0.00175 0.00038 -0.00715
Fe6 -0.01633 -0.00433 -0.01770
Fe7 0.00695 0.02214 0.01193
Fe8 0.00075 0.00222 -0.00576
Fe9 -0.00225 -0.02175 -0.01397
Fe10 0.00151 -0.00164 -0.00769
Te1 -0.00022 0.08688 0.07997
Te2 -0.00007 0.01121 -0.11342
Te3 -0.00053 -0.09145 -0.07553
Te4 0.00062 -0.00709 0.12020

strain xz +2%
stress 0.0164 -0.0625 -0.2618 -0.0024 0.7304 -0.0280
S1 0.18769 0.00320 0.01442
S2 -0.18483 0.00048 -0.02089
S3 -0.05149 -0.00853 -0.00295
S4 0.05137 -0.01932 0.00433
S5 -0.00958 0.00024 -0.00256
S6 0.00583 -0.03263 -0.00701
S7 -0.00224 -0.00297 -0.00068
S8 -0.00915 0.00896 0.00714
S9 0.18323 -0.00326 0.00512
S10 -0.18304 -0.00281 -0.00301
S11 -0.01356 0.01902 -0.00909
S12 0.02790 0.03766 0.02853
S13 0.00602 -0.01073 0.00645
S14 -0.00467 0.03823 0.00571
S15 0.00283 0.00248 -0.00440
S16 -0.00582 -0.00258 -0.01059
V1 -0.08381 0.00644 -0.00355
V2 0.08588 0.01318 0.00308
V3 -0.12671 -0.00795 -0.04763
V4 0.13373 -0.01460 0.07880
Fe1 0.00180 0.00416 -0.00634
Fe2 -0.02187 0.00301 -0.00377
Fe3 -0.00321 0.00342 0.00716
Fe4 0.02614 0.00101 0.00430
Fe5 0.00054 -0.00750 -0.00401
Fe6 -0.00542 -0.00869 0.05059
Fe7 -0.03033 -0.01935 -0.07498
Fe8 0.00183 -0.00098 -0.00002
Fe9 0.02078 -0.00526 -0.01662
Fe10 0.00042 0.00545 0.00363
Te1 -0.03140 0.05101 0.09779
Te2 0.03022 0.05177 -0.09748
Te3 0.03427 -0.05104 -0.09682
Te4 -0.03332 -0.05151 0.09532

strain xz -2%
stress -0.0684 -0.0766 -0.1845 0.0104 -0.8061 0.0236
S1 -0.18902 -0.00100 0.00638
S2 0.18901 -0.00221 -0.00536
S3 0.04350 -0.00020 -0.00181
S4 -0.04159 -0.00190 0.00598
S5 0.01568 0.00346 0.01211
S6 -0.01849 0.02714 -0.01134
S7 0.00387 -0.00310 0.00181
S8 0.00861 0.00905 -0.00367
S9 -0.18370 0.00386 -0.00108
S10 0.18348 0.00529 0.00088
S11 0.01096 -0.01360 0.00103
S12 -0.00390 -0.01430 0.00280
S13 -0.00025 0.01338 -0.01038
S14 0.00022 -0.02728 0.00928
S15 -0.00376 -0.00783 -0.00279
S16 -0.00412 0.01093 0.00274
V1 0.08449 0.00227 -0.00596
V2 -0.08242 0.00322 0.00321
V3 0.12429 0.00118 0.00865
V4 -0.12170 0.00273 -0.00073
Fe1 0.00340 -0.00239 0.02181
Fe2 0.01832 -0.00240 -0.01115
Fe3 0.00139 -0.00724 -0.00142
Fe4 -0.02324 -0.00725 -0.00781
Fe5 -0.00112 0.00237 0.00182
Fe6 -0.00157 -0.00062 -0.02320
Fe7 0.01893 -0.00344 0.01057
Fe8 -0.00050 0.00527 0.00060
Fe9 -0.03060 0.01110 -0.00070
Fe10 0.00021 -0.00558 -0.00230
Te1 0.03063 0.05013 0.09885
Te2 -0.03187 0.05100 -0.09892
Te3 -0.03389 -0.05116 -0.09985
Te4 0.03480 -0.05091 0.09996

strain xy +2%
stress -0.0490 -0.0892 -0.1549 0.0039 -0.0155 0.7509
S1 -0.07996 0.00069 0.00938
S2 -0.07619 -0.00295 -0.01047
S3 0.04351 0.00153 0.00963
S4 0.04832 0.00365 0.02122
S5 -0.03099 -0.02211 -0.01359
S6 0.00134 0.03393 -0.00431
S7 0.02539 -0.01718 -0.00043
S8 -0.03123 -0.02400 -0.01609
S9 -0.08116 -0.00402 0.00998
S10 -0.08136 0.00479 -0.00793
S11 0.03179 -0.00076 0.00621
S12 0.02415 -0.00279 -0.00131
S13 -0.02621 0.02364 -0.00224
S14 -0.00304 -0.04315 0.00148
S15 0.03446 0.02384 0.01184
S16 -0.02477 0.02041 -0.00028
V1 0.06487 0.00334 -0.01713
V2 0.06602 0.00351 -0.01025
V3 0.06265 -0.00085 0.01392
V4 0.06001 0.00299 0.03877
Fe1 -0.00207 -0.00556 0.00471
Fe2 -0.00181 0.00234 -0.01420
Fe3 0.00048 -0.00165 0.00282
Fe4 -0.00632 0.00498 0.00284
Fe5 -0.00017 -0.00045 0.00078
Fe6 -0.00773 0.00680 -0.01025
Fe7 -0.00080 -0.00552 -0.01195
Fe8 0.00044 0.00038 0.00144
Fe9 -0.00992 -0.00432 -0.01282
Fe10 0.00020 -0.00091 0.00018
Te1 0.00681 0.05011 0.08575
Te2 0.00652 0.04966 -0.08658
Te3 -0.00704 -0.04990 -0.08537
Te4 -0.00620 -0.05050 0.08425

strain xy -2%
stress -0.0448 -0.0979 -0.1460 0.0105 0.0246 -0.7538
S1 0.07769 -0.00154 0.00992
S2 0.07973 0.00014 -0.00845
S3 -0.04858 0.00207 -0.01374
S4 -0.04554 -0.00438 -0.01396
S5 0.02487 0.02174 0.00750
S6 -0.00550 -0.02750 0.00496
S7 -0.03872 0.02525 0.00039
S8 0.02369 0.02231 0.00368
S9 0.08083 0.00326 0.00804
S10 0.08083 -0.00338 -0.00582
S11 -0.02318 -0.00571 0.00625
S12 -0.02774 -0.00294 -0.00286
S13 0.03513 -0.02696 0.00304
S14 -0.00167 0.04922 0.00136
S15 -0.02499 -0.01487 -0.00219
S16 0.03549 -0.02678 -0.00316
V1 -0.06409 0.00447 0.00771
V2 -0.06302 0.00932 0.01597
V3 -0.05817 -0.00003 -0.02567
V4 -0.06067 -0.00767 -0.01548
Fe1 0.00789 0.00806 0.00959
Fe2 -0.00509 -0.00007 0.00759
Fe3 -0.00163 -0.00119 0.00086
Fe4 0.00908 -0.00963 -0.01174
Fe5 -0.00011 -0.00143 -0.00223
Fe6 -0.00090 -0.01264 0.00705
Fe7 0.00945 -0.00710 0.00981
Fe8 0.00113 0.00093 -0.00147
Fe9 0.00450 0.00888 0.00547
Fe10 -0.00017 -0.00107 -0.00324
Te1 -0.00753 0.04910 0.08683
Te2 -0.00807 0.05054 -0.08570
Te3 0.00746 -0.05042 -0.08578
Te4 0.00760 -0.04998 0.08548
```

### The relaxed cell again

These runs are in a newer build than the modes, so the relaxed cell was calculated again in it, without a new relaxation, and no difference mixes builds. It returned this stress in GPa, positive in tension:

```
-0.1011  -0.0006   0.0041
-0.0006  -0.1117   0.0027
 0.0041   0.0027  -0.0041
```

The largest force on an atom is 9.7 meV/Å. Its displaced cells returned these forces in eV/Å, with the shifts in Å:

```
at rest
S1 -0.00013 -0.00421 0.00240
S2 0.00066 -0.00475 -0.00189
S3 -0.00322 0.00119 -0.00059
S4 0.00181 -0.00051 0.00250
S5 -0.00576 -0.00294 -0.00084
S6 0.00080 0.00149 0.00033
S7 -0.00773 0.00577 0.00054
S8 -0.00497 -0.00361 -0.00395
S9 0.00045 0.00105 -0.00065
S10 -0.00041 0.00180 0.00124
S11 0.00380 0.00248 0.00114
S12 -0.00290 0.00179 0.00052
S13 0.00542 -0.00451 0.00019
S14 -0.00125 0.00177 0.00065
S15 0.00664 0.00630 0.00251
S16 0.00631 -0.00439 -0.00176
V1 0.00054 0.00329 0.00216
V2 0.00057 0.00480 -0.00206
V3 0.00087 0.00099 -0.00390
V4 0.00079 0.00084 0.00707
Fe1 0.00266 -0.00155 0.00436
Fe2 -0.00310 -0.00177 -0.00119
Fe3 -0.00061 -0.00071 0.00171
Fe4 0.00148 -0.00036 -0.00393
Fe5 -0.00015 -0.00069 -0.00116
Fe6 -0.00287 -0.00096 0.00186
Fe7 0.00257 -0.00267 -0.00119
Fe8 0.00070 0.00026 -0.00027
Fe9 -0.00245 0.00139 -0.00385
Fe10 0.00013 -0.00097 -0.00133
Te1 -0.00020 0.00119 -0.00005
Te2 -0.00006 0.00127 0.00015
Te3 -0.00017 -0.00141 -0.00124
Te4 -0.00023 -0.00163 0.00055

S1 moved by 0.01500 0.00000 0.00000
S1 -0.11257 -0.00301 0.00052
S2 0.00069 -0.00476 -0.00186
S3 0.00395 0.00193 -0.00009
S4 0.00179 -0.00052 0.00244
S5 -0.00575 -0.00311 -0.00085
S6 0.00079 0.00149 0.00028
S7 -0.00774 0.00579 0.00047
S8 -0.00497 -0.00361 -0.00400
S9 0.00141 0.00052 -0.00088
S10 -0.00046 0.00182 0.00131
S11 0.00584 0.00296 0.00080
S12 -0.00290 0.00179 0.00049
S13 0.00559 -0.00459 0.00016
S14 -0.00125 0.00178 0.00061
S15 0.00666 0.00631 0.00248
S16 0.00630 -0.00439 -0.00180
V1 0.01753 0.00258 0.00165
V2 0.00060 0.00480 -0.00210
V3 0.08571 0.00001 -0.00106
V4 0.00079 0.00083 0.00708
Fe1 0.00243 -0.00191 0.00449
Fe2 -0.00311 -0.00179 -0.00112
Fe3 -0.00063 -0.00070 0.00176
Fe4 0.00148 -0.00037 -0.00389
Fe5 -0.00014 -0.00070 -0.00112
Fe6 -0.00306 -0.00063 0.00106
Fe7 0.00258 -0.00267 -0.00114
Fe8 0.00068 0.00024 -0.00021
Fe9 -0.00245 0.00139 -0.00381
Fe10 0.00012 -0.00096 -0.00128
Te1 -0.00065 0.00151 -0.00007
Te2 0.00070 0.00122 0.00024
Te3 0.00032 -0.00140 -0.00125
Te4 -0.00027 -0.00187 0.00070

S1 moved by -0.01500 0.00000 0.00000
S1 0.11241 -0.00240 0.00080
S2 0.00063 -0.00474 -0.00193
S3 -0.01038 0.00043 -0.00111
S4 0.00182 -0.00049 0.00257
S5 -0.00577 -0.00276 -0.00078
S6 0.00080 0.00148 0.00039
S7 -0.00771 0.00576 0.00063
S8 -0.00497 -0.00362 -0.00388
S9 -0.00051 0.00155 -0.00058
S10 -0.00035 0.00177 0.00116
S11 0.00180 0.00185 0.00144
S12 -0.00289 0.00180 0.00056
S13 0.00527 -0.00446 0.00026
S14 -0.00125 0.00176 0.00072
S15 0.00663 0.00629 0.00255
S16 0.00631 -0.00439 -0.00170
V1 -0.01649 0.00419 0.00263
V2 0.00055 0.00480 -0.00203
V3 -0.08409 -0.00101 -0.00320
V4 0.00080 0.00084 0.00705
Fe1 0.00291 -0.00115 0.00430
Fe2 -0.00309 -0.00175 -0.00127
Fe3 -0.00059 -0.00072 0.00162
Fe4 0.00149 -0.00036 -0.00400
Fe5 -0.00016 -0.00068 -0.00122
Fe6 -0.00268 -0.00134 0.00271
Fe7 0.00255 -0.00267 -0.00126
Fe8 0.00073 0.00028 -0.00033
Fe9 -0.00246 0.00139 -0.00392
Fe10 0.00014 -0.00099 -0.00139
Te1 0.00026 0.00090 0.00000
Te2 -0.00082 0.00130 0.00003
Te3 -0.00065 -0.00142 -0.00123
Te4 -0.00020 -0.00142 0.00041

S1 moved by -0.00001 0.01500 0.00001
S1 -0.00036 -0.14209 0.01621
S2 0.00067 -0.00486 -0.00188
S3 -0.00344 0.00243 0.00453
S4 0.00179 -0.00063 0.00181
S5 -0.00576 -0.00318 -0.00087
S6 0.00078 0.00154 -0.00029
S7 -0.00773 0.00588 -0.00004
S8 -0.00498 -0.00363 -0.00459
S9 0.00040 0.01972 -0.00008
S10 -0.00041 0.00226 0.00146
S11 0.00380 0.00858 -0.00664
S12 -0.00293 0.00177 0.00005
S13 0.00558 -0.00392 -0.00134
S14 -0.00124 0.00185 0.00002
S15 0.00665 0.00618 0.00192
S16 0.00632 -0.00439 -0.00239
V1 0.00059 0.05308 0.02799
V2 0.00058 0.00487 -0.00185
V3 0.00087 0.06139 -0.03961
V4 0.00078 0.00080 0.00733
Fe1 0.00243 -0.00339 0.00431
Fe2 -0.00317 -0.00193 -0.00045
Fe3 -0.00050 -0.00102 0.00231
Fe4 0.00140 -0.00040 -0.00331
Fe5 -0.00006 -0.00067 -0.00055
Fe6 -0.00239 0.00078 0.00215
Fe7 0.00268 -0.00264 -0.00057
Fe8 0.00063 0.00039 0.00021
Fe9 -0.00236 0.00136 -0.00323
Fe10 0.00004 -0.00092 -0.00068
Te1 -0.00017 -0.00006 -0.00066
Te2 -0.00011 0.00174 -0.00053
Te3 -0.00009 -0.00114 -0.00121
Te4 -0.00029 0.00027 0.00048

S1 moved by 0.00001 -0.01500 -0.00001
S1 0.00010 0.13146 -0.01510
S2 0.00066 -0.00464 -0.00190
S3 -0.00302 -0.00009 -0.00572
S4 0.00182 -0.00038 0.00318
S5 -0.00575 -0.00270 -0.00080
S6 0.00081 0.00144 0.00095
S7 -0.00772 0.00566 0.00114
S8 -0.00497 -0.00360 -0.00331
S9 0.00050 -0.01778 -0.00094
S10 -0.00040 0.00133 0.00102
S11 0.00379 -0.00354 0.00905
S12 -0.00287 0.00181 0.00099
S13 0.00528 -0.00513 0.00171
S14 -0.00126 0.00169 0.00129
S15 0.00664 0.00642 0.00310
S16 0.00630 -0.00440 -0.00113
V1 0.00049 -0.04363 -0.02185
V2 0.00056 0.00473 -0.00226
V3 0.00087 -0.05991 0.03330
V4 0.00080 0.00088 0.00680
Fe1 0.00288 0.00033 0.00448
Fe2 -0.00303 -0.00162 -0.00192
Fe3 -0.00072 -0.00041 0.00109
Fe4 0.00155 -0.00032 -0.00457
Fe5 -0.00025 -0.00070 -0.00177
Fe6 -0.00334 -0.00273 0.00154
Fe7 0.00246 -0.00270 -0.00181
Fe8 0.00077 0.00014 -0.00076
Fe9 -0.00254 0.00143 -0.00448
Fe10 0.00022 -0.00102 -0.00198
Te1 -0.00022 0.00238 0.00058
Te2 -0.00001 0.00079 0.00081
Te3 -0.00024 -0.00167 -0.00126
Te4 -0.00017 -0.00350 0.00055

S1 moved by -0.00005 -0.00107 0.01496
S1 0.00009 0.02164 -0.11624
S2 0.00066 -0.00475 -0.00105
S3 -0.00303 0.00969 0.00780
S4 0.00174 -0.00077 0.00243
S5 -0.00598 -0.00344 0.00003
S6 0.00076 0.00152 0.00052
S7 -0.00766 0.00584 0.00086
S8 -0.00497 -0.00361 -0.00362
S9 0.00030 -0.00671 -0.00792
S10 -0.00039 0.00195 0.00303
S11 0.00423 -0.00406 0.01057
S12 -0.00290 0.00170 0.00089
S13 0.00593 -0.00465 0.00081
S14 -0.00119 0.00187 0.00093
S15 0.00682 0.00635 0.00252
S16 0.00633 -0.00437 -0.00156
V1 0.00059 0.03082 0.03233
V2 0.00056 0.00476 -0.00273
V3 -0.00049 -0.04801 0.06616
V4 0.00077 0.00097 0.00644
Fe1 0.00283 0.00009 0.00508
Fe2 -0.00307 -0.00193 -0.00125
Fe3 -0.00074 -0.00064 0.00128
Fe4 0.00153 -0.00037 -0.00416
Fe5 -0.00019 -0.00059 -0.00144
Fe6 -0.00314 -0.00064 0.00362
Fe7 0.00259 -0.00257 -0.00122
Fe8 0.00078 0.00025 0.00003
Fe9 -0.00249 0.00141 -0.00408
Fe10 0.00016 -0.00109 -0.00158
Te1 -0.00018 0.00153 0.00123
Te2 0.00005 -0.00071 0.00046
Te3 -0.00010 0.00036 -0.00192
Te4 -0.00021 -0.00181 0.00177

S1 moved by 0.00005 0.00107 -0.01496
S1 -0.00037 -0.02933 0.12012
S2 0.00066 -0.00474 -0.00277
S3 -0.00340 -0.00726 -0.00883
S4 0.00188 -0.00023 0.00257
S5 -0.00551 -0.00244 -0.00165
S6 0.00083 0.00146 0.00014
S7 -0.00778 0.00571 0.00023
S8 -0.00497 -0.00362 -0.00428
S9 0.00061 0.00884 0.00660
S10 -0.00042 0.00162 -0.00060
S11 0.00335 0.00891 -0.00822
S12 -0.00290 0.00189 0.00014
S13 0.00493 -0.00436 -0.00042
S14 -0.00132 0.00167 0.00038
S15 0.00647 0.00625 0.00248
S16 0.00628 -0.00441 -0.00196
V1 0.00047 -0.02334 -0.02777
V2 0.00058 0.00484 -0.00137
V3 0.00223 0.04841 -0.07341
V4 0.00082 0.00071 0.00771
Fe1 0.00250 -0.00319 0.00365
Fe2 -0.00313 -0.00160 -0.00113
Fe3 -0.00048 -0.00079 0.00214
Fe4 0.00143 -0.00035 -0.00371
Fe5 -0.00011 -0.00078 -0.00088
Fe6 -0.00261 -0.00131 0.00013
Fe7 0.00255 -0.00277 -0.00117
Fe8 0.00062 0.00028 -0.00055
Fe9 -0.00242 0.00137 -0.00362
Fe10 0.00010 -0.00086 -0.00108
Te1 -0.00022 0.00084 -0.00133
Te2 -0.00017 0.00325 -0.00026
Te3 -0.00024 -0.00319 -0.00062
Te4 -0.00025 -0.00144 -0.00065

S2 moved by 0.01500 0.00000 0.00000
S1 -0.00010 -0.00421 0.00240
S2 -0.11167 -0.00285 0.00001
S3 -0.00323 0.00119 -0.00064
S4 0.00897 -0.00128 0.00306
S5 -0.00576 -0.00294 -0.00090
S6 0.00082 0.00160 0.00028
S7 -0.00773 0.00577 0.00048
S8 -0.00495 -0.00360 -0.00403
S9 0.00041 0.00103 -0.00065
S10 0.00058 0.00216 0.00118
S11 0.00379 0.00247 0.00109
S12 -0.00089 0.00120 0.00032
S13 0.00542 -0.00451 0.00013
S14 -0.00114 0.00171 0.00060
S15 0.00664 0.00630 0.00245
S16 0.00628 -0.00441 -0.00181
V1 0.00056 0.00330 0.00215
V2 0.01762 0.00560 -0.00246
V3 0.00087 0.00100 -0.00386
V4 0.08550 -0.00113 0.00631
Fe1 0.00265 -0.00154 0.00442
Fe2 -0.00341 -0.00136 -0.00116
Fe3 -0.00060 -0.00072 0.00176
Fe4 0.00149 -0.00034 -0.00386
Fe5 -0.00014 -0.00068 -0.00110
Fe6 -0.00286 -0.00095 0.00192
Fe7 0.00235 -0.00290 -0.00223
Fe8 0.00069 0.00025 -0.00021
Fe9 -0.00241 0.00141 -0.00378
Fe10 0.00012 -0.00097 -0.00128
Te1 0.00056 0.00120 -0.00004
Te2 -0.00052 0.00117 0.00013
Te3 -0.00021 -0.00135 -0.00123
Te4 0.00028 -0.00162 0.00053

S2 moved by -0.01500 0.00000 0.00000
S1 -0.00015 -0.00422 0.00240
S2 0.11288 -0.00365 -0.00034
S3 -0.00321 0.00119 -0.00056
S4 -0.00535 0.00024 0.00198
S5 -0.00576 -0.00294 -0.00081
S6 0.00080 0.00137 0.00037
S7 -0.00773 0.00577 0.00058
S8 -0.00499 -0.00364 -0.00391
S9 0.00050 0.00107 -0.00064
S10 -0.00139 0.00141 0.00145
S11 0.00381 0.00247 0.00117
S12 -0.00494 0.00226 0.00076
S13 0.00542 -0.00451 0.00023
S14 -0.00138 0.00178 0.00065
S15 0.00664 0.00630 0.00255
S16 0.00633 -0.00437 -0.00173
V1 0.00052 0.00329 0.00217
V2 -0.01643 0.00417 -0.00163
V3 0.00087 0.00099 -0.00392
V4 -0.08381 -0.00014 0.00436
Fe1 0.00267 -0.00155 0.00431
Fe2 -0.00280 -0.00214 -0.00130
Fe3 -0.00061 -0.00071 0.00167
Fe4 0.00146 -0.00036 -0.00399
Fe5 -0.00015 -0.00070 -0.00120
Fe6 -0.00288 -0.00096 0.00183
Fe7 0.00276 -0.00247 -0.00027
Fe8 0.00071 0.00026 -0.00031
Fe9 -0.00249 0.00134 -0.00391
Fe10 0.00013 -0.00097 -0.00136
Te1 -0.00095 0.00116 -0.00003
Te2 0.00039 0.00140 0.00014
Te3 -0.00012 -0.00151 -0.00127
Te4 -0.00074 -0.00162 0.00057

S2 moved by -0.00001 0.01500 0.00001
S1 -0.00013 -0.00432 0.00239
S2 0.00112 -0.14269 -0.01589
S3 -0.00322 0.00107 0.00007
S4 0.00207 0.00085 -0.00255
S5 -0.00576 -0.00293 -0.00025
S6 0.00085 0.00111 0.00025
S7 -0.00774 0.00575 0.00117
S8 -0.00498 -0.00352 -0.00321
S9 0.00047 0.00153 -0.00088
S10 -0.00034 0.02060 0.00086
S11 0.00383 0.00247 0.00160
S12 -0.00281 0.00799 0.00826
S13 0.00541 -0.00449 0.00082
S14 -0.00140 0.00206 0.00220
S15 0.00664 0.00632 0.00315
S16 0.00628 -0.00448 -0.00122
V1 0.00053 0.00334 0.00197
V2 0.00048 0.05461 -0.02810
V3 0.00087 0.00095 -0.00419
V4 0.00057 0.06106 0.04307
Fe1 0.00274 -0.00170 0.00363
Fe2 -0.00289 -0.00356 -0.00108
Fe3 -0.00070 -0.00067 0.00109
Fe4 0.00150 -0.00059 -0.00444
Fe5 -0.00025 -0.00076 -0.00180
Fe6 -0.00297 -0.00092 0.00129
Fe7 0.00200 -0.00100 -0.00149
Fe8 0.00079 0.00028 -0.00090
Fe9 -0.00254 0.00180 -0.00455
Fe10 0.00022 -0.00097 -0.00195
Te1 -0.00020 0.00168 0.00063
Te2 -0.00005 0.00003 0.00076
Te3 -0.00016 0.00048 -0.00122
Te4 -0.00024 -0.00137 0.00052

S2 moved by 0.00001 -0.01500 -0.00001
S1 -0.00012 -0.00411 0.00241
S2 0.00019 0.13095 0.01578
S3 -0.00322 0.00131 -0.00125
S4 0.00157 -0.00189 0.00758
S5 -0.00576 -0.00295 -0.00144
S6 0.00075 0.00185 0.00040
S7 -0.00772 0.00579 -0.00009
S8 -0.00496 -0.00371 -0.00471
S9 0.00043 0.00058 -0.00041
S10 -0.00047 -0.01716 0.00136
S11 0.00377 0.00248 0.00067
S12 -0.00299 -0.00430 -0.00736
S13 0.00544 -0.00453 -0.00045
S14 -0.00111 0.00144 -0.00090
S15 0.00665 0.00628 0.00187
S16 0.00633 -0.00430 -0.00230
V1 0.00055 0.00325 0.00233
V2 0.00067 -0.04215 0.02211
V3 0.00086 0.00103 -0.00360
V4 0.00101 -0.05987 -0.03036
Fe1 0.00257 -0.00140 0.00509
Fe2 -0.00330 0.00005 -0.00136
Fe3 -0.00051 -0.00076 0.00232
Fe4 0.00145 -0.00012 -0.00342
Fe5 -0.00005 -0.00062 -0.00051
Fe6 -0.00278 -0.00099 0.00244
Fe7 0.00311 -0.00437 -0.00090
Fe8 0.00061 0.00023 0.00037
Fe9 -0.00237 0.00097 -0.00315
Fe10 0.00003 -0.00098 -0.00070
Te1 -0.00019 0.00070 -0.00070
Te2 -0.00007 0.00245 -0.00048
Te3 -0.00017 -0.00328 -0.00120
Te4 -0.00022 -0.00187 0.00058

S2 moved by -0.00005 -0.00107 0.01496
S1 -0.00009 -0.00419 0.00327
S2 0.00119 -0.01086 -0.11726
S3 -0.00327 0.00149 -0.00071
S4 0.00185 -0.00928 0.01079
S5 -0.00575 -0.00295 -0.00067
S6 0.00017 0.00237 0.00034
S7 -0.00772 0.00575 0.00071
S8 -0.00502 -0.00348 -0.00369
S9 0.00042 0.00075 0.00121
S10 -0.00053 0.00687 -0.00577
S11 0.00379 0.00254 0.00148
S12 -0.00250 0.00710 0.00853
S13 0.00549 -0.00456 0.00033
S14 -0.00068 0.00242 0.00139
S15 0.00666 0.00631 0.00266
S16 0.00631 -0.00452 -0.00156
V1 0.00054 0.00336 0.00148
V2 0.00064 -0.02793 0.03122
V3 0.00084 0.00084 -0.00438
V4 -0.00073 0.03936 0.07062
Fe1 0.00267 -0.00136 0.00438
Fe2 -0.00297 -0.00312 -0.00025
Fe3 -0.00064 -0.00072 0.00153
Fe4 0.00166 -0.00085 -0.00389
Fe5 -0.00017 -0.00072 -0.00134
Fe6 -0.00290 -0.00111 0.00178
Fe7 0.00296 -0.00381 0.00216
Fe8 0.00072 0.00029 -0.00043
Fe9 -0.00243 0.00181 -0.00395
Fe10 0.00016 -0.00098 -0.00146
Te1 -0.00022 0.00313 0.00028
Te2 -0.00004 0.00110 0.00127
Te3 -0.00016 -0.00155 -0.00002
Te4 -0.00024 -0.00345 -0.00005

S2 moved by 0.00005 0.00107 -0.01496
S1 -0.00016 -0.00423 0.00155
S2 0.00016 0.00104 0.11425
S3 -0.00317 0.00090 -0.00048
S4 0.00177 0.00831 -0.00594
S5 -0.00577 -0.00293 -0.00101
S6 0.00144 0.00058 0.00030
S7 -0.00773 0.00580 0.00038
S8 -0.00492 -0.00375 -0.00422
S9 0.00048 0.00133 -0.00246
S10 -0.00029 -0.00332 0.00828
S11 0.00381 0.00241 0.00080
S12 -0.00323 -0.00350 -0.00745
S13 0.00536 -0.00447 0.00005
S14 -0.00186 0.00110 -0.00010
S15 0.00663 0.00629 0.00236
S16 0.00631 -0.00425 -0.00196
V1 0.00054 0.00323 0.00280
V2 0.00054 0.03900 -0.03593
V3 0.00089 0.00115 -0.00342
V4 0.00234 -0.03878 -0.05642
Fe1 0.00265 -0.00173 0.00434
Fe2 -0.00323 -0.00045 -0.00217
Fe3 -0.00058 -0.00071 0.00188
Fe4 0.00129 0.00014 -0.00399
Fe5 -0.00013 -0.00066 -0.00098
Fe6 -0.00284 -0.00080 0.00195
Fe7 0.00209 -0.00151 -0.00480
Fe8 0.00068 0.00022 -0.00011
Fe9 -0.00249 0.00094 -0.00377
Fe10 0.00010 -0.00096 -0.00120
Te1 -0.00018 -0.00075 -0.00029
Te2 -0.00008 0.00143 -0.00098
Te3 -0.00017 -0.00126 -0.00247
Te4 -0.00023 0.00020 0.00121

S3 moved by 0.01500 0.00000 0.00000
S1 0.00705 -0.00441 0.00256
S2 0.00065 -0.00476 -0.00193
S3 -0.10095 0.00270 -0.00315
S4 0.00182 -0.00049 0.00245
S5 0.00148 -0.00151 -0.00041
S6 0.00079 0.00148 0.00027
S7 -0.00765 0.00562 0.00038
S8 -0.00497 -0.00358 -0.00410
S9 0.00089 0.00137 -0.00143
S10 -0.00041 0.00180 0.00115
S11 0.01294 0.00149 0.00233
S12 -0.00290 0.00181 0.00046
S13 0.00253 -0.00382 0.00085
S14 -0.00127 0.00175 0.00056
S15 0.00636 0.00632 0.00263
S16 0.00628 -0.00440 -0.00178
V1 0.03664 0.00215 0.00421
V2 0.00057 0.00480 -0.00203
V3 0.00977 0.00131 -0.00404
V4 0.00080 0.00082 0.00715
Fe1 0.03228 -0.00132 0.00409
Fe2 -0.00311 -0.00178 -0.00110
Fe3 -0.00032 -0.00073 0.00204
Fe4 0.00146 -0.00039 -0.00386
Fe5 -0.00012 -0.00077 -0.00102
Fe6 -0.00002 -0.00267 0.00050
Fe7 0.00257 -0.00267 -0.00116
Fe8 -0.00019 -0.00004 -0.00016
Fe9 -0.00244 0.00141 -0.00377
Fe10 0.00010 -0.00089 -0.00129
Te1 -0.00025 0.00132 0.00008
Te2 -0.00002 0.00131 0.00011
Te3 -0.00011 -0.00144 -0.00128
Te4 -0.00025 -0.00179 0.00073

S3 moved by -0.01500 0.00000 0.00000
S1 -0.00728 -0.00399 0.00217
S2 0.00067 -0.00475 -0.00184
S3 0.09443 -0.00252 0.00231
S4 0.00180 -0.00054 0.00249
S5 -0.01296 -0.00444 -0.00122
S6 0.00080 0.00149 0.00034
S7 -0.00780 0.00592 0.00066
S8 -0.00497 -0.00364 -0.00386
S9 -0.00004 0.00076 0.00030
S10 -0.00040 0.00182 0.00137
S11 -0.00535 0.00346 -0.00011
S12 -0.00290 0.00178 0.00054
S13 0.00828 -0.00522 -0.00059
S14 -0.00123 0.00179 0.00070
S15 0.00693 0.00627 0.00234
S16 0.00634 -0.00439 -0.00179
V1 -0.03550 0.00564 -0.00192
V2 0.00058 0.00481 -0.00210
V3 -0.00800 0.00047 -0.00377
V4 0.00079 0.00085 0.00701
Fe1 -0.02696 -0.00049 0.00640
Fe2 -0.00309 -0.00178 -0.00120
Fe3 -0.00088 -0.00072 0.00142
Fe4 0.00149 -0.00034 -0.00395
Fe5 -0.00018 -0.00060 -0.00124
Fe6 -0.00572 0.00073 0.00323
Fe7 0.00258 -0.00267 -0.00116
Fe8 0.00158 0.00055 -0.00034
Fe9 -0.00246 0.00137 -0.00389
Fe10 0.00015 -0.00105 -0.00131
Te1 -0.00015 0.00101 -0.00025
Te2 -0.00010 0.00121 0.00020
Te3 -0.00022 -0.00137 -0.00119
Te4 -0.00021 -0.00141 0.00028

S3 moved by -0.00001 0.01500 0.00001
S1 0.00061 -0.00294 0.01099
S2 0.00066 -0.00487 -0.00161
S3 -0.00057 -0.11840 0.00757
S4 0.00177 -0.00061 0.00189
S5 -0.00572 -0.00277 -0.01167
S6 0.00075 0.00153 -0.00025
S7 -0.00776 0.00516 -0.00041
S8 -0.00497 -0.00353 -0.00454
S9 -0.00036 0.00677 -0.00750
S10 -0.00042 0.00217 0.00208
S11 0.00364 0.03913 -0.00036
S12 -0.00293 0.00177 0.00010
S13 0.00697 0.00045 0.00819
S14 -0.00122 0.00186 0.00009
S15 0.00656 0.00689 0.00279
S16 0.00631 -0.00453 -0.00241
V1 -0.00014 0.03490 -0.01607
V2 0.00060 0.00476 -0.00261
V3 0.00063 0.00574 0.00554
V4 0.00077 0.00076 0.00719
Fe1 0.00219 0.01748 0.02110
Fe2 -0.00317 -0.00197 -0.00038
Fe3 -0.00093 0.00126 0.00121
Fe4 0.00141 -0.00039 -0.00341
Fe5 -0.00010 -0.00089 -0.00058
Fe6 -0.00479 0.01565 -0.01042
Fe7 0.00270 -0.00266 -0.00053
Fe8 0.00052 -0.00264 0.00064
Fe9 -0.00236 0.00135 -0.00328
Fe10 0.00003 -0.00077 -0.00060
Te1 -0.00019 0.00081 -0.00148
Te2 -0.00005 0.00101 0.00038
Te3 -0.00016 -0.00105 -0.00136
Te4 -0.00026 -0.00143 -0.00025

S3 moved by 0.00001 -0.01500 -0.00001
S1 -0.00089 -0.00546 -0.00620
S2 0.00066 -0.00463 -0.00218
S3 -0.00592 0.12211 -0.00901
S4 0.00185 -0.00040 0.00311
S5 -0.00572 -0.00307 0.01010
S6 0.00084 0.00144 0.00092
S7 -0.00768 0.00640 0.00151
S8 -0.00498 -0.00370 -0.00335
S9 0.00127 -0.00477 0.00606
S10 -0.00039 0.00142 0.00038
S11 0.00384 -0.03425 0.00254
S12 -0.00286 0.00182 0.00094
S13 0.00394 -0.00947 -0.00772
S14 -0.00128 0.00168 0.00123
S15 0.00674 0.00572 0.00221
S16 0.00630 -0.00425 -0.00110
V1 0.00115 -0.02808 0.01980
V2 0.00054 0.00484 -0.00149
V3 0.00117 -0.00436 -0.01425
V4 0.00081 0.00092 0.00695
Fe1 0.00320 -0.02044 -0.01180
Fe2 -0.00303 -0.00157 -0.00201
Fe3 -0.00029 -0.00271 0.00220
Fe4 0.00155 -0.00034 -0.00447
Fe5 -0.00020 -0.00048 -0.00175
Fe6 -0.00094 -0.01857 0.01532
Fe7 0.00244 -0.00268 -0.00185
Fe8 0.00088 0.00318 -0.00115
Fe9 -0.00255 0.00143 -0.00444
Fe10 0.00023 -0.00119 -0.00207
Te1 -0.00020 0.00157 0.00142
Te2 -0.00007 0.00152 -0.00010
Te3 -0.00017 -0.00178 -0.00112
Te4 -0.00021 -0.00184 0.00138

S3 moved by -0.00005 -0.00107 0.01496
S1 0.00031 0.00079 0.01036
S2 0.00062 -0.00408 -0.00198
S3 -0.00571 0.01765 -0.11719
S4 0.00188 0.00006 0.00712
S5 -0.00614 -0.01281 0.01666
S6 0.00090 0.00111 0.00500
S7 -0.00770 0.00640 0.00504
S8 -0.00487 -0.00362 0.00073
S9 -0.00003 -0.00488 0.00859
S10 -0.00035 -0.00023 0.00003
S11 0.00311 -0.00023 -0.01216
S12 -0.00267 0.00172 0.00417
S13 0.00616 0.00393 0.00776
S14 -0.00126 0.00118 0.00551
S15 0.00669 0.00546 0.00757
S16 0.00632 -0.00441 0.00302
V1 0.00361 -0.01473 0.04094
V2 0.00043 0.00453 -0.00179
V3 0.00069 0.00330 0.01415
V4 0.00088 0.00146 0.00453
Fe1 0.00166 0.01213 0.02895
Fe2 -0.00255 -0.00069 -0.00688
Fe3 -0.00117 -0.00106 -0.00233
Fe4 0.00205 -0.00006 -0.00872
Fe5 -0.00090 -0.00112 -0.00600
Fe6 -0.00247 -0.01022 0.01229
Fe7 0.00178 -0.00273 -0.00578
Fe8 0.00167 0.00119 -0.00603
Fe9 -0.00310 0.00165 -0.00869
Fe10 0.00084 -0.00102 -0.00597
Te1 -0.00020 0.00183 0.00061
Te2 -0.00007 0.00109 0.00025
Te3 -0.00016 -0.00106 -0.00102
Te4 -0.00023 -0.00250 0.00128

S3 moved by 0.00005 0.00107 -0.01496
S1 -0.00056 -0.00925 -0.00577
S2 0.00070 -0.00542 -0.00181
S3 -0.00052 -0.01621 0.11657
S4 0.00173 -0.00107 -0.00214
S5 -0.00527 0.00683 -0.01806
S6 0.00069 0.00186 -0.00435
S7 -0.00774 0.00516 -0.00396
S8 -0.00507 -0.00361 -0.00865
S9 0.00090 0.00717 -0.01030
S10 -0.00047 0.00382 0.00243
S11 0.00449 0.00518 0.01463
S12 -0.00312 0.00187 -0.00315
S13 0.00460 -0.01271 -0.00736
S14 -0.00124 0.00236 -0.00420
S15 0.00658 0.00713 -0.00253
S16 0.00629 -0.00438 -0.00655
V1 -0.00254 0.02261 -0.03782
V2 0.00071 0.00507 -0.00233
V3 0.00107 -0.00192 -0.02182
V4 0.00070 0.00021 0.00962
Fe1 0.00352 -0.01439 -0.01970
Fe2 -0.00365 -0.00286 0.00452
Fe3 -0.00001 -0.00040 0.00575
Fe4 0.00091 -0.00067 0.00085
Fe5 0.00060 -0.00027 0.00369
Fe6 -0.00337 0.00745 -0.00840
Fe7 0.00336 -0.00261 0.00341
Fe8 -0.00027 -0.00065 0.00544
Fe9 -0.00180 0.00114 0.00099
Fe10 -0.00059 -0.00092 0.00333
Te1 -0.00020 0.00056 -0.00071
Te2 -0.00005 0.00144 0.00004
Te3 -0.00017 -0.00176 -0.00145
Te4 -0.00024 -0.00077 -0.00017

S4 moved by 0.01500 0.00000 0.00000
S1 -0.00014 -0.00424 0.00232
S2 0.00781 -0.00448 -0.00178
S3 -0.00321 0.00114 -0.00049
S4 -0.09686 -0.00337 -0.00179
S5 -0.00576 -0.00293 -0.00078
S6 0.00727 -0.00005 0.00088
S7 -0.00775 0.00578 0.00065
S8 -0.00524 -0.00366 -0.00381
S9 0.00046 0.00114 -0.00087
S10 -0.00010 0.00153 0.00000
S11 0.00381 0.00246 0.00118
S12 0.00617 0.00329 0.00189
S13 0.00540 -0.00451 0.00025
S14 -0.00440 0.00089 0.00115
S15 0.00663 0.00633 0.00256
S16 0.00643 -0.00448 -0.00177
V1 0.00052 0.00330 0.00224
V2 0.03725 0.00702 0.00248
V3 0.00088 0.00100 -0.00390
V4 0.00967 0.00063 0.00753
Fe1 0.00267 -0.00159 0.00425
Fe2 0.02725 -0.00139 -0.00189
Fe3 -0.00061 -0.00069 0.00165
Fe4 0.00137 -0.00054 -0.00370
Fe5 -0.00014 -0.00073 -0.00123
Fe6 -0.00288 -0.00094 0.00178
Fe7 0.00521 -0.00107 -0.00306
Fe8 0.00071 0.00024 -0.00034
Fe9 -0.00183 0.00135 -0.00400
Fe10 0.00009 -0.00090 -0.00139
Te1 -0.00016 0.00112 -0.00012
Te2 -0.00010 0.00100 0.00047
Te3 -0.00018 -0.00111 -0.00084
Te4 -0.00018 -0.00157 0.00049

S4 moved by -0.01500 0.00000 0.00000
S1 -0.00011 -0.00420 0.00246
S2 -0.00651 -0.00499 -0.00194
S3 -0.00323 0.00122 -0.00064
S4 0.10066 0.00013 0.00643
S5 -0.00575 -0.00295 -0.00085
S6 -0.00571 0.00286 -0.00028
S7 -0.00771 0.00576 0.00048
S8 -0.00470 -0.00357 -0.00405
S9 0.00045 0.00100 -0.00048
S10 -0.00064 0.00208 0.00230
S11 0.00379 0.00249 0.00113
S12 -0.01194 0.00032 -0.00076
S13 0.00544 -0.00452 0.00018
S14 0.00192 0.00262 0.00028
S15 0.00666 0.00627 0.00251
S16 0.00618 -0.00431 -0.00170
V1 0.00055 0.00329 0.00208
V2 -0.03618 0.00379 -0.00456
V3 0.00086 0.00098 -0.00392
V4 -0.00813 0.00083 0.00665
Fe1 0.00266 -0.00153 0.00440
Fe2 -0.03351 -0.00084 -0.00225
Fe3 -0.00061 -0.00073 0.00171
Fe4 0.00158 -0.00019 -0.00421
Fe5 -0.00017 -0.00065 -0.00114
Fe6 -0.00287 -0.00097 0.00190
Fe7 -0.00008 -0.00430 0.00064
Fe8 0.00070 0.00028 -0.00026
Fe9 -0.00308 0.00147 -0.00378
Fe10 0.00017 -0.00104 -0.00131
Te1 -0.00023 0.00124 0.00001
Te2 -0.00002 0.00148 -0.00009
Te3 -0.00015 -0.00165 -0.00154
Te4 -0.00029 -0.00167 0.00059

S4 moved by -0.00001 0.01500 0.00001
S1 -0.00014 -0.00434 0.00212
S2 -0.00008 -0.00337 -0.01061
S3 -0.00320 0.00109 -0.00004
S4 0.00015 -0.11983 -0.00627
S5 -0.00573 -0.00294 -0.00035
S6 0.00111 -0.00078 0.01076
S7 -0.00765 0.00590 0.00108
S8 -0.00473 -0.00456 -0.00371
S9 0.00048 0.00144 -0.00149
S10 0.00037 0.00751 0.00798
S11 0.00384 0.00247 0.00155
S12 -0.00289 0.03891 0.00234
S13 0.00541 -0.00446 0.00080
S14 -0.00309 0.00605 -0.00777
S15 0.00668 0.00618 0.00311
S16 0.00641 -0.00324 -0.00078
V1 0.00051 0.00323 0.00271
V2 0.00137 0.03665 0.01671
V3 0.00089 0.00094 -0.00409
V4 0.00111 0.00567 -0.00200
Fe1 0.00274 -0.00176 0.00358
Fe2 -0.00336 0.01717 -0.01727
Fe3 -0.00070 -0.00069 0.00110
Fe4 0.00154 0.00163 -0.00490
Fe5 -0.00023 -0.00065 -0.00176
Fe6 -0.00296 -0.00090 0.00131
Fe7 0.00406 0.01388 0.01087
Fe8 0.00078 0.00028 -0.00080
Fe9 -0.00222 0.00026 -0.00387
Fe10 0.00022 -0.00109 -0.00182
Te1 -0.00021 0.00093 -0.00031
Te2 -0.00006 0.00089 0.00160
Te3 -0.00017 -0.00123 -0.00045
Te4 -0.00023 -0.00126 0.00068

S4 moved by 0.00001 -0.01500 -0.00001
S1 -0.00011 -0.00409 0.00268
S2 0.00144 -0.00611 0.00683
S3 -0.00325 0.00129 -0.00116
S4 0.00353 0.12015 0.01152
S5 -0.00579 -0.00294 -0.00135
S6 0.00049 0.00381 -0.01010
S7 -0.00780 0.00565 0.00000
S8 -0.00520 -0.00268 -0.00422
S9 0.00043 0.00065 0.00021
S10 -0.00119 -0.00402 -0.00536
S11 0.00376 0.00248 0.00071
S12 -0.00280 -0.03538 -0.00122
S13 0.00544 -0.00456 -0.00043
S14 0.00054 -0.00257 0.00897
S15 0.00660 0.00641 0.00190
S16 0.00619 -0.00553 -0.00275
V1 0.00057 0.00336 0.00158
V2 -0.00014 -0.02686 -0.02026
V3 0.00085 0.00105 -0.00369
V4 0.00041 -0.00455 0.01712
Fe1 0.00258 -0.00133 0.00515
Fe2 -0.00294 -0.02057 0.01430
Fe3 -0.00051 -0.00074 0.00232
Fe4 0.00141 -0.00233 -0.00297
Fe5 -0.00007 -0.00073 -0.00054
Fe6 -0.00278 -0.00101 0.00243
Fe7 0.00101 -0.02023 -0.01449
Fe8 0.00062 0.00023 0.00027
Fe9 -0.00269 0.00248 -0.00386
Fe10 0.00003 -0.00085 -0.00082
Te1 -0.00019 0.00145 0.00022
Te2 -0.00006 0.00165 -0.00134
Te3 -0.00016 -0.00161 -0.00205
Te4 -0.00023 -0.00199 0.00042

S4 moved by -0.00005 -0.00107 0.01496
S1 -0.00019 -0.00489 0.00230
S2 0.00125 -0.00995 0.00687
S3 -0.00324 0.00059 0.00395
S4 -0.00194 -0.00130 -0.11282
S5 -0.00572 -0.00289 0.00365
S6 0.00175 0.00876 0.01858
S7 -0.00773 0.00594 0.00531
S8 -0.00474 -0.00403 -0.00035
S9 0.00055 0.00313 -0.00185
S10 -0.00099 0.00706 0.00922
S11 0.00404 0.00257 0.00475
S12 -0.00341 0.00053 -0.01261
S13 0.00535 -0.00433 0.00495
S14 -0.00048 -0.00696 0.00853
S15 0.00662 0.00621 0.00742
S16 0.00635 -0.00375 0.00366
V1 0.00042 0.00350 0.00234
V2 0.00387 0.01874 0.03498
V3 0.00095 0.00044 -0.00655
V4 0.00082 -0.00169 0.03024
Fe1 0.00330 -0.00260 -0.00125
Fe2 -0.00252 -0.01750 0.02433
Fe3 -0.00133 -0.00037 -0.00297
Fe4 0.00213 0.00291 -0.00924
Fe5 -0.00087 -0.00066 -0.00586
Fe6 -0.00361 -0.00083 -0.00248
Fe7 0.00122 0.00453 0.00306
Fe8 0.00139 0.00042 -0.00502
Fe9 -0.00346 -0.00153 -0.00785
Fe10 0.00085 -0.00155 -0.00642
Te1 -0.00021 0.00133 0.00006
Te2 -0.00006 0.00057 0.00078
Te3 -0.00014 -0.00042 -0.00044
Te4 -0.00025 -0.00198 0.00074

S4 moved by 0.00005 0.00107 -0.01496
S1 -0.00007 -0.00354 0.00250
S2 0.00010 0.00038 -0.01041
S3 -0.00320 0.00179 -0.00515
S4 0.00537 -0.00090 0.11751
S5 -0.00580 -0.00299 -0.00535
S6 -0.00044 -0.00569 -0.01849
S7 -0.00773 0.00559 -0.00424
S8 -0.00526 -0.00312 -0.00752
S9 0.00035 -0.00104 0.00058
S10 0.00024 -0.00337 -0.00632
S11 0.00356 0.00238 -0.00249
S12 -0.00213 0.00325 0.01367
S13 0.00550 -0.00470 -0.00460
S14 -0.00206 0.01099 -0.00717
S15 0.00667 0.00639 -0.00243
S16 0.00626 -0.00511 -0.00723
V1 0.00066 0.00309 0.00197
V2 -0.00273 -0.00789 -0.03826
V3 0.00078 0.00154 -0.00123
V4 0.00077 0.00230 -0.01582
Fe1 0.00202 -0.00049 0.00999
Fe2 -0.00359 0.01492 -0.02755
Fe3 0.00012 -0.00106 0.00640
Fe4 0.00085 -0.00380 0.00139
Fe5 0.00058 -0.00075 0.00356
Fe6 -0.00213 -0.00108 0.00623
Fe7 0.00408 -0.01054 -0.00557
Fe8 0.00000 0.00009 0.00450
Fe9 -0.00149 0.00442 0.00011
Fe10 -0.00060 -0.00038 0.00380
Te1 -0.00019 0.00104 -0.00015
Te2 -0.00006 0.00201 -0.00053
Te3 -0.00019 -0.00245 -0.00208
Te4 -0.00021 -0.00127 0.00036

S5 moved by 0.01500 0.00000 0.00000
S1 -0.00011 -0.00422 0.00218
S2 0.00066 -0.00475 -0.00188
S3 0.00400 0.00126 -0.00108
S4 0.00180 -0.00048 0.00254
S5 -0.08479 -0.00876 -0.00495
S6 0.00071 0.00148 0.00049
S7 -0.00155 0.00382 0.00038
S8 -0.00487 -0.00335 -0.00440
S9 0.00086 0.00110 -0.00050
S10 -0.00041 0.00180 0.00126
S11 0.00317 0.00200 0.00103
S12 -0.00290 0.00176 0.00053
S13 0.01566 -0.00315 0.00112
S14 -0.00128 0.00169 0.00054
S15 0.00400 0.00575 0.00491
S16 0.00592 -0.00456 -0.00135
V1 -0.00063 0.00286 0.00213
V2 0.00058 0.00480 -0.00209
V3 0.00120 0.00163 -0.00341
V4 0.00079 0.00084 0.00705
Fe1 0.00567 -0.00145 0.00514
Fe2 -0.00312 -0.00184 -0.00118
Fe3 0.00271 0.00046 0.00047
Fe4 0.00144 -0.00054 -0.00412
Fe5 0.00005 -0.00143 -0.00080
Fe6 0.02437 0.00229 0.00546
Fe7 0.00256 -0.00261 -0.00125
Fe8 0.02729 0.00275 -0.00262
Fe9 -0.00243 0.00158 -0.00380
Fe10 -0.00067 -0.00015 -0.00116
Te1 -0.00020 0.00114 -0.00007
Te2 -0.00006 0.00128 0.00016
Te3 -0.00016 -0.00142 -0.00121
Te4 -0.00023 -0.00158 0.00049

S5 moved by -0.01500 0.00000 0.00000
S1 -0.00014 -0.00421 0.00265
S2 0.00066 -0.00475 -0.00190
S3 -0.01044 0.00124 -0.00024
S4 0.00181 -0.00053 0.00245
S5 0.07348 0.00486 0.00328
S6 0.00088 0.00150 0.00016
S7 -0.01386 0.00764 0.00073
S8 -0.00507 -0.00386 -0.00351
S9 0.00005 0.00101 -0.00078
S10 -0.00041 0.00179 0.00122
S11 0.00439 0.00311 0.00126
S12 -0.00290 0.00182 0.00050
S13 -0.00471 -0.00583 -0.00066
S14 -0.00122 0.00185 0.00077
S15 0.00904 0.00676 0.00009
S16 0.00669 -0.00424 -0.00215
V1 0.00170 0.00371 0.00217
V2 0.00057 0.00480 -0.00204
V3 0.00051 0.00038 -0.00455
V4 0.00079 0.00083 0.00709
Fe1 -0.00033 -0.00167 0.00357
Fe2 -0.00308 -0.00171 -0.00119
Fe3 -0.00388 -0.00181 0.00295
Fe4 0.00152 -0.00019 -0.00375
Fe5 -0.00034 0.00002 -0.00155
Fe6 -0.03027 -0.00543 -0.00328
Fe7 0.00258 -0.00274 -0.00113
Fe8 -0.02581 -0.00327 0.00379
Fe9 -0.00247 0.00121 -0.00391
Fe10 0.00092 -0.00169 -0.00148
Te1 -0.00020 0.00124 -0.00004
Te2 -0.00006 0.00126 0.00014
Te3 -0.00017 -0.00141 -0.00126
Te4 -0.00023 -0.00168 0.00059

S5 moved by -0.00001 0.01500 0.00001
S1 -0.00030 -0.00446 0.00185
S2 0.00066 -0.00474 -0.00190
S3 -0.00171 0.00127 -0.01034
S4 0.00182 -0.00050 0.00256
S5 -0.01244 -0.11500 -0.00187
S6 0.00085 0.00130 0.00031
S7 -0.00670 0.00698 0.01057
S8 -0.00483 -0.00415 -0.00341
S9 0.00070 0.00182 -0.00060
S10 -0.00041 0.00177 0.00121
S11 0.00432 0.00654 0.01108
S12 -0.00289 0.00182 0.00059
S13 0.00333 0.03657 -0.00085
S14 -0.00120 0.00182 0.00076
S15 0.00613 0.01136 -0.00599
S16 0.00627 -0.00369 -0.00268
V1 0.00024 -0.00004 0.00302
V2 0.00057 0.00479 -0.00207
V3 0.00135 0.00357 -0.00350
V4 0.00080 0.00083 0.00708
Fe1 0.00423 0.01195 -0.00628
Fe2 -0.00309 -0.00171 -0.00126
Fe3 0.00127 0.01299 0.01318
Fe4 0.00147 -0.00016 -0.00409
Fe5 0.00020 0.00142 -0.00018
Fe6 -0.00189 0.01626 0.01754
Fe7 0.00257 -0.00270 -0.00124
Fe8 0.00164 0.01772 -0.01713
Fe9 -0.00239 0.00110 -0.00396
Fe10 0.00008 -0.00412 -0.00179
Te1 -0.00020 0.00111 -0.00009
Te2 -0.00007 0.00132 0.00017
Te3 -0.00016 -0.00145 -0.00127
Te4 -0.00023 -0.00160 0.00060

S5 moved by 0.00001 -0.01500 -0.00001
S1 0.00005 -0.00397 0.00289
S2 0.00066 -0.00476 -0.00189
S3 -0.00464 0.00098 0.00928
S4 0.00179 -0.00051 0.00244
S5 0.00106 0.10767 0.00020
S6 0.00074 0.00167 0.00034
S7 -0.00860 0.00455 -0.00941
S8 -0.00510 -0.00309 -0.00449
S9 0.00021 0.00028 -0.00076
S10 -0.00041 0.00182 0.00125
S11 0.00332 -0.00166 -0.00875
S12 -0.00291 0.00177 0.00045
S13 0.00710 -0.04542 0.00110
S14 -0.00130 0.00171 0.00056
S15 0.00722 0.00121 0.01104
S16 0.00634 -0.00509 -0.00086
V1 0.00084 0.00669 0.00127
V2 0.00058 0.00480 -0.00206
V3 0.00041 -0.00167 -0.00402
V4 0.00079 0.00084 0.00707
Fe1 0.00118 -0.01413 0.01415
Fe2 -0.00311 -0.00183 -0.00112
Fe3 -0.00241 -0.01356 -0.00893
Fe4 0.00148 -0.00055 -0.00378
Fe5 -0.00050 -0.00275 -0.00211
Fe6 -0.00404 -0.01833 -0.01458
Fe7 0.00257 -0.00265 -0.00115
Fe8 -0.00031 -0.01725 0.01703
Fe9 -0.00252 0.00168 -0.00375
Fe10 0.00017 0.00212 -0.00084
Te1 -0.00020 0.00128 0.00000
Te2 -0.00005 0.00122 0.00013
Te3 -0.00017 -0.00138 -0.00120
Te4 -0.00023 -0.00167 0.00051

S5 moved by -0.00005 -0.00107 0.01496
S1 -0.00016 -0.00425 0.00332
S2 0.00062 -0.00416 -0.00167
S3 -0.00297 -0.00966 0.01646
S4 0.00184 -0.00001 0.00702
S5 -0.00870 0.00438 -0.11003
S6 0.00094 0.00124 0.00502
S7 -0.00812 0.01584 0.01598
S8 -0.00489 -0.00416 0.00082
S9 0.00045 0.00186 -0.00071
S10 -0.00034 0.00001 0.00071
S11 0.00340 0.01231 0.00691
S12 -0.00270 0.00163 0.00414
S13 0.00548 -0.00796 -0.01680
S14 -0.00115 0.00136 0.00565
S15 0.00870 -0.00289 0.01051
S16 0.00650 -0.00363 0.00325
V1 0.00031 0.00397 0.00002
V2 0.00043 0.00449 -0.00227
V3 0.00079 0.00040 -0.00971
V4 0.00086 0.00147 0.00422
Fe1 0.00234 -0.00902 0.01858
Fe2 -0.00252 -0.00073 -0.00678
Fe3 -0.00070 0.00490 0.01474
Fe4 0.00211 -0.00022 -0.00853
Fe5 -0.00085 -0.00050 -0.00593
Fe6 0.00423 0.01209 0.03413
Fe7 0.00185 -0.00279 -0.00554
Fe8 -0.00501 -0.01555 0.03135
Fe9 -0.00313 0.00173 -0.00889
Fe10 0.00109 -0.00157 -0.00643
Te1 -0.00021 0.00155 0.00022
Te2 -0.00006 0.00104 0.00026
Te3 -0.00016 -0.00110 -0.00097
Te4 -0.00025 -0.00207 0.00096

S5 moved by 0.00005 0.00107 -0.01496
S1 -0.00010 -0.00421 0.00156
S2 0.00071 -0.00535 -0.00210
S3 -0.00352 0.01211 -0.01810
S4 0.00177 -0.00100 -0.00204
S5 -0.00197 -0.00966 0.10851
S6 0.00065 0.00175 -0.00438
S7 -0.00731 -0.00418 -0.01473
S8 -0.00504 -0.00306 -0.00870
S9 0.00045 0.00023 -0.00056
S10 -0.00047 0.00359 0.00178
S11 0.00409 -0.00737 -0.00503
S12 -0.00310 0.00195 -0.00311
S13 0.00556 -0.00111 0.01727
S14 -0.00134 0.00219 -0.00433
S15 0.00451 0.01524 -0.00541
S16 0.00611 -0.00515 -0.00676
V1 0.00075 0.00262 0.00435
V2 0.00072 0.00511 -0.00187
V3 0.00088 0.00156 0.00142
V4 0.00072 0.00021 0.00991
Fe1 0.00297 0.00669 -0.01034
Fe2 -0.00367 -0.00281 0.00442
Fe3 -0.00057 -0.00584 -0.01102
Fe4 0.00086 -0.00050 0.00067
Fe5 0.00057 -0.00092 0.00352
Fe6 -0.01033 -0.01479 -0.03052
Fe7 0.00329 -0.00256 0.00318
Fe8 0.00607 0.01513 -0.03091
Fe9 -0.00178 0.00105 0.00118
Fe10 -0.00084 -0.00033 0.00380
Te1 -0.00018 0.00083 -0.00032
Te2 -0.00006 0.00149 0.00005
Te3 -0.00017 -0.00173 -0.00150
Te4 -0.00021 -0.00118 0.00012

S6 moved by 0.01500 0.00000 0.00000
S1 -0.00013 -0.00423 0.00237
S2 0.00067 -0.00470 -0.00250
S3 -0.00322 0.00114 -0.00050
S4 0.00827 -0.00020 0.00360
S5 -0.00584 -0.00289 -0.00070
S6 -0.06229 0.00085 -0.00233
S7 -0.00811 0.00554 0.00110
S8 -0.00848 -0.00450 -0.00134
S9 0.00046 0.00109 -0.00073
S10 -0.00012 0.00176 0.00078
S11 0.00381 0.00248 0.00114
S12 -0.00375 0.00445 0.00090
S13 0.00538 -0.00462 0.00012
S14 0.00849 0.00222 0.00165
S15 0.00668 0.00659 0.00203
S16 0.01102 -0.00630 -0.00248
V1 0.00054 0.00330 0.00216
V2 -0.00022 0.00406 -0.00197
V3 0.00087 0.00101 -0.00393
V4 0.00136 0.00157 0.01031
Fe1 0.00266 -0.00152 0.00428
Fe2 -0.00257 -0.00207 -0.00177
Fe3 -0.00058 -0.00048 0.00176
Fe4 0.02535 0.00480 -0.01031
Fe5 -0.00001 -0.00176 -0.00099
Fe6 -0.00287 -0.00099 0.00186
Fe7 0.02497 -0.00826 0.00248
Fe8 0.00069 0.00005 -0.00041
Fe9 -0.00170 0.00188 -0.00492
Fe10 -0.00068 0.00028 -0.00112
Te1 -0.00020 0.00116 -0.00004
Te2 -0.00006 0.00125 0.00019
Te3 -0.00016 -0.00135 -0.00116
Te4 -0.00022 -0.00162 0.00052

S6 moved by -0.01500 0.00000 0.00000
S1 -0.00012 -0.00420 0.00244
S2 0.00065 -0.00480 -0.00124
S3 -0.00322 0.00124 -0.00070
S4 -0.00471 -0.00082 0.00129
S5 -0.00567 -0.00299 -0.00099
S6 0.06317 0.00236 0.00282
S7 -0.00735 0.00599 -0.00004
S8 -0.00128 -0.00269 -0.00641
S9 0.00045 0.00101 -0.00055
S10 -0.00067 0.00184 0.00178
S11 0.00379 0.00247 0.00113
S12 -0.00188 -0.00080 -0.00009
S13 0.00547 -0.00441 0.00025
S14 -0.01097 0.00149 -0.00024
S15 0.00660 0.00601 0.00297
S16 0.00157 -0.00250 -0.00114
V1 0.00054 0.00328 0.00216
V2 0.00135 0.00568 -0.00211
V3 0.00087 0.00097 -0.00386
V4 0.00021 -0.00010 0.00350
Fe1 0.00265 -0.00158 0.00445
Fe2 -0.00359 -0.00173 -0.00060
Fe3 -0.00064 -0.00095 0.00167
Fe4 -0.02229 -0.00446 0.00062
Fe5 -0.00030 0.00037 -0.00129
Fe6 -0.00287 -0.00092 0.00189
Fe7 -0.01947 0.00152 -0.00264
Fe8 0.00071 0.00046 -0.00013
Fe9 -0.00328 0.00116 -0.00268
Fe10 0.00093 -0.00227 -0.00153
Te1 -0.00019 0.00122 -0.00006
Te2 -0.00006 0.00131 0.00009
Te3 -0.00017 -0.00150 -0.00133
Te4 -0.00024 -0.00164 0.00057

S6 moved by -0.00001 0.01500 0.00001
S1 -0.00012 -0.00416 0.00244
S2 0.00078 -0.00513 -0.00099
S3 -0.00323 0.00124 -0.00096
S4 0.00031 -0.00294 0.00942
S5 -0.00577 -0.00312 -0.00111
S6 -0.00016 -0.08587 0.01784
S7 -0.00778 0.00610 -0.00072
S8 -0.00616 0.00137 -0.01071
S9 0.00045 0.00089 -0.00049
S10 -0.00054 0.00251 0.00164
S11 0.00378 0.00249 0.00086
S12 -0.00378 0.00498 -0.00898
S13 0.00548 -0.00447 -0.00010
S14 -0.00013 0.04920 -0.00260
S15 0.00681 0.00580 0.00256
S16 0.00811 -0.00531 0.00633
V1 0.00054 0.00328 0.00216
V2 0.00077 0.00222 -0.00298
V3 0.00086 0.00100 -0.00376
V4 0.00033 0.00276 0.00536
Fe1 0.00262 -0.00145 0.00483
Fe2 -0.00429 0.00795 0.00835
Fe3 -0.00051 -0.00098 0.00200
Fe4 0.00543 0.00909 -0.02165
Fe5 0.00030 0.00091 0.00038
Fe6 -0.00282 -0.00098 0.00222
Fe7 0.00082 0.00615 -0.01445
Fe8 0.00063 0.00044 -0.00011
Fe9 -0.00204 0.01077 0.00554
Fe10 -0.00002 -0.00408 -0.00143
Te1 -0.00018 0.00127 -0.00005
Te2 -0.00006 0.00132 0.00005
Te3 -0.00017 -0.00156 -0.00148
Te4 -0.00024 -0.00168 0.00060

S6 moved by 0.00001 -0.01500 -0.00001
S1 -0.00013 -0.00426 0.00237
S2 0.00055 -0.00439 -0.00273
S3 -0.00322 0.00115 -0.00023
S4 0.00321 0.00165 -0.00473
S5 -0.00575 -0.00275 -0.00057
S6 0.00127 0.08886 -0.01745
S7 -0.00768 0.00545 0.00187
S8 -0.00380 -0.00835 0.00277
S9 0.00046 0.00121 -0.00078
S10 -0.00026 0.00107 0.00095
S11 0.00382 0.00247 0.00141
S12 -0.00192 -0.00152 0.01004
S13 0.00536 -0.00456 0.00046
S14 -0.00194 -0.04548 0.00421
S15 0.00645 0.00685 0.00242
S16 0.00418 -0.00340 -0.00996
V1 0.00054 0.00331 0.00215
V2 0.00039 0.00758 -0.00107
V3 0.00088 0.00098 -0.00404
V4 0.00125 -0.00130 0.00838
Fe1 0.00270 -0.00164 0.00389
Fe2 -0.00202 -0.01022 -0.00977
Fe3 -0.00070 -0.00044 0.00143
Fe4 -0.00230 -0.00988 0.01334
Fe5 -0.00059 -0.00239 -0.00273
Fe6 -0.00292 -0.00094 0.00152
Fe7 0.00473 -0.01175 0.01303
Fe8 0.00077 0.00006 -0.00043
Fe9 -0.00291 -0.00903 -0.01416
Fe10 0.00028 0.00225 -0.00122
Te1 -0.00021 0.00111 -0.00005
Te2 -0.00006 0.00124 0.00022
Te3 -0.00016 -0.00130 -0.00103
Te4 -0.00022 -0.00158 0.00050

S6 moved by -0.00005 -0.00107 0.01496
S1 -0.00018 -0.00484 0.00254
S2 0.00061 -0.00481 -0.00192
S3 -0.00325 0.00060 0.00407
S4 0.00247 0.01013 0.02134
S5 -0.00559 -0.00295 0.00388
S6 -0.00204 0.02542 -0.11257
S7 -0.00734 0.00674 0.00540
S8 -0.00223 -0.01300 0.00350
S9 0.00055 0.00296 -0.00128
S10 -0.00049 0.00073 0.00087
S11 0.00403 0.00263 0.00493
S12 -0.00297 -0.00749 0.00924
S13 0.00548 -0.00427 0.00526
S14 -0.00247 -0.00721 -0.01948
S15 0.00675 0.00545 0.00758
S16 0.00644 0.00622 0.01548
V1 0.00041 0.00356 0.00188
V2 0.00057 0.00418 -0.00436
V3 0.00095 0.00039 -0.00677
V4 0.00111 0.00179 0.00609
Fe1 0.00333 -0.00263 -0.00131
Fe2 -0.00341 0.00537 0.01337
Fe3 -0.00141 -0.00041 -0.00351
Fe4 -0.00540 -0.01423 0.02545
Fe5 -0.00099 0.00012 -0.00558
Fe6 -0.00365 -0.00080 -0.00266
Fe7 0.00956 -0.01844 0.02931
Fe8 0.00140 0.00043 -0.00506
Fe9 -0.00272 0.00723 0.01044
Fe10 0.00117 -0.00231 -0.00671
Te1 -0.00021 0.00137 0.00009
Te2 -0.00007 0.00093 0.00043
Te3 -0.00016 -0.00093 -0.00077
Te4 -0.00024 -0.00194 0.00083

S6 moved by 0.00005 0.00107 -0.01496
S1 -0.00007 -0.00359 0.00225
S2 0.00072 -0.00471 -0.00182
S3 -0.00319 0.00178 -0.00525
S4 0.00114 -0.01098 -0.01622
S5 -0.00593 -0.00293 -0.00556
S6 0.00261 -0.02248 0.11316
S7 -0.00810 0.00481 -0.00433
S8 -0.00762 0.00608 -0.01161
S9 0.00035 -0.00086 -0.00001
S10 -0.00031 0.00289 0.00168
S11 0.00357 0.00233 -0.00266
S12 -0.00279 0.01076 -0.00809
S13 0.00537 -0.00476 -0.00489
S14 0.00001 0.01076 0.02086
S15 0.00652 0.00716 -0.00256
S16 0.00609 -0.01510 -0.01924
V1 0.00067 0.00303 0.00245
V2 0.00056 0.00552 0.00024
V3 0.00079 0.00159 -0.00102
V4 0.00047 -0.00025 0.00776
Fe1 0.00199 -0.00046 0.01003
Fe2 -0.00279 -0.00843 -0.01532
Fe3 0.00019 -0.00103 0.00693
Fe4 0.00878 0.01453 -0.03441
Fe5 0.00068 -0.00146 0.00330
Fe6 -0.00209 -0.00111 0.00640
Fe7 -0.00391 0.01201 -0.03033
Fe8 0.00000 0.00009 0.00452
Fe9 -0.00214 -0.00487 -0.01850
Fe10 -0.00091 0.00032 0.00404
Te1 -0.00018 0.00101 -0.00019
Te2 -0.00005 0.00161 -0.00014
Te3 -0.00017 -0.00191 -0.00171
Te4 -0.00022 -0.00132 0.00026

S7 moved by 0.01500 0.00000 0.00000
S1 -0.00014 -0.00422 0.00246
S2 0.00066 -0.00476 -0.00188
S3 -0.00315 0.00115 -0.00057
S4 0.00178 -0.00043 0.00250
S5 0.00038 -0.00198 -0.00118
S6 0.00041 0.00144 0.00072
S7 -0.08563 0.01220 0.00024
S8 0.00161 -0.00233 -0.00396
S9 0.00045 0.00102 -0.00057
S10 -0.00041 0.00182 0.00127
S11 0.00357 0.00255 0.00094
S12 -0.00291 0.00170 0.00050
S13 0.00413 -0.00447 -0.00098
S14 -0.00124 0.00155 0.00028
S15 0.01715 0.00481 0.00265
S16 0.00472 -0.00392 -0.00006
V1 0.00056 0.00329 0.00219
V2 0.00059 0.00481 -0.00209
V3 0.00086 0.00105 -0.00418
V4 0.00079 0.00083 0.00708
Fe1 0.00278 -0.00135 0.00390
Fe2 -0.00319 -0.00195 -0.00108
Fe3 0.02609 -0.00387 0.00464
Fe4 0.00049 -0.00073 -0.00392
Fe5 0.00292 -0.00109 -0.00234
Fe6 -0.00360 -0.00116 0.00189
Fe7 0.00255 -0.00250 -0.00125
Fe8 0.00398 -0.00033 0.00110
Fe9 -0.00236 0.00180 -0.00345
Fe10 0.02679 -0.00435 -0.00420
Te1 -0.00020 0.00117 -0.00007
Te2 -0.00006 0.00126 0.00015
Te3 -0.00017 -0.00141 -0.00123
Te4 -0.00023 -0.00160 0.00051

S7 moved by -0.01500 0.00000 0.00000
S1 -0.00011 -0.00421 0.00234
S2 0.00066 -0.00474 -0.00190
S3 -0.00330 0.00123 -0.00060
S4 0.00183 -0.00058 0.00249
S5 -0.01192 -0.00389 -0.00055
S6 0.00117 0.00154 -0.00003
S7 0.07048 -0.00265 0.00083
S8 -0.01152 -0.00485 -0.00390
S9 0.00046 0.00108 -0.00072
S10 -0.00040 0.00178 0.00121
S11 0.00402 0.00243 0.00130
S12 -0.00289 0.00188 0.00053
S13 0.00656 -0.00458 0.00137
S14 -0.00127 0.00199 0.00100
S15 -0.00378 0.00760 0.00236
S16 0.00771 -0.00482 -0.00343
V1 0.00051 0.00331 0.00213
V2 0.00056 0.00479 -0.00204
V3 0.00087 0.00092 -0.00363
V4 0.00079 0.00084 0.00707
Fe1 0.00254 -0.00170 0.00480
Fe2 -0.00301 -0.00161 -0.00128
Fe3 -0.02737 0.00353 -0.00297
Fe4 0.00247 -0.00007 -0.00394
Fe5 -0.00319 -0.00028 0.00002
Fe6 -0.00214 -0.00082 0.00185
Fe7 0.00258 -0.00283 -0.00113
Fe8 -0.00254 0.00083 -0.00163
Fe9 -0.00255 0.00102 -0.00426
Fe10 -0.02656 0.00346 0.00327
Te1 -0.00020 0.00120 -0.00003
Te2 -0.00006 0.00127 0.00015
Te3 -0.00017 -0.00142 -0.00124
Te4 -0.00023 -0.00165 0.00058

S7 moved by -0.00001 0.01500 0.00001
S1 -0.00011 -0.00411 0.00247
S2 0.00066 -0.00477 -0.00192
S3 -0.00337 0.00057 -0.00003
S4 0.00182 -0.00038 0.00268
S5 -0.00758 -0.00171 0.00926
S6 0.00057 0.00181 0.00131
S7 -0.00026 -0.10655 0.00085
S8 -0.00531 -0.00246 -0.01379
S9 0.00042 0.00087 -0.00064
S10 -0.00041 0.00181 0.00122
S11 0.00390 0.00321 0.00024
S12 -0.00292 0.00172 0.00048
S13 0.00542 0.00036 -0.00919
S14 -0.00143 0.00104 -0.00025
S15 0.00806 0.04658 0.00221
S16 0.00672 0.00133 0.00734
V1 0.00058 0.00347 0.00198
V2 0.00059 0.00477 -0.00211
V3 0.00085 0.00077 -0.00414
V4 0.00080 0.00089 0.00724
Fe1 0.00236 0.00084 0.00535
Fe2 -0.00321 -0.00218 -0.00099
Fe3 -0.00188 0.01689 -0.01587
Fe4 0.00147 -0.00348 -0.00335
Fe5 -0.00187 0.01303 -0.01195
Fe6 -0.00273 -0.00416 0.00167
Fe7 0.00250 -0.00215 -0.00151
Fe8 -0.00096 0.01320 0.01072
Fe9 -0.00285 0.00354 -0.00475
Fe10 -0.00119 0.01582 0.01598
Te1 -0.00020 0.00122 -0.00003
Te2 -0.00006 0.00126 0.00015
Te3 -0.00017 -0.00141 -0.00123
Te4 -0.00023 -0.00165 0.00057

S7 moved by 0.00001 -0.01500 -0.00001
S1 -0.00014 -0.00433 0.00232
S2 0.00066 -0.00473 -0.00187
S3 -0.00306 0.00181 -0.00118
S4 0.00180 -0.00063 0.00231
S5 -0.00375 -0.00412 -0.01100
S6 0.00102 0.00116 -0.00068
S7 -0.01521 0.11967 0.00021
S8 -0.00452 -0.00473 0.00593
S9 0.00049 0.00124 -0.00066
S10 -0.00040 0.00178 0.00126
S11 0.00370 0.00174 0.00206
S12 -0.00288 0.00188 0.00055
S13 0.00551 -0.00934 0.00959
S14 -0.00106 0.00250 0.00158
S15 0.00484 -0.03403 0.00281
S16 0.00596 -0.01012 -0.01085
V1 0.00049 0.00312 0.00234
V2 0.00056 0.00483 -0.00202
V3 0.00089 0.00121 -0.00366
V4 0.00078 0.00078 0.00690
Fe1 0.00296 -0.00400 0.00336
Fe2 -0.00298 -0.00136 -0.00139
Fe3 0.00056 -0.01821 0.01877
Fe4 0.00148 0.00280 -0.00449
Fe5 0.00164 -0.01540 0.01045
Fe6 -0.00303 0.00231 0.00206
Fe7 0.00264 -0.00320 -0.00086
Fe8 0.00242 -0.01361 -0.01211
Fe9 -0.00205 -0.00079 -0.00295
Fe10 0.00135 -0.01763 -0.01814
Te1 -0.00019 0.00116 -0.00007
Te2 -0.00006 0.00128 0.00015
Te3 -0.00017 -0.00142 -0.00124
Te4 -0.00023 -0.00161 0.00053

S7 moved by -0.00005 -0.00107 0.01496
S1 -0.00021 -0.00481 0.00266
S2 0.00061 -0.00412 -0.00168
S3 -0.00335 0.00027 0.00381
S4 0.00189 0.00002 0.00730
S5 -0.00582 0.00689 0.01441
S6 0.00137 0.00017 0.00504
S7 -0.00777 0.01388 -0.10732
S8 -0.00538 -0.01356 0.01308
S9 0.00050 0.00289 -0.00093
S10 -0.00033 -0.00007 0.00072
S11 0.00394 0.00345 0.00500
S12 -0.00266 0.00170 0.00447
S13 0.00385 -0.01418 0.00860
S14 -0.00087 0.00194 0.00593
S15 0.00670 0.00355 -0.01423
S16 0.00740 0.00403 0.00476
V1 0.00049 0.00323 0.00169
V2 0.00042 0.00445 -0.00235
V3 0.00091 0.00067 -0.00714
V4 0.00087 0.00148 0.00418
Fe1 0.00318 -0.00212 -0.00179
Fe2 -0.00244 -0.00049 -0.00717
Fe3 0.00553 -0.01496 0.03307
Fe4 0.00230 0.00061 -0.00941
Fe5 0.00003 -0.00840 0.01358
Fe6 -0.00385 -0.00130 -0.00261
Fe7 0.00184 -0.00293 -0.00580
Fe8 0.00065 0.00529 0.01314
Fe9 -0.00272 0.00091 -0.00900
Fe10 -0.00642 0.01213 0.02777
Te1 -0.00020 0.00133 0.00004
Te2 -0.00006 0.00105 0.00032
Te3 -0.00016 -0.00105 -0.00090
Te4 -0.00025 -0.00191 0.00078

S7 moved by 0.00005 0.00107 -0.01496
S1 -0.00005 -0.00362 0.00213
S2 0.00071 -0.00539 -0.00210
S3 -0.00310 0.00211 -0.00496
S4 0.00172 -0.00103 -0.00231
S5 -0.00570 -0.01284 -0.01628
S6 0.00019 0.00280 -0.00436
S7 -0.00662 -0.00303 0.10851
S8 -0.00450 0.00628 -0.02082
S9 0.00040 -0.00079 -0.00037
S10 -0.00048 0.00367 0.00176
S11 0.00364 0.00152 -0.00274
S12 -0.00314 0.00189 -0.00345
S13 0.00681 0.00541 -0.00845
S14 -0.00162 0.00156 -0.00466
S15 0.00666 0.00892 0.01932
S16 0.00499 -0.01254 -0.00810
V1 0.00059 0.00336 0.00263
V2 0.00073 0.00515 -0.00180
V3 0.00083 0.00130 -0.00064
V4 0.00071 0.00020 0.00997
Fe1 0.00215 -0.00088 0.01053
Fe2 -0.00376 -0.00307 0.00481
Fe3 -0.00713 0.01438 -0.03042
Fe4 0.00064 -0.00142 0.00158
Fe5 -0.00036 0.00628 -0.01535
Fe6 -0.00190 -0.00069 0.00629
Fe7 0.00330 -0.00240 0.00342
Fe8 0.00073 -0.00521 -0.01407
Fe9 -0.00217 0.00199 0.00119
Fe10 0.00633 -0.01334 -0.02984
Te1 -0.00019 0.00105 -0.00014
Te2 -0.00006 0.00149 -0.00001
Te3 -0.00017 -0.00178 -0.00156
Te4 -0.00022 -0.00135 0.00031

S8 moved by 0.01500 0.00000 0.00000
S1 -0.00013 -0.00422 0.00240
S2 0.00068 -0.00477 -0.00194
S3 -0.00322 0.00119 -0.00049
S4 0.00154 -0.00027 0.00277
S5 -0.00567 -0.00280 -0.00074
S6 -0.00291 0.00028 0.00288
S7 -0.00117 0.00539 0.00006
S8 -0.08290 -0.00965 -0.00811
S9 0.00045 0.00107 -0.00067
S10 -0.00043 0.00178 0.00121
S11 0.00381 0.00247 0.00113
S12 -0.00262 0.00148 0.00079
S13 0.00514 -0.00440 0.00014
S14 0.00337 -0.00110 -0.00051
S15 0.00573 0.00606 0.00201
S16 0.01711 -0.00140 -0.00057
V1 0.00054 0.00331 0.00216
V2 0.00062 0.00486 -0.00222
V3 0.00087 0.00097 -0.00393
V4 0.00076 0.00087 0.00745
Fe1 0.00267 -0.00151 0.00419
Fe2 -0.00348 -0.00303 -0.00029
Fe3 -0.00151 -0.00078 0.00158
Fe4 0.02921 0.00233 -0.00505
Fe5 0.02703 0.00393 0.00263
Fe6 -0.00291 -0.00103 0.00186
Fe7 0.00310 -0.00137 -0.00213
Fe8 0.00088 0.00024 -0.00065
Fe9 0.00087 0.00237 -0.00488
Fe10 0.00322 -0.00170 -0.00051
Te1 -0.00020 0.00119 -0.00005
Te2 -0.00006 0.00126 0.00016
Te3 -0.00016 -0.00140 -0.00122
Te4 -0.00023 -0.00163 0.00054

S8 moved by -0.01500 0.00000 0.00000
S1 -0.00013 -0.00421 0.00239
S2 0.00064 -0.00474 -0.00184
S3 -0.00322 0.00118 -0.00069
S4 0.00207 -0.00073 0.00222
S5 -0.00587 -0.00307 -0.00091
S6 0.00427 0.00263 -0.00230
S7 -0.01431 0.00617 0.00097
S8 0.07278 0.00449 0.00033
S9 0.00045 0.00103 -0.00063
S10 -0.00038 0.00181 0.00127
S11 0.00379 0.00248 0.00114
S12 -0.00318 0.00209 0.00025
S13 0.00569 -0.00463 0.00022
S14 -0.00578 0.00475 0.00187
S15 0.00748 0.00660 0.00303
S16 -0.00445 -0.00729 -0.00294
V1 0.00054 0.00328 0.00216
V2 0.00053 0.00474 -0.00192
V3 0.00087 0.00101 -0.00387
V4 0.00082 0.00079 0.00669
Fe1 0.00265 -0.00157 0.00452
Fe2 -0.00269 -0.00059 -0.00210
Fe3 0.00029 -0.00061 0.00183
Fe4 -0.02586 -0.00404 -0.00119
Fe5 -0.02740 -0.00654 -0.00663
Fe6 -0.00284 -0.00090 0.00188
Fe7 0.00203 -0.00398 -0.00028
Fe8 0.00052 0.00025 0.00009
Fe9 -0.00576 0.00042 -0.00280
Fe10 -0.00294 -0.00025 -0.00213
Te1 -0.00020 0.00119 -0.00005
Te2 -0.00006 0.00128 0.00014
Te3 -0.00017 -0.00143 -0.00125
Te4 -0.00023 -0.00163 0.00055

S8 moved by -0.00001 0.01500 0.00001
S1 -0.00012 -0.00423 0.00240
S2 0.00068 -0.00466 -0.00175
S3 -0.00319 0.00127 -0.00059
S4 0.00176 -0.00146 0.00196
S5 -0.00549 -0.00347 -0.00144
S6 -0.00007 0.00633 -0.00890
S7 -0.00639 0.00688 -0.00933
S8 -0.01202 -0.11693 -0.00465
S9 0.00046 0.00108 -0.00067
S10 -0.00035 0.00169 0.00122
S11 0.00380 0.00234 0.00123
S12 -0.00295 0.00250 0.00044
S13 0.00546 -0.00368 0.00112
S14 0.00013 0.00125 0.01067
S15 0.00647 0.01158 0.01188
S16 0.00395 0.03623 -0.00206
V1 0.00052 0.00332 0.00217
V2 0.00048 0.00477 -0.00182
V3 0.00087 0.00096 -0.00390
V4 0.00072 0.00072 0.00620
Fe1 0.00269 -0.00187 0.00439
Fe2 -0.00293 0.00066 -0.00172
Fe3 -0.00069 -0.00402 0.00205
Fe4 0.00219 0.01674 -0.02025
Fe5 0.00129 0.01639 0.01585
Fe6 -0.00287 -0.00072 0.00184
Fe7 0.00337 -0.00438 0.00059
Fe8 0.00105 0.00258 -0.00117
Fe9 -0.00015 0.01515 0.00800
Fe10 0.00201 0.01356 -0.01317
Te1 -0.00020 0.00120 -0.00005
Te2 -0.00006 0.00126 0.00016
Te3 -0.00017 -0.00141 -0.00123
Te4 -0.00023 -0.00164 0.00056

S8 moved by 0.00001 -0.01500 -0.00001
S1 -0.00013 -0.00420 0.00239
S2 0.00064 -0.00485 -0.00203
S3 -0.00325 0.00111 -0.00059
S4 0.00186 0.00042 0.00301
S5 -0.00600 -0.00241 -0.00027
S6 0.00173 -0.00340 0.00953
S7 -0.00890 0.00461 0.01037
S8 0.00201 0.10818 -0.00322
S9 0.00044 0.00102 -0.00062
S10 -0.00046 0.00191 0.00127
S11 0.00380 0.00261 0.00106
S12 -0.00284 0.00111 0.00058
S13 0.00539 -0.00534 -0.00071
S14 -0.00249 0.00219 -0.00928
S15 0.00689 0.00099 -0.00684
S16 0.00822 -0.04499 -0.00150
V1 0.00056 0.00327 0.00215
V2 0.00066 0.00483 -0.00229
V3 0.00086 0.00102 -0.00388
V4 0.00087 0.00095 0.00791
Fe1 0.00264 -0.00124 0.00432
Fe2 -0.00327 -0.00413 -0.00066
Fe3 -0.00053 0.00254 0.00134
Fe4 0.00071 -0.01757 0.01287
Fe5 -0.00169 -0.01792 -0.01869
Fe6 -0.00288 -0.00118 0.00188
Fe7 0.00180 -0.00100 -0.00287
Fe8 0.00035 -0.00202 0.00063
Fe9 -0.00466 -0.01141 -0.01491
Fe10 -0.00168 -0.01450 0.00970
Te1 -0.00020 0.00118 -0.00005
Te2 -0.00006 0.00127 0.00015
Te3 -0.00016 -0.00142 -0.00124
Te4 -0.00023 -0.00162 0.00053

S8 moved by -0.00005 -0.00107 0.01496
S1 -0.00018 -0.00485 0.00268
S2 0.00060 -0.00401 -0.00159
S3 -0.00334 0.00058 0.00406
S4 0.00194 -0.00018 0.00612
S5 -0.00623 -0.00237 0.00403
S6 0.00341 -0.00574 0.00812
S7 -0.00787 -0.00414 0.01738
S8 -0.00807 0.00421 -0.11198
S9 0.00055 0.00292 -0.00113
S10 -0.00030 -0.00022 0.00077
S11 0.00399 0.00277 0.00479
S12 -0.00264 0.00190 0.00494
S13 0.00527 -0.00548 0.00528
S14 -0.00105 0.01080 0.01851
S15 0.00566 0.01540 0.00945
S16 0.00603 -0.00853 -0.01976
V1 0.00041 0.00356 0.00185
V2 0.00036 0.00472 -0.00217
V3 0.00091 0.00040 -0.00720
V4 0.00086 0.00113 0.00331
Fe1 0.00331 -0.00249 -0.00157
Fe2 -0.00204 0.00178 -0.00761
Fe3 -0.00156 0.00035 -0.00342
Fe4 -0.00300 -0.01588 0.02704
Fe5 0.00629 0.01087 0.02708
Fe6 -0.00359 -0.00091 -0.00223
Fe7 0.00178 -0.00550 -0.00400
Fe8 0.00131 -0.00009 -0.00547
Fe9 -0.00195 0.00655 0.00904
Fe10 -0.00017 -0.00693 0.01341
Te1 -0.00020 0.00139 0.00010
Te2 -0.00006 0.00108 0.00028
Te3 -0.00016 -0.00108 -0.00095
Te4 -0.00025 -0.00198 0.00086

S8 moved by 0.00005 0.00107 -0.01496
S1 -0.00007 -0.00358 0.00212
S2 0.00072 -0.00549 -0.00220
S3 -0.00310 0.00179 -0.00524
S4 0.00168 -0.00082 -0.00116
S5 -0.00531 -0.00351 -0.00564
S6 -0.00181 0.00841 -0.00734
S7 -0.00760 0.01573 -0.01653
S8 -0.00114 -0.01066 0.10424
S9 0.00036 -0.00082 -0.00017
S10 -0.00051 0.00381 0.00171
S11 0.00361 0.00219 -0.00253
S12 -0.00315 0.00170 -0.00389
S13 0.00555 -0.00359 -0.00492
S14 -0.00141 -0.00718 -0.01695
S15 0.00744 -0.00298 -0.00475
S16 0.00659 -0.00022 0.01619
V1 0.00067 0.00303 0.00249
V2 0.00079 0.00489 -0.00197
V3 0.00082 0.00158 -0.00063
V4 0.00073 0.00054 0.01085
Fe1 0.00201 -0.00058 0.01029
Fe2 -0.00415 -0.00532 0.00525
Fe3 0.00035 -0.00169 0.00680
Fe4 0.00574 0.01429 -0.03406
Fe5 -0.00693 -0.01307 -0.02998
Fe6 -0.00216 -0.00103 0.00599
Fe7 0.00337 0.00017 0.00162
Fe8 0.00010 0.00049 0.00492
Fe9 -0.00298 -0.00329 -0.01637
Fe10 0.00043 0.00581 -0.01665
Te1 -0.00019 0.00099 -0.00021
Te2 -0.00006 0.00146 0.00003
Te3 -0.00017 -0.00175 -0.00151
Te4 -0.00022 -0.00128 0.00022

S9 moved by 0.01500 0.00000 0.00000
S1 0.00083 -0.00421 0.00225
S2 0.00061 -0.00474 -0.00191
S3 -0.00277 0.00040 -0.00115
S4 0.00181 -0.00049 0.00257
S5 -0.00535 -0.00270 -0.00083
S6 0.00080 0.00148 0.00040
S7 -0.00773 0.00574 0.00056
S8 -0.00497 -0.00360 -0.00389
S9 -0.09558 0.00325 -0.00238
S10 -0.00040 0.00176 0.00115
S11 0.01078 0.00221 0.00071
S12 -0.00289 0.00180 0.00057
S13 0.00485 -0.00433 0.00055
S14 -0.00125 0.00176 0.00072
S15 0.00662 0.00632 0.00259
S16 0.00630 -0.00440 -0.00168
V1 0.07369 0.00139 0.00476
V2 0.00058 0.00480 -0.00204
V3 0.01534 0.00080 -0.00409
V4 0.00080 0.00083 0.00704
Fe1 0.00327 -0.00126 0.00494
Fe2 -0.00310 -0.00175 -0.00127
Fe3 -0.00062 -0.00062 0.00163
Fe4 0.00149 -0.00036 -0.00400
Fe5 -0.00016 -0.00070 -0.00122
Fe6 -0.00257 -0.00068 0.00164
Fe7 0.00256 -0.00268 -0.00127
Fe8 0.00067 0.00018 -0.00027
Fe9 -0.00246 0.00140 -0.00392
Fe10 0.00014 -0.00096 -0.00140
Te1 -0.00007 0.00126 -0.00008
Te2 -0.00054 0.00129 0.00009
Te3 -0.00091 -0.00141 -0.00133
Te4 0.00025 -0.00175 0.00059

S9 moved by -0.01500 0.00000 0.00000
S1 -0.00108 -0.00412 0.00256
S2 0.00071 -0.00478 -0.00185
S3 -0.00369 0.00201 -0.00010
S4 0.00180 -0.00054 0.00236
S5 -0.00616 -0.00319 -0.00087
S6 0.00079 0.00150 0.00020
S7 -0.00772 0.00581 0.00047
S8 -0.00497 -0.00362 -0.00408
S9 0.09648 0.00161 -0.00213
S10 -0.00041 0.00190 0.00143
S11 -0.00320 0.00279 0.00150
S12 -0.00291 0.00179 0.00042
S13 0.00602 -0.00468 -0.00023
S14 -0.00125 0.00179 0.00053
S15 0.00667 0.00627 0.00236
S16 0.00632 -0.00439 -0.00190
V1 -0.07259 0.00263 0.00281
V2 0.00057 0.00480 -0.00212
V3 -0.01362 0.00081 -0.00380
V4 0.00079 0.00083 0.00712
Fe1 0.00204 -0.00187 0.00389
Fe2 -0.00310 -0.00182 -0.00102
Fe3 -0.00059 -0.00082 0.00184
Fe4 0.00146 -0.00037 -0.00380
Fe5 -0.00013 -0.00067 -0.00104
Fe6 -0.00315 -0.00122 0.00222
Fe7 0.00259 -0.00266 -0.00104
Fe8 0.00071 0.00034 -0.00020
Fe9 -0.00243 0.00138 -0.00373
Fe10 0.00011 -0.00098 -0.00119
Te1 -0.00032 0.00103 -0.00004
Te2 0.00042 0.00122 0.00019
Te3 0.00057 -0.00143 -0.00112
Te4 -0.00071 -0.00136 0.00037

S9 moved by -0.00001 0.01500 0.00001
S1 -0.00065 0.01464 -0.00406
S2 0.00064 -0.00427 -0.00215
S3 -0.00292 0.00701 -0.00616
S4 0.00188 -0.00011 0.00462
S5 -0.00571 -0.00217 0.00006
S6 0.00083 0.00132 0.00224
S7 -0.00775 0.00559 0.00239
S8 -0.00495 -0.00359 -0.00206
S9 0.00132 -0.13711 0.00007
S10 -0.00039 0.00004 -0.00013
S11 0.00452 0.00174 0.01264
S12 -0.00281 0.00183 0.00186
S13 0.00521 -0.00504 0.00315
S14 -0.00129 0.00150 0.00260
S15 0.00658 0.00646 0.00447
S16 0.00627 -0.00442 0.00018
V1 -0.00062 0.05550 -0.02865
V2 0.00052 0.00464 -0.00236
V3 0.00150 0.06468 0.02670
V4 0.00084 0.00099 0.00629
Fe1 0.00271 0.00035 0.00290
Fe2 -0.00288 -0.00124 -0.00352
Fe3 -0.00092 -0.00036 -0.00011
Fe4 0.00170 -0.00024 -0.00588
Fe5 -0.00045 -0.00081 -0.00302
Fe6 -0.00346 -0.00460 -0.00107
Fe7 0.00223 -0.00281 -0.00305
Fe8 0.00095 0.00013 -0.00219
Fe9 -0.00272 0.00150 -0.00578
Fe10 0.00042 -0.00106 -0.00326
Te1 -0.00007 0.00053 -0.00069
Te2 -0.00017 0.00350 0.00361
Te3 -0.00009 -0.00083 -0.00307
Te4 -0.00028 -0.00329 0.00345

S9 moved by 0.00001 -0.01500 -0.00001
S1 0.00038 -0.02288 0.00886
S2 0.00069 -0.00522 -0.00164
S3 -0.00353 -0.00453 0.00507
S4 0.00174 -0.00090 0.00039
S5 -0.00580 -0.00372 -0.00169
S6 0.00076 0.00165 -0.00155
S7 -0.00770 0.00596 -0.00127
S8 -0.00499 -0.00364 -0.00581
S9 -0.00044 0.13605 -0.00532
S10 -0.00042 0.00354 0.00260
S11 0.00309 0.00318 -0.01040
S12 -0.00299 0.00175 -0.00081
S13 0.00566 -0.00399 -0.00273
S14 -0.00121 0.00204 -0.00125
S15 0.00671 0.00614 0.00058
S16 0.00634 -0.00437 -0.00366
V1 0.00170 -0.04953 0.03415
V2 0.00063 0.00497 -0.00173
V3 0.00023 -0.05917 -0.03204
V4 0.00075 0.00070 0.00782
Fe1 0.00262 -0.00341 0.00586
Fe2 -0.00332 -0.00230 0.00111
Fe3 -0.00031 -0.00107 0.00348
Fe4 0.00126 -0.00048 -0.00203
Fe5 0.00014 -0.00056 0.00067
Fe6 -0.00229 0.00268 0.00484
Fe7 0.00291 -0.00253 0.00064
Fe8 0.00046 0.00039 0.00163
Fe9 -0.00219 0.00128 -0.00196
Fe10 -0.00016 -0.00089 0.00058
Te1 -0.00032 0.00173 0.00069
Te2 0.00005 -0.00095 -0.00339
Te3 -0.00024 -0.00200 0.00054
Te4 -0.00019 0.00010 -0.00221

S9 moved by -0.00005 -0.00107 0.01496
S1 -0.00025 -0.00500 -0.00431
S2 0.00066 -0.00501 -0.00009
S3 -0.00412 -0.00619 0.00895
S4 0.00160 -0.00140 0.00103
S5 -0.00562 -0.00292 -0.00098
S6 0.00070 0.00164 -0.00046
S7 -0.00765 0.00580 0.00012
S8 -0.00499 -0.00364 -0.00459
S9 0.00057 0.01385 -0.12448
S10 -0.00040 0.00315 0.00636
S11 0.00312 0.00974 0.01196
S12 -0.00295 0.00160 0.00051
S13 0.00607 -0.00519 -0.00137
S14 -0.00109 0.00212 -0.00002
S15 0.00671 0.00619 0.00160
S16 0.00634 -0.00437 -0.00252
V1 0.00123 -0.04181 0.06812
V2 0.00059 0.00495 -0.00306
V3 0.00100 0.03503 0.03030
V4 0.00075 0.00101 0.00617
Fe1 0.00239 -0.00021 0.00729
Fe2 -0.00319 -0.00252 0.00015
Fe3 -0.00052 -0.00112 0.00231
Fe4 0.00144 -0.00048 -0.00323
Fe5 -0.00005 -0.00055 -0.00047
Fe6 -0.00263 -0.00213 0.00141
Fe7 0.00281 -0.00231 -0.00015
Fe8 0.00057 0.00065 0.00036
Fe9 -0.00235 0.00140 -0.00314
Fe10 0.00002 -0.00102 -0.00061
Te1 -0.00013 -0.00700 0.00007
Te2 -0.00017 0.00091 0.00140
Te3 -0.00033 -0.00187 0.00069
Te4 -0.00014 0.00669 0.00067

S9 moved by 0.00005 0.00107 -0.01496
S1 -0.00001 -0.00323 0.00921
S2 0.00067 -0.00447 -0.00377
S3 -0.00234 0.00818 -0.00978
S4 0.00201 0.00035 0.00390
S5 -0.00589 -0.00296 -0.00070
S6 0.00089 0.00133 0.00108
S7 -0.00780 0.00575 0.00095
S8 -0.00495 -0.00359 -0.00335
S9 0.00035 -0.01123 0.12303
S10 -0.00041 0.00035 -0.00399
S11 0.00445 -0.00464 -0.00958
S12 -0.00285 0.00198 0.00052
S13 0.00479 -0.00384 0.00167
S14 -0.00141 0.00142 0.00131
S15 0.00658 0.00641 0.00339
S16 0.00628 -0.00441 -0.00103
V1 -0.00015 0.04674 -0.06417
V2 0.00055 0.00470 -0.00085
V3 0.00074 -0.03191 -0.03784
V4 0.00084 0.00071 0.00801
Fe1 0.00292 -0.00290 0.00157
Fe2 -0.00301 -0.00103 -0.00252
Fe3 -0.00069 -0.00033 0.00112
Fe4 0.00152 -0.00025 -0.00461
Fe5 -0.00025 -0.00083 -0.00182
Fe6 -0.00311 0.00028 0.00235
Fe7 0.00233 -0.00301 -0.00221
Fe8 0.00083 -0.00012 -0.00087
Fe9 -0.00255 0.00139 -0.00454
Fe10 0.00023 -0.00093 -0.00202
Te1 -0.00026 0.00938 -0.00007
Te2 0.00005 0.00157 -0.00142
Te3 0.00001 -0.00091 -0.00361
Te4 -0.00033 -0.00996 0.00065

S10 moved by 0.01500 0.00000 0.00000
S1 -0.00018 -0.00423 0.00239
S2 0.00164 -0.00462 -0.00201
S3 -0.00322 0.00117 -0.00050
S4 0.00209 0.00029 0.00197
S5 -0.00576 -0.00294 -0.00074
S6 0.00108 0.00133 0.00025
S7 -0.00773 0.00576 0.00065
S8 -0.00500 -0.00356 -0.00382
S9 0.00046 0.00109 -0.00070
S10 -0.09632 0.00214 0.00236
S11 0.00380 0.00248 0.00121
S12 0.00400 0.00202 0.00017
S13 0.00542 -0.00451 0.00029
S14 -0.00169 0.00164 0.00106
S15 0.00664 0.00631 0.00261
S16 0.00632 -0.00447 -0.00168
V1 0.00054 0.00330 0.00216
V2 0.07391 0.00433 -0.00256
V3 0.00087 0.00099 -0.00395
V4 0.01522 0.00063 0.00682
Fe1 0.00267 -0.00157 0.00424
Fe2 -0.00266 -0.00206 -0.00073
Fe3 -0.00062 -0.00070 0.00161
Fe4 0.00149 -0.00047 -0.00401
Fe5 -0.00017 -0.00071 -0.00126
Fe6 -0.00289 -0.00095 0.00177
Fe7 0.00294 -0.00294 -0.00135
Fe8 0.00071 0.00026 -0.00037
Fe9 -0.00244 0.00152 -0.00397
Fe10 0.00013 -0.00097 -0.00143
Te1 -0.00070 0.00114 -0.00004
Te2 0.00008 0.00130 0.00016
Te3 0.00033 -0.00140 -0.00117
Te4 -0.00097 -0.00160 0.00057

S10 moved by -0.01500 0.00000 0.00000
S1 -0.00007 -0.00421 0.00237
S2 -0.00032 -0.00476 -0.00179
S3 -0.00322 0.00119 -0.00062
S4 0.00155 -0.00127 0.00309
S5 -0.00576 -0.00294 -0.00088
S6 0.00053 0.00161 0.00046
S7 -0.00772 0.00578 0.00050
S8 -0.00494 -0.00367 -0.00403
S9 0.00045 0.00107 -0.00070
S10 0.09552 0.00420 0.00331
S11 0.00380 0.00247 0.00110
S12 -0.00978 0.00163 0.00093
S13 0.00542 -0.00451 0.00016
S14 -0.00083 0.00189 0.00032
S15 0.00664 0.00629 0.00248
S16 0.00629 -0.00432 -0.00178
V1 0.00053 0.00328 0.00219
V2 -0.07278 0.00270 -0.00480
V3 0.00086 0.00099 -0.00386
V4 -0.01363 0.00067 0.00743
Fe1 0.00266 -0.00155 0.00438
Fe2 -0.00354 -0.00151 -0.00175
Fe3 -0.00060 -0.00072 0.00174
Fe4 0.00147 -0.00024 -0.00392
Fe5 -0.00014 -0.00068 -0.00112
Fe6 -0.00287 -0.00096 0.00190
Fe7 0.00216 -0.00238 -0.00120
Fe8 0.00069 0.00026 -0.00023
Fe9 -0.00247 0.00127 -0.00381
Fe10 0.00013 -0.00098 -0.00129
Te1 0.00031 0.00120 -0.00005
Te2 -0.00020 0.00114 0.00016
Te3 -0.00066 -0.00128 -0.00116
Te4 0.00051 -0.00166 0.00049

S10 moved by -0.00001 0.01500 0.00001
S1 -0.00010 -0.00375 0.00260
S2 0.00104 0.01421 0.00455
S3 -0.00323 0.00157 -0.00261
S4 0.00154 0.00531 0.00811
S5 -0.00575 -0.00296 -0.00265
S6 0.00077 0.00220 -0.00071
S7 -0.00771 0.00579 -0.00134
S8 -0.00498 -0.00373 -0.00600
S9 0.00038 -0.00071 0.00064
S10 -0.00136 -0.13622 0.00012
S11 0.00371 0.00248 -0.00015
S12 -0.00361 0.00113 -0.01081
S13 0.00547 -0.00459 -0.00171
S14 -0.00112 0.00157 -0.00239
S15 0.00665 0.00626 0.00059
S16 0.00633 -0.00431 -0.00353
V1 0.00060 0.00319 0.00252
V2 0.00187 0.05671 0.02907
V3 0.00084 0.00112 -0.00303
V4 0.00014 0.06448 -0.02343
Fe1 0.00240 -0.00106 0.00660
Fe2 -0.00314 0.00017 0.00013
Fe3 -0.00032 -0.00086 0.00355
Fe4 0.00131 -0.00015 -0.00206
Fe5 0.00015 -0.00053 0.00075
Fe6 -0.00258 -0.00112 0.00354
Fe7 0.00321 -0.00633 0.00169
Fe8 0.00042 0.00019 0.00162
Fe9 -0.00215 0.00096 -0.00180
Fe10 -0.00016 -0.00091 0.00057
Te1 -0.00020 0.00342 -0.00368
Te2 -0.00005 0.00052 0.00102
Te3 -0.00017 -0.00303 -0.00414
Te4 -0.00019 -0.00102 0.00241

S10 moved by 0.00001 -0.01500 -0.00001
S1 -0.00015 -0.00467 0.00220
S2 0.00030 -0.02353 -0.00835
S3 -0.00321 0.00081 0.00140
S4 0.00209 -0.00622 -0.00317
S5 -0.00576 -0.00292 0.00094
S6 0.00085 0.00075 0.00135
S7 -0.00774 0.00575 0.00240
S8 -0.00496 -0.00351 -0.00194
S9 0.00052 0.00280 -0.00193
S10 0.00057 0.13666 0.00631
S11 0.00389 0.00247 0.00241
S12 -0.00220 0.00245 0.01188
S13 0.00538 -0.00444 0.00206
S14 -0.00140 0.00195 0.00364
S15 0.00663 0.00634 0.00440
S16 0.00628 -0.00447 -0.00002
V1 0.00048 0.00340 0.00177
V2 -0.00073 -0.04775 -0.03443
V3 0.00090 0.00087 -0.00474
V4 0.00144 -0.05925 0.03520
Fe1 0.00292 -0.00203 0.00215
Fe2 -0.00308 -0.00368 -0.00255
Fe3 -0.00089 -0.00058 -0.00010
Fe4 0.00164 -0.00056 -0.00578
Fe5 -0.00045 -0.00085 -0.00303
Fe6 -0.00316 -0.00079 0.00021
Fe7 0.00190 0.00101 -0.00418
Fe8 0.00097 0.00032 -0.00213
Fe9 -0.00275 0.00180 -0.00587
Fe10 0.00041 -0.00103 -0.00320
Te1 -0.00020 -0.00102 0.00366
Te2 -0.00007 0.00190 -0.00081
Te3 -0.00016 0.00027 0.00152
Te4 -0.00027 -0.00225 -0.00126

S10 moved by -0.00005 -0.00107 0.01496
S1 -0.00005 -0.00401 0.00425
S2 0.00050 -0.00630 -0.00941
S3 -0.00333 0.00201 -0.00157
S4 0.00068 0.00556 0.01022
S5 -0.00574 -0.00296 -0.00125
S6 0.00030 0.00179 0.00000
S7 -0.00770 0.00575 0.00015
S8 -0.00500 -0.00363 -0.00429
S9 0.00032 -0.00023 0.00440
S10 -0.00052 0.00828 -0.12225
S11 0.00375 0.00256 0.00138
S12 -0.00341 -0.00564 0.01247
S13 0.00556 -0.00463 -0.00031
S14 -0.00061 0.00326 0.00008
S15 0.00667 0.00629 0.00203
S16 0.00636 -0.00433 -0.00225
V1 0.00057 0.00331 0.00083
V2 0.00128 0.04107 0.06045
V3 0.00084 0.00081 -0.00465
V4 0.00099 -0.04059 0.04339
Fe1 0.00257 -0.00091 0.00534
Fe2 -0.00327 -0.00353 0.00163
Fe3 -0.00055 -0.00078 0.00208
Fe4 0.00160 -0.00058 -0.00359
Fe5 -0.00008 -0.00069 -0.00074
Fe6 -0.00282 -0.00138 0.00232
Fe7 0.00336 -0.00127 -0.00069
Fe8 0.00063 0.00028 0.00018
Fe9 -0.00236 0.00145 -0.00320
Fe10 0.00006 -0.00096 -0.00086
Te1 -0.00016 0.00119 0.00232
Te2 -0.00009 0.00974 -0.00010
Te3 -0.00018 -0.00966 -0.00097
Te4 -0.00016 -0.00127 0.00263

S10 moved by 0.00005 0.00107 -0.01496
S1 -0.00020 -0.00439 0.00062
S2 0.00083 -0.00311 0.00559
S3 -0.00311 0.00035 0.00042
S4 0.00294 -0.00690 -0.00546
S5 -0.00578 -0.00292 -0.00043
S6 0.00129 0.00120 0.00062
S7 -0.00775 0.00579 0.00094
S8 -0.00495 -0.00359 -0.00362
S9 0.00059 0.00225 -0.00557
S10 -0.00032 -0.00521 0.12505
S11 0.00385 0.00238 0.00089
S12 -0.00232 0.00944 -0.01162
S13 0.00529 -0.00440 0.00068
S14 -0.00191 0.00028 0.00127
S15 0.00661 0.00631 0.00299
S16 0.00626 -0.00446 -0.00128
V1 0.00051 0.00331 0.00329
V2 -0.00013 -0.03280 -0.06417
V3 0.00089 0.00121 -0.00316
V4 0.00059 0.04417 -0.02976
Fe1 0.00275 -0.00218 0.00340
Fe2 -0.00291 -0.00004 -0.00409
Fe3 -0.00066 -0.00065 0.00133
Fe4 0.00135 -0.00015 -0.00428
Fe5 -0.00022 -0.00069 -0.00158
Fe6 -0.00293 -0.00052 0.00141
Fe7 0.00175 -0.00407 -0.00175
Fe8 0.00077 0.00023 -0.00073
Fe9 -0.00255 0.00134 -0.00453
Fe10 0.00020 -0.00099 -0.00179
Te1 -0.00023 0.00114 -0.00207
Te2 -0.00004 -0.00716 0.00025
Te3 -0.00015 0.00680 -0.00171
Te4 -0.00030 -0.00195 -0.00117

S11 moved by 0.01500 0.00000 0.00000
S1 0.00192 -0.00409 0.00295
S2 0.00066 -0.00472 -0.00190
S3 0.00590 0.00112 -0.00129
S4 0.00181 -0.00047 0.00274
S5 -0.00635 -0.00249 -0.00111
S6 0.00080 0.00146 0.00055
S7 -0.00795 0.00588 0.00071
S8 -0.00496 -0.00362 -0.00376
S9 0.00742 0.00173 -0.00137
S10 -0.00040 0.00170 0.00119
S11 -0.08038 -0.00141 0.00224
S12 -0.00289 0.00180 0.00069
S13 0.01188 -0.00525 0.00008
S14 -0.00126 0.00173 0.00087
S15 0.00676 0.00644 0.00267
S16 0.00629 -0.00439 -0.00151
V1 0.00868 0.00283 0.00250
V2 0.00057 0.00477 -0.00209
V3 0.02035 0.00233 -0.00739
V4 0.00080 0.00086 0.00697
Fe1 0.00615 0.00021 0.00624
Fe2 -0.00307 -0.00172 -0.00145
Fe3 -0.00147 -0.00084 0.00141
Fe4 0.00150 -0.00035 -0.00416
Fe5 -0.00021 -0.00074 -0.00134
Fe6 0.02702 -0.00046 0.00413
Fe7 0.00252 -0.00267 -0.00143
Fe8 0.00085 0.00050 -0.00086
Fe9 -0.00249 0.00141 -0.00407
Fe10 0.00017 -0.00099 -0.00161
Te1 -0.00014 0.00118 -0.00008
Te2 -0.00011 0.00125 0.00016
Te3 -0.00020 -0.00137 -0.00123
Te4 -0.00017 -0.00164 0.00056

S11 moved by -0.01500 0.00000 0.00000
S1 -0.00214 -0.00411 0.00205
S2 0.00067 -0.00479 -0.00188
S3 -0.01240 0.00129 0.00003
S4 0.00180 -0.00055 0.00225
S5 -0.00513 -0.00349 -0.00049
S6 0.00079 0.00151 0.00009
S7 -0.00749 0.00568 0.00040
S8 -0.00499 -0.00361 -0.00414
S9 -0.00655 0.00030 -0.00019
S10 -0.00041 0.00189 0.00129
S11 0.08777 0.00462 -0.00041
S12 -0.00291 0.00178 0.00033
S13 -0.00094 -0.00384 0.00039
S14 -0.00124 0.00181 0.00044
S15 0.00655 0.00616 0.00229
S16 0.00632 -0.00439 -0.00202
V1 -0.00764 0.00366 0.00189
V2 0.00058 0.00483 -0.00204
V3 -0.01862 0.00024 -0.00230
V4 0.00078 0.00082 0.00717
Fe1 -0.00084 -0.00345 0.00247
Fe2 -0.00312 -0.00182 -0.00091
Fe3 0.00024 -0.00062 0.00200
Fe4 0.00145 -0.00037 -0.00370
Fe5 -0.00009 -0.00062 -0.00097
Fe6 -0.03259 -0.00010 0.00178
Fe7 0.00262 -0.00267 -0.00093
Fe8 0.00055 0.00004 0.00039
Fe9 -0.00242 0.00137 -0.00362
Fe10 0.00008 -0.00097 -0.00104
Te1 -0.00025 0.00125 -0.00001
Te2 -0.00001 0.00128 0.00013
Te3 -0.00013 -0.00146 -0.00125
Te4 -0.00030 -0.00166 0.00055

S11 moved by -0.00001 0.01500 0.00001
S1 0.00042 0.00176 -0.00371
S2 0.00066 -0.00476 -0.00182
S3 -0.00415 0.03780 -0.00068
S4 0.00179 -0.00051 0.00260
S5 -0.00629 0.00116 0.00937
S6 0.00080 0.00150 0.00049
S7 -0.00766 0.00652 0.00157
S8 -0.00497 -0.00375 -0.00367
S9 0.00016 0.00039 0.00654
S10 -0.00040 0.00180 0.00133
S11 0.00081 -0.11894 -0.00432
S12 -0.00290 0.00175 0.00063
S13 0.00714 -0.00408 -0.00937
S14 -0.00122 0.00181 0.00087
S15 0.00701 0.00576 0.00178
S16 0.00637 -0.00427 -0.00165
V1 0.00005 0.01666 0.01230
V2 0.00057 0.00481 -0.00210
V3 0.00069 0.03022 -0.01983
V4 0.00078 0.00087 0.00688
Fe1 0.00479 0.01207 -0.00719
Fe2 -0.00307 -0.00174 -0.00136
Fe3 -0.00081 -0.00359 0.00193
Fe4 0.00151 -0.00034 -0.00409
Fe5 -0.00018 -0.00037 -0.00134
Fe6 -0.00256 0.01822 0.02307
Fe7 0.00257 -0.00269 -0.00126
Fe8 0.00105 0.00259 -0.00091
Fe9 -0.00248 0.00138 -0.00406
Fe10 0.00017 -0.00131 -0.00148
Te1 -0.00017 0.00074 -0.00002
Te2 -0.00006 0.00142 0.00020
Te3 -0.00017 -0.00157 -0.00114
Te4 -0.00023 -0.00129 0.00045

S11 moved by 0.00001 -0.01500 -0.00001
S1 -0.00068 -0.01036 0.00840
S2 0.00066 -0.00474 -0.00196
S3 -0.00216 -0.03560 -0.00047
S4 0.00182 -0.00050 0.00240
S5 -0.00516 -0.00704 -0.01093
S6 0.00079 0.00148 0.00018
S7 -0.00778 0.00506 -0.00047
S8 -0.00496 -0.00348 -0.00423
S9 0.00074 0.00181 -0.00779
S10 -0.00041 0.00179 0.00115
S11 0.00671 0.12535 0.00678
S12 -0.00289 0.00185 0.00041
S13 0.00359 -0.00478 0.00967
S14 -0.00129 0.00173 0.00045
S15 0.00628 0.00684 0.00325
S16 0.00624 -0.00451 -0.00186
V1 0.00100 -0.01088 -0.00891
V2 0.00058 0.00479 -0.00203
V3 0.00106 -0.02808 0.01129
V4 0.00080 0.00080 0.00726
Fe1 0.00052 -0.01604 0.01690
Fe2 -0.00313 -0.00180 -0.00102
Fe3 -0.00039 0.00211 0.00150
Fe4 0.00144 -0.00038 -0.00379
Fe5 -0.00012 -0.00101 -0.00099
Fe6 -0.00317 -0.02001 -0.01887
Fe7 0.00256 -0.00265 -0.00113
Fe8 0.00036 -0.00202 0.00032
Fe9 -0.00243 0.00140 -0.00366
Fe10 0.00008 -0.00064 -0.00118
Te1 -0.00022 0.00163 -0.00008
Te2 -0.00006 0.00112 0.00010
Te3 -0.00016 -0.00125 -0.00132
Te4 -0.00023 -0.00195 0.00062

S11 moved by -0.00005 -0.00107 0.01496
S1 -0.00046 -0.01237 0.01152
S2 0.00062 -0.00429 -0.00152
S3 -0.00202 -0.00294 -0.01405
S4 0.00183 -0.00009 0.00614
S5 -0.00568 0.00671 0.00535
S6 0.00080 0.00121 0.00409
S7 -0.00788 0.00484 0.00430
S8 -0.00497 -0.00353 -0.00029
S9 0.00005 0.01241 0.01033
S10 -0.00035 0.00052 0.00139
S11 0.00529 0.00547 -0.11235
S12 -0.00273 0.00169 0.00345
S13 0.00471 -0.01410 0.01685
S14 -0.00125 0.00136 0.00445
S15 0.00614 0.00691 0.00640
S16 0.00616 -0.00447 0.00212
V1 -0.00003 0.01083 0.01791
V2 0.00047 0.00449 -0.00265
V3 -0.00047 -0.01281 0.03294
V4 0.00085 0.00127 0.00478
Fe1 0.00228 -0.01002 0.02084
Fe2 -0.00268 -0.00105 -0.00551
Fe3 -0.00127 -0.00021 -0.00209
Fe4 0.00194 -0.00020 -0.00782
Fe5 -0.00071 -0.00098 -0.00475
Fe6 -0.00080 0.01171 0.02297
Fe7 0.00197 -0.00269 -0.00472
Fe8 0.00111 0.00032 -0.00459
Fe9 -0.00296 0.00168 -0.00762
Fe10 0.00069 -0.00111 -0.00532
Te1 -0.00018 -0.00010 -0.00163
Te2 -0.00008 0.00113 0.00060
Te3 -0.00015 -0.00098 -0.00085
Te4 -0.00024 -0.00060 -0.00064

S11 moved by 0.00005 0.00107 -0.01496
S1 0.00026 0.00416 -0.00703
S2 0.00070 -0.00521 -0.00226
S3 -0.00453 0.00515 0.01295
S4 0.00178 -0.00092 -0.00114
S5 -0.00550 -0.01248 -0.00657
S6 0.00079 0.00177 -0.00343
S7 -0.00752 0.00677 -0.00316
S8 -0.00496 -0.00370 -0.00757
S9 0.00084 -0.01065 -0.01184
S10 -0.00046 0.00307 0.00109
S11 0.00168 -0.00111 0.11435
S12 -0.00307 0.00190 -0.00242
S13 0.00622 0.00506 -0.01621
S14 -0.00125 0.00218 -0.00312
S15 0.00720 0.00568 -0.00151
S16 0.00646 -0.00429 -0.00564
V1 0.00112 -0.00462 -0.01389
V2 0.00068 0.00512 -0.00148
V3 0.00220 0.01598 -0.04202
V4 0.00073 0.00041 0.00935
Fe1 0.00308 0.00602 -0.01153
Fe2 -0.00352 -0.00249 0.00313
Fe3 0.00003 -0.00131 0.00550
Fe4 0.00102 -0.00052 -0.00005
Fe5 0.00040 -0.00036 0.00240
Fe6 -0.00477 -0.01290 -0.01829
Fe7 0.00317 -0.00266 0.00235
Fe8 0.00028 0.00036 0.00409
Fe9 -0.00195 0.00110 -0.00009
Fe10 -0.00045 -0.00089 0.00265
Te1 -0.00021 0.00252 0.00157
Te2 -0.00004 0.00140 -0.00031
Te3 -0.00018 -0.00185 -0.00163
Te4 -0.00023 -0.00269 0.00177

S12 moved by 0.01500 0.00000 0.00000
S1 -0.00013 -0.00425 0.00239
S2 0.00268 -0.00455 -0.00166
S3 -0.00322 0.00115 -0.00036
S4 0.01091 -0.00053 0.00206
S5 -0.00576 -0.00293 -0.00064
S6 -0.00003 0.00043 0.00022
S7 -0.00774 0.00576 0.00079
S8 -0.00468 -0.00369 -0.00371
S9 0.00046 0.00115 -0.00070
S10 0.00649 0.00105 0.00075
S11 0.00381 0.00247 0.00131
S12 -0.08785 0.00350 0.00230
S13 0.00541 -0.00451 0.00040
S14 0.00402 0.00158 0.00045
S15 0.00662 0.00630 0.00271
S16 0.00607 -0.00432 -0.00170
V1 0.00054 0.00332 0.00214
V2 0.00872 0.00499 -0.00168
V3 0.00087 0.00098 -0.00402
V4 0.02017 0.00003 0.00602
Fe1 0.00269 -0.00160 0.00409
Fe2 0.00060 -0.00342 0.00036
Fe3 -0.00064 -0.00068 0.00150
Fe4 0.00213 0.00003 -0.00427
Fe5 -0.00023 -0.00073 -0.00141
Fe6 -0.00291 -0.00094 0.00166
Fe7 0.03303 -0.00081 -0.00209
Fe8 0.00073 0.00025 -0.00049
Fe9 -0.00236 0.00148 -0.00429
Fe10 0.00019 -0.00092 -0.00156
Te1 -0.00024 0.00118 -0.00004
Te2 -0.00001 0.00133 0.00014
Te3 -0.00010 -0.00144 -0.00122
Te4 -0.00027 -0.00166 0.00056

S12 moved by -0.01500 0.00000 0.00000
S1 -0.00012 -0.00418 0.00240
S2 -0.00138 -0.00472 -0.00241
S3 -0.00322 0.00122 -0.00081
S4 -0.00720 -0.00045 0.00323
S5 -0.00576 -0.00295 -0.00104
S6 0.00180 0.00231 0.00053
S7 -0.00772 0.00579 0.00031
S8 -0.00525 -0.00357 -0.00422
S9 0.00045 0.00096 -0.00061
S10 -0.00728 0.00246 0.00191
S11 0.00379 0.00248 0.00098
S12 0.08230 -0.00150 -0.00067
S13 0.00544 -0.00452 -0.00001
S14 -0.00665 0.00162 0.00068
S15 0.00666 0.00629 0.00232
S16 0.00653 -0.00443 -0.00183
V1 0.00054 0.00328 0.00218
V2 -0.00754 0.00440 -0.00255
V3 0.00086 0.00100 -0.00378
V4 -0.01855 0.00236 0.01052
Fe1 0.00263 -0.00150 0.00460
Fe2 -0.00677 -0.00027 -0.00281
Fe3 -0.00058 -0.00074 0.00191
Fe4 0.00078 -0.00062 -0.00363
Fe5 -0.00007 -0.00064 -0.00092
Fe6 -0.00284 -0.00096 0.00206
Fe7 -0.02836 -0.00299 -0.00307
Fe8 0.00067 0.00026 -0.00006
Fe9 -0.00256 0.00122 -0.00347
Fe10 0.00007 -0.00103 -0.00112
Te1 -0.00015 0.00118 -0.00006
Te2 -0.00011 0.00124 0.00017
Te3 -0.00023 -0.00141 -0.00124
Te4 -0.00019 -0.00159 0.00054

S12 moved by -0.00001 0.01500 0.00001
S1 -0.00013 -0.00423 0.00230
S2 0.00014 0.00128 0.00384
S3 -0.00320 0.00116 -0.00067
S4 0.00326 0.03651 0.00392
S5 -0.00579 -0.00291 -0.00101
S6 0.00342 0.00470 -0.00866
S7 -0.00782 0.00569 0.00044
S8 -0.00530 -0.00291 -0.00380
S9 0.00046 0.00109 -0.00085
S10 -0.00021 0.00117 -0.00643
S11 0.00381 0.00242 0.00102
S12 -0.00018 -0.11796 0.00630
S13 0.00537 -0.00452 0.00000
S14 -0.00268 -0.00080 0.00936
S15 0.00659 0.00642 0.00229
S16 0.00621 -0.00524 -0.00236
V1 0.00054 0.00330 0.00224
V2 0.00117 0.01738 -0.01230
V3 0.00087 0.00106 -0.00375
V4 0.00122 0.03127 0.02561
Fe1 0.00264 -0.00153 0.00448
Fe2 -0.00543 0.01158 0.00983
Fe3 -0.00057 -0.00068 0.00192
Fe4 0.00072 -0.00092 -0.00317
Fe5 -0.00013 -0.00079 -0.00094
Fe6 -0.00285 -0.00095 0.00199
Fe7 0.00050 0.01706 -0.02521
Fe8 0.00068 0.00020 -0.00015
Fe9 -0.00274 0.00266 -0.00449
Fe10 0.00006 -0.00082 -0.00125
Te1 -0.00021 0.00131 -0.00012
Te2 -0.00006 0.00071 0.00023
Te3 -0.00016 -0.00095 -0.00102
Te4 -0.00022 -0.00177 0.00042

S12 moved by 0.00001 -0.01500 -0.00001
S1 -0.00012 -0.00419 0.00248
S2 0.00120 -0.01100 -0.00767
S3 -0.00324 0.00121 -0.00052
S4 0.00030 -0.03777 0.00130
S5 -0.00573 -0.00296 -0.00069
S6 -0.00183 -0.00179 0.00916
S7 -0.00764 0.00585 0.00064
S8 -0.00468 -0.00431 -0.00411
S9 0.00045 0.00101 -0.00048
S10 -0.00059 0.00250 0.00876
S11 0.00379 0.00252 0.00124
S12 -0.00530 0.12332 -0.00510
S13 0.00547 -0.00450 0.00036
S14 0.00007 0.00453 -0.00798
S15 0.00669 0.00618 0.00270
S16 0.00638 -0.00355 -0.00121
V1 0.00054 0.00329 0.00208
V2 0.00005 -0.00864 0.00908
V3 0.00086 0.00093 -0.00402
V4 0.00048 -0.02929 -0.00983
Fe1 0.00268 -0.00156 0.00425
Fe2 -0.00071 -0.01604 -0.01333
Fe3 -0.00064 -0.00074 0.00151
Fe4 0.00224 0.00012 -0.00469
Fe5 -0.00017 -0.00061 -0.00137
Fe6 -0.00289 -0.00096 0.00176
Fe7 0.00434 -0.02232 0.02140
Fe8 0.00072 0.00031 -0.00038
Fe9 -0.00224 0.00007 -0.00329
Fe10 0.00019 -0.00111 -0.00138
Te1 -0.00019 0.00106 0.00002
Te2 -0.00006 0.00180 0.00008
Te3 -0.00017 -0.00185 -0.00141
Te4 -0.00024 -0.00148 0.00066

S12 moved by -0.00005 -0.00107 0.01496
S1 -0.00016 -0.00468 0.00274
S2 0.00045 0.00268 0.00629
S3 -0.00326 0.00077 0.00305
S4 0.00308 -0.00144 -0.01044
S5 -0.00574 -0.00287 0.00279
S6 0.00112 -0.00823 0.00885
S7 -0.00774 0.00574 0.00451
S8 -0.00468 -0.00375 0.00043
S9 0.00053 0.00238 -0.00056
S10 -0.00081 -0.00968 0.01310
S11 0.00398 0.00258 0.00409
S12 -0.00095 0.01610 -0.11339
S13 0.00539 -0.00441 0.00401
S14 -0.00186 0.00778 0.01607
S15 0.00662 0.00643 0.00639
S16 0.00621 -0.00405 0.00092
V1 0.00044 0.00357 0.00155
V2 -0.00009 -0.00606 0.01513
V3 0.00093 0.00058 -0.00622
V4 -0.00035 0.01240 0.04478
Fe1 0.00317 -0.00229 0.00000
Fe2 -0.00336 0.00401 0.01294
Fe3 -0.00120 -0.00043 -0.00206
Fe4 0.00168 -0.00113 -0.00697
Fe5 -0.00079 -0.00114 -0.00519
Fe6 -0.00346 -0.00089 -0.00159
Fe7 0.00285 -0.01567 0.01852
Fe8 0.00126 0.00039 -0.00407
Fe9 -0.00324 0.00278 -0.00803
Fe10 0.00067 -0.00091 -0.00523
Te1 -0.00021 0.00127 0.00044
Te2 -0.00008 0.00262 -0.00141
Te3 -0.00016 -0.00242 -0.00234
Te4 -0.00022 -0.00202 0.00094

S12 moved by 0.00005 0.00107 -0.01496
S1 -0.00009 -0.00375 0.00204
S2 0.00083 -0.01201 -0.00996
S3 -0.00318 0.00161 -0.00422
S4 0.00071 0.00031 0.01569
S5 -0.00578 -0.00300 -0.00448
S6 0.00050 0.01123 -0.00837
S7 -0.00772 0.00581 -0.00343
S8 -0.00527 -0.00350 -0.00837
S9 0.00038 -0.00028 -0.00077
S10 0.00001 0.01289 -0.01046
S11 0.00362 0.00236 -0.00182
S12 -0.00413 -0.01268 0.11515
S13 0.00545 -0.00461 -0.00363
S14 -0.00085 -0.00446 -0.01511
S15 0.00666 0.00616 -0.00139
S16 0.00641 -0.00471 -0.00446
V1 0.00063 0.00303 0.00278
V2 0.00125 0.01481 -0.01882
V3 0.00081 0.00142 -0.00157
V4 0.00205 -0.00953 -0.02888
Fe1 0.00215 -0.00081 0.00871
Fe2 -0.00287 -0.00821 -0.01590
Fe3 -0.00001 -0.00099 0.00548
Fe4 0.00123 0.00049 -0.00093
Fe5 0.00049 -0.00024 0.00289
Fe6 -0.00228 -0.00101 0.00532
Fe7 0.00166 0.01134 -0.02300
Fe8 0.00014 0.00012 0.00354
Fe9 -0.00175 -0.00012 0.00022
Fe10 -0.00041 -0.00104 0.00258
Te1 -0.00018 0.00109 -0.00052
Te2 -0.00005 -0.00005 0.00169
Te3 -0.00017 -0.00042 -0.00014
Te4 -0.00024 -0.00123 0.00016

S13 moved by 0.01500 0.00000 0.00000
S1 0.00003 -0.00407 0.00290
S2 0.00066 -0.00477 -0.00183
S3 -0.00607 0.00268 0.00037
S4 0.00179 -0.00052 0.00242
S5 0.00442 -0.00474 -0.00092
S6 0.00075 0.00154 0.00038
S7 -0.00885 0.00575 -0.00091
S8 -0.00524 -0.00359 -0.00407
S9 -0.00014 0.00083 -0.00004
S10 -0.00041 0.00184 0.00138
S11 0.01016 0.00429 0.00046
S12 -0.00291 0.00175 0.00048
S13 -0.07302 0.00239 0.00014
S14 -0.00126 0.00181 0.00056
S15 0.01300 0.00731 0.00205
S16 0.00638 -0.00451 -0.00154
V1 0.00195 0.00306 0.00123
V2 0.00058 0.00482 -0.00210
V3 -0.00044 0.00081 -0.00524
V4 0.00079 0.00084 0.00701
Fe1 0.02949 -0.00511 0.00057
Fe2 -0.00311 -0.00183 -0.00112
Fe3 0.02681 -0.00471 0.00659
Fe4 0.00150 -0.00046 -0.00398
Fe5 -0.00096 -0.00077 -0.00131
Fe6 0.00042 -0.00178 0.00276
Fe7 0.00258 -0.00264 -0.00113
Fe8 0.00396 -0.00038 0.00125
Fe9 -0.00250 0.00151 -0.00374
Fe10 0.00029 -0.00078 -0.00179
Te1 -0.00019 0.00111 -0.00016
Te2 -0.00006 0.00123 0.00015
Te3 -0.00017 -0.00140 -0.00121
Te4 -0.00023 -0.00151 0.00038

S13 moved by -0.01500 0.00000 0.00000
S1 -0.00029 -0.00436 0.00188
S2 0.00066 -0.00474 -0.00195
S3 -0.00033 -0.00034 -0.00139
S4 0.00183 -0.00049 0.00257
S5 -0.01594 -0.00101 -0.00063
S6 0.00084 0.00142 0.00026
S7 -0.00642 0.00583 0.00208
S8 -0.00469 -0.00366 -0.00380
S9 0.00103 0.00128 -0.00128
S10 -0.00041 0.00175 0.00110
S11 -0.00266 0.00073 0.00170
S12 -0.00288 0.00184 0.00055
S13 0.08378 -0.00939 -0.00004
S14 -0.00124 0.00173 0.00076
S15 0.00033 0.00523 0.00298
S16 0.00625 -0.00426 -0.00203
V1 -0.00084 0.00358 0.00303
V2 0.00057 0.00478 -0.00202
V3 0.00217 0.00113 -0.00255
V4 0.00080 0.00083 0.00713
Fe1 -0.02422 0.00102 0.00645
Fe2 -0.00309 -0.00171 -0.00125
Fe3 -0.02799 0.00209 -0.00138
Fe4 0.00145 -0.00025 -0.00388
Fe5 0.00065 -0.00051 -0.00099
Fe6 -0.00623 -0.00024 0.00096
Fe7 0.00256 -0.00271 -0.00125
Fe8 -0.00260 0.00102 -0.00183
Fe9 -0.00240 0.00125 -0.00397
Fe10 -0.00004 -0.00124 -0.00085
Te1 -0.00020 0.00127 0.00006
Te2 -0.00007 0.00130 0.00015
Te3 -0.00016 -0.00143 -0.00127
Te4 -0.00024 -0.00176 0.00072

S13 moved by -0.00001 0.01500 0.00001
S1 -0.00020 -0.00361 0.00228
S2 0.00066 -0.00473 -0.00193
S3 -0.00250 0.00616 0.00810
S4 0.00181 -0.00045 0.00270
S5 -0.00423 0.03814 -0.00137
S6 0.00069 0.00153 0.00059
S7 -0.00773 0.01059 -0.00897
S8 -0.00485 -0.00277 -0.00485
S9 0.00063 0.00053 -0.00138
S10 -0.00041 0.00172 0.00111
S11 0.00309 0.00274 -0.00837
S12 -0.00289 0.00179 0.00062
S13 0.01132 -0.11824 0.00144
S14 -0.00130 0.00154 0.00070
S15 0.00449 0.00739 0.01326
S16 0.00605 -0.00495 -0.00083
V1 0.00048 0.00566 0.00189
V2 0.00057 0.00478 -0.00205
V3 0.00112 -0.00287 -0.00186
V4 0.00080 0.00085 0.00704
Fe1 0.00168 0.01490 0.02015
Fe2 -0.00311 -0.00179 -0.00135
Fe3 -0.00160 0.01687 -0.01549
Fe4 0.00146 -0.00065 -0.00419
Fe5 -0.00006 -0.00433 -0.00177
Fe6 -0.00414 0.01470 -0.01034
Fe7 0.00253 -0.00260 -0.00140
Fe8 -0.00107 0.01436 0.01114
Fe9 -0.00248 0.00165 -0.00405
Fe10 -0.00017 0.00167 -0.00053
Te1 -0.00020 0.00138 0.00011
Te2 -0.00006 0.00127 0.00014
Te3 -0.00016 -0.00141 -0.00125
Te4 -0.00023 -0.00184 0.00073

S13 moved by 0.00001 -0.01500 -0.00001
S1 -0.00007 -0.00482 0.00249
S2 0.00066 -0.00477 -0.00185
S3 -0.00391 -0.00376 -0.00930
S4 0.00180 -0.00056 0.00230
S5 -0.00691 -0.04386 -0.00035
S6 0.00090 0.00145 0.00008
S7 -0.00782 0.00089 0.00997
S8 -0.00509 -0.00444 -0.00308
S9 0.00028 0.00157 0.00005
S10 -0.00041 0.00187 0.00136
S11 0.00449 0.00205 0.01074
S12 -0.00290 0.00180 0.00041
S13 -0.00055 0.10765 -0.00102
S14 -0.00121 0.00199 0.00061
S15 0.00855 0.00516 -0.00816
S16 0.00654 -0.00385 -0.00263
V1 0.00059 0.00097 0.00241
V2 0.00057 0.00481 -0.00208
V3 0.00064 0.00478 -0.00576
V4 0.00079 0.00082 0.00711
Fe1 0.00367 -0.01815 -0.01197
Fe2 -0.00309 -0.00176 -0.00103
Fe3 0.00053 -0.01841 0.01942
Fe4 0.00150 -0.00009 -0.00368
Fe5 -0.00022 0.00285 -0.00056
Fe6 -0.00169 -0.01559 0.01311
Fe7 0.00260 -0.00274 -0.00099
Fe8 0.00242 -0.01293 -0.01090
Fe9 -0.00243 0.00115 -0.00365
Fe10 0.00043 -0.00352 -0.00212
Te1 -0.00019 0.00100 -0.00021
Te2 -0.00006 0.00127 0.00017
Te3 -0.00017 -0.00142 -0.00122
Te4 -0.00023 -0.00142 0.00037

S13 moved by -0.00005 -0.00107 0.01496
S1 -0.00017 -0.00577 0.00290
S2 0.00062 -0.00413 -0.00170
S3 -0.00254 0.00865 0.00689
S4 0.00184 0.00010 0.00730
S5 -0.00505 -0.00678 -0.01788
S6 0.00074 0.00120 0.00536
S7 -0.00882 -0.00406 0.00919
S8 -0.00501 -0.00277 0.00128
S9 0.00083 0.00402 -0.00190
S10 -0.00034 -0.00008 0.00062
S11 0.00368 -0.00699 0.01753
S12 -0.00269 0.00161 0.00432
S13 0.00494 0.00517 -0.10995
S14 -0.00131 0.00126 0.00572
S15 0.00684 0.01597 0.01813
S16 0.00608 -0.00492 0.00324
V1 -0.00021 0.00388 0.00314
V2 0.00043 0.00446 -0.00235
V3 0.00107 0.00044 -0.00894
V4 0.00087 0.00144 0.00415
Fe1 -0.00217 0.00972 0.03230
Fe2 -0.00255 -0.00075 -0.00701
Fe3 0.00573 -0.01682 0.03313
Fe4 0.00210 -0.00003 -0.00923
Fe5 -0.00115 -0.00105 -0.00628
Fe6 -0.00307 -0.00744 0.01660
Fe7 0.00177 -0.00272 -0.00587
Fe8 0.00062 0.00651 0.01388
Fe9 -0.00319 0.00163 -0.00872
Fe10 0.00081 -0.00116 -0.00644
Te1 -0.00021 0.00153 0.00022
Te2 -0.00007 0.00111 0.00028
Te3 -0.00016 -0.00109 -0.00097
Te4 -0.00025 -0.00215 0.00107

S13 moved by 0.00005 0.00107 -0.01496
S1 -0.00008 -0.00264 0.00188
S2 0.00071 -0.00538 -0.00208
S3 -0.00390 -0.00649 -0.00812
S4 0.00177 -0.00111 -0.00231
S5 -0.00656 0.00096 0.01624
S6 0.00085 0.00177 -0.00471
S7 -0.00649 0.01538 -0.00786
S8 -0.00491 -0.00447 -0.00918
S9 0.00008 -0.00192 0.00061
S10 -0.00047 0.00368 0.00186
S11 0.00393 0.01210 -0.01551
S12 -0.00311 0.00198 -0.00329
S13 0.00511 -0.01354 0.11014
S14 -0.00119 0.00228 -0.00441
S15 0.00646 -0.00331 -0.01292
S16 0.00653 -0.00386 -0.00680
V1 0.00129 0.00272 0.00116
V2 0.00072 0.00514 -0.00179
V3 0.00067 0.00153 0.00123
V4 0.00071 0.00023 0.01000
Fe1 0.00778 -0.01360 -0.02429
Fe2 -0.00365 -0.00280 0.00464
Fe3 -0.00657 0.01441 -0.02876
Fe4 0.00085 -0.00069 0.00136
Fe5 0.00085 -0.00026 0.00399
Fe6 -0.00264 0.00627 -0.01348
Fe7 0.00337 -0.00262 0.00350
Fe8 0.00081 -0.00546 -0.01409
Fe9 -0.00171 0.00115 0.00102
Fe10 -0.00057 -0.00087 0.00376
Te1 -0.00019 0.00085 -0.00032
Te2 -0.00006 0.00142 0.00003
Te3 -0.00017 -0.00174 -0.00150
Te4 -0.00021 -0.00110 0.00002

S14 moved by 0.01500 0.00000 0.00000
S1 -0.00012 -0.00420 0.00246
S2 0.00078 -0.00490 -0.00133
S3 -0.00324 0.00122 -0.00060
S4 -0.00136 -0.00228 0.00308
S5 -0.00579 -0.00289 -0.00074
S6 0.01058 0.00238 -0.00086
S7 -0.00772 0.00558 0.00092
S8 -0.00045 -0.00229 -0.00369
S9 0.00045 0.00101 -0.00049
S10 -0.00083 0.00194 0.00189
S11 0.00379 0.00251 0.00114
S12 0.00248 0.00052 0.00005
S13 0.00541 -0.00456 0.00012
S14 -0.06413 0.00484 0.00056
S15 0.00640 0.00643 0.00224
S16 0.00410 -0.00426 -0.00371
V1 0.00054 0.00329 0.00209
V2 0.00165 0.00517 -0.00248
V3 0.00086 0.00096 -0.00394
V4 -0.00028 0.00092 0.00543
Fe1 0.00266 -0.00150 0.00434
Fe2 0.02026 0.00123 -0.00511
Fe3 -0.00063 -0.00057 0.00177
Fe4 0.00221 -0.00174 -0.00307
Fe5 -0.00092 -0.00143 -0.00133
Fe6 -0.00287 -0.00101 0.00187
Fe7 0.00396 -0.00292 0.00058
Fe8 0.00072 0.00013 -0.00036
Fe9 0.02196 -0.00258 0.00187
Fe10 0.00019 -0.00038 -0.00178
Te1 -0.00019 0.00124 -0.00003
Te2 -0.00006 0.00139 -0.00001
Te3 -0.00016 -0.00158 -0.00145
Te4 -0.00024 -0.00166 0.00058

S14 moved by -0.01500 0.00000 0.00000
S1 -0.00013 -0.00423 0.00233
S2 0.00054 -0.00460 -0.00249
S3 -0.00320 0.00116 -0.00058
S4 0.00496 0.00134 0.00180
S5 -0.00572 -0.00299 -0.00094
S6 -0.00888 0.00052 0.00142
S7 -0.00775 0.00595 0.00020
S8 -0.00960 -0.00491 -0.00427
S9 0.00046 0.00109 -0.00081
S10 0.00003 0.00165 0.00057
S11 0.00381 0.00244 0.00114
S12 -0.00821 0.00325 0.00121
S13 0.00543 -0.00447 0.00025
S14 0.06210 -0.00137 0.00094
S15 0.00687 0.00618 0.00276
S16 0.00832 -0.00464 0.00024
V1 0.00054 0.00329 0.00222
V2 -0.00051 0.00442 -0.00162
V3 0.00087 0.00102 -0.00385
V4 0.00190 0.00076 0.00897
Fe1 0.00266 -0.00160 0.00437
Fe2 -0.02659 -0.00594 0.00447
Fe3 -0.00058 -0.00085 0.00165
Fe4 0.00074 0.00115 -0.00468
Fe5 0.00062 -0.00002 -0.00101
Fe6 -0.00287 -0.00090 0.00186
Fe7 0.00112 -0.00268 -0.00331
Fe8 0.00068 0.00037 -0.00018
Fe9 -0.02702 0.00663 -0.01150
Fe10 0.00008 -0.00150 -0.00086
Te1 -0.00020 0.00114 -0.00007
Te2 -0.00006 0.00115 0.00031
Te3 -0.00017 -0.00125 -0.00102
Te4 -0.00023 -0.00160 0.00051

S14 moved by -0.00001 0.01500 0.00001
S1 -0.00012 -0.00413 0.00251
S2 0.00063 -0.00445 -0.00115
S3 -0.00324 0.00129 -0.00118
S4 0.00089 0.00371 -0.00633
S5 -0.00584 -0.00288 -0.00125
S6 0.00085 0.04890 -0.00538
S7 -0.00794 0.00505 0.00066
S8 -0.00781 -0.00395 0.00502
S9 0.00044 0.00078 -0.00030
S10 -0.00052 0.00160 0.00279
S11 0.00376 0.00252 0.00073
S12 -0.00284 -0.00106 0.00632
S13 0.00547 -0.00474 -0.00034
S14 0.00213 -0.08635 0.01963
S15 0.00675 0.00689 0.00094
S16 0.00667 -0.00049 -0.01003
V1 0.00055 0.00326 0.00212
V2 0.00061 0.00783 -0.00142
V3 0.00085 0.00102 -0.00372
V4 0.00045 -0.00370 0.00124
Fe1 0.00259 -0.00138 0.00503
Fe2 -0.00004 0.00777 -0.01693
Fe3 -0.00051 -0.00053 0.00213
Fe4 0.00102 0.00827 0.00558
Fe5 0.00006 -0.00468 -0.00145
Fe6 -0.00279 -0.00101 0.00245
Fe7 0.00454 0.00729 0.01411
Fe8 0.00060 0.00001 0.00020
Fe9 -0.00622 0.01217 -0.02136
Fe10 -0.00031 0.00165 0.00075
Te1 -0.00019 0.00124 -0.00003
Te2 -0.00006 0.00161 -0.00020
Te3 -0.00017 -0.00184 -0.00169
Te4 -0.00024 -0.00165 0.00059

S14 moved by 0.00001 -0.01500 -0.00001
S1 -0.00014 -0.00429 0.00230
S2 0.00071 -0.00507 -0.00252
S3 -0.00320 0.00110 -0.00002
S4 0.00262 -0.00489 0.01108
S5 -0.00568 -0.00300 -0.00043
S6 0.00017 -0.04578 0.00591
S7 -0.00751 0.00651 0.00039
S8 -0.00194 -0.00301 -0.01293
S9 0.00047 0.00131 -0.00096
S10 -0.00028 0.00200 -0.00017
S11 0.00384 0.00244 0.00154
S12 -0.00285 0.00426 -0.00560
S13 0.00538 -0.00429 0.00070
S14 -0.00418 0.09013 -0.01809
S15 0.00653 0.00573 0.00409
S16 0.00589 -0.00819 0.00645
V1 0.00053 0.00333 0.00219
V2 0.00053 0.00203 -0.00266
V3 0.00089 0.00096 -0.00407
V4 0.00109 0.00503 0.01218
Fe1 0.00273 -0.00171 0.00371
Fe2 -0.00632 -0.01141 0.01519
Fe3 -0.00070 -0.00091 0.00130
Fe4 0.00205 -0.01031 -0.01433
Fe5 -0.00036 0.00336 -0.00084
Fe6 -0.00296 -0.00091 0.00130
Fe7 0.00087 -0.01146 -0.01481
Fe8 0.00080 0.00050 -0.00074
Fe9 0.00111 -0.00923 0.01319
Fe10 0.00056 -0.00369 -0.00342
Te1 -0.00020 0.00114 -0.00007
Te2 -0.00006 0.00095 0.00048
Te3 -0.00016 -0.00102 -0.00082
Te4 -0.00023 -0.00161 0.00051

S14 moved by -0.00005 -0.00107 0.01496
S1 -0.00018 -0.00486 0.00262
S2 0.00064 -0.00323 -0.00106
S3 -0.00329 0.00061 0.00427
S4 0.00230 -0.00929 0.01038
S5 -0.00587 -0.00285 0.00419
S6 0.00166 -0.00528 -0.01975
S7 -0.00807 0.00491 0.00578
S8 -0.00597 0.00635 0.01374
S9 0.00055 0.00299 -0.00119
S10 -0.00002 -0.00120 0.00035
S11 0.00402 0.00268 0.00497
S12 -0.00301 0.01065 0.01641
S13 0.00532 -0.00446 0.00529
S14 -0.00098 0.02700 -0.11132
S15 0.00645 0.00733 0.00771
S16 0.00452 -0.01494 0.00610
V1 0.00041 0.00359 0.00182
V2 -0.00013 0.00445 -0.00092
V3 0.00094 0.00034 -0.00698
V4 0.00087 0.00109 0.00053
Fe1 0.00335 -0.00253 -0.00162
Fe2 -0.00893 -0.01522 0.02822
Fe3 -0.00136 -0.00035 -0.00318
Fe4 0.00155 0.00579 0.01131
Fe5 -0.00120 -0.00197 -0.00670
Fe6 -0.00365 -0.00093 -0.00269
Fe7 0.00304 0.00283 0.01618
Fe8 0.00147 0.00047 -0.00577
Fe9 0.00536 -0.01319 0.02698
Fe10 0.00090 -0.00021 -0.00609
Te1 -0.00020 0.00138 0.00009
Te2 -0.00006 0.00100 0.00033
Te3 -0.00017 -0.00099 -0.00085
Te4 -0.00025 -0.00199 0.00087

S14 moved by 0.00005 0.00107 -0.01496
S1 -0.00007 -0.00358 0.00218
S2 0.00069 -0.00627 -0.00267
S3 -0.00315 0.00177 -0.00545
S4 0.00128 0.00803 -0.00535
S5 -0.00565 -0.00303 -0.00586
S6 -0.00010 0.00823 0.02026
S7 -0.00739 0.00663 -0.00465
S8 -0.00397 -0.01358 -0.02186
S9 0.00035 -0.00089 -0.00010
S10 -0.00079 0.00479 0.00218
S11 0.00358 0.00227 -0.00269
S12 -0.00277 -0.00699 -0.01516
S13 0.00552 -0.00457 -0.00491
S14 -0.00054 -0.02342 0.11282
S15 0.00681 0.00529 -0.00270
S16 0.00789 0.00636 -0.00987
V1 0.00067 0.00300 0.00251
V2 0.00128 0.00523 -0.00319
V3 0.00080 0.00164 -0.00082
V4 0.00071 0.00051 0.01336
Fe1 0.00197 -0.00057 0.01033
Fe2 0.00235 0.01069 -0.02945
Fe3 0.00015 -0.00107 0.00659
Fe4 0.00140 -0.00709 -0.01956
Fe5 0.00090 0.00052 0.00437
Fe6 -0.00209 -0.00099 0.00641
Fe7 0.00213 -0.00781 -0.01790
Fe8 -0.00006 0.00002 0.00523
Fe9 -0.01065 0.01710 -0.03583
Fe10 -0.00062 -0.00166 0.00345
Te1 -0.00019 0.00100 -0.00019
Te2 -0.00006 0.00154 -0.00004
Te3 -0.00017 -0.00186 -0.00163
Te4 -0.00021 -0.00127 0.00022

S15 moved by 0.01500 0.00000 0.00000
S1 -0.00011 -0.00421 0.00257
S2 0.00066 -0.00475 -0.00187
S3 -0.00350 0.00111 -0.00056
S4 0.00179 -0.00047 0.00247
S5 -0.00817 -0.00345 0.00122
S6 0.00084 0.00166 0.00044
S7 0.00270 0.00732 0.00071
S8 -0.00579 -0.00385 -0.00487
S9 0.00043 0.00099 -0.00059
S10 -0.00041 0.00181 0.00127
S11 0.00390 0.00284 0.00063
S12 -0.00292 0.00175 0.00049
S13 0.01174 -0.00650 0.00023
S14 -0.00148 0.00188 0.00050
S15 -0.07183 -0.00212 0.00074
S16 0.01285 -0.00502 -0.00192
V1 0.00058 0.00334 0.00215
V2 0.00057 0.00481 -0.00207
V3 0.00079 0.00090 -0.00461
V4 0.00079 0.00083 0.00703
Fe1 0.00170 -0.00093 0.00461
Fe2 -0.00310 -0.00184 -0.00116
Fe3 0.00257 0.00014 0.00039
Fe4 0.00163 -0.00046 -0.00424
Fe5 0.02694 0.00418 0.00396
Fe6 -0.00257 -0.00155 0.00286
Fe7 0.00253 -0.00262 -0.00121
Fe8 0.02777 0.00430 -0.00445
Fe9 -0.00347 0.00143 -0.00393
Fe10 0.00322 -0.00092 -0.00015
Te1 -0.00020 0.00119 -0.00007
Te2 -0.00006 0.00126 0.00015
Te3 -0.00017 -0.00141 -0.00124
Te4 -0.00023 -0.00162 0.00053

S15 moved by -0.01500 0.00000 0.00000
S1 -0.00014 -0.00422 0.00223
S2 0.00066 -0.00475 -0.00191
S3 -0.00294 0.00128 -0.00065
S4 0.00182 -0.00055 0.00252
S5 -0.00313 -0.00236 -0.00287
S6 0.00076 0.00131 0.00018
S7 -0.01823 0.00408 0.00036
S8 -0.00405 -0.00342 -0.00306
S9 0.00048 0.00112 -0.00071
S10 -0.00041 0.00179 0.00121
S11 0.00369 0.00211 0.00164
S12 -0.00288 0.00185 0.00054
S13 -0.00093 -0.00246 0.00010
S14 -0.00101 0.00166 0.00085
S15 0.08492 0.01270 0.00427
S16 -0.00023 -0.00379 -0.00155
V1 0.00050 0.00325 0.00218
V2 0.00057 0.00479 -0.00206
V3 0.00094 0.00109 -0.00322
V4 0.00079 0.00085 0.00711
Fe1 0.00363 -0.00226 0.00408
Fe2 -0.00310 -0.00169 -0.00121
Fe3 -0.00383 -0.00160 0.00303
Fe4 0.00132 -0.00023 -0.00361
Fe5 -0.02715 -0.00443 -0.00455
Fe6 -0.00319 -0.00033 0.00093
Fe7 0.00261 -0.00273 -0.00116
Fe8 -0.02642 -0.00275 0.00219
Fe9 -0.00143 0.00131 -0.00378
Fe10 -0.00300 -0.00100 -0.00250
Te1 -0.00020 0.00119 -0.00004
Te2 -0.00006 0.00128 0.00016
Te3 -0.00016 -0.00142 -0.00123
Te4 -0.00023 -0.00164 0.00056

S15 moved by -0.00001 0.01500 0.00001
S1 -0.00011 -0.00434 0.00244
S2 0.00066 -0.00473 -0.00188
S3 -0.00320 0.00178 -0.00138
S4 0.00184 -0.00062 0.00240
S5 -0.00629 0.00213 -0.00958
S6 0.00108 0.00096 -0.00054
S7 -0.00893 0.04605 0.00071
S8 -0.00527 0.00171 0.00563
S9 0.00048 0.00121 -0.00075
S10 -0.00040 0.00176 0.00123
S11 0.00394 0.00194 0.00171
S12 -0.00289 0.00191 0.00066
S13 0.00640 -0.00338 0.00993
S14 -0.00113 0.00234 0.00170
S15 -0.00071 -0.10640 0.00154
S16 0.00727 -0.00333 -0.01196
V1 0.00043 0.00317 0.00236
V2 0.00056 0.00482 -0.00202
V3 0.00085 0.00114 -0.00424
V4 0.00079 0.00081 0.00696
Fe1 0.00256 -0.00461 0.00395
Fe2 -0.00303 -0.00128 -0.00138
Fe3 0.00108 0.01281 0.01286
Fe4 0.00182 0.00202 -0.00479
Fe5 0.00129 0.01655 0.01644
Fe6 -0.00250 0.00112 0.00296
Fe7 0.00267 -0.00306 -0.00093
Fe8 0.00197 0.01761 -0.01772
Fe9 -0.00234 -0.00196 -0.00338
Fe10 0.00179 0.01245 -0.01235
Te1 -0.00020 0.00121 -0.00004
Te2 -0.00006 0.00128 0.00015
Te3 -0.00017 -0.00142 -0.00124
Te4 -0.00023 -0.00165 0.00058

S15 moved by 0.00001 -0.01500 -0.00001
S1 -0.00014 -0.00409 0.00236
S2 0.00066 -0.00478 -0.00190
S3 -0.00324 0.00061 0.00020
S4 0.00178 -0.00039 0.00259
S5 -0.00528 -0.00802 0.00786
S6 0.00049 0.00201 0.00123
S7 -0.00612 -0.03456 0.00036
S8 -0.00473 -0.00889 -0.01357
S9 0.00043 0.00089 -0.00055
S10 -0.00041 0.00184 0.00125
S11 0.00365 0.00302 0.00055
S12 -0.00291 0.00167 0.00037
S13 0.00432 -0.00561 -0.00959
S14 -0.00137 0.00118 -0.00043
S15 0.01401 0.12059 0.00353
S16 0.00514 -0.00539 0.00853
V1 0.00065 0.00342 0.00196
V2 0.00059 0.00478 -0.00211
V3 0.00089 0.00083 -0.00356
V4 0.00080 0.00086 0.00718
Fe1 0.00277 0.00156 0.00475
Fe2 -0.00317 -0.00228 -0.00098
Fe3 -0.00236 -0.01521 -0.01030
Fe4 0.00114 -0.00280 -0.00309
Fe5 -0.00148 -0.01782 -0.01825
Fe6 -0.00324 -0.00307 0.00076
Fe7 0.00246 -0.00227 -0.00145
Fe8 -0.00049 -0.01699 0.01670
Fe9 -0.00256 0.00481 -0.00430
Fe10 -0.00159 -0.01534 0.01054
Te1 -0.00020 0.00117 -0.00007
Te2 -0.00006 0.00126 0.00016
Te3 -0.00017 -0.00141 -0.00123
Te4 -0.00023 -0.00160 0.00051

S15 moved by -0.00005 -0.00107 0.01496
S1 -0.00017 -0.00480 0.00238
S2 0.00061 -0.00411 -0.00169
S3 -0.00307 0.00142 0.00452
S4 0.00183 0.00010 0.00747
S5 -0.00326 -0.01167 0.00710
S6 0.00032 0.00160 0.00543
S7 -0.00757 0.00256 -0.01628
S8 -0.00538 0.00543 0.00329
S9 0.00057 0.00298 -0.00139
S10 -0.00034 -0.00010 0.00063
S11 0.00397 0.00180 0.00497
S12 -0.00271 0.00158 0.00438
S13 0.00486 0.00600 0.01570
S14 -0.00150 0.00018 0.00570
S15 0.00520 0.01319 -0.10599
S16 0.00640 -0.01394 0.01540
V1 0.00042 0.00385 0.00186
V2 0.00043 0.00444 -0.00235
V3 0.00106 0.00000 -0.00569
V4 0.00087 0.00147 0.00409
Fe1 0.00361 -0.00308 -0.00189
Fe2 -0.00262 -0.00087 -0.00710
Fe3 -0.00053 0.00445 0.01472
Fe4 0.00188 -0.00046 -0.00933
Fe5 0.00650 0.01229 0.02796
Fe6 -0.00371 -0.00025 -0.00344
Fe7 0.00180 -0.00254 -0.00605
Fe8 -0.00530 -0.01448 0.03056
Fe9 -0.00342 0.00226 -0.00929
Fe10 -0.00007 -0.00871 0.01390
Te1 -0.00020 0.00142 0.00014
Te2 -0.00007 0.00107 0.00032
Te3 -0.00016 -0.00106 -0.00092
Te4 -0.00025 -0.00203 0.00092

S15 moved by 0.00005 0.00107 -0.01496
S1 -0.00009 -0.00364 0.00244
S2 0.00071 -0.00539 -0.00209
S3 -0.00336 0.00094 -0.00574
S4 0.00178 -0.00112 -0.00249
S5 -0.00817 0.00605 -0.00886
S6 0.00130 0.00139 -0.00484
S7 -0.00798 0.00889 0.01734
S8 -0.00440 -0.01246 -0.01088
S9 0.00034 -0.00088 0.00009
S10 -0.00047 0.00370 0.00186
S11 0.00361 0.00319 -0.00275
S12 -0.00309 0.00202 -0.00336
S13 0.00598 -0.01519 -0.01547
S14 -0.00097 0.00341 -0.00433
S15 0.00716 -0.00126 0.11085
S16 0.00622 0.00509 -0.01870
V1 0.00064 0.00275 0.00248
V2 0.00072 0.00516 -0.00179
V3 0.00066 0.00198 -0.00224
V4 0.00071 0.00020 0.01004
Fe1 0.00171 -0.00007 0.01060
Fe2 -0.00356 -0.00265 0.00472
Fe3 -0.00065 -0.00633 -0.01168
Fe4 0.00108 -0.00015 0.00146
Fe5 -0.00646 -0.01292 -0.02975
Fe6 -0.00206 -0.00162 0.00737
Fe7 0.00335 -0.00284 0.00371
Fe8 0.00708 0.01588 -0.03197
Fe9 -0.00149 0.00044 0.00161
Fe10 0.00033 0.00601 -0.01599
Te1 -0.00019 0.00096 -0.00024
Te2 -0.00006 0.00147 -0.00001
Te3 -0.00017 -0.00177 -0.00154
Te4 -0.00022 -0.00123 0.00017

S16 moved by 0.01500 0.00000 0.00000
S1 -0.00013 -0.00420 0.00242
S2 0.00064 -0.00477 -0.00189
S3 -0.00325 0.00120 -0.00058
S4 0.00194 -0.00042 0.00254
S5 -0.00614 -0.00297 -0.00066
S6 0.00554 0.00339 0.00061
S7 -0.00915 0.00614 0.00180
S8 0.00576 -0.00560 -0.00426
S9 0.00044 0.00102 -0.00062
S10 -0.00039 0.00182 0.00129
S11 0.00378 0.00254 0.00099
S12 -0.00313 0.00173 0.00041
S13 0.00549 -0.00476 -0.00005
S14 -0.00319 0.00211 -0.00095
S15 0.01317 0.00737 0.00265
S16 -0.07138 0.00393 -0.00013
V1 0.00056 0.00330 0.00215
V2 0.00057 0.00485 -0.00214
V3 0.00085 0.00098 -0.00395
V4 0.00081 0.00080 0.00717
Fe1 0.00264 -0.00139 0.00433
Fe2 -0.00243 -0.00238 -0.00108
Fe3 -0.00041 -0.00049 0.00217
Fe4 0.00503 -0.00121 -0.00288
Fe5 0.00285 -0.00081 -0.00218
Fe6 -0.00284 -0.00108 0.00205
Fe7 0.00235 -0.00227 -0.00213
Fe8 -0.00020 0.00007 -0.00020
Fe9 0.02396 -0.00231 -0.00047
Fe10 0.02692 -0.00597 -0.00574
Te1 -0.00020 0.00119 -0.00005
Te2 -0.00006 0.00128 0.00013
Te3 -0.00017 -0.00143 -0.00126
Te4 -0.00023 -0.00163 0.00055

S16 moved by -0.01500 0.00000 0.00000
S1 -0.00012 -0.00423 0.00237
S2 0.00069 -0.00472 -0.00189
S3 -0.00319 0.00118 -0.00060
S4 0.00169 -0.00064 0.00244
S5 -0.00537 -0.00291 -0.00104
S6 -0.00391 -0.00051 -0.00005
S7 -0.00617 0.00538 -0.00067
S8 -0.01578 -0.00138 -0.00350
S9 0.00046 0.00109 -0.00068
S10 -0.00042 0.00177 0.00118
S11 0.00381 0.00241 0.00129
S12 -0.00266 0.00190 0.00062
S13 0.00536 -0.00427 0.00045
S14 0.00103 0.00133 0.00238
S15 0.00009 0.00524 0.00229
S16 0.08372 -0.01076 -0.00349
V1 0.00052 0.00328 0.00217
V2 0.00057 0.00474 -0.00197
V3 0.00088 0.00100 -0.00385
V4 0.00077 0.00089 0.00695
Fe1 0.00269 -0.00171 0.00437
Fe2 -0.00376 -0.00104 -0.00132
Fe3 -0.00082 -0.00096 0.00123
Fe4 -0.00212 0.00056 -0.00499
Fe5 -0.00319 -0.00068 -0.00017
Fe6 -0.00291 -0.00082 0.00168
Fe7 0.00281 -0.00321 -0.00017
Fe8 0.00160 0.00049 -0.00035
Fe9 -0.02898 0.00411 -0.00557
Fe10 -0.02663 0.00305 0.00143
Te1 -0.00020 0.00119 -0.00005
Te2 -0.00006 0.00125 0.00017
Te3 -0.00017 -0.00139 -0.00121
Te4 -0.00023 -0.00163 0.00054

S16 moved by -0.00001 0.01500 0.00001
S1 -0.00013 -0.00421 0.00242
S2 0.00064 -0.00484 -0.00203
S3 -0.00323 0.00105 -0.00061
S4 0.00172 0.00065 0.00326
S5 -0.00592 -0.00224 -0.00002
S6 -0.00123 0.00047 0.01101
S7 -0.00731 0.01151 0.00924
S8 -0.00179 0.03704 -0.00525
S9 0.00045 0.00103 -0.00063
S10 -0.00048 0.00187 0.00132
S11 0.00380 0.00260 0.00106
S12 -0.00284 0.00093 0.00080
S13 0.00529 -0.00506 -0.00039
S14 -0.00111 0.00558 -0.00979
S15 0.00598 0.00730 -0.00694
S16 0.01375 -0.11668 -0.00123
V1 0.00054 0.00328 0.00213
V2 0.00073 0.00488 -0.00240
V3 0.00086 0.00102 -0.00403
V4 0.00083 0.00083 0.00787
Fe1 0.00265 -0.00134 0.00449
Fe2 -0.00368 -0.00404 -0.00018
Fe3 -0.00100 0.00137 0.00077
Fe4 -0.00086 0.01343 0.00792
Fe5 -0.00203 0.01439 -0.01237
Fe6 -0.00287 -0.00124 0.00200
Fe7 0.00194 0.00033 -0.00315
Fe8 0.00079 -0.00286 0.00031
Fe9 -0.00366 0.01851 -0.02015
Fe10 -0.00118 0.01504 0.01521
Te1 -0.00020 0.00119 -0.00005
Te2 -0.00006 0.00128 0.00014
Te3 -0.00016 -0.00142 -0.00125
Te4 -0.00023 -0.00162 0.00054

S16 moved by 0.00001 -0.01500 -0.00001
S1 -0.00013 -0.00422 0.00237
S2 0.00068 -0.00466 -0.00175
S3 -0.00321 0.00133 -0.00057
S4 0.00188 -0.00164 0.00172
S5 -0.00560 -0.00364 -0.00165
S6 0.00258 0.00238 -0.01025
S7 -0.00821 0.00006 -0.00820
S8 -0.00768 -0.04419 -0.00272
S9 0.00046 0.00108 -0.00067
S10 -0.00033 0.00172 0.00117
S11 0.00380 0.00235 0.00121
S12 -0.00295 0.00262 0.00024
S13 0.00555 -0.00397 0.00075
S14 -0.00148 -0.00212 0.01101
S15 0.00722 0.00524 0.01196
S16 -0.00106 0.10648 -0.00215
V1 0.00054 0.00331 0.00219
V2 0.00042 0.00474 -0.00174
V3 0.00088 0.00096 -0.00377
V4 0.00075 0.00082 0.00627
Fe1 0.00268 -0.00175 0.00422
Fe2 -0.00255 0.00041 -0.00212
Fe3 -0.00022 -0.00277 0.00263
Fe4 0.00376 -0.01326 -0.01500
Fe5 0.00165 -0.01473 0.00929
Fe6 -0.00287 -0.00067 0.00173
Fe7 0.00320 -0.00558 0.00070
Fe8 0.00062 0.00334 -0.00087
Fe9 -0.00121 -0.01583 0.01294
Fe10 0.00151 -0.01723 -0.01838
Te1 -0.00019 0.00119 -0.00005
Te2 -0.00006 0.00126 0.00016
Te3 -0.00017 -0.00141 -0.00123
Te4 -0.00023 -0.00163 0.00055

S16 moved by -0.00005 -0.00107 0.01496
S1 -0.00018 -0.00485 0.00255
S2 0.00062 -0.00420 -0.00164
S3 -0.00321 0.00055 0.00415
S4 0.00179 0.00038 0.00794
S5 -0.00533 -0.00391 0.00404
S6 0.00025 0.00962 0.01760
S7 -0.00596 0.01430 0.00690
S8 -0.00407 -0.00671 -0.02186
S9 0.00057 0.00297 -0.00125
S10 -0.00035 0.00004 0.00062
S11 0.00405 0.00257 0.00504
S12 -0.00283 0.00130 0.00313
S13 0.00567 -0.00357 0.00533
S14 -0.00316 -0.00691 0.00891
S15 0.00646 -0.00399 0.01941
S16 0.00722 0.00447 -0.10916
V1 0.00038 0.00361 0.00185
V2 0.00042 0.00424 -0.00255
V3 0.00096 0.00036 -0.00676
V4 0.00087 0.00171 0.00404
Fe1 0.00336 -0.00258 -0.00114
Fe2 -0.00259 -0.00316 -0.00575
Fe3 -0.00125 -0.00124 -0.00345
Fe4 0.00103 0.00513 0.00973
Fe5 0.00007 -0.00652 0.01290
Fe6 -0.00370 -0.00078 -0.00293
Fe7 0.00154 -0.00068 -0.00623
Fe8 0.00160 0.00132 -0.00567
Fe9 0.00230 -0.01345 0.02701
Fe10 -0.00587 0.01056 0.02680
Te1 -0.00020 0.00141 0.00012
Te2 -0.00006 0.00102 0.00034
Te3 -0.00016 -0.00102 -0.00089
Te4 -0.00025 -0.00200 0.00089

S16 moved by 0.00005 0.00107 -0.01496
S1 -0.00008 -0.00359 0.00224
S2 0.00070 -0.00530 -0.00214
S3 -0.00323 0.00184 -0.00533
S4 0.00184 -0.00141 -0.00297
S5 -0.00615 -0.00199 -0.00574
S6 0.00135 -0.00670 -0.01676
S7 -0.00926 -0.00301 -0.00600
S8 -0.00594 -0.00040 0.01392
S9 0.00034 -0.00086 -0.00005
S10 -0.00046 0.00356 0.00185
S11 0.00355 0.00238 -0.00275
S12 -0.00296 0.00232 -0.00214
S13 0.00516 -0.00544 -0.00492
S14 0.00079 0.01011 -0.00737
S15 0.00679 0.01663 -0.01457
S16 0.00442 -0.01250 0.10555
V1 0.00069 0.00299 0.00249
V2 0.00072 0.00536 -0.00158
V3 0.00078 0.00162 -0.00103
V4 0.00071 -0.00003 0.01008
Fe1 0.00196 -0.00052 0.00985
Fe2 -0.00363 -0.00029 0.00338
Fe3 0.00001 -0.00031 0.00694
Fe4 0.00195 -0.00538 -0.01719
Fe5 -0.00036 0.00586 -0.01581
Fe6 -0.00206 -0.00112 0.00666
Fe7 0.00363 -0.00473 0.00393
Fe8 -0.00019 -0.00071 0.00508
Fe9 -0.00692 0.01544 -0.03398
Fe10 0.00647 -0.01324 -0.02999
Te1 -0.00019 0.00097 -0.00022
Te2 -0.00006 0.00151 -0.00003
Te3 -0.00017 -0.00180 -0.00157
Te4 -0.00022 -0.00126 0.00020

V1 moved by 0.01500 0.00000 0.00000
S1 0.01688 -0.00391 0.00262
S2 0.00068 -0.00478 -0.00186
S3 0.03282 0.00016 0.00344
S4 0.00179 -0.00056 0.00229
S5 -0.00691 -0.00325 -0.00116
S6 0.00079 0.00149 0.00013
S7 -0.00770 0.00582 0.00044
S8 -0.00497 -0.00364 -0.00415
S9 0.07358 0.00113 -0.00101
S10 -0.00040 0.00190 0.00136
S11 0.01196 0.00197 0.00047
S12 -0.00291 0.00179 0.00037
S13 0.00685 -0.00456 -0.00066
S14 -0.00124 0.00179 0.00046
S15 0.00669 0.00619 0.00232
S16 0.00633 -0.00439 -0.00199
V1 -0.12346 0.00537 -0.00112
V2 0.00061 0.00482 -0.00206
V3 -0.00354 0.00129 -0.00263
V4 0.00078 0.00082 0.00716
Fe1 -0.00065 -0.00185 0.00442
Fe2 -0.00312 -0.00182 -0.00096
Fe3 -0.00066 -0.00091 0.00190
Fe4 0.00145 -0.00037 -0.00374
Fe5 -0.00012 -0.00066 -0.00096
Fe6 -0.00593 -0.00148 0.00199
Fe7 0.00260 -0.00266 -0.00098
Fe8 0.00077 0.00044 -0.00032
Fe9 -0.00242 0.00137 -0.00366
Fe10 0.00009 -0.00097 -0.00110
Te1 0.00009 0.00105 -0.00023
Te2 -0.00015 0.00119 0.00019
Te3 -0.00021 -0.00136 -0.00120
Te4 -0.00038 -0.00144 0.00022

V1 moved by -0.01500 0.00000 0.00000
S1 -0.01715 -0.00404 0.00238
S2 0.00064 -0.00475 -0.00186
S3 -0.03931 0.00141 -0.00286
S4 0.00182 -0.00050 0.00253
S5 -0.00458 -0.00265 -0.00067
S6 0.00079 0.00149 0.00039
S7 -0.00775 0.00573 0.00053
S8 -0.00497 -0.00359 -0.00389
S9 -0.07270 0.00337 -0.00270
S10 -0.00041 0.00178 0.00129
S11 -0.00436 0.00292 0.00164
S12 -0.00290 0.00179 0.00056
S13 0.00406 -0.00446 0.00084
S14 -0.00125 0.00177 0.00071
S15 0.00661 0.00640 0.00255
S16 0.00629 -0.00439 -0.00168
V1 0.12451 -0.00060 0.00606
V2 0.00054 0.00480 -0.00209
V3 0.00529 0.00063 -0.00508
V4 0.00080 0.00084 0.00701
Fe1 0.00591 -0.00121 0.00456
Fe2 -0.00310 -0.00177 -0.00123
Fe3 -0.00054 -0.00054 0.00163
Fe4 0.00149 -0.00037 -0.00399
Fe5 -0.00016 -0.00070 -0.00122
Fe6 0.00023 -0.00059 0.00194
Fe7 0.00257 -0.00267 -0.00124
Fe8 0.00061 0.00009 -0.00007
Fe9 -0.00246 0.00140 -0.00390
Fe10 0.00014 -0.00097 -0.00141
Te1 -0.00048 0.00103 -0.00015
Te2 0.00003 0.00129 0.00013
Te3 -0.00012 -0.00144 -0.00126
Te4 -0.00008 -0.00149 0.00055

V1 moved by -0.00001 0.01500 0.00001
S1 -0.00095 0.04261 0.03192
S2 0.00067 -0.00470 -0.00183
S3 -0.00499 0.03256 -0.01667
S4 0.00181 -0.00057 0.00272
S5 -0.00618 -0.00630 -0.00040
S6 0.00081 0.00147 0.00062
S7 -0.00774 0.00595 0.00051
S8 -0.00496 -0.00359 -0.00367
S9 -0.00023 0.05373 -0.04187
S10 -0.00040 0.00167 0.00121
S11 0.00342 0.01681 0.01056
S12 -0.00288 0.00180 0.00081
S13 0.00515 -0.00218 0.00091
S14 -0.00125 0.00173 0.00097
S15 0.00668 0.00617 0.00308
S16 0.00631 -0.00441 -0.00143
V1 0.00360 -0.17241 0.02875
V2 0.00056 0.00485 -0.00180
V3 0.00061 0.03620 -0.01440
V4 0.00079 0.00089 0.00685
Fe1 0.00401 -0.00991 0.00186
Fe2 -0.00306 -0.00172 -0.00158
Fe3 -0.00061 -0.00025 0.00138
Fe4 0.00151 -0.00034 -0.00423
Fe5 -0.00020 -0.00083 -0.00154
Fe6 -0.00299 0.00355 0.00592
Fe7 0.00252 -0.00263 -0.00151
Fe8 0.00085 -0.00020 -0.00040
Fe9 -0.00250 0.00141 -0.00417
Fe10 0.00016 -0.00088 -0.00158
Te1 -0.00014 -0.00162 -0.00040
Te2 -0.00008 0.00165 0.00034
Te3 -0.00021 -0.00195 -0.00107
Te4 -0.00009 0.00142 0.00015

V1 moved by 0.00001 -0.01500 -0.00001
S1 0.00067 -0.05408 -0.02938
S2 0.00066 -0.00479 -0.00196
S3 -0.00146 -0.03041 0.01620
S4 0.00181 -0.00044 0.00232
S5 -0.00533 0.00043 -0.00126
S6 0.00079 0.00150 0.00008
S7 -0.00772 0.00560 0.00062
S8 -0.00498 -0.00364 -0.00420
S9 0.00111 -0.05131 0.03931
S10 -0.00041 0.00189 0.00123
S11 0.00424 -0.01073 -0.00697
S12 -0.00292 0.00179 0.00026
S13 0.00568 -0.00686 -0.00059
S14 -0.00125 0.00180 0.00038
S15 0.00660 0.00642 0.00200
S16 0.00630 -0.00438 -0.00205
V1 -0.00254 0.18094 -0.02263
V2 0.00059 0.00475 -0.00229
V3 0.00116 -0.03441 0.00660
V4 0.00080 0.00079 0.00728
Fe1 0.00138 0.00681 0.00679
Fe2 -0.00313 -0.00181 -0.00086
Fe3 -0.00060 -0.00121 0.00200
Fe4 0.00145 -0.00038 -0.00368
Fe5 -0.00011 -0.00056 -0.00082
Fe6 -0.00282 -0.00535 -0.00243
Fe7 0.00261 -0.00271 -0.00092
Fe8 0.00056 0.00074 -0.00023
Fe9 -0.00241 0.00138 -0.00358
Fe10 0.00010 -0.00107 -0.00111
Te1 -0.00026 0.00401 0.00034
Te2 -0.00004 0.00089 -0.00005
Te3 -0.00012 -0.00089 -0.00142
Te4 -0.00037 -0.00470 0.00105

V1 moved by -0.00005 -0.00107 0.01496
S1 -0.00062 0.01708 0.03204
S2 0.00065 -0.00491 -0.00259
S3 -0.00013 -0.01966 0.03931
S4 0.00188 0.00000 0.00263
S5 -0.00574 -0.00184 -0.00295
S6 0.00079 0.00149 0.00000
S7 -0.00770 0.00559 0.00004
S8 -0.00497 -0.00360 -0.00431
S9 0.00126 -0.03353 0.06645
S10 -0.00042 0.00212 -0.00001
S11 0.00409 0.01227 0.01710
S12 -0.00292 0.00186 -0.00010
S13 0.00455 -0.00493 0.00106
S14 -0.00131 0.00174 0.00026
S15 0.00663 0.00650 0.00214
S16 0.00630 -0.00441 -0.00213
V1 -0.00290 0.04159 -0.14987
V2 0.00060 0.00458 -0.00254
V3 0.00164 -0.01055 -0.03492
V4 0.00080 0.00052 0.00779
Fe1 0.00250 0.00068 0.02445
Fe2 -0.00314 -0.00161 -0.00081
Fe3 -0.00051 -0.00016 0.00160
Fe4 0.00142 -0.00036 -0.00355
Fe5 -0.00009 -0.00065 -0.00078
Fe6 -0.00281 -0.00677 0.00594
Fe7 0.00261 -0.00290 -0.00088
Fe8 0.00061 -0.00031 0.00052
Fe9 -0.00240 0.00135 -0.00346
Fe10 0.00007 -0.00097 -0.00095
Te1 -0.00021 0.00429 0.00551
Te2 -0.00004 0.00196 -0.00014
Te3 -0.00014 -0.00206 -0.00011
Te4 -0.00034 -0.00441 0.00326

V1 moved by 0.00005 0.00107 -0.01496
S1 0.00035 -0.02559 -0.02716
S2 0.00067 -0.00455 -0.00123
S3 -0.00628 0.02066 -0.03922
S4 0.00172 -0.00115 0.00216
S5 -0.00577 -0.00407 0.00129
S6 0.00080 0.00149 0.00057
S7 -0.00775 0.00597 0.00097
S8 -0.00497 -0.00363 -0.00367
S9 -0.00031 0.03661 -0.06702
S10 -0.00039 0.00137 0.00245
S11 0.00347 -0.00689 -0.01501
S12 -0.00288 0.00170 0.00113
S13 0.00633 -0.00409 -0.00082
S14 -0.00118 0.00182 0.00097
S15 0.00667 0.00609 0.00277
S16 0.00632 -0.00437 -0.00147
V1 0.00392 -0.03511 0.15092
V2 0.00053 0.00517 -0.00113
V3 0.00010 0.01271 0.02745
V4 0.00079 0.00124 0.00638
Fe1 0.00275 -0.00380 -0.01473
Fe2 -0.00307 -0.00199 -0.00152
Fe3 -0.00070 -0.00129 0.00186
Fe4 0.00153 -0.00037 -0.00423
Fe5 -0.00020 -0.00072 -0.00146
Fe6 -0.00288 0.00494 -0.00192
Fe7 0.00255 -0.00238 -0.00142
Fe8 0.00078 0.00084 -0.00094
Fe9 -0.00249 0.00142 -0.00416
Fe10 0.00018 -0.00098 -0.00162
Te1 -0.00019 -0.00226 -0.00586
Te2 -0.00008 0.00045 0.00040
Te3 -0.00019 -0.00074 -0.00260
Te4 -0.00012 0.00149 -0.00210

V2 moved by 0.01500 0.00000 0.00000
S1 -0.00010 -0.00422 0.00236
S2 0.01770 -0.00459 -0.00192
S3 -0.00323 0.00120 -0.00065
S4 0.03855 -0.00014 0.00512
S5 -0.00576 -0.00294 -0.00092
S6 0.00003 0.00162 0.00044
S7 -0.00772 0.00579 0.00046
S8 -0.00492 -0.00371 -0.00411
S9 0.00046 0.00105 -0.00072
S10 0.07295 0.00433 0.00348
S11 0.00380 0.00247 0.00108
S12 0.00523 0.00236 0.00000
S13 0.00542 -0.00451 0.00012
S14 -0.00020 0.00177 0.00004
S15 0.00664 0.00629 0.00244
S16 0.00630 -0.00424 -0.00183
V1 0.00057 0.00329 0.00221
V2 -0.12441 0.00043 -0.00645
V3 0.00086 0.00100 -0.00383
V4 -0.00353 0.00071 0.00861
Fe1 0.00265 -0.00155 0.00442
Fe2 -0.00599 -0.00149 -0.00150
Fe3 -0.00060 -0.00072 0.00177
Fe4 0.00150 -0.00010 -0.00396
Fe5 -0.00014 -0.00067 -0.00108
Fe6 -0.00286 -0.00095 0.00194
Fe7 -0.00086 -0.00226 -0.00173
Fe8 0.00069 0.00025 -0.00019
Fe9 -0.00251 0.00111 -0.00384
Fe10 0.00012 -0.00098 -0.00126
Te1 -0.00030 0.00121 -0.00003
Te2 0.00024 0.00111 0.00020
Te3 -0.00032 -0.00127 -0.00114
Te4 -0.00027 -0.00165 0.00050

V2 moved by -0.01500 0.00000 0.00000
S1 -0.00015 -0.00423 0.00238
S2 -0.01636 -0.00444 -0.00210
S3 -0.00321 0.00113 -0.00037
S4 -0.03488 -0.00168 -0.00186
S5 -0.00576 -0.00294 -0.00063
S6 0.00160 0.00125 0.00041
S7 -0.00774 0.00576 0.00077
S8 -0.00501 -0.00353 -0.00366
S9 0.00045 0.00115 -0.00075
S10 -0.07373 0.00167 0.00139
S11 0.00381 0.00248 0.00129
S12 -0.01103 0.00122 0.00122
S13 0.00542 -0.00451 0.00040
S14 -0.00236 0.00169 0.00143
S15 0.00664 0.00631 0.00273
S16 0.00631 -0.00454 -0.00154
V1 0.00051 0.00331 0.00213
V2 0.12559 0.00733 0.00169
V3 0.00088 0.00097 -0.00401
V4 0.00511 0.00093 0.00560
Fe1 0.00269 -0.00160 0.00411
Fe2 -0.00017 -0.00201 -0.00115
Fe3 -0.00064 -0.00069 0.00150
Fe4 0.00145 -0.00059 -0.00405
Fe5 -0.00019 -0.00072 -0.00138
Fe6 -0.00290 -0.00094 0.00166
Fe7 0.00587 -0.00319 -0.00100
Fe8 0.00073 0.00026 -0.00049
Fe9 -0.00242 0.00167 -0.00402
Fe10 0.00016 -0.00097 -0.00154
Te1 -0.00010 0.00111 -0.00010
Te2 -0.00036 0.00112 0.00040
Te3 0.00000 -0.00122 -0.00099
Te4 -0.00019 -0.00158 0.00057

V2 moved by -0.00001 0.01500 0.00001
S1 -0.00013 -0.00414 0.00237
S2 0.00137 0.04211 -0.03083
S3 -0.00323 0.00115 -0.00089
S4 0.00339 0.03112 0.01769
S5 -0.00576 -0.00294 -0.00118
S6 -0.00010 -0.00112 -0.00064
S7 -0.00771 0.00574 0.00016
S8 -0.00493 -0.00361 -0.00405
S9 0.00045 0.00087 -0.00051
S10 0.00040 0.05417 0.04273
S11 0.00377 0.00249 0.00080
S12 -0.00262 0.01530 -0.00973
S13 0.00544 -0.00453 -0.00018
S14 -0.00086 0.00476 0.00055
S15 0.00666 0.00632 0.00213
S16 0.00636 -0.00435 -0.00234
V1 0.00055 0.00334 0.00185
V2 -0.00280 -0.17047 -0.02878
V3 0.00086 0.00103 -0.00363
V4 0.00098 0.03539 0.01524
Fe1 0.00261 -0.00147 0.00484
Fe2 -0.00444 -0.01013 0.00170
Fe3 -0.00055 -0.00076 0.00207
Fe4 0.00160 -0.00116 -0.00357
Fe5 -0.00009 -0.00075 -0.00084
Fe6 -0.00281 -0.00092 0.00223
Fe7 0.00385 0.00159 -0.00275
Fe8 0.00065 0.00026 0.00011
Fe9 -0.00232 0.00214 -0.00332
Fe10 0.00007 -0.00089 -0.00087
Te1 -0.00019 0.00160 -0.00027
Te2 -0.00005 -0.00152 0.00052
Te3 -0.00016 0.00155 -0.00099
Te4 -0.00024 -0.00215 0.00039

V2 moved by 0.00001 -0.01500 -0.00001
S1 -0.00013 -0.00428 0.00244
S2 -0.00002 -0.05467 0.02933
S3 -0.00322 0.00124 -0.00035
S4 0.00020 -0.03239 -0.01358
S5 -0.00576 -0.00294 -0.00055
S6 0.00153 0.00424 0.00110
S7 -0.00774 0.00580 0.00087
S8 -0.00505 -0.00356 -0.00388
S9 0.00046 0.00120 -0.00073
S10 -0.00117 -0.05027 -0.03893
S11 0.00383 0.00247 0.00143
S12 -0.00321 -0.01069 0.00934
S13 0.00541 -0.00450 0.00051
S14 -0.00160 -0.00104 0.00092
S15 0.00663 0.00628 0.00284
S16 0.00625 -0.00449 -0.00123
V1 0.00053 0.00325 0.00242
V2 0.00396 0.18215 0.02293
V3 0.00087 0.00096 -0.00414
V4 0.00056 -0.03405 -0.00140
Fe1 0.00270 -0.00161 0.00395
Fe2 -0.00181 0.00660 -0.00397
Fe3 -0.00065 -0.00068 0.00140
Fe4 0.00138 0.00029 -0.00421
Fe5 -0.00020 -0.00064 -0.00143
Fe6 -0.00292 -0.00099 0.00155
Fe7 0.00150 -0.00699 0.00102
Fe8 0.00075 0.00026 -0.00060
Fe9 -0.00258 0.00075 -0.00433
Fe10 0.00018 -0.00104 -0.00172
Te1 -0.00020 0.00079 0.00018
Te2 -0.00007 0.00408 -0.00028
Te3 -0.00017 -0.00442 -0.00161
Te4 -0.00023 -0.00111 0.00072

V2 moved by -0.00005 -0.00107 0.01496
S1 -0.00016 -0.00398 0.00175
S2 0.00017 -0.03367 0.03219
S3 -0.00318 0.00057 -0.00026
S4 0.00507 0.01507 0.03894
S5 -0.00579 -0.00294 -0.00099
S6 0.00097 0.00067 -0.00193
S7 -0.00775 0.00573 0.00032
S8 -0.00512 -0.00339 -0.00401
S9 0.00049 0.00071 -0.00176
S10 0.00039 0.02999 0.06246
S11 0.00378 0.00243 0.00057
S12 -0.00248 -0.00936 0.01740
S13 0.00538 -0.00449 -0.00004
S14 -0.00173 0.00212 0.00187
S15 0.00663 0.00634 0.00229
S16 0.00622 -0.00471 -0.00220
V1 0.00056 0.00359 0.00129
V2 -0.00281 -0.00815 -0.14820
V3 0.00086 0.00131 -0.00330
V4 0.00138 0.00736 -0.02578
Fe1 0.00265 -0.00172 0.00463
Fe2 -0.00347 -0.00256 0.01742
Fe3 -0.00057 -0.00073 0.00196
Fe4 0.00136 -0.00117 -0.00341
Fe5 -0.00012 -0.00076 -0.00097
Fe6 -0.00282 -0.00068 0.00208
Fe7 0.00237 0.00190 0.00389
Fe8 0.00068 0.00025 -0.00005
Fe9 -0.00236 0.00225 -0.00401
Fe10 0.00009 -0.00085 -0.00105
Te1 -0.00020 0.00030 -0.00037
Te2 -0.00005 -0.00178 0.00604
Te3 -0.00015 0.00121 0.00138
Te4 -0.00026 -0.00085 0.00187

V2 moved by 0.00005 0.00107 -0.01496
S1 -0.00009 -0.00439 0.00308
S2 0.00120 0.02329 -0.03562
S3 -0.00326 0.00169 -0.00079
S4 -0.00149 -0.01720 -0.03469
S5 -0.00573 -0.00293 -0.00066
S6 0.00071 0.00220 0.00265
S7 -0.00770 0.00581 0.00080
S8 -0.00481 -0.00386 -0.00388
S9 0.00042 0.00130 0.00054
S10 -0.00124 -0.02570 -0.06077
S11 0.00382 0.00251 0.00168
S12 -0.00328 0.01384 -0.01642
S13 0.00546 -0.00453 0.00044
S14 -0.00081 0.00131 -0.00055
S15 0.00665 0.00626 0.00276
S16 0.00640 -0.00404 -0.00130
V1 0.00053 0.00310 0.00263
V2 0.00401 0.01803 0.14666
V3 0.00086 0.00073 -0.00451
V4 0.00019 -0.00541 0.03988
Fe1 0.00268 -0.00140 0.00410
Fe2 -0.00265 -0.00106 -0.02070
Fe3 -0.00065 -0.00070 0.00142
Fe4 0.00158 0.00051 -0.00450
Fe5 -0.00019 -0.00062 -0.00137
Fe6 -0.00292 -0.00118 0.00162
Fe7 0.00261 -0.00708 -0.00682
Fe8 0.00073 0.00027 -0.00052
Fe9 -0.00256 0.00048 -0.00373
Fe10 0.00017 -0.00110 -0.00164
Te1 -0.00020 0.00196 0.00029
Te2 -0.00007 0.00403 -0.00554
Te3 -0.00017 -0.00377 -0.00395
Te4 -0.00021 -0.00236 -0.00059

V3 moved by 0.01500 0.00000 0.00000
S1 0.08484 -0.00276 -0.00025
S2 0.00066 -0.00475 -0.00191
S3 0.00564 0.00092 -0.00081
S4 0.00182 -0.00049 0.00258
S5 -0.00541 -0.00248 -0.00081
S6 0.00080 0.00148 0.00040
S7 -0.00773 0.00576 0.00058
S8 -0.00497 -0.00361 -0.00391
S9 0.01492 0.00165 -0.00048
S10 -0.00040 0.00177 0.00122
S11 0.02330 0.00200 0.00038
S12 -0.00289 0.00180 0.00057
S13 0.00412 -0.00426 0.00037
S14 -0.00125 0.00175 0.00072
S15 0.00658 0.00628 0.00269
S16 0.00629 -0.00440 -0.00167
V1 -0.00389 0.00297 0.00289
V2 0.00056 0.00480 -0.00206
V3 -0.11588 -0.00091 0.00060
V4 0.00080 0.00085 0.00705
Fe1 -0.00087 -0.00113 0.00382
Fe2 -0.00309 -0.00176 -0.00127
Fe3 -0.00049 -0.00072 0.00174
Fe4 0.00148 -0.00036 -0.00401
Fe5 -0.00016 -0.00073 -0.00121
Fe6 -0.00495 -0.00095 0.00035
Fe7 0.00255 -0.00267 -0.00127
Fe8 0.00065 0.00014 -0.00041
Fe9 -0.00246 0.00140 -0.00393
Fe10 0.00014 -0.00095 -0.00140
Te1 0.00025 0.00110 0.00008
Te2 -0.00024 0.00129 0.00010
Te3 -0.00018 -0.00142 -0.00121
Te4 -0.00054 -0.00160 0.00049

V3 moved by -0.01500 0.00000 0.00000
S1 -0.08494 -0.00287 0.00193
S2 0.00066 -0.00476 -0.00186
S3 -0.01213 0.00145 -0.00045
S4 0.00180 -0.00053 0.00240
S5 -0.00610 -0.00341 -0.00079
S6 0.00079 0.00150 0.00024
S7 -0.00772 0.00580 0.00051
S8 -0.00497 -0.00362 -0.00400
S9 -0.01403 0.00035 -0.00093
S10 -0.00041 0.00183 0.00127
S11 -0.01566 0.00233 0.00296
S12 -0.00291 0.00179 0.00045
S13 0.00674 -0.00473 -0.00006
S14 -0.00124 0.00179 0.00058
S15 0.00672 0.00631 0.00230
S16 0.00632 -0.00438 -0.00186
V1 0.00491 0.00351 0.00141
V2 0.00059 0.00480 -0.00206
V3 0.11739 0.00088 -0.00632
V4 0.00079 0.00083 0.00709
Fe1 0.00620 -0.00208 0.00495
Fe2 -0.00311 -0.00179 -0.00108
Fe3 -0.00072 -0.00073 0.00167
Fe4 0.00147 -0.00036 -0.00385
Fe5 -0.00014 -0.00063 -0.00110
Fe6 -0.00069 -0.00085 0.00343
Fe7 0.00259 -0.00268 -0.00109
Fe8 0.00076 0.00039 -0.00009
Fe9 -0.00244 0.00138 -0.00377
Fe10 0.00012 -0.00101 -0.00125
Te1 -0.00065 0.00143 -0.00016
Te2 0.00012 0.00118 0.00017
Te3 -0.00015 -0.00137 -0.00129
Te4 0.00007 -0.00178 0.00067

V3 moved by -0.00001 0.01500 0.00001
S1 0.00028 0.05662 -0.04247
S2 0.00067 -0.00479 -0.00205
S3 -0.00278 0.00658 0.00283
S4 0.00182 -0.00055 0.00198
S5 -0.00512 -0.00026 -0.00130
S6 0.00082 0.00149 -0.00024
S7 -0.00767 0.00554 0.00024
S8 -0.00499 -0.00364 -0.00451
S9 0.00046 0.06130 0.03624
S10 -0.00041 0.00191 0.00104
S11 0.00488 0.03134 -0.01052
S12 -0.00291 0.00186 0.00013
S13 0.00521 -0.00834 -0.00056
S14 -0.00128 0.00179 0.00004
S15 0.00654 0.00646 0.00159
S16 0.00629 -0.00436 -0.00235
V1 0.00084 0.03859 -0.00690
V2 0.00059 0.00483 -0.00178
V3 0.00011 -0.18122 0.02069
V4 0.00079 0.00081 0.00755
Fe1 0.00176 0.00157 0.00904
Fe2 -0.00317 -0.00187 -0.00058
Fe3 -0.00051 -0.00098 0.00231
Fe4 0.00140 -0.00038 -0.00335
Fe5 -0.00004 -0.00051 -0.00051
Fe6 -0.00349 -0.01200 -0.00201
Fe7 0.00262 -0.00263 -0.00079
Fe8 0.00046 0.00078 0.00017
Fe9 -0.00238 0.00135 -0.00326
Fe10 0.00004 -0.00105 -0.00084
Te1 -0.00033 0.00581 0.00128
Te2 -0.00003 0.00025 -0.00084
Te3 -0.00014 -0.00059 -0.00214
Te4 -0.00034 -0.00572 0.00184

V3 moved by 0.00001 -0.01500 -0.00001
S1 -0.00064 -0.06468 0.04541
S2 0.00065 -0.00470 -0.00174
S3 -0.00361 -0.00351 -0.00316
S4 0.00180 -0.00044 0.00310
S5 -0.00636 -0.00551 -0.00052
S6 0.00078 0.00147 0.00097
S7 -0.00779 0.00598 0.00091
S8 -0.00495 -0.00358 -0.00332
S9 0.00049 -0.06253 -0.03984
S10 -0.00041 0.00166 0.00142
S11 0.00282 -0.02694 0.01409
S12 -0.00288 0.00173 0.00097
S13 0.00553 -0.00070 0.00109
S14 -0.00122 0.00173 0.00135
S15 0.00673 0.00615 0.00355
S16 0.00631 -0.00443 -0.00109
V1 0.00019 -0.03200 0.01141
V2 0.00056 0.00476 -0.00236
V3 0.00173 0.18605 -0.02599
V4 0.00080 0.00087 0.00655
Fe1 0.00357 -0.00435 -0.00036
Fe2 -0.00302 -0.00165 -0.00189
Fe3 -0.00070 -0.00042 0.00102
Fe4 0.00156 -0.00034 -0.00460
Fe5 -0.00027 -0.00088 -0.00188
Fe6 -0.00233 0.00966 0.00514
Fe7 0.00250 -0.00271 -0.00168
Fe8 0.00094 -0.00029 -0.00084
Fe9 -0.00254 0.00144 -0.00453
Fe10 0.00023 -0.00088 -0.00190
Te1 -0.00006 -0.00362 -0.00130
Te2 -0.00010 0.00234 0.00112
Te3 -0.00019 -0.00227 -0.00029
Te4 -0.00013 0.00264 -0.00080

V3 moved by -0.00005 -0.00107 0.01496
S1 0.00058 -0.04410 0.07223
S2 0.00069 -0.00504 -0.00239
S3 -0.00339 0.01053 0.01812
S4 0.00182 -0.00070 -0.00013
S5 -0.00479 -0.00276 -0.00594
S6 0.00077 0.00163 -0.00250
S7 -0.00798 0.00566 -0.00266
S8 -0.00499 -0.00363 -0.00718
S9 0.00021 0.02541 0.03267
S10 -0.00045 0.00264 0.00054
S11 0.00067 -0.01551 0.03881
S12 -0.00302 0.00193 -0.00177
S13 0.00405 -0.00199 -0.00485
S14 -0.00130 0.00194 -0.00236
S15 0.00600 0.00593 0.00073
S16 0.00626 -0.00450 -0.00459
V1 0.00178 -0.00955 -0.02912
V2 0.00066 0.00505 -0.00145
V3 0.00490 0.03722 -0.14344
V4 0.00077 0.00042 0.00902
Fe1 0.00229 -0.00798 0.00311
Fe2 -0.00344 -0.00229 0.00208
Fe3 0.00021 -0.00134 0.00511
Fe4 0.00109 -0.00056 -0.00106
Fe5 0.00031 -0.00105 0.00184
Fe6 -0.00390 0.00510 0.01561
Fe7 0.00299 -0.00266 0.00139
Fe8 0.00018 0.00002 0.00031
Fe9 -0.00202 0.00127 -0.00097
Fe10 -0.00029 -0.00033 0.00168
Te1 -0.00020 0.00126 0.00242
Te2 -0.00005 0.00224 0.00024
Te3 -0.00015 -0.00246 -0.00125
Te4 -0.00025 -0.00180 0.00578

V3 moved by 0.00005 0.00107 -0.01496
S1 -0.00093 0.03743 -0.06848
S2 0.00063 -0.00446 -0.00142
S3 -0.00297 -0.00838 -0.01873
S4 0.00180 -0.00031 0.00515
S5 -0.00584 -0.00284 0.00496
S6 0.00084 0.00134 0.00315
S7 -0.00742 0.00609 0.00381
S8 -0.00494 -0.00361 -0.00070
S9 0.00059 -0.02424 -0.03426
S10 -0.00036 0.00094 0.00188
S11 0.00606 0.01965 -0.03553
S12 -0.00278 0.00167 0.00281
S13 0.00664 -0.00640 0.00490
S14 -0.00121 0.00159 0.00368
S15 0.00735 0.00662 0.00413
S16 0.00636 -0.00425 0.00107
V1 -0.00062 0.01639 0.03340
V2 0.00049 0.00455 -0.00266
V3 -0.00284 -0.03589 0.13605
V4 0.00082 0.00125 0.00515
Fe1 0.00303 0.00484 0.00548
Fe2 -0.00275 -0.00124 -0.00447
Fe3 -0.00140 -0.00046 -0.00156
Fe4 0.00187 -0.00016 -0.00680
Fe5 -0.00061 -0.00029 -0.00420
Fe6 -0.00216 -0.00741 -0.01267
Fe7 0.00214 -0.00269 -0.00379
Fe8 0.00123 0.00084 -0.00093
Fe9 -0.00288 0.00150 -0.00675
Fe10 0.00053 -0.00168 -0.00434
Te1 -0.00019 0.00114 -0.00239
Te2 -0.00007 0.00030 0.00001
Te3 -0.00019 -0.00035 -0.00130
Te4 -0.00021 -0.00149 -0.00462

V4 moved by 0.01500 0.00000 0.00000
S1 -0.00013 -0.00422 0.00237
S2 0.08524 -0.00354 -0.00163
S3 -0.00321 0.00117 -0.00049
S4 0.01073 -0.00016 0.00266
S5 -0.00576 -0.00294 -0.00077
S6 0.00139 0.00100 0.00061
S7 -0.00773 0.00578 0.00063
S8 -0.00500 -0.00369 -0.00389
S9 0.00046 0.00110 -0.00070
S10 0.01403 0.00112 0.00147
S11 0.00381 0.00247 0.00120
S12 0.01644 0.00189 -0.00112
S13 0.00542 -0.00451 0.00027
S14 -0.00236 0.00142 0.00073
S15 0.00664 0.00630 0.00260
S16 0.00633 -0.00435 -0.00168
V1 0.00053 0.00329 0.00216
V2 -0.00371 0.00494 -0.00145
V3 0.00087 0.00099 -0.00393
V4 -0.11546 0.00095 0.01014
Fe1 0.00267 -0.00157 0.00425
Fe2 -0.00666 -0.00244 -0.00186
Fe3 -0.00062 -0.00071 0.00162
Fe4 0.00134 -0.00025 -0.00395
Fe5 -0.00016 -0.00069 -0.00123
Fe6 -0.00289 -0.00095 0.00178
Fe7 0.00013 -0.00240 -0.00350
Fe8 0.00071 0.00026 -0.00035
Fe9 -0.00247 0.00124 -0.00403
Fe10 0.00013 -0.00098 -0.00142
Te1 -0.00037 0.00109 -0.00002
Te2 0.00040 0.00148 0.00019
Te3 -0.00047 -0.00153 -0.00121
Te4 -0.00025 -0.00159 0.00057

V4 moved by -0.01500 0.00000 0.00000
S1 -0.00012 -0.00421 0.00242
S2 -0.08406 -0.00318 0.00092
S3 -0.00323 0.00121 -0.00067
S4 -0.00706 -0.00087 0.00248
S5 -0.00576 -0.00294 -0.00091
S6 0.00024 0.00192 0.00003
S7 -0.00773 0.00576 0.00046
S8 -0.00494 -0.00354 -0.00401
S9 0.00045 0.00101 -0.00061
S10 -0.01481 0.00237 0.00110
S11 0.00379 0.00248 0.00108
S12 -0.02226 0.00113 0.00113
S13 0.00543 -0.00452 0.00012
S14 -0.00017 0.00207 0.00062
S15 0.00664 0.00630 0.00243
S16 0.00628 -0.00443 -0.00184
V1 0.00055 0.00330 0.00215
V2 0.00491 0.00453 -0.00267
V3 0.00086 0.00100 -0.00387
V4 0.11730 -0.00121 0.00209
Fe1 0.00265 -0.00153 0.00445
Fe2 0.00045 -0.00122 -0.00059
Fe3 -0.00060 -0.00072 0.00178
Fe4 0.00160 -0.00046 -0.00392
Fe5 -0.00014 -0.00069 -0.00109
Fe6 -0.00286 -0.00096 0.00194
Fe7 0.00483 -0.00279 0.00088
Fe8 0.00069 0.00026 -0.00020
Fe9 -0.00244 0.00153 -0.00371
Fe10 0.00013 -0.00097 -0.00124
Te1 -0.00002 0.00123 -0.00004
Te2 -0.00052 0.00121 0.00009
Te3 0.00014 -0.00142 -0.00131
Te4 -0.00021 -0.00163 0.00055

V4 moved by -0.00001 0.01500 0.00001
S1 -0.00013 -0.00425 0.00253
S2 0.00018 0.05588 0.04263
S3 -0.00324 0.00112 -0.00003
S4 0.00166 0.00492 0.00034
S5 -0.00576 -0.00294 -0.00025
S6 0.00150 0.00367 0.00144
S7 -0.00773 0.00583 0.00114
S8 -0.00495 -0.00370 -0.00370
S9 0.00045 0.00118 -0.00047
S10 -0.00046 0.06201 -0.03563
S11 0.00381 0.00251 0.00153
S12 -0.00408 0.03176 0.01299
S13 0.00544 -0.00450 0.00075
S14 -0.00112 -0.00245 0.00062
S15 0.00663 0.00627 0.00310
S16 0.00626 -0.00441 -0.00092
V1 0.00053 0.00334 0.00181
V2 0.00047 0.03959 0.00671
V3 0.00087 0.00096 -0.00429
V4 0.00187 -0.18052 -0.01492
Fe1 0.00274 -0.00164 0.00375
Fe2 -0.00223 0.00121 -0.00634
Fe3 -0.00070 -0.00067 0.00113
Fe4 0.00145 0.00060 -0.00459
Fe5 -0.00025 -0.00060 -0.00168
Fe6 -0.00296 -0.00094 0.00138
Fe7 0.00207 -0.01355 -0.00022
Fe8 0.00079 0.00028 -0.00084
Fe9 -0.00269 0.00036 -0.00460
Fe10 0.00022 -0.00109 -0.00201
Te1 -0.00020 0.00016 0.00104
Te2 -0.00007 0.00595 -0.00138
Te3 -0.00017 -0.00552 -0.00243
Te4 -0.00022 -0.00081 0.00143

V4 moved by 0.00001 -0.01500 -0.00001
S1 -0.00012 -0.00417 0.00228
S2 0.00124 -0.06501 -0.04449
S3 -0.00321 0.00128 -0.00126
S4 0.00187 -0.00528 0.00352
S5 -0.00576 -0.00294 -0.00151
S6 -0.00019 -0.00038 -0.00091
S7 -0.00772 0.00571 -0.00015
S8 -0.00503 -0.00347 -0.00428
S9 0.00045 0.00089 -0.00079
S10 -0.00037 -0.06173 0.04050
S11 0.00378 0.00244 0.00067
S12 -0.00168 -0.02879 -0.01334
S13 0.00542 -0.00453 -0.00047
S14 -0.00128 0.00629 0.00069
S15 0.00665 0.00633 0.00183
S16 0.00635 -0.00442 -0.00267
V1 0.00055 0.00324 0.00251
V2 0.00069 -0.02984 -0.01097
V3 0.00086 0.00102 -0.00346
V4 -0.00045 0.18481 0.02614
Fe1 0.00257 -0.00143 0.00507
Fe2 -0.00397 -0.00445 0.00409
Fe3 -0.00050 -0.00077 0.00237
Fe4 0.00154 -0.00148 -0.00315
Fe5 -0.00003 -0.00078 -0.00054
Fe6 -0.00277 -0.00098 0.00244
Fe7 0.00336 0.00750 -0.00103
Fe8 0.00060 0.00024 0.00039
Fe9 -0.00220 0.00251 -0.00300
Fe10 0.00002 -0.00085 -0.00054
Te1 -0.00020 0.00228 -0.00111
Te2 -0.00005 -0.00360 0.00157
Te3 -0.00016 0.00285 -0.00003
Te4 -0.00024 -0.00248 -0.00038

V4 moved by -0.00005 -0.00107 0.01496
S1 -0.00011 -0.00394 0.00178
S2 0.00149 0.02804 0.06119
S3 -0.00315 0.00132 -0.00320
S4 0.00229 -0.01098 0.02469
S5 -0.00578 -0.00293 -0.00375
S6 0.00340 0.00019 -0.00149
S7 -0.00775 0.00591 -0.00239
S8 -0.00475 -0.00429 -0.00777
S9 0.00041 0.00026 -0.00162
S10 -0.00064 -0.03273 0.03882
S11 0.00370 0.00229 -0.00122
S12 -0.00370 0.01800 0.03819
S13 0.00536 -0.00455 -0.00282
S14 -0.00340 -0.00255 -0.00561
S15 0.00659 0.00622 -0.00058
S16 0.00640 -0.00377 -0.00494
V1 0.00061 0.00308 0.00287
V2 0.00211 0.01105 -0.03498
V3 0.00085 0.00149 -0.00188
V4 0.00520 -0.00687 -0.12054
Fe1 0.00226 -0.00109 0.00762
Fe2 -0.00338 0.00346 -0.00348
Fe3 -0.00014 -0.00087 0.00468
Fe4 0.00038 0.00203 -0.00158
Fe5 0.00030 -0.00027 0.00197
Fe6 -0.00241 -0.00090 0.00449
Fe7 -0.00273 -0.00485 0.00102
Fe8 0.00028 0.00006 0.00277
Fe9 -0.00269 -0.00146 -0.00153
Fe10 -0.00037 -0.00093 0.00148
Te1 -0.00021 0.00026 -0.00008
Te2 -0.00008 0.00029 0.00293
Te3 -0.00016 -0.00031 0.00456
Te4 -0.00019 -0.00063 0.00039

V4 moved by 0.00005 0.00107 -0.01496
S1 -0.00014 -0.00448 0.00301
S2 0.00003 -0.03644 -0.06503
S3 -0.00329 0.00105 0.00200
S4 0.00151 0.00909 -0.01974
S5 -0.00574 -0.00294 0.00205
S6 -0.00269 0.00303 0.00107
S7 -0.00774 0.00561 0.00349
S8 -0.00539 -0.00276 -0.00012
S9 0.00049 0.00183 0.00032
S10 -0.00002 0.03458 -0.03578
S11 0.00390 0.00266 0.00347
S12 0.00034 -0.01290 -0.03590
S13 0.00548 -0.00448 0.00316
S14 0.00012 0.00699 0.00756
S15 0.00668 0.00641 0.00553
S16 0.00619 -0.00521 0.00119
V1 0.00046 0.00351 0.00143
V2 -0.00087 -0.00108 0.03063
V3 0.00089 0.00050 -0.00589
V4 -0.00344 0.00840 0.13786
Fe1 0.00305 -0.00200 0.00111
Fe2 -0.00265 -0.00742 0.00071
Fe3 -0.00107 -0.00054 -0.00123
Fe4 0.00250 -0.00316 -0.00624
Fe5 -0.00059 -0.00117 -0.00426
Fe6 -0.00333 -0.00102 -0.00073
Fe7 0.00692 -0.00108 -0.00657
Fe8 0.00112 0.00044 -0.00329
Fe9 -0.00262 0.00427 -0.00664
Fe10 0.00060 -0.00097 -0.00412
Te1 -0.00020 0.00209 0.00007
Te2 -0.00005 0.00231 -0.00281
Te3 -0.00017 -0.00253 -0.00708
Te4 -0.00026 -0.00259 0.00077

Fe1 moved by 0.01500 0.00000 0.00000
S1 -0.00036 -0.00445 0.00254
S2 0.00066 -0.00467 -0.00187
S3 0.02640 0.00017 -0.00232
S4 0.00181 -0.00043 0.00314
S5 -0.00276 -0.00135 -0.00107
S6 0.00080 0.00145 0.00099
S7 -0.00760 0.00548 0.00105
S8 -0.00496 -0.00359 -0.00330
S9 0.00106 0.00111 -0.00089
S10 -0.00040 0.00154 0.00114
S11 0.00726 0.00453 0.00093
S12 -0.00287 0.00178 0.00102
S13 0.03226 -0.00500 -0.00393
S14 -0.00125 0.00170 0.00134
S15 0.00568 0.00618 0.00343
S16 0.00628 -0.00441 -0.00107
V1 -0.00270 0.00456 0.00220
V2 0.00056 0.00476 -0.00209
V3 -0.00268 0.00008 -0.00438
V4 0.00080 0.00092 0.00669
Fe1 -0.04876 -0.00322 0.00966
Fe2 -0.00302 -0.00163 -0.00197
Fe3 -0.00266 -0.00046 0.00159
Fe4 0.00156 -0.00033 -0.00460
Fe5 -0.00022 -0.00077 -0.00176
Fe6 -0.00301 -0.00049 0.00336
Fe7 0.00246 -0.00268 -0.00181
Fe8 -0.00131 -0.00069 -0.00106
Fe9 -0.00254 0.00143 -0.00452
Fe10 0.00017 -0.00092 -0.00201
Te1 -0.00020 0.00129 0.00000
Te2 -0.00006 0.00124 0.00017
Te3 -0.00017 -0.00137 -0.00122
Te4 -0.00023 -0.00176 0.00064

Fe1 moved by -0.01500 0.00000 0.00000
S1 0.00012 -0.00399 0.00224
S2 0.00067 -0.00484 -0.00191
S3 -0.03284 0.00115 -0.00059
S4 0.00180 -0.00058 0.00184
S5 -0.00875 -0.00441 -0.00066
S6 0.00079 0.00152 -0.00035
S7 -0.00784 0.00608 0.00006
S8 -0.00498 -0.00364 -0.00462
S9 -0.00017 0.00102 -0.00037
S10 -0.00041 0.00206 0.00135
S11 0.00027 0.00025 0.00141
S12 -0.00293 0.00181 0.00000
S13 -0.02145 -0.00304 0.00601
S14 -0.00125 0.00184 -0.00004
S15 0.00761 0.00640 0.00155
S16 0.00633 -0.00437 -0.00248
V1 0.00385 0.00194 0.00230
V2 0.00059 0.00484 -0.00204
V3 0.00439 0.00189 -0.00350
V4 0.00078 0.00075 0.00746
Fe1 0.05411 0.00028 -0.00091
Fe2 -0.00318 -0.00192 -0.00038
Fe3 0.00144 -0.00097 0.00163
Fe4 0.00139 -0.00039 -0.00325
Fe5 -0.00008 -0.00060 -0.00055
Fe6 -0.00274 -0.00141 0.00040
Fe7 0.00268 -0.00266 -0.00055
Fe8 0.00271 0.00125 0.00052
Fe9 -0.00236 0.00135 -0.00317
Fe10 0.00008 -0.00104 -0.00062
Te1 -0.00020 0.00108 -0.00011
Te2 -0.00006 0.00130 0.00013
Te3 -0.00016 -0.00146 -0.00125
Te4 -0.00023 -0.00149 0.00044

Fe1 moved by -0.00001 0.01500 0.00001
S1 -0.00052 -0.00608 0.00389
S2 0.00067 -0.00490 -0.00172
S3 -0.00364 0.02010 0.01372
S4 0.00178 -0.00072 0.00143
S5 -0.00568 0.00961 -0.00729
S6 0.00083 0.00158 -0.00075
S7 -0.00753 0.00818 0.00011
S8 -0.00494 -0.00392 -0.00493
S9 0.00078 0.00293 0.00081
S10 -0.00042 0.00228 0.00190
S11 0.00565 0.01708 -0.00645
S12 -0.00295 0.00181 -0.00022
S13 0.00231 0.01204 0.01339
S14 -0.00120 0.00193 -0.00031
S15 0.00729 0.00321 0.00080
S16 0.00646 -0.00419 -0.00278
V1 0.00019 -0.00508 0.00392
V2 0.00060 0.00487 -0.00221
V3 0.00133 0.00402 -0.01010
V4 0.00077 0.00073 0.00751
Fe1 0.00097 -0.06776 -0.01096
Fe2 -0.00320 -0.00203 0.00006
Fe3 -0.00039 -0.01076 0.00603
Fe4 0.00136 -0.00043 -0.00276
Fe5 -0.00002 -0.00048 -0.00029
Fe6 -0.00193 0.01390 0.00643
Fe7 0.00276 -0.00266 -0.00015
Fe8 0.00160 0.00493 -0.00337
Fe9 -0.00231 0.00133 -0.00292
Fe10 0.00002 -0.00098 -0.00020
Te1 -0.00018 0.00031 -0.00108
Te2 -0.00007 0.00116 0.00026
Te3 -0.00017 -0.00131 -0.00127
Te4 -0.00023 -0.00070 -0.00048

Fe1 moved by 0.00001 -0.01500 -0.00001
S1 0.00024 -0.00236 0.00087
S2 0.00066 -0.00460 -0.00206
S3 -0.00278 -0.01783 -0.01561
S4 0.00184 -0.00029 0.00358
S5 -0.00588 -0.01646 0.00658
S6 0.00077 0.00139 0.00142
S7 -0.00788 0.00334 0.00102
S8 -0.00499 -0.00331 -0.00296
S9 0.00016 -0.00083 -0.00216
S10 -0.00039 0.00130 0.00056
S11 0.00200 -0.01102 0.00760
S12 -0.00285 0.00178 0.00127
S13 0.00847 -0.02102 -0.01237
S14 -0.00130 0.00160 0.00165
S15 0.00595 0.00938 0.00428
S16 0.00615 -0.00460 -0.00073
V1 0.00082 0.01164 0.00058
V2 0.00055 0.00473 -0.00191
V3 0.00039 -0.00192 0.00232
V4 0.00081 0.00094 0.00662
Fe1 0.00441 0.06463 0.01981
Fe2 -0.00299 -0.00151 -0.00246
Fe3 -0.00084 0.00937 -0.00278
Fe4 0.00159 -0.00029 -0.00514
Fe5 -0.00028 -0.00092 -0.00205
Fe6 -0.00379 -0.01579 -0.00266
Fe7 0.00238 -0.00268 -0.00225
Fe8 -0.00018 -0.00452 0.00282
Fe9 -0.00259 0.00146 -0.00481
Fe10 0.00023 -0.00097 -0.00246
Te1 -0.00021 0.00209 0.00101
Te2 -0.00006 0.00138 0.00004
Te3 -0.00016 -0.00152 -0.00121
Te4 -0.00024 -0.00258 0.00161

Fe1 moved by -0.00005 -0.00107 0.01496
S1 0.00000 -0.00416 0.00297
S2 0.00072 -0.00547 -0.00193
S3 -0.00440 0.01588 0.02362
S4 0.00173 -0.00127 -0.00310
S5 -0.00500 -0.01445 0.01357
S6 0.00070 0.00196 -0.00523
S7 -0.00819 0.00659 -0.00557
S8 -0.00514 -0.00354 -0.00982
S9 0.00094 -0.00058 0.00200
S10 -0.00048 0.00398 0.00232
S11 0.00556 -0.01016 0.01681
S12 -0.00315 0.00191 -0.00378
S13 0.00251 0.01072 0.02907
S14 -0.00128 0.00242 -0.00520
S15 0.00684 0.00612 -0.00363
S16 0.00627 -0.00427 -0.00715
V1 0.00051 0.00135 0.02120
V2 0.00073 0.00524 -0.00175
V3 0.00029 0.00552 -0.00425
V4 0.00070 0.00018 0.01023
Fe1 0.00834 -0.01219 -0.10218
Fe2 -0.00376 -0.00308 0.00553
Fe3 -0.00069 -0.00333 0.02709
Fe4 0.00080 -0.00085 0.00186
Fe5 0.00072 -0.00049 0.00454
Fe6 -0.00544 0.00081 -0.01995
Fe7 0.00347 -0.00252 0.00417
Fe8 -0.00020 0.00353 0.00593
Fe9 -0.00171 0.00119 0.00193
Fe10 -0.00076 -0.00053 0.00390
Te1 -0.00019 0.00031 -0.00098
Te2 -0.00006 0.00134 0.00003
Te3 -0.00017 -0.00168 -0.00158
Te4 -0.00021 -0.00051 -0.00066

Fe1 moved by 0.00005 0.00107 -0.01496
S1 -0.00025 -0.00425 0.00177
S2 0.00061 -0.00404 -0.00185
S3 -0.00195 -0.01420 -0.02528
S4 0.00188 0.00026 0.00810
S5 -0.00653 0.00781 -0.01488
S6 0.00089 0.00102 0.00589
S7 -0.00727 0.00493 0.00656
S8 -0.00481 -0.00367 0.00191
S9 -0.00006 0.00264 -0.00326
S10 -0.00034 -0.00039 0.00016
S11 0.00206 0.01590 -0.01485
S12 -0.00265 0.00168 0.00482
S13 0.00812 -0.01893 -0.02799
S14 -0.00123 0.00112 0.00652
S15 0.00640 0.00648 0.00868
S16 0.00633 -0.00451 0.00367
V1 0.00057 0.00511 -0.01748
V2 0.00042 0.00436 -0.00239
V3 0.00145 -0.00344 -0.00339
V4 0.00089 0.00149 0.00391
Fe1 -0.00277 0.00890 0.11071
Fe2 -0.00244 -0.00047 -0.00790
Fe3 -0.00055 0.00199 -0.02310
Fe4 0.00216 0.00011 -0.00974
Fe5 -0.00102 -0.00091 -0.00686
Fe6 -0.00033 -0.00270 0.02356
Fe7 0.00167 -0.00283 -0.00655
Fe8 0.00160 -0.00305 -0.00654
Fe9 -0.00320 0.00161 -0.00965
Fe10 0.00102 -0.00139 -0.00659
Te1 -0.00021 0.00207 0.00090
Te2 -0.00006 0.00120 0.00027
Te3 -0.00016 -0.00115 -0.00088
Te4 -0.00025 -0.00275 0.00177

Fe2 moved by 0.01500 0.00000 0.00000
S1 -0.00013 -0.00429 0.00242
S2 0.00035 -0.00454 -0.00175
S3 -0.00323 0.00112 -0.00004
S4 0.03223 -0.00121 0.00400
S5 -0.00578 -0.00293 -0.00025
S6 0.00132 0.00036 -0.00005
S7 -0.00782 0.00566 0.00121
S8 -0.00537 -0.00344 -0.00288
S9 0.00046 0.00128 -0.00073
S10 0.00005 0.00177 0.00102
S11 0.00383 0.00250 0.00157
S12 0.00082 -0.00062 0.00010
S13 0.00541 -0.00452 0.00076
S14 0.02222 0.00549 -0.00557
S15 0.00664 0.00637 0.00300
S16 0.00697 -0.00497 -0.00126
V1 0.00053 0.00333 0.00213
V2 -0.00237 0.00343 -0.00268
V3 0.00088 0.00092 -0.00425
V4 -0.00275 0.00170 0.00680
Fe1 0.00274 -0.00166 0.00367
Fe2 -0.05838 0.00076 0.00297
Fe3 -0.00068 -0.00062 0.00114
Fe4 0.00245 -0.00124 -0.00374
Fe5 -0.00018 -0.00095 -0.00179
Fe6 -0.00296 -0.00096 0.00136
Fe7 0.00260 -0.00304 0.00029
Fe8 0.00078 0.00025 -0.00089
Fe9 -0.00014 0.00147 -0.00427
Fe10 0.00019 -0.00081 -0.00182
Te1 -0.00020 0.00122 -0.00003
Te2 -0.00006 0.00117 0.00019
Te3 -0.00016 -0.00130 -0.00118
Te4 -0.00024 -0.00168 0.00057

Fe2 moved by -0.01500 0.00000 0.00000
S1 -0.00012 -0.00414 0.00237
S2 0.00096 -0.00496 -0.00204
S3 -0.00321 0.00126 -0.00113
S4 -0.02854 -0.00084 0.00276
S5 -0.00574 -0.00295 -0.00141
S6 0.00030 0.00262 0.00074
S7 -0.00764 0.00589 -0.00010
S8 -0.00458 -0.00378 -0.00502
S9 0.00045 0.00084 -0.00058
S10 -0.00083 0.00183 0.00138
S11 0.00377 0.00245 0.00072
S12 -0.00655 0.00409 0.00091
S13 0.00543 -0.00450 -0.00036
S14 -0.02464 -0.00083 0.00514
S15 0.00664 0.00623 0.00204
S16 0.00564 -0.00384 -0.00223
V1 0.00055 0.00326 0.00220
V2 0.00344 0.00607 -0.00163
V3 0.00086 0.00106 -0.00355
V4 0.00436 -0.00004 0.00744
Fe1 0.00258 -0.00145 0.00501
Fe2 0.05206 -0.00415 -0.00526
Fe3 -0.00053 -0.00080 0.00225
Fe4 0.00048 0.00050 -0.00410
Fe5 -0.00013 -0.00043 -0.00055
Fe6 -0.00279 -0.00095 0.00236
Fe7 0.00252 -0.00228 -0.00274
Fe8 0.00062 0.00027 0.00033
Fe9 -0.00479 0.00133 -0.00338
Fe10 0.00007 -0.00114 -0.00086
Te1 -0.00020 0.00116 -0.00007
Te2 -0.00007 0.00134 0.00014
Te3 -0.00017 -0.00151 -0.00127
Te4 -0.00022 -0.00158 0.00052

Fe2 moved by -0.00001 0.01500 0.00001
S1 -0.00016 -0.00436 0.00223
S2 0.00105 -0.00654 -0.00335
S3 -0.00322 0.00100 0.00047
S4 0.00149 0.01831 -0.01204
S5 -0.00584 -0.00288 0.00020
S6 0.00066 0.00997 0.00743
S7 -0.00787 0.00537 0.00178
S8 -0.00620 -0.00119 -0.00024
S9 0.00048 0.00157 -0.00134
S10 -0.00072 0.00373 -0.00034
S11 0.00385 0.00251 0.00184
S12 -0.00449 0.01621 0.00824
S13 0.00537 -0.00454 0.00118
S14 0.00237 0.01130 -0.01193
S15 0.00657 0.00680 0.00345
S16 0.00558 -0.00661 -0.00341
V1 0.00053 0.00334 0.00235
V2 0.00087 -0.00358 -0.00351
V3 0.00088 0.00088 -0.00442
V4 0.00019 0.00373 0.01276
Fe1 0.00279 -0.00178 0.00307
Fe2 -0.00067 -0.06914 0.01230
Fe3 -0.00074 -0.00060 0.00077
Fe4 0.00077 -0.00687 0.00005
Fe5 -0.00037 -0.00171 -0.00255
Fe6 -0.00302 -0.00094 0.00094
Fe7 0.00142 0.01364 -0.00500
Fe8 0.00087 0.00023 -0.00139
Fe9 -0.00213 0.01269 -0.00875
Fe10 0.00022 0.00014 -0.00214
Te1 -0.00020 0.00106 -0.00020
Te2 -0.00006 0.00030 0.00130
Te3 -0.00016 -0.00042 -0.00012
Te4 -0.00024 -0.00150 0.00057

Fe2 moved by 0.00001 -0.01500 -0.00001
S1 -0.00011 -0.00406 0.00258
S2 0.00028 -0.00295 -0.00041
S3 -0.00322 0.00139 -0.00167
S4 0.00209 -0.01944 0.01772
S5 -0.00570 -0.00300 -0.00189
S6 0.00101 -0.00823 -0.00776
S7 -0.00755 0.00619 -0.00072
S8 -0.00372 -0.00599 -0.00769
S9 0.00042 0.00052 0.00007
S10 -0.00014 -0.00014 0.00287
S11 0.00375 0.00245 0.00041
S12 -0.00134 -0.01143 -0.00604
S13 0.00548 -0.00450 -0.00084
S14 -0.00476 -0.00788 0.01257
S15 0.00671 0.00580 0.00158
S16 0.00693 -0.00213 -0.00020
V1 0.00056 0.00325 0.00197
V2 0.00034 0.01315 -0.00083
V3 0.00085 0.00110 -0.00336
V4 0.00140 -0.00190 0.00140
Fe1 0.00252 -0.00129 0.00569
Fe2 -0.00566 0.06560 -0.01462
Fe3 -0.00046 -0.00086 0.00265
Fe4 0.00216 0.00628 -0.00791
Fe5 0.00004 0.00036 0.00027
Fe6 -0.00272 -0.00099 0.00281
Fe7 0.00366 -0.01894 0.00262
Fe8 0.00054 0.00026 0.00091
Fe9 -0.00274 -0.00994 0.00113
Fe10 0.00002 -0.00205 -0.00052
Te1 -0.00020 0.00132 0.00011
Te2 -0.00006 0.00225 -0.00103
Te3 -0.00017 -0.00243 -0.00239
Te4 -0.00022 -0.00176 0.00053

Fe2 moved by -0.00005 -0.00107 0.01496
S1 -0.00005 -0.00347 0.00241
S2 0.00070 -0.00447 -0.00079
S3 -0.00317 0.00202 -0.00632
S4 0.00189 -0.01805 0.02875
S5 -0.00575 -0.00301 -0.00653
S6 0.00023 0.00962 0.01467
S7 -0.00762 0.00601 -0.00553
S8 -0.00398 -0.00430 -0.01070
S9 0.00033 -0.00130 0.00057
S10 0.00014 0.00297 0.00430
S11 0.00352 0.00231 -0.00326
S12 -0.00120 0.01262 0.01535
S13 0.00549 -0.00467 -0.00573
S14 -0.00618 -0.01442 0.02876
S15 0.00667 0.00607 -0.00349
S16 0.00646 -0.00326 -0.00616
V1 0.00068 0.00294 0.00250
V2 0.00039 0.00815 0.01759
V3 0.00077 0.00165 -0.00054
V4 0.00022 -0.00453 0.00407
Fe1 0.00186 -0.00028 0.01126
Fe2 0.00081 0.01645 -0.10145
Fe3 0.00030 -0.00118 0.00750
Fe4 0.00143 0.00416 0.00631
Fe5 0.00075 0.00020 0.00500
Fe6 -0.00196 -0.00112 0.00721
Fe7 0.00084 -0.00639 -0.02204
Fe8 -0.00016 0.00004 0.00575
Fe9 -0.00200 -0.00292 0.00967
Fe10 -0.00076 -0.00120 0.00455
Te1 -0.00019 0.00116 -0.00012
Te2 -0.00006 0.00235 -0.00106
Te3 -0.00019 -0.00274 -0.00269
Te4 -0.00020 -0.00140 0.00018

Fe2 moved by 0.00005 0.00107 -0.01496
S1 -0.00020 -0.00496 0.00239
S2 0.00062 -0.00501 -0.00293
S3 -0.00327 0.00036 0.00512
S4 0.00168 0.01618 -0.02297
S5 -0.00576 -0.00287 0.00483
S6 0.00138 -0.00712 -0.01423
S7 -0.00784 0.00554 0.00660
S8 -0.00596 -0.00292 0.00277
S9 0.00058 0.00340 -0.00186
S10 -0.00092 0.00058 -0.00182
S11 0.00408 0.00264 0.00553
S12 -0.00459 -0.00851 -0.01416
S13 0.00536 -0.00436 0.00609
S14 0.00404 0.01908 -0.02837
S15 0.00661 0.00653 0.00849
S16 0.00613 -0.00551 0.00260
V1 0.00040 0.00366 0.00183
V2 0.00075 0.00133 -0.02119
V3 0.00096 0.00034 -0.00725
V4 0.00137 0.00627 0.01000
Fe1 0.00346 -0.00282 -0.00253
Fe2 -0.00738 -0.02018 0.09874
Fe3 -0.00151 -0.00025 -0.00408
Fe4 0.00153 -0.00493 -0.01419
Fe5 -0.00105 -0.00159 -0.00730
Fe6 -0.00378 -0.00079 -0.00347
Fe7 0.00432 0.00101 0.01968
Fe8 0.00156 0.00048 -0.00628
Fe9 -0.00291 0.00571 -0.01730
Fe10 0.00101 -0.00074 -0.00718
Te1 -0.00021 0.00122 0.00003
Te2 -0.00006 0.00020 0.00133
Te3 -0.00014 -0.00010 0.00019
Te4 -0.00026 -0.00186 0.00091

Fe3 moved by 0.01500 0.00000 0.00000
S1 -0.00014 -0.00411 0.00228
S2 0.00067 -0.00485 -0.00193
S3 -0.00294 0.00087 -0.00119
S4 0.00180 -0.00060 0.00176
S5 -0.00245 -0.00101 -0.00074
S6 0.00083 0.00158 -0.00046
S7 0.01908 0.00403 0.00777
S8 -0.00587 -0.00369 -0.00492
S9 0.00044 0.00075 -0.00059
S10 -0.00042 0.00208 0.00131
S11 0.00294 0.00226 0.00047
S12 -0.00293 0.00183 -0.00008
S13 0.03275 -0.00501 0.00545
S14 -0.00128 0.00187 -0.00010
S15 0.00984 0.00793 0.00267
S16 0.00651 -0.00479 -0.00241
V1 0.00048 0.00329 0.00225
V2 0.00060 0.00485 -0.00202
V3 0.00098 0.00108 -0.00307
V4 0.00078 0.00074 0.00753
Fe1 0.00060 -0.00132 0.00439
Fe2 -0.00318 -0.00192 -0.00029
Fe3 -0.05144 0.00130 -0.00814
Fe4 0.00143 -0.00041 -0.00317
Fe5 -0.00211 -0.00174 -0.00036
Fe6 -0.00486 -0.00192 0.00221
Fe7 0.00268 -0.00268 -0.00047
Fe8 0.00022 -0.00045 -0.00279
Fe9 -0.00241 0.00141 -0.00305
Fe10 -0.00196 -0.00079 -0.00155
Te1 -0.00019 0.00115 -0.00007
Te2 -0.00006 0.00130 0.00013
Te3 -0.00017 -0.00147 -0.00128
Te4 -0.00023 -0.00157 0.00050

Fe3 moved by -0.01500 0.00000 0.00000
S1 -0.00011 -0.00432 0.00252
S2 0.00066 -0.00466 -0.00185
S3 -0.00350 0.00151 0.00001
S4 0.00181 -0.00041 0.00323
S5 -0.00904 -0.00470 -0.00089
S6 0.00076 0.00139 0.00112
S7 -0.03438 0.00644 -0.00491
S8 -0.00407 -0.00353 -0.00299
S9 0.00047 0.00136 -0.00071
S10 -0.00040 0.00151 0.00117
S11 0.00465 0.00268 0.00181
S12 -0.00287 0.00176 0.00111
S13 -0.02205 -0.00290 -0.00690
S14 -0.00123 0.00167 0.00140
S15 0.00343 0.00449 0.00230
S16 0.00610 -0.00401 -0.00109
V1 0.00059 0.00330 0.00206
V2 0.00055 0.00475 -0.00211
V3 0.00075 0.00090 -0.00472
V4 0.00080 0.00093 0.00662
Fe1 0.00471 -0.00176 0.00452
Fe2 -0.00302 -0.00163 -0.00207
Fe3 0.05023 -0.00276 0.01159
Fe4 0.00153 -0.00032 -0.00470
Fe5 0.00180 0.00035 -0.00197
Fe6 -0.00088 0.00002 0.00152
Fe7 0.00246 -0.00266 -0.00190
Fe8 0.00118 0.00096 0.00225
Fe9 -0.00250 0.00137 -0.00464
Fe10 0.00223 -0.00118 -0.00130
Te1 -0.00020 0.00123 -0.00003
Te2 -0.00006 0.00123 0.00017
Te3 -0.00017 -0.00136 -0.00119
Te4 -0.00024 -0.00168 0.00059

Fe3 moved by -0.00001 0.01500 0.00001
S1 -0.00012 -0.00452 0.00245
S2 0.00066 -0.00471 -0.00190
S3 -0.00322 0.00316 -0.00077
S4 0.00183 -0.00048 0.00284
S5 -0.00464 0.00983 0.00503
S6 0.00103 0.00122 0.00062
S7 -0.01142 0.02333 -0.01261
S8 -0.00505 -0.00689 -0.00316
S9 0.00055 0.00141 -0.00102
S10 -0.00040 0.00166 0.00117
S11 0.00369 -0.00039 0.00147
S12 -0.00287 0.00183 0.00080
S13 0.00199 0.01312 -0.01450
S14 -0.00111 0.00196 0.00102
S15 0.00753 0.02081 0.00944
S16 0.00652 -0.00231 -0.00207
V1 0.00035 0.00378 0.00275
V2 0.00056 0.00476 -0.00208
V3 0.00087 0.00070 -0.00434
V4 0.00080 0.00088 0.00691
Fe1 0.00291 -0.01158 0.00105
Fe2 -0.00301 -0.00163 -0.00164
Fe3 0.00145 -0.06701 0.02018
Fe4 0.00156 -0.00032 -0.00413
Fe5 0.00084 0.00430 0.00245
Fe6 -0.00196 0.00363 0.00561
Fe7 0.00252 -0.00274 -0.00150
Fe8 0.00088 0.01645 -0.00438
Fe9 -0.00235 0.00140 -0.00436
Fe10 0.00026 -0.01109 -0.00489
Te1 -0.00020 0.00125 0.00001
Te2 -0.00006 0.00127 0.00016
Te3 -0.00017 -0.00140 -0.00122
Te4 -0.00024 -0.00171 0.00063

Fe3 moved by 0.00001 -0.01500 -0.00001
S1 -0.00014 -0.00391 0.00234
S2 0.00067 -0.00480 -0.00189
S3 -0.00320 -0.00080 -0.00038
S4 0.00178 -0.00053 0.00215
S5 -0.00691 -0.01673 -0.00769
S6 0.00056 0.00176 0.00004
S7 -0.00400 -0.01176 0.01426
S8 -0.00487 -0.00033 -0.00472
S9 0.00035 0.00070 -0.00028
S10 -0.00041 0.00194 0.00131
S11 0.00391 0.00532 0.00080
S12 -0.00293 0.00176 0.00023
S13 0.00882 -0.02216 0.01426
S14 -0.00139 0.00158 0.00028
S15 0.00579 -0.00721 -0.00341
S16 0.00604 -0.00645 -0.00142
V1 0.00073 0.00282 0.00156
V2 0.00059 0.00484 -0.00205
V3 0.00087 0.00126 -0.00341
V4 0.00079 0.00079 0.00723
Fe1 0.00240 0.00853 0.00778
Fe2 -0.00319 -0.00192 -0.00074
Fe3 -0.00266 0.06555 -0.01677
Fe4 0.00140 -0.00041 -0.00373
Fe5 -0.00114 -0.00559 -0.00478
Fe6 -0.00380 -0.00562 -0.00190
Fe7 0.00261 -0.00260 -0.00088
Fe8 0.00053 -0.01593 0.00380
Fe9 -0.00255 0.00140 -0.00334
Fe10 0.00001 0.00910 0.00210
Te1 -0.00020 0.00113 -0.00011
Te2 -0.00006 0.00127 0.00015
Te3 -0.00017 -0.00143 -0.00125
Te4 -0.00023 -0.00155 0.00046

Fe3 moved by -0.00005 -0.00107 0.01496
S1 -0.00006 -0.00359 0.00201
S2 0.00071 -0.00537 -0.00211
S3 -0.00291 0.00056 -0.00465
S4 0.00178 -0.00111 -0.00226
S5 -0.00712 0.00685 0.01232
S6 0.00082 0.00180 -0.00489
S7 -0.00365 -0.01327 0.03238
S8 -0.00509 -0.00301 -0.00909
S9 0.00035 -0.00077 -0.00016
S10 -0.00047 0.00363 0.00175
S11 0.00352 0.00289 -0.00267
S12 -0.00311 0.00200 -0.00326
S13 0.00946 -0.02272 0.03055
S14 -0.00120 0.00217 -0.00422
S15 0.00528 0.01711 0.01614
S16 0.00675 -0.00546 -0.00702
V1 0.00068 0.00295 0.00199
V2 0.00071 0.00514 -0.00177
V3 0.00090 0.00165 -0.00047
V4 0.00071 0.00022 0.00998
Fe1 0.00263 0.00354 0.02973
Fe2 -0.00365 -0.00272 0.00457
Fe3 -0.01046 0.02255 -0.11229
Fe4 0.00090 -0.00040 0.00116
Fe5 0.00058 -0.00472 0.00362
Fe6 -0.00226 -0.00524 0.00602
Fe7 0.00338 -0.00268 0.00350
Fe8 0.00283 -0.00534 -0.02436
Fe9 -0.00169 0.00086 0.00084
Fe10 0.00029 0.00307 0.02407
Te1 -0.00019 0.00104 -0.00013
Te2 -0.00006 0.00150 -0.00001
Te3 -0.00017 -0.00179 -0.00156
Te4 -0.00022 -0.00135 0.00033

Fe3 moved by 0.00005 0.00107 -0.01496
S1 -0.00020 -0.00485 0.00278
S2 0.00061 -0.00414 -0.00167
S3 -0.00353 0.00182 0.00347
S4 0.00184 0.00010 0.00725
S5 -0.00446 -0.01327 -0.01410
S6 0.00077 0.00118 0.00554
S7 -0.01161 0.02384 -0.03054
S8 -0.00485 -0.00420 0.00119
S9 0.00057 0.00287 -0.00114
S10 -0.00034 -0.00003 0.00074
S11 0.00409 0.00205 0.00494
S12 -0.00269 0.00159 0.00429
S13 0.00120 0.01468 -0.03089
S14 -0.00130 0.00137 0.00554
S15 0.00805 -0.00394 -0.01098
S16 0.00586 -0.00333 0.00346
V1 0.00038 0.00364 0.00234
V2 0.00044 0.00447 -0.00238
V3 0.00083 0.00033 -0.00731
V4 0.00087 0.00145 0.00416
Fe1 0.00269 -0.00664 -0.02157
Fe2 -0.00254 -0.00083 -0.00693
Fe3 0.00920 -0.02397 0.11566
Fe4 0.00205 -0.00032 -0.00903
Fe5 -0.00088 0.00334 -0.00598
Fe6 -0.00350 0.00333 -0.00226
Fe7 0.00176 -0.00266 -0.00586
Fe8 -0.00142 0.00584 0.02382
Fe9 -0.00321 0.00191 -0.00855
Fe10 -0.00002 -0.00504 -0.02615
Te1 -0.00020 0.00134 0.00003
Te2 -0.00006 0.00104 0.00031
Te3 -0.00016 -0.00104 -0.00091
Te4 -0.00025 -0.00191 0.00076

Fe4 moved by 0.01500 0.00000 0.00000
S1 -0.00013 -0.00429 0.00244
S2 0.00068 -0.00473 -0.00170
S3 -0.00323 0.00112 -0.00002
S4 0.00170 -0.00046 0.00313
S5 -0.00581 -0.00294 -0.00020
S6 0.02459 0.00481 -0.00563
S7 -0.00873 0.00573 0.00140
S8 0.02238 -0.00230 -0.00895
S9 0.00047 0.00127 -0.00067
S10 -0.00039 0.00163 0.00136
S11 0.00382 0.00251 0.00160
S12 -0.00222 0.00105 0.00068
S13 0.00545 -0.00454 0.00081
S14 -0.00048 0.00134 0.00077
S15 0.00679 0.00666 0.00289
S16 0.00985 -0.00673 -0.00241
V1 0.00052 0.00333 0.00211
V2 0.00059 0.00491 -0.00216
V3 0.00087 0.00091 -0.00430
V4 0.00067 0.00079 0.00596
Fe1 0.00274 -0.00166 0.00366
Fe2 -0.00208 -0.00240 -0.00133
Fe3 -0.00065 -0.00062 0.00114
Fe4 -0.05244 -0.00172 0.00504
Fe5 -0.00219 -0.00121 -0.00126
Fe6 -0.00297 -0.00096 0.00133
Fe7 0.00500 -0.00292 -0.00054
Fe8 0.00073 0.00020 -0.00097
Fe9 -0.00306 0.00152 -0.00159
Fe10 -0.00183 0.00031 -0.00198
Te1 -0.00020 0.00123 -0.00003
Te2 -0.00006 0.00127 0.00013
Te3 -0.00017 -0.00142 -0.00126
Te4 -0.00024 -0.00168 0.00060

Fe4 moved by -0.01500 0.00000 0.00000
S1 -0.00012 -0.00414 0.00235
S2 0.00065 -0.00477 -0.00208
S3 -0.00321 0.00126 -0.00116
S4 0.00192 -0.00059 0.00184
S5 -0.00573 -0.00293 -0.00146
S6 -0.02303 -0.00295 0.00788
S7 -0.00676 0.00574 -0.00026
S8 -0.03266 -0.00382 -0.00049
S9 0.00044 0.00083 -0.00062
S10 -0.00042 0.00196 0.00113
S11 0.00377 0.00244 0.00067
S12 -0.00358 0.00258 0.00032
S13 0.00540 -0.00450 -0.00045
S14 -0.00195 0.00236 0.00069
S15 0.00649 0.00598 0.00204
S16 0.00271 -0.00210 -0.00117
V1 0.00056 0.00326 0.00221
V2 0.00055 0.00469 -0.00195
V3 0.00086 0.00107 -0.00350
V4 0.00092 0.00088 0.00815
Fe1 0.00258 -0.00143 0.00505
Fe2 -0.00405 -0.00104 -0.00113
Fe3 -0.00055 -0.00078 0.00228
Fe4 0.05568 0.00098 -0.01307
Fe5 0.00190 -0.00033 -0.00086
Fe6 -0.00278 -0.00097 0.00241
Fe7 0.00016 -0.00255 -0.00184
Fe8 0.00066 0.00030 0.00040
Fe9 -0.00184 0.00126 -0.00612
Fe10 0.00209 -0.00208 -0.00062
Te1 -0.00020 0.00115 -0.00008
Te2 -0.00006 0.00126 0.00018
Te3 -0.00017 -0.00141 -0.00121
Te4 -0.00023 -0.00157 0.00049

Fe4 moved by -0.00001 0.01500 0.00001
S1 -0.00013 -0.00425 0.00239
S2 0.00067 -0.00499 -0.00239
S3 -0.00324 0.00117 -0.00030
S4 0.00160 0.00147 0.00596
S5 -0.00593 -0.00275 -0.00069
S6 0.00529 0.01102 -0.01303
S7 -0.00803 0.00263 0.00129
S8 -0.00172 0.01354 -0.01812
S9 0.00046 0.00117 -0.00075
S10 -0.00052 0.00200 0.00106
S11 0.00381 0.00250 0.00129
S12 -0.00256 0.00122 -0.00035
S13 0.00532 -0.00479 0.00050
S14 -0.00272 0.01168 0.00830
S15 0.00651 0.00869 0.00253
S16 0.00543 0.00844 0.00402
V1 0.00054 0.00331 0.00217
V2 0.00082 0.00412 -0.00296
V3 0.00086 0.00097 -0.00410
V4 0.00089 0.00182 0.00989
Fe1 0.00269 -0.00161 0.00388
Fe2 -0.00398 -0.00841 0.00294
Fe3 -0.00065 -0.00068 0.00167
Fe4 0.00018 -0.06764 0.01276
Fe5 -0.00038 -0.01053 -0.00455
Fe6 -0.00289 -0.00095 0.00173
Fe7 0.00184 0.00843 -0.00778
Fe8 0.00069 0.00037 -0.00074
Fe9 -0.00334 0.01865 -0.00867
Fe10 -0.00086 0.00399 0.00244
Te1 -0.00020 0.00117 -0.00005
Te2 -0.00006 0.00121 0.00024
Te3 -0.00016 -0.00132 -0.00114
Te4 -0.00023 -0.00162 0.00055

Fe4 moved by 0.00001 -0.01500 -0.00001
S1 -0.00012 -0.00417 0.00241
S2 0.00065 -0.00452 -0.00136
S3 -0.00320 0.00122 -0.00090
S4 0.00196 -0.00249 -0.00106
S5 -0.00558 -0.00314 -0.00099
S6 -0.00392 -0.00795 0.01434
S7 -0.00737 0.00891 -0.00029
S8 -0.00806 -0.02077 0.00960
S9 0.00045 0.00093 -0.00054
S10 -0.00029 0.00159 0.00147
S11 0.00379 0.00246 0.00097
S12 -0.00319 0.00225 0.00134
S13 0.00553 -0.00423 -0.00012
S14 0.00017 -0.00691 -0.00598
S15 0.00674 0.00388 0.00250
S16 0.00721 -0.01826 -0.00845
V1 0.00054 0.00328 0.00215
V2 0.00033 0.00556 -0.00117
V3 0.00087 0.00101 -0.00370
V4 0.00068 -0.00025 0.00410
Fe1 0.00263 -0.00148 0.00484
Fe2 -0.00225 0.00475 -0.00525
Fe3 -0.00057 -0.00078 0.00174
Fe4 0.00280 0.06686 -0.02078
Fe5 0.00008 0.00925 0.00239
Fe6 -0.00285 -0.00097 0.00202
Fe7 0.00335 -0.01370 0.00548
Fe8 0.00071 0.00016 0.00018
Fe9 -0.00154 -0.01579 0.00092
Fe10 0.00111 -0.00608 -0.00507
Te1 -0.00019 0.00121 -0.00005
Te2 -0.00006 0.00134 0.00006
Te3 -0.00017 -0.00152 -0.00135
Te4 -0.00023 -0.00163 0.00055

Fe4 moved by -0.00005 -0.00107 0.01496
S1 -0.00007 -0.00358 0.00221
S2 0.00073 -0.00525 -0.00184
S3 -0.00317 0.00173 -0.00536
S4 0.00207 -0.00160 -0.00313
S5 -0.00593 -0.00310 -0.00548
S6 -0.00524 -0.01724 0.03045
S7 -0.00768 0.00657 -0.00499
S8 -0.00710 -0.02092 0.02596
S9 0.00036 -0.00088 -0.00010
S10 -0.00044 0.00364 0.00173
S11 0.00357 0.00233 -0.00277
S12 -0.00323 0.00258 -0.00238
S13 0.00538 -0.00474 -0.00515
S14 -0.00039 0.01127 0.01636
S15 0.00634 0.00528 -0.00292
S16 0.00744 0.00583 0.01201
V1 0.00066 0.00302 0.00250
V2 0.00060 0.00517 -0.00142
V3 0.00079 0.00161 -0.00097
V4 0.00077 0.00004 0.00910
Fe1 0.00198 -0.00037 0.01028
Fe2 -0.00285 0.00267 0.00907
Fe3 0.00016 -0.00093 0.00679
Fe4 0.01082 0.02132 -0.10943
Fe5 -0.00040 0.00352 0.02370
Fe6 -0.00208 -0.00117 0.00651
Fe7 0.00313 -0.00718 0.01169
Fe8 -0.00006 -0.00015 0.00442
Fe9 -0.00491 -0.00366 -0.02858
Fe10 -0.00059 -0.00523 0.00332
Te1 -0.00019 0.00099 -0.00022
Te2 -0.00006 0.00146 0.00000
Te3 -0.00017 -0.00177 -0.00153
Te4 -0.00022 -0.00127 0.00020

Fe4 moved by 0.00005 0.00107 -0.01496
S1 -0.00018 -0.00485 0.00258
S2 0.00060 -0.00426 -0.00194
S3 -0.00326 0.00066 0.00418
S4 0.00154 0.00060 0.00814
S5 -0.00558 -0.00278 0.00378
S6 0.00647 0.01911 -0.02887
S7 -0.00774 0.00497 0.00605
S8 -0.00262 0.01464 -0.03478
S9 0.00055 0.00298 -0.00120
S10 -0.00037 -0.00004 0.00076
S11 0.00403 0.00262 0.00505
S12 -0.00255 0.00099 0.00344
S13 0.00547 -0.00427 0.00553
S14 -0.00220 -0.00721 -0.01492
S15 0.00694 0.00731 0.00801
S16 0.00522 -0.01511 -0.01566
V1 0.00041 0.00357 0.00183
V2 0.00055 0.00444 -0.00272
V3 0.00095 0.00037 -0.00682
V4 0.00081 0.00162 0.00505
Fe1 0.00334 -0.00274 -0.00157
Fe2 -0.00334 -0.00619 -0.01142
Fe3 -0.00137 -0.00052 -0.00338
Fe4 -0.00775 -0.02198 0.10206
Fe5 0.00012 -0.00482 -0.02661
Fe6 -0.00366 -0.00074 -0.00279
Fe7 0.00200 0.00185 -0.01413
Fe8 0.00146 0.00068 -0.00494
Fe9 0.00001 0.00645 0.02087
Fe10 0.00084 0.00325 -0.00594
Te1 -0.00020 0.00139 0.00011
Te2 -0.00006 0.00107 0.00031
Te3 -0.00016 -0.00107 -0.00093
Te4 -0.00025 -0.00198 0.00089

Fe5 moved by 0.01500 0.00000 0.00000
S1 -0.00012 -0.00412 0.00236
S2 0.00067 -0.00486 -0.00192
S3 -0.00319 0.00124 -0.00134
S4 0.00182 -0.00059 0.00176
S5 -0.00556 -0.00259 -0.00153
S6 0.00094 0.00194 -0.00048
S7 -0.00466 0.00393 0.00063
S8 0.02233 -0.00158 0.00380
S9 0.00044 0.00076 -0.00057
S10 -0.00042 0.00210 0.00134
S11 0.00374 0.00245 0.00058
S12 -0.00298 0.00181 -0.00013
S13 0.00461 -0.00443 -0.00081
S14 -0.00202 0.00198 -0.00038
S15 0.03360 0.00716 0.00827
S16 0.00933 -0.00613 -0.00169
V1 0.00055 0.00325 0.00222
V2 0.00060 0.00485 -0.00202
V3 0.00086 0.00111 -0.00343
V4 0.00078 0.00073 0.00750
Fe1 0.00259 -0.00142 0.00524
Fe2 -0.00312 -0.00196 -0.00030
Fe3 -0.00256 0.00027 0.00250
Fe4 -0.00056 -0.00058 -0.00431
Fe5 -0.05106 -0.00330 -0.01158
Fe6 -0.00279 -0.00101 0.00256
Fe7 0.00267 -0.00262 -0.00040
Fe8 -0.00141 0.00009 -0.00043
Fe9 -0.00434 0.00238 -0.00303
Fe10 -0.00008 -0.00027 -0.00368
Te1 -0.00019 0.00116 -0.00007
Te2 -0.00006 0.00130 0.00013
Te3 -0.00017 -0.00147 -0.00129
Te4 -0.00023 -0.00158 0.00050

Fe5 moved by -0.01500 0.00000 0.00000
S1 -0.00013 -0.00431 0.00243
S2 0.00066 -0.00465 -0.00186
S3 -0.00325 0.00114 0.00016
S4 0.00179 -0.00042 0.00323
S5 -0.00595 -0.00330 -0.00015
S6 0.00065 0.00105 0.00113
S7 -0.01078 0.00743 0.00049
S8 -0.03210 -0.00457 -0.00985
S9 0.00047 0.00135 -0.00073
S10 -0.00039 0.00150 0.00115
S11 0.00386 0.00250 0.00170
S12 -0.00282 0.00178 0.00116
S13 0.00623 -0.00459 0.00119
S14 -0.00048 0.00156 0.00169
S15 -0.02049 0.00437 -0.00510
S16 0.00328 -0.00247 -0.00187
V1 0.00052 0.00334 0.00211
V2 0.00055 0.00475 -0.00211
V3 0.00087 0.00087 -0.00436
V4 0.00081 0.00094 0.00664
Fe1 0.00273 -0.00168 0.00348
Fe2 -0.00307 -0.00159 -0.00207
Fe3 0.00135 -0.00171 0.00091
Fe4 0.00353 -0.00011 -0.00373
Fe5 0.05076 0.00192 0.00924
Fe6 -0.00295 -0.00091 0.00116
Fe7 0.00247 -0.00273 -0.00198
Fe8 0.00280 0.00039 0.00007
Fe9 -0.00057 0.00042 -0.00468
Fe10 0.00033 -0.00168 0.00103
Te1 -0.00020 0.00122 -0.00003
Te2 -0.00006 0.00123 0.00018
Te3 -0.00016 -0.00135 -0.00118
Te4 -0.00023 -0.00168 0.00059

Fe5 moved by -0.00001 0.01500 0.00001
S1 -0.00014 -0.00420 0.00249
S2 0.00067 -0.00482 -0.00193
S3 -0.00331 0.00099 -0.00104
S4 0.00177 -0.00047 0.00254
S5 -0.00646 -0.00084 -0.00049
S6 -0.00028 0.00308 0.00121
S7 -0.00815 0.02049 -0.00628
S8 0.00025 0.01357 0.00963
S9 0.00043 0.00092 -0.00052
S10 -0.00042 0.00196 0.00125
S11 0.00374 0.00280 0.00085
S12 -0.00295 0.00171 0.00006
S13 0.00528 -0.00809 -0.00048
S14 -0.00192 -0.00228 -0.00086
S15 0.01093 0.02351 0.01610
S16 0.00620 0.00965 -0.00645
V1 0.00056 0.00316 0.00219
V2 0.00060 0.00474 -0.00214
V3 0.00082 0.00117 -0.00427
V4 0.00080 0.00093 0.00756
Fe1 0.00257 -0.00133 0.00458
Fe2 -0.00336 -0.00282 -0.00037
Fe3 -0.00165 0.00428 -0.00197
Fe4 0.00107 -0.01023 -0.00050
Fe5 -0.00274 -0.06559 -0.01972
Fe6 -0.00283 -0.00112 0.00262
Fe7 0.00257 -0.00152 -0.00155
Fe8 0.00058 -0.00982 0.00327
Fe9 -0.00374 0.00654 -0.00768
Fe10 -0.00025 0.01421 0.00259
Te1 -0.00020 0.00115 -0.00009
Te2 -0.00006 0.00126 0.00016
Te3 -0.00017 -0.00141 -0.00123
Te4 -0.00023 -0.00157 0.00048

Fe5 moved by 0.00001 -0.01500 -0.00001
S1 -0.00012 -0.00423 0.00230
S2 0.00065 -0.00468 -0.00185
S3 -0.00313 0.00140 -0.00014
S4 0.00185 -0.00055 0.00245
S5 -0.00501 -0.00501 -0.00119
S6 0.00185 -0.00021 -0.00060
S7 -0.00733 -0.00793 0.00639
S8 -0.01021 -0.02076 -0.01689
S9 0.00047 0.00118 -0.00078
S10 -0.00039 0.00163 0.00123
S11 0.00386 0.00215 0.00143
S12 -0.00285 0.00188 0.00098
S13 0.00553 -0.00092 0.00083
S14 -0.00051 0.00576 0.00222
S15 0.00232 -0.01088 -0.01170
S16 0.00634 -0.01945 0.00387
V1 0.00052 0.00343 0.00213
V2 0.00055 0.00486 -0.00199
V3 0.00092 0.00080 -0.00353
V4 0.00079 0.00075 0.00659
Fe1 0.00275 -0.00177 0.00412
Fe2 -0.00284 -0.00070 -0.00201
Fe3 0.00044 -0.00561 0.00540
Fe4 0.00193 0.00956 -0.00749
Fe5 0.00244 0.06417 0.01741
Fe6 -0.00292 -0.00079 0.00111
Fe7 0.00258 -0.00383 -0.00080
Fe8 0.00080 0.01029 -0.00370
Fe9 -0.00115 -0.00384 -0.00003
Fe10 0.00051 -0.01612 -0.00524
Te1 -0.00020 0.00122 -0.00001
Te2 -0.00006 0.00128 0.00014
Te3 -0.00016 -0.00142 -0.00124
Te4 -0.00023 -0.00168 0.00061

Fe5 moved by -0.00005 -0.00107 0.01496
S1 -0.00008 -0.00361 0.00215
S2 0.00071 -0.00539 -0.00211
S3 -0.00310 0.00179 -0.00536
S4 0.00176 -0.00111 -0.00226
S5 -0.00533 -0.00212 -0.00550
S6 0.00101 0.00291 -0.00407
S7 -0.00890 -0.00600 0.01451
S8 -0.00073 0.01278 0.02506
S9 0.00036 -0.00078 -0.00012
S10 -0.00047 0.00367 0.00179
S11 0.00362 0.00228 -0.00243
S12 -0.00314 0.00202 -0.00348
S13 0.00527 -0.00485 -0.00495
S14 -0.00136 0.00174 -0.00479
S15 0.01041 0.02194 0.03138
S16 0.00532 -0.01664 0.01231
V1 0.00066 0.00295 0.00250
V2 0.00072 0.00510 -0.00183
V3 0.00082 0.00166 -0.00080
V4 0.00072 0.00026 0.01010
Fe1 0.00206 -0.00070 0.01009
Fe2 -0.00370 -0.00312 0.00480
Fe3 0.00027 0.00254 0.00705
Fe4 0.00131 -0.00312 0.02101
Fe5 -0.01018 -0.01448 -0.11257
Fe6 -0.00211 -0.00095 0.00589
Fe7 0.00329 -0.00240 0.00333
Fe8 0.00076 -0.00244 0.02409
Fe9 -0.00166 0.00468 0.00157
Fe10 0.00231 0.00199 -0.02582
Te1 -0.00019 0.00098 -0.00021
Te2 -0.00006 0.00148 0.00000
Te3 -0.00017 -0.00177 -0.00154
Te4 -0.00022 -0.00128 0.00022

Fe5 moved by 0.00005 0.00107 -0.01496
S1 -0.00017 -0.00483 0.00264
S2 0.00061 -0.00412 -0.00167
S3 -0.00333 0.00059 0.00418
S4 0.00185 0.00011 0.00725
S5 -0.00618 -0.00375 0.00385
S6 0.00057 0.00005 0.00471
S7 -0.00660 0.01838 -0.01371
S8 -0.00904 -0.01918 -0.03254
S9 0.00054 0.00289 -0.00118
S10 -0.00034 -0.00007 0.00070
S11 0.00398 0.00267 0.00471
S12 -0.00266 0.00157 0.00451
S13 0.00557 -0.00416 0.00531
S14 -0.00114 0.00178 0.00610
S15 0.00272 -0.01016 -0.02680
S16 0.00734 0.00705 -0.01557
V1 0.00041 0.00365 0.00183
V2 0.00043 0.00450 -0.00231
V3 0.00092 0.00032 -0.00699
V4 0.00086 0.00141 0.00404
Fe1 0.00325 -0.00240 -0.00139
Fe2 -0.00250 -0.00043 -0.00717
Fe3 -0.00150 -0.00396 -0.00360
Fe4 0.00163 0.00243 -0.02831
Fe5 0.00989 0.01311 0.11029
Fe6 -0.00364 -0.00096 -0.00217
Fe7 0.00185 -0.00294 -0.00571
Fe8 0.00065 0.00290 -0.02522
Fe9 -0.00323 -0.00191 -0.00929
Fe10 -0.00206 -0.00394 0.02316
Te1 -0.00020 0.00140 0.00011
Te2 -0.00006 0.00106 0.00030
Te3 -0.00016 -0.00106 -0.00093
Te4 -0.00025 -0.00198 0.00087

Fe6 moved by 0.01500 0.00000 0.00000
S1 -0.00032 -0.00373 0.00223
S2 0.00067 -0.00485 -0.00192
S3 -0.00037 -0.00086 -0.00030
S4 0.00180 -0.00060 0.00174
S5 0.02166 -0.00137 0.00760
S6 0.00079 0.00154 -0.00046
S7 -0.00844 0.00592 -0.00042
S8 -0.00501 -0.00361 -0.00467
S9 0.00074 0.00045 -0.00044
S10 -0.00042 0.00209 0.00132
S11 0.03350 0.00235 0.00217
S12 -0.00293 0.00182 -0.00008
S13 0.00883 -0.00568 -0.00011
S14 -0.00125 0.00186 -0.00012
S15 0.00697 0.00668 0.00168
S16 0.00635 -0.00439 -0.00259
V1 -0.00256 0.00320 0.00219
V2 0.00059 0.00485 -0.00201
V3 -0.00131 0.00039 -0.00503
V4 0.00078 0.00074 0.00752
Fe1 0.00251 -0.00063 0.00191
Fe2 -0.00319 -0.00193 -0.00028
Fe3 -0.00261 0.00022 0.00237
Fe4 0.00139 -0.00038 -0.00314
Fe5 -0.00007 -0.00064 -0.00039
Fe6 -0.05646 -0.00066 -0.00346
Fe7 0.00270 -0.00267 -0.00045
Fe8 -0.00134 0.00015 -0.00052
Fe9 -0.00235 0.00132 -0.00307
Fe10 0.00002 -0.00101 -0.00059
Te1 -0.00020 0.00121 -0.00003
Te2 -0.00006 0.00128 0.00012
Te3 -0.00017 -0.00147 -0.00127
Te4 -0.00024 -0.00160 0.00051

Fe6 moved by -0.01500 0.00000 0.00000
S1 0.00007 -0.00468 0.00270
S2 0.00065 -0.00466 -0.00185
S3 -0.00608 0.00298 -0.00096
S4 0.00181 -0.00042 0.00323
S5 -0.03298 -0.00355 -0.00734
S6 0.00080 0.00144 0.00110
S7 -0.00699 0.00562 0.00151
S8 -0.00494 -0.00362 -0.00323
S9 0.00016 0.00162 -0.00084
S10 -0.00040 0.00152 0.00117
S11 -0.02611 0.00173 -0.00205
S12 -0.00287 0.00177 0.00110
S13 0.00218 -0.00325 0.00047
S14 -0.00125 0.00169 0.00143
S15 0.00635 0.00593 0.00328
S16 0.00627 -0.00439 -0.00094
V1 0.00360 0.00337 0.00214
V2 0.00055 0.00475 -0.00212
V3 0.00295 0.00157 -0.00317
V4 0.00081 0.00093 0.00662
Fe1 0.00278 -0.00249 0.00689
Fe2 -0.00301 -0.00162 -0.00208
Fe3 0.00136 -0.00162 0.00101
Fe4 0.00157 -0.00034 -0.00472
Fe5 -0.00023 -0.00071 -0.00193
Fe6 0.05072 -0.00122 0.00779
Fe7 0.00245 -0.00268 -0.00190
Fe8 0.00274 0.00042 -0.00010
Fe9 -0.00256 0.00146 -0.00462
Fe10 0.00023 -0.00096 -0.00206
Te1 -0.00020 0.00118 -0.00008
Te2 -0.00006 0.00125 0.00018
Te3 -0.00017 -0.00136 -0.00120
Te4 -0.00023 -0.00165 0.00057

Fe6 moved by -0.00001 0.01500 0.00001
S1 0.00021 -0.00247 0.00288
S2 0.00067 -0.00472 -0.00204
S3 -0.00491 0.01883 -0.00882
S4 0.00182 -0.00045 0.00262
S5 -0.00190 0.01435 0.01424
S6 0.00076 0.00147 0.00048
S7 -0.00787 0.00254 0.00001
S8 -0.00503 -0.00338 -0.00388
S9 0.00073 -0.00260 -0.00211
S10 -0.00040 0.00163 0.00081
S11 0.00360 0.02160 0.01451
S12 -0.00289 0.00180 0.00057
S13 0.00467 0.01012 -0.00512
S14 -0.00130 0.00172 0.00068
S15 0.00601 0.00838 0.00335
S16 0.00617 -0.00468 -0.00161
V1 0.00009 0.00781 -0.00334
V2 0.00057 0.00484 -0.00181
V3 0.00083 -0.00987 0.00158
V4 0.00080 0.00086 0.00714
Fe1 0.00309 0.01330 0.00718
Fe2 -0.00310 -0.00174 -0.00135
Fe3 -0.00158 0.00386 -0.00226
Fe4 0.00148 -0.00035 -0.00415
Fe5 -0.00020 -0.00086 -0.00116
Fe6 -0.00258 -0.06959 -0.01489
Fe7 0.00253 -0.00265 -0.00136
Fe8 0.00078 -0.00972 0.00260
Fe9 -0.00247 0.00142 -0.00384
Fe10 0.00013 -0.00081 -0.00152
Te1 -0.00022 0.00208 0.00059
Te2 -0.00006 0.00125 0.00006
Te3 -0.00016 -0.00149 -0.00141
Te4 -0.00024 -0.00247 0.00140

Fe6 moved by 0.00001 -0.01500 -0.00001
S1 -0.00050 -0.00598 0.00194
S2 0.00066 -0.00478 -0.00174
S3 -0.00149 -0.01538 0.00645
S4 0.00179 -0.00056 0.00238
S5 -0.00961 -0.02026 -0.01526
S6 0.00083 0.00150 0.00018
S7 -0.00754 0.00901 0.00110
S8 -0.00490 -0.00385 -0.00402
S9 0.00019 0.00468 0.00083
S10 -0.00041 0.00196 0.00168
S11 0.00400 -0.01665 -0.01292
S12 -0.00291 0.00179 0.00046
S13 0.00622 -0.02015 0.00645
S14 -0.00120 0.00182 0.00064
S15 0.00724 0.00418 0.00168
S16 0.00644 -0.00411 -0.00191
V1 0.00098 -0.00110 0.00775
V2 0.00058 0.00476 -0.00232
V3 0.00093 0.01178 -0.00945
V4 0.00079 0.00081 0.00700
Fe1 0.00217 -0.01639 0.00157
Fe2 -0.00310 -0.00180 -0.00103
Fe3 0.00036 -0.00540 0.00566
Fe4 0.00147 -0.00037 -0.00373
Fe5 -0.00010 -0.00052 -0.00116
Fe6 -0.00320 0.06776 0.01890
Fe7 0.00261 -0.00269 -0.00102
Fe8 0.00065 0.01029 -0.00326
Fe9 -0.00243 0.00136 -0.00388
Fe10 0.00012 -0.00114 -0.00113
Te1 -0.00017 0.00030 -0.00070
Te2 -0.00006 0.00128 0.00024
Te3 -0.00017 -0.00134 -0.00107
Te4 -0.00023 -0.00078 -0.00031

Fe6 moved by -0.00005 -0.00107 0.01496
S1 -0.00093 -0.00404 0.00396
S2 0.00070 -0.00532 -0.00202
S3 -0.00450 -0.01257 0.00973
S4 0.00175 -0.00106 -0.00189
S5 -0.00121 0.01231 0.03209
S6 0.00079 0.00184 -0.00418
S7 -0.00765 0.00593 -0.00382
S8 -0.00497 -0.00366 -0.00803
S9 0.00009 -0.00164 -0.00136
S10 -0.00047 0.00346 0.00181
S11 0.00456 0.02152 0.02227
S12 -0.00310 0.00192 -0.00293
S13 0.00632 -0.01741 0.01486
S14 -0.00124 0.00235 -0.00384
S15 0.00771 0.00722 -0.00301
S16 0.00651 -0.00421 -0.00655
V1 0.00069 0.00736 0.00669
V2 0.00071 0.00513 -0.00182
V3 -0.00057 -0.00208 0.01023
V4 0.00071 0.00030 0.00963
Fe1 0.00415 0.00202 -0.01736
Fe2 -0.00360 -0.00270 0.00408
Fe3 -0.00017 0.00251 0.00641
Fe4 0.00094 -0.00050 0.00071
Fe5 0.00055 0.00011 0.00289
Fe6 -0.00882 -0.01319 -0.10010
Fe7 0.00329 -0.00264 0.00308
Fe8 0.00079 -0.00209 0.02591
Fe9 -0.00186 0.00097 0.00071
Fe10 -0.00053 -0.00128 0.00321
Te1 -0.00020 0.00139 -0.00012
Te2 -0.00003 0.00138 -0.00004
Te3 -0.00019 -0.00171 -0.00155
Te4 -0.00023 -0.00161 0.00037

Fe6 moved by 0.00005 0.00107 -0.01496
S1 0.00078 -0.00439 0.00053
S2 0.00062 -0.00418 -0.00179
S3 -0.00204 0.01548 -0.01026
S4 0.00187 0.00007 0.00692
S5 -0.00915 -0.01726 -0.03260
S6 0.00082 0.00113 0.00484
S7 -0.00771 0.00586 0.00503
S8 -0.00496 -0.00359 0.00021
S9 0.00071 0.00372 -0.00019
S10 -0.00034 0.00012 0.00061
S11 0.00231 -0.01747 -0.02012
S12 -0.00269 0.00169 0.00397
S13 0.00449 0.00814 -0.01437
S14 -0.00126 0.00119 0.00518
S15 0.00571 0.00533 0.00773
S16 0.00612 -0.00452 0.00303
V1 0.00055 -0.00032 -0.00260
V2 0.00044 0.00446 -0.00232
V3 0.00244 0.00353 -0.01664
V4 0.00087 0.00136 0.00453
Fe1 0.00126 -0.00495 0.02591
Fe2 -0.00260 -0.00082 -0.00648
Fe3 -0.00101 -0.00431 -0.00297
Fe4 0.00202 -0.00020 -0.00858
Fe5 -0.00085 -0.00140 -0.00527
Fe6 0.00211 0.01058 0.10111
Fe7 0.00184 -0.00271 -0.00550
Fe8 0.00063 0.00308 -0.02588
Fe9 -0.00305 0.00179 -0.00843
Fe10 0.00077 -0.00076 -0.00589
Te1 -0.00020 0.00103 0.00009
Te2 -0.00009 0.00118 0.00034
Te3 -0.00014 -0.00113 -0.00092
Te4 -0.00024 -0.00171 0.00079

Fe7 moved by 0.01500 0.00000 0.00000
S1 -0.00011 -0.00411 0.00242
S2 0.00047 -0.00532 -0.00165
S3 -0.00322 0.00131 -0.00136
S4 0.00449 0.00082 0.00131
S5 -0.00577 -0.00294 -0.00156
S6 0.02305 0.00005 0.00615
S7 -0.00774 0.00571 -0.00019
S8 -0.00442 -0.00286 -0.00470
S9 0.00044 0.00072 -0.00045
S10 -0.00002 0.00243 0.00203
S11 0.00375 0.00248 0.00054
S12 0.02818 -0.00033 0.00241
S13 0.00543 -0.00454 -0.00061
S14 0.00005 0.00350 0.00117
S15 0.00660 0.00640 0.00175
S16 0.00607 -0.00499 -0.00286
V1 0.00056 0.00325 0.00219
V2 -0.00277 0.00593 -0.00216
V3 0.00085 0.00105 -0.00347
V4 -0.00143 0.00025 0.00269
Fe1 0.00255 -0.00136 0.00526
Fe2 -0.00300 -0.00295 -0.00307
Fe3 -0.00049 -0.00076 0.00251
Fe4 0.00388 -0.00105 -0.00339
Fe5 -0.00005 -0.00069 -0.00044
Fe6 -0.00275 -0.00100 0.00258
Fe7 -0.05315 -0.00271 -0.00202
Fe8 0.00060 0.00022 0.00049
Fe9 -0.00143 0.00293 -0.00416
Fe10 0.00007 -0.00084 -0.00054
Te1 -0.00019 0.00120 -0.00008
Te2 -0.00006 0.00134 0.00008
Te3 -0.00018 -0.00156 -0.00141
Te4 -0.00023 -0.00159 0.00055

Fe7 moved by -0.01500 0.00000 0.00000
S1 -0.00014 -0.00433 0.00236
S2 0.00088 -0.00422 -0.00243
S3 -0.00322 0.00106 0.00020
S4 -0.00083 -0.00226 0.00392
S5 -0.00575 -0.00294 -0.00012
S6 -0.02143 0.00399 -0.00726
S7 -0.00771 0.00584 0.00128
S8 -0.00549 -0.00442 -0.00323
S9 0.00047 0.00139 -0.00088
S10 -0.00080 0.00112 0.00034
S11 0.00385 0.00247 0.00174
S12 -0.03319 0.00347 0.00127
S13 0.00541 -0.00448 0.00100
S14 -0.00280 -0.00012 0.00003
S15 0.00668 0.00619 0.00328
S16 0.00653 -0.00375 -0.00068
V1 0.00052 0.00334 0.00213
V2 0.00397 0.00363 -0.00208
V3 0.00089 0.00094 -0.00432
V4 0.00328 0.00147 0.01271
Fe1 0.00277 -0.00174 0.00343
Fe2 -0.00306 -0.00074 0.00058
Fe3 -0.00072 -0.00067 0.00090
Fe4 -0.00095 0.00041 -0.00441
Fe5 -0.00025 -0.00069 -0.00188
Fe6 -0.00300 -0.00091 0.00113
Fe7 0.05730 -0.00239 -0.00188
Fe8 0.00080 0.00029 -0.00104
Fe9 -0.00356 -0.00029 -0.00366
Fe10 0.00019 -0.00111 -0.00213
Te1 -0.00021 0.00116 -0.00001
Te2 -0.00006 0.00121 0.00022
Te3 -0.00015 -0.00125 -0.00104
Te4 -0.00023 -0.00166 0.00054

Fe7 moved by -0.00001 0.01500 0.00001
S1 -0.00012 -0.00419 0.00250
S2 0.00046 -0.00307 -0.00294
S3 -0.00322 0.00120 -0.00065
S4 0.00339 0.01708 0.01187
S5 -0.00569 -0.00296 -0.00095
S6 -0.00419 0.01041 -0.01464
S7 -0.00757 0.00630 0.00032
S8 -0.00364 -0.00526 -0.00693
S9 0.00045 0.00091 -0.00031
S10 -0.00069 -0.00190 0.00239
S11 0.00380 0.00245 0.00112
S12 -0.00182 0.02153 -0.01129
S13 0.00545 -0.00444 0.00014
S14 -0.00139 0.01054 0.00624
S15 0.00669 0.00591 0.00263
S16 0.00674 -0.00144 0.00048
V1 0.00054 0.00334 0.00190
V2 0.00106 0.00915 0.00272
V3 0.00087 0.00103 -0.00388
V4 0.00099 -0.00975 0.00466
Fe1 0.00265 -0.00154 0.00451
Fe2 -0.00345 0.01448 -0.00374
Fe3 -0.00062 -0.00078 0.00169
Fe4 0.00129 0.01070 -0.00764
Fe5 -0.00009 0.00047 -0.00080
Fe6 -0.00287 -0.00093 0.00190
Fe7 0.00249 -0.07226 0.01130
Fe8 0.00069 0.00028 -0.00007
Fe9 -0.00174 -0.00466 0.00081
Fe10 0.00018 -0.00201 -0.00167
Te1 -0.00020 0.00113 0.00006
Te2 -0.00006 0.00213 -0.00045
Te3 -0.00017 -0.00218 -0.00197
Te4 -0.00023 -0.00168 0.00070

Fe7 moved by 0.00001 -0.01500 -0.00001
S1 -0.00013 -0.00424 0.00230
S2 0.00089 -0.00644 -0.00088
S3 -0.00322 0.00118 -0.00053
S4 0.00016 -0.01705 -0.00574
S5 -0.00582 -0.00291 -0.00072
S6 0.00562 -0.00748 0.01458
S7 -0.00789 0.00525 0.00078
S8 -0.00626 -0.00188 -0.00100
S9 0.00046 0.00119 -0.00099
S10 -0.00013 0.00543 0.00011
S11 0.00380 0.00250 0.00116
S12 -0.00396 -0.01784 0.01289
S13 0.00539 -0.00458 0.00024
S14 -0.00113 -0.00823 -0.00582
S15 0.00658 0.00670 0.00240
S16 0.00581 -0.00734 -0.00400
V1 0.00053 0.00325 0.00242
V2 0.00013 0.00058 -0.00689
V3 0.00086 0.00095 -0.00392
V4 0.00060 0.01128 0.00937
Fe1 0.00267 -0.00156 0.00419
Fe2 -0.00269 -0.01811 0.00138
Fe3 -0.00060 -0.00064 0.00172
Fe4 0.00166 -0.01142 -0.00018
Fe5 -0.00021 -0.00184 -0.00152
Fe6 -0.00288 -0.00098 0.00182
Fe7 0.00277 0.06699 -0.01366
Fe8 0.00071 0.00023 -0.00048
Fe9 -0.00316 0.00756 -0.00852
Fe10 0.00008 0.00005 -0.00101
Te1 -0.00020 0.00124 -0.00016
Te2 -0.00006 0.00041 0.00077
Te3 -0.00016 -0.00065 -0.00050
Te4 -0.00024 -0.00157 0.00040

Fe7 moved by -0.00005 -0.00107 0.01496
S1 -0.00007 -0.00360 0.00239
S2 -0.00035 -0.00523 0.00127
S3 -0.00322 0.00184 -0.00513
S4 0.00010 0.01050 0.00739
S5 -0.00583 -0.00297 -0.00522
S6 0.00315 -0.01238 0.02952
S7 -0.00782 0.00542 -0.00407
S8 -0.00601 -0.00175 -0.00648
S9 0.00034 -0.00078 0.00019
S10 -0.00039 0.00481 0.00185
S11 0.00356 0.00240 -0.00241
S12 -0.00135 -0.02201 0.02203
S13 0.00547 -0.00472 -0.00453
S14 0.00014 0.01527 0.01834
S15 0.00660 0.00660 -0.00240
S16 0.00525 -0.00654 -0.00731
V1 0.00067 0.00300 0.00245
V2 0.00021 0.00277 0.00287
V3 0.00078 0.00145 -0.00125
V4 -0.00111 0.00183 0.01254
Fe1 0.00203 -0.00051 0.00979
Fe2 -0.00149 -0.00689 -0.02265
Fe3 0.00011 -0.00101 0.00640
Fe4 0.00205 -0.00777 0.00885
Fe5 0.00063 -0.00116 0.00334
Fe6 -0.00215 -0.00113 0.00616
Fe7 0.00226 0.01473 -0.08536
Fe8 0.00002 0.00006 0.00431
Fe9 -0.00245 0.00850 0.00533
Fe10 -0.00052 -0.00003 0.00370
Te1 -0.00016 0.00120 -0.00023
Te2 -0.00004 0.00123 -0.00017
Te3 -0.00018 -0.00172 -0.00174
Te4 -0.00025 -0.00139 0.00026

Fe7 moved by 0.00005 0.00107 -0.01496
S1 -0.00019 -0.00482 0.00239
S2 0.00156 -0.00443 -0.00553
S3 -0.00322 0.00054 0.00388
S4 0.00398 -0.01256 -0.00261
S5 -0.00570 -0.00290 0.00345
S6 -0.00334 0.01696 -0.03078
S7 -0.00768 0.00609 0.00512
S8 -0.00413 -0.00524 -0.00147
S9 0.00056 0.00284 -0.00148
S10 -0.00020 -0.00155 0.00082
S11 0.00404 0.00254 0.00462
S12 -0.00155 0.02712 -0.01821
S13 0.00536 -0.00432 0.00480
S14 -0.00375 -0.01116 -0.01635
S15 0.00666 0.00604 0.00727
S16 0.00725 -0.00252 0.00334
V1 0.00041 0.00359 0.00186
V2 0.00091 0.00772 -0.00669
V3 0.00096 0.00056 -0.00648
V4 0.00327 -0.00122 0.00406
Fe1 0.00327 -0.00257 -0.00098
Fe2 -0.00459 0.00298 0.01949
Fe3 -0.00131 -0.00040 -0.00287
Fe4 0.00083 0.00645 -0.01635
Fe5 -0.00092 -0.00030 -0.00556
Fe6 -0.00358 -0.00079 -0.00235
Fe7 0.00260 -0.02108 0.08078
Fe8 0.00137 0.00042 -0.00477
Fe9 -0.00296 -0.00568 -0.01361
Fe10 0.00075 -0.00184 -0.00629
Te1 -0.00024 0.00116 0.00017
Te2 -0.00008 0.00146 0.00035
Te3 -0.00015 -0.00123 -0.00083
Te4 -0.00021 -0.00186 0.00083

Fe8 moved by 0.01500 0.00000 0.00000
S1 -0.00015 -0.00428 0.00248
S2 0.00066 -0.00466 -0.00186
S3 -0.00411 0.00099 0.00036
S4 0.00181 -0.00043 0.00320
S5 0.02079 -0.00141 -0.00707
S6 0.00079 0.00142 0.00102
S7 -0.00444 0.00403 0.00038
S8 -0.00479 -0.00328 -0.00330
S9 0.00043 0.00129 -0.00076
S10 -0.00040 0.00152 0.00115
S11 0.00395 0.00284 0.00155
S12 -0.00287 0.00178 0.00108
S13 0.00869 -0.00621 0.00000
S14 -0.00123 0.00167 0.00142
S15 0.03372 0.00701 -0.00269
S16 0.00541 -0.00429 -0.00087
V1 0.00062 0.00344 0.00208
V2 0.00055 0.00475 -0.00210
V3 0.00081 0.00075 -0.00449
V4 0.00080 0.00093 0.00665
Fe1 0.00065 -0.00063 0.00352
Fe2 -0.00302 -0.00161 -0.00204
Fe3 -0.00108 -0.00053 0.00385
Fe4 0.00152 -0.00037 -0.00469
Fe5 -0.00226 -0.00079 -0.00123
Fe6 -0.00490 -0.00092 0.00210
Fe7 0.00247 -0.00268 -0.00187
Fe8 -0.04938 -0.00114 0.00927
Fe9 -0.00250 0.00142 -0.00455
Fe10 -0.00186 -0.00004 -0.00213
Te1 -0.00020 0.00123 -0.00002
Te2 -0.00006 0.00123 0.00017
Te3 -0.00017 -0.00136 -0.00119
Te4 -0.00023 -0.00169 0.00060

Fe8 moved by -0.01500 0.00000 0.00000
S1 -0.00010 -0.00415 0.00234
S2 0.00067 -0.00484 -0.00192
S3 -0.00234 0.00136 -0.00155
S4 0.00180 -0.00058 0.00179
S5 -0.03230 -0.00340 0.00374
S6 0.00081 0.00156 -0.00038
S7 -0.01097 0.00741 0.00068
S8 -0.00515 -0.00397 -0.00456
S9 0.00047 0.00080 -0.00053
S10 -0.00042 0.00207 0.00133
S11 0.00365 0.00216 0.00066
S12 -0.00293 0.00181 -0.00005
S13 0.00213 -0.00273 0.00041
S14 -0.00127 0.00188 -0.00010
S15 -0.02046 0.00450 0.00937
S16 0.00721 -0.00446 -0.00267
V1 0.00046 0.00315 0.00224
V2 0.00060 0.00485 -0.00203
V3 0.00092 0.00123 -0.00341
V4 0.00078 0.00074 0.00749
Fe1 0.00467 -0.00241 0.00522
Fe2 -0.00318 -0.00193 -0.00033
Fe3 -0.00013 -0.00089 -0.00044
Fe4 0.00144 -0.00035 -0.00316
Fe5 0.00195 -0.00055 -0.00130
Fe6 -0.00083 -0.00104 0.00195
Fe7 0.00268 -0.00267 -0.00050
Fe8 0.05081 0.00165 -0.00983
Fe9 -0.00240 0.00135 -0.00316
Fe10 0.00212 -0.00196 -0.00053
Te1 -0.00019 0.00115 -0.00008
Te2 -0.00006 0.00130 0.00013
Te3 -0.00017 -0.00147 -0.00128
Te4 -0.00023 -0.00156 0.00049

Fe8 moved by -0.00001 0.01500 0.00001
S1 -0.00014 -0.00409 0.00240
S2 0.00066 -0.00473 -0.00186
S3 -0.00351 -0.00172 0.00009
S4 0.00179 -0.00048 0.00266
S5 -0.00274 0.01452 -0.01525
S6 0.00059 0.00168 0.00051
S7 -0.00832 0.01969 0.00726
S8 -0.00496 -0.00130 -0.00408
S9 0.00037 0.00092 -0.00027
S10 -0.00040 0.00173 0.00126
S11 0.00402 0.00479 0.00129
S12 -0.00290 0.00174 0.00064
S13 0.00476 0.00860 0.00670
S14 -0.00137 0.00153 0.00086
S15 0.01011 0.02360 -0.01112
S16 0.00607 -0.00750 -0.00094
V1 0.00071 0.00282 0.00156
V2 0.00057 0.00480 -0.00208
V3 0.00074 0.00154 -0.00431
V4 0.00079 0.00085 0.00688
Fe1 0.00168 0.00312 0.00801
Fe2 -0.00311 -0.00178 -0.00140
Fe3 -0.00132 0.01548 -0.00278
Fe4 0.00142 -0.00026 -0.00433
Fe5 -0.00031 -0.01077 -0.00460
Fe6 -0.00300 -0.01093 -0.00132
Fe7 0.00254 -0.00265 -0.00136
Fe8 -0.00065 -0.06609 0.01764
Fe9 -0.00257 0.00148 -0.00389
Fe10 -0.00087 0.00396 0.00252
Te1 -0.00020 0.00114 -0.00009
Te2 -0.00006 0.00124 0.00016
Te3 -0.00017 -0.00139 -0.00121
Te4 -0.00023 -0.00157 0.00048

Fe8 moved by 0.00001 -0.01500 -0.00001
S1 -0.00011 -0.00434 0.00241
S2 0.00066 -0.00478 -0.00192
S3 -0.00292 0.00410 -0.00133
S4 0.00183 -0.00053 0.00233
S5 -0.00872 -0.02043 0.01294
S6 0.00100 0.00130 0.00015
S7 -0.00715 -0.00713 -0.00522
S8 -0.00495 -0.00590 -0.00382
S9 0.00054 0.00118 -0.00103
S10 -0.00041 0.00186 0.00122
S11 0.00356 0.00017 0.00099
S12 -0.00290 0.00185 0.00038
S13 0.00615 -0.01870 -0.00730
S14 -0.00113 0.00202 0.00045
S15 0.00311 -0.01099 0.01675
S16 0.00650 -0.00129 -0.00252
V1 0.00036 0.00376 0.00277
V2 0.00058 0.00480 -0.00205
V3 0.00099 0.00046 -0.00355
V4 0.00079 0.00082 0.00726
Fe1 0.00363 -0.00632 0.00073
Fe2 -0.00309 -0.00177 -0.00097
Fe3 0.00010 -0.01691 0.00617
Fe4 0.00153 -0.00047 -0.00352
Fe5 -0.00001 0.00934 0.00214
Fe6 -0.00274 0.00907 0.00524
Fe7 0.00260 -0.00269 -0.00101
Fe8 0.00205 0.06662 -0.01815
Fe9 -0.00234 0.00133 -0.00381
Fe10 0.00112 -0.00581 -0.00518
Te1 -0.00020 0.00124 -0.00001
Te2 -0.00006 0.00129 0.00014
Te3 -0.00016 -0.00143 -0.00127
Te4 -0.00023 -0.00169 0.00061

Fe8 moved by -0.00005 -0.00107 0.01496
S1 -0.00006 -0.00375 0.00271
S2 0.00071 -0.00539 -0.00209
S3 -0.00309 0.00228 -0.00631
S4 0.00177 -0.00103 -0.00232
S5 -0.00914 -0.02076 0.02968
S6 0.00066 0.00164 -0.00446
S7 -0.00636 0.01647 0.01458
S8 -0.00534 -0.00467 -0.00924
S9 0.00043 -0.00084 -0.00021
S10 -0.00048 0.00367 0.00183
S11 0.00315 0.00168 -0.00324
S12 -0.00311 0.00191 -0.00329
S13 0.00702 0.00525 0.01438
S14 -0.00134 0.00226 -0.00483
S15 0.00289 -0.01262 0.03398
S16 0.00639 -0.00357 -0.00714
V1 0.00041 0.00326 0.00296
V2 0.00072 0.00516 -0.00180
V3 0.00072 0.00144 -0.00323
V4 0.00072 0.00022 0.01006
Fe1 0.00195 -0.00499 0.01014
Fe2 -0.00371 -0.00295 0.00476
Fe3 -0.00307 -0.00594 -0.02237
Fe4 0.00080 -0.00084 0.00073
Fe5 -0.00039 0.00346 0.02428
Fe6 -0.00305 0.00269 0.02790
Fe7 0.00334 -0.00247 0.00340
Fe8 0.01047 0.02297 -0.11390
Fe9 -0.00179 0.00123 0.00132
Fe10 -0.00059 -0.00517 0.00328
Te1 -0.00019 0.00104 -0.00020
Te2 -0.00005 0.00146 -0.00002
Te3 -0.00017 -0.00176 -0.00155
Te4 -0.00022 -0.00131 0.00024

Fe8 moved by 0.00005 0.00107 -0.01496
S1 -0.00019 -0.00469 0.00207
S2 0.00062 -0.00412 -0.00169
S3 -0.00332 0.00006 0.00514
S4 0.00185 0.00003 0.00731
S5 -0.00214 0.01587 -0.03217
S6 0.00092 0.00134 0.00513
S7 -0.00915 -0.00437 -0.01337
S8 -0.00460 -0.00255 0.00128
S9 0.00048 0.00295 -0.00111
S10 -0.00034 -0.00008 0.00066
S11 0.00443 0.00324 0.00557
S12 -0.00268 0.00167 0.00432
S13 0.00387 -0.01477 -0.01416
S14 -0.00117 0.00128 0.00613
S15 0.01017 0.02425 -0.02811
S16 0.00620 -0.00520 0.00365
V1 0.00067 0.00336 0.00138
V2 0.00042 0.00445 -0.00235
V3 0.00102 0.00051 -0.00452
V4 0.00087 0.00146 0.00408
Fe1 0.00337 0.00187 -0.00137
Fe2 -0.00249 -0.00060 -0.00713
Fe3 0.00186 0.00449 0.02579
Fe4 0.00215 0.00010 -0.00862
Fe5 0.00006 -0.00488 -0.02601
Fe6 -0.00268 -0.00454 -0.02483
Fe7 0.00180 -0.00287 -0.00578
Fe8 -0.00907 -0.02245 0.11338
Fe9 -0.00312 0.00156 -0.00902
Fe10 0.00084 0.00324 -0.00599
Te1 -0.00020 0.00135 0.00010
Te2 -0.00007 0.00108 0.00032
Te3 -0.00016 -0.00107 -0.00091
Te4 -0.00025 -0.00195 0.00086

Fe9 moved by 0.01500 0.00000 0.00000
S1 -0.00012 -0.00413 0.00237
S2 0.00070 -0.00484 -0.00187
S3 -0.00321 0.00128 -0.00124
S4 0.00242 -0.00026 0.00153
S5 -0.00574 -0.00288 -0.00151
S6 0.00154 0.00195 0.00008
S7 -0.00762 0.00538 0.00020
S8 -0.00161 -0.00131 -0.00326
S9 0.00044 0.00079 -0.00057
S10 -0.00039 0.00210 0.00136
S11 0.00377 0.00245 0.00063
S12 -0.00280 0.00154 -0.00024
S13 0.00538 -0.00453 -0.00054
S14 0.02334 -0.00252 0.00936
S15 0.00563 0.00638 0.00157
S16 0.03284 -0.00503 0.00204
V1 0.00056 0.00325 0.00221
V2 0.00053 0.00494 -0.00196
V3 0.00086 0.00107 -0.00346
V4 0.00078 0.00059 0.00705
Fe1 0.00257 -0.00141 0.00512
Fe2 -0.00079 -0.00151 -0.00074
Fe3 -0.00056 -0.00063 0.00246
Fe4 0.00086 -0.00125 -0.00646
Fe5 -0.00204 -0.00195 -0.00046
Fe6 -0.00277 -0.00097 0.00246
Fe7 0.00361 -0.00195 -0.00097
Fe8 0.00065 0.00016 0.00039
Fe9 -0.05629 0.00422 -0.01356
Fe10 -0.00189 -0.00034 -0.00126
Te1 -0.00019 0.00116 -0.00008
Te2 -0.00006 0.00129 0.00014
Te3 -0.00017 -0.00146 -0.00128
Te4 -0.00023 -0.00158 0.00050

Fe9 moved by -0.01500 0.00000 0.00000
S1 -0.00013 -0.00430 0.00243
S2 0.00062 -0.00467 -0.00191
S3 -0.00323 0.00110 0.00005
S4 0.00118 -0.00074 0.00346
S5 -0.00577 -0.00301 -0.00018
S6 -0.00003 0.00107 0.00060
S7 -0.00781 0.00618 0.00080
S8 -0.00823 -0.00580 -0.00463
S9 0.00047 0.00131 -0.00073
S10 -0.00042 0.00150 0.00113
S11 0.00383 0.00250 0.00165
S12 -0.00300 0.00203 0.00127
S13 0.00548 -0.00448 0.00094
S14 -0.02561 0.00477 -0.00631
S15 0.00768 0.00616 0.00349
S16 -0.02006 -0.00260 -0.00718
V1 0.00052 0.00334 0.00211
V2 0.00062 0.00468 -0.00218
V3 0.00087 0.00091 -0.00433
V4 0.00081 0.00107 0.00709
Fe1 0.00275 -0.00169 0.00360
Fe2 -0.00544 -0.00210 -0.00169
Fe3 -0.00065 -0.00083 0.00093
Fe4 0.00208 0.00056 -0.00141
Fe5 0.00173 0.00064 -0.00184
Fe6 -0.00298 -0.00093 0.00127
Fe7 0.00149 -0.00337 -0.00148
Fe8 0.00075 0.00039 -0.00093
Fe9 0.05103 -0.00139 0.00561
Fe10 0.00212 -0.00169 -0.00115
Te1 -0.00020 0.00122 -0.00002
Te2 -0.00006 0.00124 0.00017
Te3 -0.00016 -0.00137 -0.00119
Te4 -0.00023 -0.00168 0.00059

Fe9 moved by -0.00001 0.01500 0.00001
S1 -0.00013 -0.00425 0.00242
S2 0.00070 -0.00434 -0.00142
S3 -0.00320 0.00115 -0.00035
S4 0.00174 -0.00165 -0.00060
S5 -0.00557 -0.00323 -0.00052
S6 0.00117 0.01203 0.00757
S7 -0.00731 0.00793 0.00013
S8 -0.00402 0.00918 0.00148
S9 0.00046 0.00116 -0.00063
S10 -0.00028 0.00138 0.00128
S11 0.00382 0.00247 0.00142
S12 -0.00274 0.00309 0.00205
S13 0.00556 -0.00426 0.00045
S14 -0.00582 0.01255 -0.01339
S15 0.00669 0.00290 0.00316
S16 0.00303 0.01274 -0.01526
V1 0.00052 0.00331 0.00213
V2 0.00029 0.00552 -0.00112
V3 0.00088 0.00094 -0.00401
V4 0.00065 -0.00026 0.00395
Fe1 0.00270 -0.00161 0.00415
Fe2 -0.00303 0.00957 -0.00472
Fe3 -0.00059 -0.00072 0.00118
Fe4 0.00158 0.01683 -0.00779
Fe5 0.00083 0.00444 0.00253
Fe6 -0.00294 -0.00093 0.00146
Fe7 0.00422 -0.00884 0.00574
Fe8 0.00074 0.00034 -0.00043
Fe9 0.00036 -0.06582 0.01438
Fe10 0.00035 -0.01099 -0.00458
Te1 -0.00019 0.00122 -0.00004
Te2 -0.00006 0.00129 0.00011
Te3 -0.00017 -0.00144 -0.00127
Te4 -0.00023 -0.00167 0.00058

Fe9 moved by 0.00001 -0.01500 -0.00001
S1 -0.00013 -0.00418 0.00238
S2 0.00063 -0.00517 -0.00235
S3 -0.00324 0.00123 -0.00085
S4 0.00185 0.00056 0.00554
S5 -0.00595 -0.00266 -0.00115
S6 0.00045 -0.00778 -0.00602
S7 -0.00809 0.00360 0.00092
S8 -0.00597 -0.01740 -0.01032
S9 0.00044 0.00094 -0.00066
S10 -0.00053 0.00222 0.00122
S11 0.00378 0.00249 0.00085
S12 -0.00301 0.00050 -0.00104
S13 0.00529 -0.00477 -0.00006
S14 0.00342 -0.00884 0.01542
S15 0.00657 0.00968 0.00183
S16 0.00948 -0.02160 0.01121
V1 0.00055 0.00328 0.00219
V2 0.00085 0.00412 -0.00299
V3 0.00085 0.00104 -0.00379
V4 0.00094 0.00188 0.01011
Fe1 0.00262 -0.00148 0.00457
Fe2 -0.00316 -0.01307 0.00228
Fe3 -0.00063 -0.00072 0.00223
Fe4 0.00133 -0.01762 -0.00008
Fe5 -0.00113 -0.00593 -0.00483
Fe6 -0.00281 -0.00098 0.00227
Fe7 0.00097 0.00337 -0.00801
Fe8 0.00067 0.00018 -0.00012
Fe9 -0.00530 0.06858 -0.02228
Fe10 -0.00010 0.00910 0.00209
Te1 -0.00020 0.00116 -0.00006
Te2 -0.00006 0.00125 0.00019
Te3 -0.00016 -0.00139 -0.00121
Te4 -0.00023 -0.00159 0.00051

Fe9 moved by -0.00005 -0.00107 0.01496
S1 -0.00007 -0.00359 0.00221
S2 0.00073 -0.00548 -0.00206
S3 -0.00316 0.00178 -0.00540
S4 0.00170 -0.00043 -0.00126
S5 -0.00572 -0.00301 -0.00590
S6 -0.00031 0.01084 0.01509
S7 -0.00735 0.00473 -0.00456
S8 -0.00612 0.00657 0.00908
S9 0.00036 -0.00086 -0.00009
S10 -0.00049 0.00385 0.00205
S11 0.00357 0.00228 -0.00266
S12 -0.00331 0.00112 -0.00375
S13 0.00553 -0.00472 -0.00471
S14 0.00584 -0.01680 0.03230
S15 0.00656 0.00700 -0.00296
S16 0.00891 -0.02167 0.02808
V1 0.00066 0.00300 0.00252
V2 0.00068 0.00525 -0.00223
V3 0.00079 0.00163 -0.00096
V4 0.00065 0.00011 0.00982
Fe1 0.00198 -0.00061 0.01022
Fe2 -0.00355 -0.00752 0.01217
Fe3 0.00018 -0.00122 0.00641
Fe4 0.00373 -0.00635 -0.02871
Fe5 0.00061 -0.00489 0.00375
Fe6 -0.00209 -0.00094 0.00646
Fe7 0.00219 0.00242 0.00809
Fe8 0.00000 0.00020 0.00490
Fe9 -0.01213 0.02464 -0.10956
Fe10 0.00028 0.00326 0.02328
Te1 -0.00019 0.00099 -0.00021
Te2 -0.00006 0.00149 -0.00001
Te3 -0.00017 -0.00180 -0.00156
Te4 -0.00022 -0.00127 0.00022

Fe9 moved by 0.00005 0.00107 -0.01496
S1 -0.00018 -0.00484 0.00258
S2 0.00060 -0.00402 -0.00172
S3 -0.00328 0.00061 0.00422
S4 0.00191 -0.00058 0.00626
S5 -0.00580 -0.00286 0.00422
S6 0.00198 -0.00735 -0.01428
S7 -0.00811 0.00682 0.00570
S8 -0.00389 -0.01434 -0.01711
S9 0.00055 0.00296 -0.00121
S10 -0.00032 -0.00026 0.00044
S11 0.00403 0.00267 0.00494
S12 -0.00248 0.00248 0.00479
S13 0.00532 -0.00430 0.00509
S14 -0.00801 0.01922 -0.03009
S15 0.00671 0.00560 0.00797
S16 0.00353 0.01383 -0.03242
V1 0.00042 0.00359 0.00181
V2 0.00046 0.00435 -0.00191
V3 0.00095 0.00035 -0.00684
V4 0.00094 0.00156 0.00432
Fe1 0.00334 -0.00249 -0.00151
Fe2 -0.00264 0.00397 -0.01459
Fe3 -0.00140 -0.00020 -0.00299
Fe4 -0.00077 0.00562 0.02084
Fe5 -0.00091 0.00349 -0.00604
Fe6 -0.00365 -0.00097 -0.00274
Fe7 0.00294 -0.00774 -0.01045
Fe8 0.00140 0.00030 -0.00544
Fe9 0.00709 -0.02172 0.10230
Fe10 -0.00004 -0.00517 -0.02651
Te1 -0.00021 0.00139 0.00011
Te2 -0.00006 0.00104 0.00031
Te3 -0.00016 -0.00103 -0.00090
Te4 -0.00025 -0.00199 0.00087

Fe10 moved by 0.01500 0.00000 0.00000
S1 -0.00014 -0.00431 0.00242
S2 0.00066 -0.00466 -0.00185
S3 -0.00325 0.00109 0.00012
S4 0.00177 -0.00042 0.00323
S5 -0.00656 -0.00298 0.00013
S6 0.00000 0.00133 0.00135
S7 0.01900 0.00398 -0.00672
S8 -0.00188 -0.00169 -0.00413
S9 0.00047 0.00134 -0.00073
S10 -0.00040 0.00151 0.00115
S11 0.00384 0.00253 0.00171
S12 -0.00284 0.00173 0.00106
S13 0.00559 -0.00482 0.00085
S14 -0.00119 0.00134 0.00139
S15 0.00974 0.00792 0.00245
S16 0.03301 -0.00518 -0.00708
V1 0.00051 0.00333 0.00210
V2 0.00056 0.00474 -0.00211
V3 0.00088 0.00089 -0.00432
V4 0.00080 0.00094 0.00660
Fe1 0.00270 -0.00165 0.00345
Fe2 -0.00304 -0.00166 -0.00207
Fe3 -0.00270 -0.00059 0.00196
Fe4 -0.00048 -0.00134 -0.00473
Fe5 -0.00036 -0.00107 0.00101
Fe6 -0.00298 -0.00096 0.00122
Fe7 0.00251 -0.00262 -0.00182
Fe8 -0.00129 -0.00075 -0.00107
Fe9 -0.00446 0.00162 -0.00378
Fe10 -0.04984 0.00099 0.00868
Te1 -0.00020 0.00122 -0.00003
Te2 -0.00006 0.00123 0.00018
Te3 -0.00016 -0.00136 -0.00118
Te4 -0.00023 -0.00168 0.00059

Fe10 moved by -0.01500 0.00000 0.00000
S1 -0.00012 -0.00412 0.00237
S2 0.00066 -0.00485 -0.00193
S3 -0.00320 0.00129 -0.00130
S4 0.00184 -0.00060 0.00176
S5 -0.00497 -0.00288 -0.00179
S6 0.00161 0.00163 -0.00072
S7 -0.03434 0.00649 0.00606
S8 -0.00804 -0.00538 -0.00380
S9 0.00044 0.00076 -0.00057
S10 -0.00041 0.00208 0.00133
S11 0.00376 0.00243 0.00056
S12 -0.00296 0.00186 -0.00002
S13 0.00525 -0.00422 -0.00049
S14 -0.00130 0.00221 -0.00006
S15 0.00352 0.00453 0.00260
S16 -0.02052 -0.00253 0.00531
V1 0.00056 0.00326 0.00222
V2 0.00059 0.00485 -0.00202
V3 0.00085 0.00109 -0.00348
V4 0.00079 0.00073 0.00755
Fe1 0.00261 -0.00144 0.00525
Fe2 -0.00316 -0.00188 -0.00030
Fe3 0.00149 -0.00083 0.00166
Fe4 0.00344 0.00064 -0.00314
Fe5 0.00005 -0.00031 -0.00333
Fe6 -0.00277 -0.00096 0.00252
Fe7 0.00263 -0.00273 -0.00055
Fe8 0.00268 0.00124 0.00053
Fe9 -0.00044 0.00117 -0.00412
Fe10 0.05007 -0.00294 -0.01135
Te1 -0.00019 0.00116 -0.00007
Te2 -0.00006 0.00130 0.00013
Te3 -0.00017 -0.00147 -0.00129
Te4 -0.00023 -0.00157 0.00050

Fe10 moved by -0.00001 0.01500 0.00001
S1 -0.00011 -0.00416 0.00228
S2 0.00066 -0.00475 -0.00190
S3 -0.00314 0.00141 -0.00064
S4 0.00188 -0.00063 0.00190
S5 -0.00496 -0.00605 -0.00171
S6 0.00204 -0.00174 -0.00120
S7 -0.01161 0.02250 0.01421
S8 -0.00569 0.00993 -0.00883
S9 0.00046 0.00096 -0.00070
S10 -0.00040 0.00186 0.00126
S11 0.00379 0.00214 0.00100
S12 -0.00284 0.00194 0.00059
S13 0.00563 -0.00190 0.00023
S14 -0.00065 0.00438 0.00156
S15 0.00668 0.02071 -0.00436
S16 0.00172 0.01178 0.01163
V1 0.00054 0.00339 0.00217
V2 0.00057 0.00487 -0.00194
V3 0.00090 0.00090 -0.00322
V4 0.00079 0.00071 0.00708
Fe1 0.00272 -0.00156 0.00478
Fe2 -0.00294 -0.00068 -0.00132
Fe3 -0.00040 -0.01084 0.00514
Fe4 0.00267 0.00465 -0.00782
Fe5 0.00055 0.01447 0.00288
Fe6 -0.00290 -0.00078 0.00162
Fe7 0.00271 -0.00369 -0.00034
Fe8 0.00166 0.00520 -0.00413
Fe9 -0.00178 -0.00863 -0.00039
Fe10 0.00213 -0.06580 -0.01921
Te1 -0.00020 0.00119 -0.00004
Te2 -0.00006 0.00130 0.00013
Te3 -0.00017 -0.00145 -0.00126
Te4 -0.00023 -0.00163 0.00056

Fe10 moved by 0.00001 -0.01500 -0.00001
S1 -0.00014 -0.00427 0.00251
S2 0.00066 -0.00475 -0.00188
S3 -0.00330 0.00098 -0.00055
S4 0.00174 -0.00038 0.00310
S5 -0.00651 0.00019 -0.00001
S6 -0.00051 0.00458 0.00188
S7 -0.00378 -0.01096 -0.01373
S8 -0.00423 -0.01812 0.00193
S9 0.00044 0.00114 -0.00060
S10 -0.00041 0.00174 0.00122
S11 0.00380 0.00281 0.00127
S12 -0.00295 0.00166 0.00045
S13 0.00517 -0.00709 0.00016
S14 -0.00176 -0.00096 -0.00027
S15 0.00661 -0.00707 0.00840
S16 0.01077 -0.02051 -0.01456
V1 0.00054 0.00320 0.00215
V2 0.00058 0.00472 -0.00219
V3 0.00084 0.00107 -0.00458
V4 0.00080 0.00096 0.00708
Fe1 0.00260 -0.00154 0.00391
Fe2 -0.00327 -0.00286 -0.00104
Fe3 -0.00080 0.00936 -0.00160
Fe4 0.00029 -0.00544 -0.00006
Fe5 -0.00086 -0.01587 -0.00520
Fe6 -0.00285 -0.00112 0.00212
Fe7 0.00244 -0.00163 -0.00206
Fe8 -0.00026 -0.00459 0.00359
Fe9 -0.00314 0.01147 -0.00745
Fe10 -0.00187 0.06386 0.01657
Te1 -0.00020 0.00118 -0.00007
Te2 -0.00006 0.00124 0.00017
Te3 -0.00017 -0.00138 -0.00121
Te4 -0.00023 -0.00162 0.00053

Fe10 moved by -0.00005 -0.00107 0.01496
S1 -0.00007 -0.00357 0.00220
S2 0.00070 -0.00538 -0.00207
S3 -0.00322 0.00191 -0.00519
S4 0.00176 -0.00099 -0.00261
S5 -0.00564 -0.00318 -0.00595
S6 0.00090 0.00161 -0.00493
S7 -0.01118 0.02118 0.02932
S8 -0.00414 -0.01646 0.01079
S9 0.00035 -0.00086 -0.00009
S10 -0.00047 0.00367 0.00184
S11 0.00352 0.00235 -0.00284
S12 -0.00312 0.00185 -0.00339
S13 0.00494 -0.00389 -0.00484
S14 -0.00176 0.00366 -0.00406
S15 0.00783 -0.00570 0.01694
S16 0.00290 0.01160 0.02717
V1 0.00070 0.00305 0.00250
V2 0.00071 0.00522 -0.00174
V3 0.00079 0.00152 -0.00089
V4 0.00070 0.00011 0.00979
Fe1 0.00196 -0.00043 0.00965
Fe2 -0.00359 -0.00267 0.00463
Fe3 -0.00073 -0.00353 0.02603
Fe4 0.00072 0.00302 0.00122
Fe5 -0.00256 0.00216 -0.02567
Fe6 -0.00214 -0.00116 0.00642
Fe7 0.00336 -0.00292 0.00376
Fe8 -0.00015 0.00376 0.00494
Fe9 -0.00255 -0.00121 0.02084
Fe10 0.01012 -0.01412 -0.11217
Te1 -0.00019 0.00099 -0.00022
Te2 -0.00006 0.00148 -0.00001
Te3 -0.00017 -0.00178 -0.00156
Te4 -0.00022 -0.00127 0.00021

Fe10 moved by 0.00005 0.00107 -0.01496
S1 -0.00018 -0.00486 0.00259
S2 0.00062 -0.00413 -0.00172
S3 -0.00322 0.00047 0.00401
S4 0.00185 -0.00002 0.00760
S5 -0.00585 -0.00268 0.00424
S6 0.00067 0.00136 0.00562
S7 -0.00411 -0.01044 -0.02875
S8 -0.00584 0.00839 -0.01842
S9 0.00056 0.00296 -0.00121
S10 -0.00034 -0.00008 0.00065
S11 0.00408 0.00260 0.00513
S12 -0.00268 0.00173 0.00442
S13 0.00591 -0.00512 0.00527
S14 -0.00076 -0.00013 0.00532
S15 0.00550 0.01914 -0.01223
S16 0.00958 -0.01956 -0.03016
V1 0.00038 0.00354 0.00183
V2 0.00044 0.00438 -0.00240
V3 0.00094 0.00046 -0.00690
V4 0.00088 0.00156 0.00435
Fe1 0.00336 -0.00268 -0.00094
Fe2 -0.00261 -0.00090 -0.00700
Fe3 -0.00047 0.00204 -0.02321
Fe4 0.00223 -0.00376 -0.00913
Fe5 0.00225 -0.00352 0.02336
Fe6 -0.00361 -0.00075 -0.00270
Fe7 0.00178 -0.00241 -0.00615
Fe8 0.00156 -0.00323 -0.00543
Fe9 -0.00237 0.00405 -0.02797
Fe10 -0.00988 0.01216 0.10954
Te1 -0.00021 0.00139 0.00011
Te2 -0.00006 0.00105 0.00032
Te3 -0.00016 -0.00105 -0.00091
Te4 -0.00025 -0.00198 0.00088

Te1 moved by 0.01500 0.00000 0.00000
S1 -0.00058 -0.00419 0.00239
S2 0.00142 -0.00476 -0.00190
S3 -0.00327 0.00119 -0.00059
S4 0.00184 -0.00052 0.00248
S5 -0.00576 -0.00294 -0.00086
S6 0.00079 0.00150 0.00031
S7 -0.00773 0.00577 0.00053
S8 -0.00497 -0.00361 -0.00396
S9 0.00058 0.00120 -0.00057
S10 -0.00091 0.00180 0.00129
S11 0.00385 0.00251 0.00115
S12 -0.00294 0.00179 0.00050
S13 0.00543 -0.00451 0.00018
S14 -0.00125 0.00178 0.00065
S15 0.00664 0.00630 0.00250
S16 0.00631 -0.00439 -0.00177
V1 0.00083 0.00336 0.00216
V2 0.00048 0.00480 -0.00207
V3 0.00131 0.00084 -0.00390
V4 0.00061 0.00084 0.00706
Fe1 0.00266 -0.00154 0.00437
Fe2 -0.00310 -0.00178 -0.00117
Fe3 -0.00060 -0.00072 0.00171
Fe4 0.00148 -0.00037 -0.00393
Fe5 -0.00015 -0.00069 -0.00115
Fe6 -0.00287 -0.00098 0.00186
Fe7 0.00258 -0.00267 -0.00115
Fe8 0.00070 0.00026 -0.00026
Fe9 -0.00245 0.00139 -0.00384
Fe10 0.00013 -0.00097 -0.00132
Te1 -0.01968 0.00073 -0.00026
Te2 0.00818 0.00137 0.00032
Te3 0.00154 -0.00139 -0.00126
Te4 0.00892 -0.00141 0.00051

Te1 moved by -0.01500 0.00000 0.00000
S1 0.00033 -0.00423 0.00235
S2 -0.00009 -0.00475 -0.00187
S3 -0.00317 0.00118 -0.00059
S4 0.00177 -0.00050 0.00251
S5 -0.00576 -0.00294 -0.00083
S6 0.00080 0.00148 0.00034
S7 -0.00773 0.00577 0.00055
S8 -0.00497 -0.00361 -0.00395
S9 0.00033 0.00095 -0.00072
S10 0.00010 0.00179 0.00122
S11 0.00375 0.00245 0.00112
S12 -0.00285 0.00180 0.00053
S13 0.00542 -0.00451 0.00020
S14 -0.00126 0.00176 0.00066
S15 0.00664 0.00630 0.00252
S16 0.00631 -0.00439 -0.00175
V1 0.00025 0.00324 0.00217
V2 0.00067 0.00480 -0.00207
V3 0.00042 0.00111 -0.00388
V4 0.00097 0.00084 0.00707
Fe1 0.00266 -0.00156 0.00434
Fe2 -0.00310 -0.00177 -0.00119
Fe3 -0.00061 -0.00071 0.00170
Fe4 0.00148 -0.00036 -0.00394
Fe5 -0.00015 -0.00069 -0.00117
Fe6 -0.00287 -0.00093 0.00186
Fe7 0.00256 -0.00267 -0.00123
Fe8 0.00070 0.00026 -0.00028
Fe9 -0.00245 0.00139 -0.00386
Fe10 0.00013 -0.00097 -0.00134
Te1 0.01928 0.00165 -0.00020
Te2 -0.00830 0.00119 0.00033
Te3 -0.00187 -0.00145 -0.00120
Te4 -0.00939 -0.00190 0.00059

Te1 moved by -0.00001 0.01500 0.00001
S1 0.00018 -0.00540 0.00276
S2 0.00069 -0.00423 -0.00005
S3 -0.00307 0.00084 0.00000
S4 0.00176 -0.00072 0.00266
S5 -0.00581 -0.00302 -0.00048
S6 0.00077 0.00156 0.00052
S7 -0.00774 0.00580 0.00069
S8 -0.00497 -0.00361 -0.00375
S9 0.00057 0.00037 -0.00867
S10 -0.00043 0.00393 0.00119
S11 0.00377 0.00203 -0.00018
S12 -0.00290 0.00192 0.00058
S13 0.00535 -0.00433 0.00054
S14 -0.00121 0.00181 0.00085
S15 0.00664 0.00631 0.00274
S16 0.00631 -0.00439 -0.00154
V1 0.00055 0.00048 0.00501
V2 0.00062 0.00519 -0.00266
V3 0.00070 0.00571 -0.00358
V4 0.00073 -0.00021 0.00618
Fe1 0.00277 -0.00241 0.00345
Fe2 -0.00307 -0.00186 -0.00127
Fe3 -0.00064 -0.00066 0.00156
Fe4 0.00152 -0.00037 -0.00414
Fe5 -0.00018 -0.00072 -0.00137
Fe6 -0.00286 -0.00009 0.00211
Fe7 0.00259 -0.00274 -0.00118
Fe8 0.00074 0.00021 -0.00043
Fe9 -0.00248 0.00142 -0.00406
Fe10 0.00016 -0.00097 -0.00153
Te1 -0.00064 -0.05706 0.00538
Te2 0.00016 0.01022 0.00208
Te3 -0.00010 -0.00315 -0.00373
Te4 -0.00045 0.04813 0.00034

Te1 moved by 0.00001 -0.01500 -0.00001
S1 -0.00043 -0.00295 0.00229
S2 0.00064 -0.00520 -0.00405
S3 -0.00339 0.00162 -0.00122
S4 0.00188 -0.00018 0.00242
S5 -0.00571 -0.00286 -0.00120
S6 0.00083 0.00140 0.00015
S7 -0.00771 0.00574 0.00041
S8 -0.00497 -0.00362 -0.00416
S9 0.00034 0.00153 0.00792
S10 -0.00037 -0.00054 0.00072
S11 0.00383 0.00292 0.00253
S12 -0.00290 0.00167 0.00037
S13 0.00551 -0.00471 -0.00017
S14 -0.00131 0.00170 0.00047
S15 0.00664 0.00628 0.00228
S16 0.00630 -0.00439 -0.00197
V1 0.00053 0.00612 -0.00119
V2 0.00052 0.00439 -0.00100
V3 0.00103 -0.00372 -0.00442
V4 0.00086 0.00192 0.00823
Fe1 0.00255 -0.00061 0.00535
Fe2 -0.00313 -0.00158 -0.00121
Fe3 -0.00057 -0.00078 0.00184
Fe4 0.00143 -0.00034 -0.00374
Fe5 -0.00012 -0.00065 -0.00095
Fe6 -0.00289 -0.00187 0.00162
Fe7 0.00254 -0.00264 -0.00124
Fe8 0.00066 0.00031 -0.00011
Fe9 -0.00242 0.00136 -0.00366
Fe10 0.00010 -0.00098 -0.00113
Te1 0.00024 0.05779 -0.00605
Te2 -0.00028 -0.00936 -0.00073
Te3 -0.00023 0.00210 0.00133
Te4 -0.00002 -0.04985 0.00027

Te1 moved by -0.00005 -0.00107 0.01496
S1 -0.00018 -0.00480 0.00344
S2 0.00065 -0.00416 -0.00154
S3 -0.00306 -0.00033 -0.00002
S4 0.00173 -0.00081 0.00252
S5 -0.00577 -0.00298 -0.00059
S6 0.00080 0.00149 0.00045
S7 -0.00775 0.00579 0.00062
S8 -0.00497 -0.00361 -0.00381
S9 0.00043 0.00049 -0.00046
S10 -0.00040 -0.00190 0.00347
S11 0.00377 0.00254 -0.00045
S12 -0.00289 0.00171 0.00103
S13 0.00531 -0.00436 0.00046
S14 -0.00122 0.00181 0.00079
S15 0.00663 0.00631 0.00269
S16 0.00631 -0.00439 -0.00160
V1 0.00049 0.00312 0.00790
V2 0.00061 0.00456 -0.00255
V3 0.00100 0.00197 -0.00123
V4 0.00081 0.00198 0.00698
Fe1 0.00271 -0.00261 0.00333
Fe2 -0.00308 -0.00198 -0.00121
Fe3 -0.00063 -0.00066 0.00164
Fe4 0.00150 -0.00037 -0.00409
Fe5 -0.00017 -0.00073 -0.00131
Fe6 -0.00285 -0.00033 0.00179
Fe7 0.00254 -0.00253 -0.00136
Fe8 0.00072 0.00022 -0.00041
Fe9 -0.00248 0.00141 -0.00400
Fe10 0.00015 -0.00095 -0.00148
Te1 -0.00016 0.01184 -0.13423
Te2 -0.00009 -0.00032 0.11547
Te3 -0.00016 -0.00315 0.01075
Te4 -0.00029 -0.00427 -0.00299

Te1 moved by 0.00005 0.00107 -0.01496
S1 -0.00008 -0.00371 0.00113
S2 0.00067 -0.00538 -0.00205
S3 -0.00336 0.00256 -0.00107
S4 0.00186 -0.00028 0.00240
S5 -0.00574 -0.00290 -0.00108
S6 0.00078 0.00150 0.00020
S7 -0.00771 0.00575 0.00046
S8 -0.00497 -0.00362 -0.00409
S9 0.00049 0.00170 -0.00141
S10 -0.00041 0.00567 -0.00065
S11 0.00383 0.00241 0.00259
S12 -0.00291 0.00187 0.00006
S13 0.00552 -0.00465 -0.00006
S14 -0.00126 0.00176 0.00053
S15 0.00666 0.00629 0.00234
S16 0.00631 -0.00439 -0.00191
V1 0.00057 0.00348 -0.00312
V2 0.00055 0.00508 -0.00178
V3 0.00074 0.00006 -0.00627
V4 0.00078 -0.00032 0.00695
Fe1 0.00261 -0.00061 0.00527
Fe2 -0.00312 -0.00164 -0.00109
Fe3 -0.00059 -0.00077 0.00177
Fe4 0.00146 -0.00037 -0.00379
Fe5 -0.00013 -0.00066 -0.00102
Fe6 -0.00290 -0.00151 0.00194
Fe7 0.00261 -0.00278 -0.00099
Fe8 0.00068 0.00029 -0.00014
Fe9 -0.00243 0.00138 -0.00371
Fe10 0.00011 -0.00099 -0.00118
Te1 -0.00024 -0.00756 0.14387
Te2 -0.00003 0.00450 -0.12483
Te3 -0.00016 -0.00139 -0.01636
Te4 -0.00019 -0.00079 0.00709

Te2 moved by 0.01500 0.00000 0.00000
S1 0.00063 -0.00427 0.00250
S2 0.00021 -0.00474 -0.00185
S3 -0.00318 0.00120 -0.00060
S4 0.00176 -0.00051 0.00250
S5 -0.00576 -0.00295 -0.00084
S6 0.00079 0.00149 0.00032
S7 -0.00773 0.00577 0.00054
S8 -0.00497 -0.00361 -0.00396
S9 -0.00002 0.00094 -0.00078
S10 -0.00027 0.00183 0.00121
S11 0.00375 0.00248 0.00111
S12 -0.00285 0.00179 0.00050
S13 0.00543 -0.00451 0.00019
S14 -0.00125 0.00177 0.00065
S15 0.00664 0.00630 0.00250
S16 0.00631 -0.00439 -0.00176
V1 0.00045 0.00327 0.00218
V2 0.00087 0.00482 -0.00207
V3 0.00069 0.00103 -0.00389
V4 0.00125 0.00081 0.00705
Fe1 0.00266 -0.00156 0.00435
Fe2 -0.00309 -0.00177 -0.00119
Fe3 -0.00061 -0.00072 0.00171
Fe4 0.00148 -0.00036 -0.00393
Fe5 -0.00015 -0.00069 -0.00116
Fe6 -0.00287 -0.00095 0.00189
Fe7 0.00257 -0.00267 -0.00117
Fe8 0.00070 0.00026 -0.00026
Fe9 -0.00245 0.00139 -0.00385
Fe10 0.00013 -0.00097 -0.00132
Te1 0.00804 0.00142 -0.00024
Te2 -0.01960 0.00122 0.00037
Te3 0.00897 -0.00141 -0.00124
Te4 0.00146 -0.00171 0.00053

Te2 moved by -0.01500 0.00000 0.00000
S1 -0.00089 -0.00416 0.00228
S2 0.00112 -0.00475 -0.00188
S3 -0.00326 0.00118 -0.00059
S4 0.00185 -0.00051 0.00249
S5 -0.00576 -0.00293 -0.00084
S6 0.00080 0.00148 0.00033
S7 -0.00773 0.00577 0.00055
S8 -0.00497 -0.00361 -0.00395
S9 0.00093 0.00116 -0.00054
S10 -0.00055 0.00182 0.00126
S11 0.00385 0.00247 0.00116
S12 -0.00295 0.00180 0.00053
S13 0.00542 -0.00451 0.00019
S14 -0.00125 0.00177 0.00066
S15 0.00664 0.00630 0.00252
S16 0.00631 -0.00439 -0.00176
V1 0.00063 0.00331 0.00215
V2 0.00027 0.00480 -0.00208
V3 0.00105 0.00095 -0.00390
V4 0.00033 0.00082 0.00708
Fe1 0.00266 -0.00155 0.00435
Fe2 -0.00310 -0.00177 -0.00118
Fe3 -0.00061 -0.00071 0.00170
Fe4 0.00148 -0.00036 -0.00394
Fe5 -0.00015 -0.00069 -0.00116
Fe6 -0.00287 -0.00096 0.00184
Fe7 0.00257 -0.00267 -0.00120
Fe8 0.00070 0.00026 -0.00028
Fe9 -0.00245 0.00139 -0.00386
Fe10 0.00013 -0.00097 -0.00133
Te1 -0.00844 0.00098 -0.00021
Te2 0.01948 0.00131 0.00030
Te3 -0.00930 -0.00146 -0.00123
Te4 -0.00193 -0.00156 0.00055

Te2 moved by -0.00001 0.01500 0.00001
S1 -0.00017 -0.00370 0.00058
S2 0.00055 -0.00592 -0.00224
S3 -0.00318 0.00098 -0.00081
S4 0.00158 -0.00085 0.00177
S5 -0.00575 -0.00289 -0.00107
S6 0.00077 0.00152 -0.00001
S7 -0.00773 0.00576 0.00032
S8 -0.00498 -0.00362 -0.00415
S9 0.00049 0.00319 -0.00058
S10 -0.00032 0.00102 0.00943
S11 0.00379 0.00262 0.00105
S12 -0.00285 0.00125 0.00179
S13 0.00540 -0.00452 0.00002
S14 -0.00113 0.00209 0.00041
S15 0.00663 0.00631 0.00231
S16 0.00632 -0.00438 -0.00201
V1 0.00049 0.00367 0.00274
V2 0.00056 0.00200 -0.00495
V3 0.00092 -0.00004 -0.00310
V4 0.00093 0.00562 0.00648
Fe1 0.00263 -0.00162 0.00447
Fe2 -0.00318 -0.00271 -0.00021
Fe3 -0.00057 -0.00072 0.00194
Fe4 0.00148 -0.00042 -0.00374
Fe5 -0.00012 -0.00070 -0.00095
Fe6 -0.00285 -0.00099 0.00196
Fe7 0.00263 -0.00182 -0.00123
Fe8 0.00067 0.00024 -0.00008
Fe9 -0.00243 0.00141 -0.00362
Fe10 0.00009 -0.00095 -0.00110
Te1 -0.00011 0.01015 -0.00197
Te2 -0.00009 -0.05690 -0.00553
Te3 -0.00018 0.04832 -0.00101
Te4 -0.00028 -0.00339 0.00312

Te2 moved by 0.00001 -0.01500 -0.00001
S1 -0.00008 -0.00465 0.00453
S2 0.00078 -0.00350 -0.00179
S3 -0.00328 0.00151 -0.00044
S4 0.00206 -0.00007 0.00328
S5 -0.00577 -0.00299 -0.00063
S6 0.00083 0.00144 0.00067
S7 -0.00772 0.00578 0.00076
S8 -0.00496 -0.00361 -0.00377
S9 0.00042 -0.00130 -0.00014
S10 -0.00049 0.00239 -0.00750
S11 0.00381 0.00232 0.00131
S12 -0.00295 0.00234 -0.00082
S13 0.00547 -0.00452 0.00033
S14 -0.00138 0.00142 0.00090
S15 0.00665 0.00629 0.00270
S16 0.00629 -0.00440 -0.00152
V1 0.00059 0.00291 0.00110
V2 0.00058 0.00759 0.00131
V3 0.00081 0.00206 -0.00493
V4 0.00066 -0.00394 0.00791
Fe1 0.00269 -0.00138 0.00435
Fe2 -0.00301 -0.00075 -0.00224
Fe3 -0.00064 -0.00072 0.00147
Fe4 0.00147 -0.00029 -0.00412
Fe5 -0.00019 -0.00067 -0.00136
Fe6 -0.00289 -0.00098 0.00177
Fe7 0.00250 -0.00356 -0.00119
Fe8 0.00073 0.00029 -0.00045
Fe9 -0.00248 0.00137 -0.00407
Fe10 0.00016 -0.00100 -0.00154
Te1 -0.00028 -0.00946 0.00084
Te2 -0.00003 0.05773 0.00639
Te3 -0.00015 -0.04958 -0.00098
Te4 -0.00020 0.00194 -0.00211

Te2 moved by -0.00005 -0.00107 0.01496
S1 -0.00002 -0.00494 0.00278
S2 0.00067 -0.00408 -0.00062
S3 -0.00326 0.00142 -0.00044
S4 0.00209 0.00092 0.00326
S5 -0.00575 -0.00293 -0.00072
S6 0.00084 0.00140 0.00062
S7 -0.00773 0.00577 0.00072
S8 -0.00496 -0.00361 -0.00382
S9 0.00041 0.00446 0.00091
S10 -0.00041 0.00276 0.00079
S11 0.00382 0.00251 0.00158
S12 -0.00292 0.00191 -0.00107
S13 0.00542 -0.00452 0.00033
S14 -0.00141 0.00143 0.00083
S15 0.00664 0.00630 0.00269
S16 0.00629 -0.00440 -0.00156
V1 0.00056 0.00348 0.00190
V2 0.00048 0.00540 0.00375
V3 0.00083 0.00008 -0.00384
V4 0.00083 -0.00094 0.00977
Fe1 0.00268 -0.00145 0.00422
Fe2 -0.00307 -0.00060 -0.00232
Fe3 -0.00063 -0.00071 0.00153
Fe4 0.00145 -0.00027 -0.00410
Fe5 -0.00018 -0.00068 -0.00132
Fe6 -0.00291 -0.00103 0.00166
Fe7 0.00250 -0.00331 -0.00151
Fe8 0.00072 0.00027 -0.00045
Fe9 -0.00247 0.00136 -0.00403
Fe10 0.00016 -0.00099 -0.00151
Te1 -0.00021 0.00274 0.12549
Te2 0.00001 0.00063 -0.14297
Te3 -0.00020 -0.00729 -0.00818
Te4 -0.00027 -0.00108 0.01561

Te2 moved by 0.00005 0.00107 -0.01496
S1 -0.00024 -0.00355 0.00177
S2 0.00065 -0.00551 -0.00288
S3 -0.00316 0.00087 -0.00068
S4 0.00149 -0.00210 0.00159
S5 -0.00577 -0.00295 -0.00096
S6 0.00073 0.00159 0.00001
S7 -0.00773 0.00577 0.00035
S8 -0.00498 -0.00362 -0.00409
S9 0.00051 -0.00213 -0.00266
S10 -0.00040 0.00089 0.00244
S11 0.00378 0.00244 0.00061
S12 -0.00288 0.00166 0.00224
S13 0.00541 -0.00449 0.00006
S14 -0.00107 0.00217 0.00048
S15 0.00664 0.00630 0.00234
S16 0.00633 -0.00438 -0.00196
V1 0.00050 0.00313 0.00270
V2 0.00068 0.00420 -0.00845
V3 0.00091 0.00189 -0.00373
V4 0.00075 0.00271 0.00399
Fe1 0.00264 -0.00172 0.00442
Fe2 -0.00313 -0.00310 0.00009
Fe3 -0.00058 -0.00072 0.00189
Fe4 0.00151 -0.00047 -0.00377
Fe5 -0.00012 -0.00070 -0.00099
Fe6 -0.00284 -0.00084 0.00207
Fe7 0.00266 -0.00196 -0.00081
Fe8 0.00068 0.00024 -0.00009
Fe9 -0.00244 0.00144 -0.00367
Fe10 0.00010 -0.00095 -0.00114
Te1 -0.00018 0.00113 -0.11544
Te2 -0.00013 0.00373 0.13298
Te3 -0.00013 0.00272 0.00234
Te4 -0.00021 -0.00368 -0.01100

Te3 moved by 0.01500 0.00000 0.00000
S1 0.00036 -0.00414 0.00247
S2 0.00062 -0.00476 -0.00186
S3 -0.00317 0.00119 -0.00059
S4 0.00179 -0.00052 0.00252
S5 -0.00575 -0.00293 -0.00084
S6 0.00080 0.00149 0.00034
S7 -0.00773 0.00577 0.00055
S8 -0.00497 -0.00361 -0.00395
S9 -0.00029 0.00114 -0.00084
S10 0.00009 0.00179 0.00122
S11 0.00376 0.00247 0.00115
S12 -0.00283 0.00180 0.00052
S13 0.00542 -0.00451 0.00020
S14 -0.00125 0.00176 0.00066
S15 0.00664 0.00630 0.00252
S16 0.00631 -0.00439 -0.00175
V1 0.00049 0.00325 0.00219
V2 0.00041 0.00482 -0.00205
V3 0.00085 0.00101 -0.00387
V4 0.00049 0.00082 0.00707
Fe1 0.00266 -0.00155 0.00435
Fe2 -0.00309 -0.00177 -0.00121
Fe3 -0.00061 -0.00071 0.00170
Fe4 0.00148 -0.00036 -0.00394
Fe5 -0.00015 -0.00069 -0.00116
Fe6 -0.00287 -0.00095 0.00183
Fe7 0.00255 -0.00267 -0.00121
Fe8 0.00070 0.00026 -0.00028
Fe9 -0.00245 0.00139 -0.00386
Fe10 0.00013 -0.00097 -0.00133
Te1 0.00151 0.00126 -0.00005
Te2 0.00907 0.00129 0.00015
Te3 -0.01933 -0.00141 -0.00101
Te4 0.00838 -0.00186 0.00040

Te3 moved by -0.01500 0.00000 0.00000
S1 -0.00061 -0.00429 0.00231
S2 0.00070 -0.00477 -0.00188
S3 -0.00327 0.00118 -0.00059
S4 0.00183 -0.00051 0.00248
S5 -0.00576 -0.00295 -0.00084
S6 0.00079 0.00149 0.00032
S7 -0.00773 0.00577 0.00054
S8 -0.00497 -0.00361 -0.00396
S9 0.00119 0.00099 -0.00050
S10 -0.00090 0.00181 0.00125
S11 0.00384 0.00248 0.00112
S12 -0.00296 0.00179 0.00052
S13 0.00543 -0.00451 0.00019
S14 -0.00125 0.00178 0.00066
S15 0.00664 0.00630 0.00251
S16 0.00631 -0.00439 -0.00176
V1 0.00058 0.00334 0.00215
V2 0.00073 0.00482 -0.00206
V3 0.00088 0.00097 -0.00391
V4 0.00110 0.00083 0.00706
Fe1 0.00266 -0.00155 0.00435
Fe2 -0.00311 -0.00178 -0.00116
Fe3 -0.00061 -0.00071 0.00171
Fe4 0.00148 -0.00037 -0.00393
Fe5 -0.00015 -0.00069 -0.00116
Fe6 -0.00287 -0.00096 0.00189
Fe7 0.00259 -0.00267 -0.00117
Fe8 0.00070 0.00026 -0.00027
Fe9 -0.00245 0.00140 -0.00385
Fe10 0.00013 -0.00097 -0.00132
Te1 -0.00190 0.00113 -0.00006
Te2 -0.00920 0.00130 0.00017
Te3 0.01900 -0.00144 -0.00110
Te4 -0.00884 -0.00143 0.00034

Te3 moved by -0.00001 0.01500 0.00001
S1 -0.00011 -0.00391 0.00438
S2 0.00074 -0.00285 -0.00205
S3 -0.00326 0.00162 -0.00026
S4 0.00209 -0.00026 0.00357
S5 -0.00576 -0.00297 -0.00053
S6 0.00088 0.00135 0.00081
S7 -0.00772 0.00577 0.00091
S8 -0.00496 -0.00361 -0.00362
S9 0.00046 0.00149 -0.00074
S10 -0.00046 0.00004 -0.00745
S11 0.00384 0.00231 0.00161
S12 -0.00291 0.00225 -0.00049
S13 0.00545 -0.00452 0.00050
S14 -0.00143 0.00134 0.00106
S15 0.00665 0.00629 0.00286
S16 0.00629 -0.00440 -0.00138
V1 0.00059 0.00276 0.00119
V2 0.00055 0.00778 0.00091
V3 0.00084 0.00185 -0.00504
V4 0.00074 -0.00335 0.00807
Fe1 0.00271 -0.00138 0.00416
Fe2 -0.00300 -0.00072 -0.00249
Fe3 -0.00066 -0.00070 0.00133
Fe4 0.00147 -0.00026 -0.00427
Fe5 -0.00021 -0.00068 -0.00151
Fe6 -0.00293 -0.00106 0.00157
Fe7 0.00240 -0.00346 -0.00155
Fe8 0.00075 0.00028 -0.00061
Fe9 -0.00250 0.00136 -0.00424
Fe10 0.00018 -0.00101 -0.00169
Te1 -0.00017 -0.00236 -0.00133
Te2 -0.00005 0.04940 -0.00095
Te3 -0.00013 -0.05825 0.00740
Te4 -0.00035 0.00985 -0.00010

Te3 moved by 0.00001 -0.01500 -0.00001
S1 -0.00013 -0.00445 0.00074
S2 0.00058 -0.00661 -0.00199
S3 -0.00319 0.00087 -0.00100
S4 0.00155 -0.00066 0.00148
S5 -0.00575 -0.00291 -0.00116
S6 0.00072 0.00161 -0.00016
S7 -0.00773 0.00577 0.00017
S8 -0.00498 -0.00362 -0.00429
S9 0.00045 0.00035 0.00003
S10 -0.00035 0.00335 0.00937
S11 0.00376 0.00263 0.00075
S12 -0.00288 0.00135 0.00146
S13 0.00542 -0.00452 -0.00015
S14 -0.00109 0.00217 0.00024
S15 0.00664 0.00630 0.00215
S16 0.00633 -0.00438 -0.00215
V1 0.00050 0.00382 0.00266
V2 0.00060 0.00182 -0.00455
V3 0.00089 0.00017 -0.00300
V4 0.00085 0.00503 0.00633
Fe1 0.00261 -0.00162 0.00466
Fe2 -0.00320 -0.00275 0.00003
Fe3 -0.00055 -0.00074 0.00209
Fe4 0.00148 -0.00045 -0.00359
Fe5 -0.00009 -0.00069 -0.00080
Fe6 -0.00282 -0.00091 0.00217
Fe7 0.00272 -0.00192 -0.00086
Fe8 0.00064 0.00024 0.00008
Fe9 -0.00240 0.00141 -0.00346
Fe10 0.00007 -0.00094 -0.00095
Te1 -0.00023 0.00291 0.00120
Te2 -0.00007 -0.04849 0.00171
Te3 -0.00020 0.05726 -0.00926
Te4 -0.00013 -0.01141 0.00006

Te3 moved by -0.00005 -0.00107 0.01496
S1 -0.00014 -0.00420 0.00155
S2 0.00068 -0.00489 -0.00060
S3 -0.00326 0.00101 -0.00039
S4 0.00212 0.00023 0.00325
S5 -0.00573 -0.00297 -0.00060
S6 0.00087 0.00128 0.00073
S7 -0.00772 0.00577 0.00084
S8 -0.00496 -0.00361 -0.00370
S9 0.00035 -0.00082 0.00135
S10 -0.00041 -0.00081 0.00223
S11 0.00380 0.00258 0.00147
S12 -0.00289 0.00195 -0.00045
S13 0.00545 -0.00453 0.00043
S14 -0.00144 0.00139 0.00098
S15 0.00664 0.00629 0.00279
S16 0.00628 -0.00440 -0.00145
V1 0.00056 0.00354 0.00350
V2 0.00050 0.00491 0.00030
V3 0.00091 0.00001 -0.00380
V4 0.00085 -0.00005 0.01259
Fe1 0.00268 -0.00160 0.00401
Fe2 -0.00306 -0.00077 -0.00240
Fe3 -0.00065 -0.00070 0.00142
Fe4 0.00146 -0.00027 -0.00420
Fe5 -0.00020 -0.00068 -0.00143
Fe6 -0.00290 -0.00111 0.00157
Fe7 0.00240 -0.00332 -0.00169
Fe8 0.00074 0.00029 -0.00056
Fe9 -0.00249 0.00137 -0.00415
Fe10 0.00017 -0.00100 -0.00162
Te1 -0.00023 -0.00009 0.01510
Te2 -0.00010 -0.00107 -0.00653
Te3 -0.00008 0.00986 -0.14423
Te4 -0.00019 -0.00358 0.12372

Te3 moved by 0.00005 0.00107 -0.01496
S1 -0.00012 -0.00425 0.00298
S2 0.00064 -0.00464 -0.00291
S3 -0.00317 0.00126 -0.00073
S4 0.00145 -0.00139 0.00160
S5 -0.00578 -0.00291 -0.00108
S6 0.00070 0.00172 -0.00011
S7 -0.00774 0.00577 0.00023
S8 -0.00499 -0.00362 -0.00421
S9 0.00057 0.00297 -0.00304
S10 -0.00040 0.00472 0.00099
S11 0.00379 0.00238 0.00070
S12 -0.00291 0.00162 0.00161
S13 0.00539 -0.00448 -0.00005
S14 -0.00103 0.00221 0.00032
S15 0.00664 0.00631 0.00223
S16 0.00633 -0.00438 -0.00208
V1 0.00050 0.00309 0.00110
V2 0.00065 0.00471 -0.00486
V3 0.00083 0.00197 -0.00376
V4 0.00073 0.00177 0.00106
Fe1 0.00265 -0.00158 0.00463
Fe2 -0.00314 -0.00293 0.00019
Fe3 -0.00056 -0.00073 0.00201
Fe4 0.00151 -0.00048 -0.00366
Fe5 -0.00010 -0.00070 -0.00088
Fe6 -0.00284 -0.00075 0.00217
Fe7 0.00277 -0.00195 -0.00060
Fe8 0.00066 0.00023 0.00002
Fe9 -0.00241 0.00143 -0.00354
Fe10 0.00008 -0.00094 -0.00102
Te1 -0.00016 0.00415 -0.01182
Te2 -0.00002 0.00545 0.00361
Te3 -0.00024 -0.01475 0.13110
Te4 -0.00029 -0.00126 -0.11218

Te4 moved by 0.01500 0.00000 0.00000
S1 -0.00016 -0.00429 0.00239
S2 0.00117 -0.00476 -0.00189
S3 -0.00324 0.00116 -0.00059
S4 0.00186 -0.00051 0.00248
S5 -0.00576 -0.00294 -0.00086
S6 0.00080 0.00148 0.00031
S7 -0.00773 0.00577 0.00052
S8 -0.00497 -0.00362 -0.00397
S9 0.00093 0.00101 -0.00055
S10 -0.00115 0.00185 0.00133
S11 0.00386 0.00247 0.00113
S12 -0.00294 0.00180 0.00052
S13 0.00543 -0.00451 0.00017
S14 -0.00126 0.00177 0.00063
S15 0.00664 0.00630 0.00249
S16 0.00631 -0.00439 -0.00178
V1 0.00039 0.00345 0.00206
V2 0.00053 0.00479 -0.00210
V3 0.00056 0.00087 -0.00392
V4 0.00078 0.00085 0.00710
Fe1 0.00266 -0.00154 0.00438
Fe2 -0.00311 -0.00178 -0.00115
Fe3 -0.00060 -0.00072 0.00172
Fe4 0.00147 -0.00036 -0.00392
Fe5 -0.00015 -0.00069 -0.00114
Fe6 -0.00288 -0.00096 0.00187
Fe7 0.00257 -0.00267 -0.00120
Fe8 0.00070 0.00026 -0.00026
Fe9 -0.00245 0.00139 -0.00383
Fe10 0.00012 -0.00097 -0.00131
Te1 0.00896 0.00102 -0.00009
Te2 0.00164 0.00123 0.00013
Te3 0.00844 -0.00154 -0.00102
Te4 -0.01945 -0.00120 0.00033

Te4 moved by -0.01500 0.00000 0.00000
S1 -0.00009 -0.00416 0.00236
S2 0.00015 -0.00474 -0.00188
S3 -0.00320 0.00121 -0.00059
S4 0.00175 -0.00051 0.00251
S5 -0.00576 -0.00294 -0.00083
S6 0.00079 0.00150 0.00034
S7 -0.00773 0.00577 0.00055
S8 -0.00497 -0.00361 -0.00394
S9 -0.00003 0.00110 -0.00074
S10 0.00034 0.00177 0.00119
S11 0.00373 0.00248 0.00114
S12 -0.00286 0.00179 0.00051
S13 0.00542 -0.00451 0.00021
S14 -0.00124 0.00178 0.00067
S15 0.00664 0.00630 0.00252
S16 0.00631 -0.00439 -0.00174
V1 0.00069 0.00317 0.00225
V2 0.00061 0.00480 -0.00205
V3 0.00117 0.00108 -0.00386
V4 0.00081 0.00083 0.00703
Fe1 0.00266 -0.00156 0.00434
Fe2 -0.00309 -0.00177 -0.00121
Fe3 -0.00061 -0.00071 0.00169
Fe4 0.00148 -0.00036 -0.00395
Fe5 -0.00015 -0.00069 -0.00117
Fe6 -0.00287 -0.00095 0.00186
Fe7 0.00257 -0.00267 -0.00117
Fe8 0.00070 0.00026 -0.00028
Fe9 -0.00245 0.00139 -0.00387
Fe10 0.00013 -0.00097 -0.00134
Te1 -0.00935 0.00142 -0.00003
Te2 -0.00176 0.00131 0.00019
Te3 -0.00877 -0.00133 -0.00111
Te4 0.01898 -0.00207 0.00040

Te4 moved by -0.00001 0.01500 0.00001
S1 -0.00035 -0.00231 0.00250
S2 0.00066 -0.00446 -0.00388
S3 -0.00342 0.00145 -0.00147
S4 0.00188 -0.00007 0.00222
S5 -0.00571 -0.00290 -0.00128
S6 0.00081 0.00143 0.00002
S7 -0.00770 0.00575 0.00027
S8 -0.00497 -0.00362 -0.00430
S9 0.00026 -0.00077 0.00789
S10 -0.00037 0.00228 0.00128
S11 0.00381 0.00280 0.00225
S12 -0.00294 0.00165 0.00007
S13 0.00556 -0.00473 -0.00036
S14 -0.00129 0.00173 0.00030
S15 0.00666 0.00628 0.00211
S16 0.00631 -0.00439 -0.00212
V1 0.00056 0.00636 -0.00084
V2 0.00053 0.00427 -0.00107
V3 0.00096 -0.00318 -0.00447
V4 0.00082 0.00169 0.00828
Fe1 0.00253 -0.00057 0.00559
Fe2 -0.00315 -0.00158 -0.00101
Fe3 -0.00055 -0.00080 0.00198
Fe4 0.00142 -0.00035 -0.00358
Fe5 -0.00010 -0.00063 -0.00081
Fe6 -0.00285 -0.00183 0.00186
Fe7 0.00260 -0.00275 -0.00099
Fe8 0.00064 0.00032 0.00006
Fe9 -0.00240 0.00135 -0.00349
Fe10 0.00008 -0.00098 -0.00097
Te1 0.00004 0.04938 0.00125
Te2 -0.00013 -0.00231 0.00149
Te3 -0.00038 0.01006 -0.00075
Te4 0.00021 -0.05855 -0.00799

Te4 moved by 0.00001 -0.01500 -0.00001
S1 0.00010 -0.00608 0.00255
S2 0.00066 -0.00498 -0.00022
S3 -0.00304 0.00102 0.00025
S4 0.00177 -0.00082 0.00286
S5 -0.00581 -0.00298 -0.00039
S6 0.00079 0.00153 0.00065
S7 -0.00775 0.00579 0.00083
S8 -0.00497 -0.00360 -0.00360
S9 0.00065 0.00266 -0.00863
S10 -0.00044 0.00107 0.00061
S11 0.00379 0.00215 0.00010
S12 -0.00286 0.00194 0.00089
S13 0.00531 -0.00431 0.00073
S14 -0.00123 0.00177 0.00102
S15 0.00663 0.00632 0.00291
S16 0.00631 -0.00440 -0.00139
V1 0.00051 0.00024 0.00466
V2 0.00060 0.00531 -0.00259
V3 0.00078 0.00517 -0.00354
V4 0.00077 0.00002 0.00614
Fe1 0.00279 -0.00245 0.00320
Fe2 -0.00305 -0.00186 -0.00147
Fe3 -0.00066 -0.00064 0.00142
Fe4 0.00153 -0.00036 -0.00429
Fe5 -0.00020 -0.00074 -0.00152
Fe6 -0.00290 -0.00013 0.00187
Fe7 0.00253 -0.00264 -0.00144
Fe8 0.00076 0.00020 -0.00060
Fe9 -0.00250 0.00143 -0.00422
Fe10 0.00018 -0.00097 -0.00169
Te1 -0.00043 -0.04859 -0.00180
Te2 0.00002 0.00302 -0.00117
Te3 0.00005 -0.01120 -0.00060
Te4 -0.00068 0.05712 0.00848

Te4 moved by -0.00005 -0.00107 0.01496
S1 0.00003 -0.00443 0.00338
S2 0.00064 -0.00482 -0.00219
S3 -0.00296 0.00025 0.00022
S4 0.00173 -0.00048 0.00266
S5 -0.00581 -0.00289 -0.00037
S6 0.00076 0.00155 0.00065
S7 -0.00776 0.00579 0.00080
S8 -0.00497 -0.00360 -0.00360
S9 0.00059 0.00425 -0.00160
S10 -0.00037 0.00365 0.00361
S11 0.00380 0.00237 -0.00025
S12 -0.00289 0.00168 0.00100
S13 0.00523 -0.00430 0.00079
S14 -0.00120 0.00183 0.00102
S15 0.00662 0.00633 0.00294
S16 0.00631 -0.00440 -0.00137
V1 0.00036 0.00261 0.00532
V2 0.00055 0.00468 -0.00116
V3 0.00078 0.00265 0.00171
V4 0.00079 0.00168 0.00667
Fe1 0.00278 -0.00276 0.00287
Fe2 -0.00307 -0.00183 -0.00151
Fe3 -0.00066 -0.00062 0.00147
Fe4 0.00154 -0.00037 -0.00432
Fe5 -0.00020 -0.00076 -0.00152
Fe6 -0.00291 0.00003 0.00171
Fe7 0.00258 -0.00249 -0.00145
Fe8 0.00076 0.00018 -0.00062
Fe9 -0.00250 0.00144 -0.00421
Fe10 0.00018 -0.00096 -0.00170
Te1 -0.00028 -0.00162 -0.00348
Te2 -0.00007 0.00458 0.01166
Te3 -0.00012 -0.00286 0.11135
Te4 -0.00027 -0.00636 -0.13047

Te4 moved by 0.00005 0.00107 -0.01496
S1 -0.00029 -0.00406 0.00107
S2 0.00068 -0.00470 -0.00129
S3 -0.00344 0.00195 -0.00126
S4 0.00185 -0.00065 0.00225
S5 -0.00571 -0.00298 -0.00128
S6 0.00082 0.00143 0.00002
S7 -0.00770 0.00575 0.00029
S8 -0.00497 -0.00363 -0.00429
S9 0.00035 -0.00175 -0.00061
S10 -0.00044 0.00000 -0.00064
S11 0.00380 0.00258 0.00236
S12 -0.00291 0.00191 0.00014
S13 0.00559 -0.00470 -0.00036
S14 -0.00129 0.00174 0.00031
S15 0.00666 0.00627 0.00212
S16 0.00631 -0.00439 -0.00212
V1 0.00069 0.00397 -0.00049
V2 0.00060 0.00495 -0.00331
V3 0.00096 -0.00058 -0.00903
V4 0.00079 -0.00001 0.00717
Fe1 0.00255 -0.00050 0.00566
Fe2 -0.00313 -0.00181 -0.00079
Fe3 -0.00056 -0.00080 0.00193
Fe4 0.00142 -0.00036 -0.00358
Fe5 -0.00010 -0.00063 -0.00082
Fe6 -0.00284 -0.00183 0.00200
Fe7 0.00257 -0.00280 -0.00090
Fe8 0.00064 0.00033 0.00005
Fe9 -0.00241 0.00136 -0.00351
Fe10 0.00008 -0.00098 -0.00098
Te1 -0.00011 0.00570 0.00698
Te2 -0.00005 -0.00055 -0.01511
Te3 -0.00020 -0.00144 -0.12477
Te4 -0.00022 0.00120 0.14280
```



### The squeezed cell

Its vectors, as rows in Å, are:

```
 3.4776   0.0009   0.0088
-0.0020   6.2413   0.0070
-0.0202  -2.0625  28.9527
```

It returned this stress in GPa, positive in tension:

```
-0.8848  -0.0003   0.0047
-0.0003  -0.8672   0.0020
 0.0047   0.0020  -0.7598
```

So its pressure is +0.7649 GPa from the relaxed cell's 0.0723, at a volume -1.20% from it. The largest force left on an atom is 12.8 meV/Å. Its displaced cells returned these forces in eV/Å, with the shifts in Å:

```
at rest
S1 -0.00154 -0.00435 0.00504
S2 0.00118 -0.00407 -0.00406
S3 -0.00318 0.00074 -0.00016
S4 0.00217 -0.00144 0.00181
S5 -0.00672 -0.00335 -0.00085
S6 0.00179 0.00081 0.00000
S7 -0.00815 0.00604 0.00093
S8 -0.00560 -0.00416 -0.00368
S9 0.00206 0.00186 0.00195
S10 -0.00162 0.00210 -0.00149
S11 0.00421 0.00304 0.00008
S12 -0.00149 0.00402 0.00184
S13 0.00553 -0.00511 -0.00001
S14 -0.00191 0.00153 0.00080
S15 0.00704 0.00669 0.00212
S16 0.00642 -0.00485 -0.00224
V1 0.00046 0.00355 0.00259
V2 0.00052 0.00476 -0.00226
V3 0.00065 0.00085 -0.00389
V4 0.00124 0.00095 0.00827
Fe1 0.00250 -0.00151 0.00406
Fe2 -0.00276 -0.00188 -0.00101
Fe3 -0.00062 -0.00010 0.00156
Fe4 0.00133 -0.00003 -0.00353
Fe5 -0.00012 -0.00077 -0.00114
Fe6 -0.00249 -0.00090 0.00254
Fe7 0.00124 -0.00318 -0.00266
Fe8 0.00068 -0.00022 0.00008
Fe9 -0.00242 0.00105 -0.00424
Fe10 0.00016 -0.00076 -0.00126
Te1 0.00007 -0.00336 0.01127
Te2 -0.00017 -0.00244 -0.01169
Te3 0.00021 0.00230 -0.01254
Te4 -0.00066 0.00221 0.01181

S1 moved by 0.01500 0.00000 0.00004
S1 -0.11562 -0.00312 0.00318
S2 0.00122 -0.00407 -0.00406
S3 0.00384 0.00145 0.00036
S4 0.00216 -0.00145 0.00176
S5 -0.00671 -0.00354 -0.00087
S6 0.00179 0.00082 -0.00006
S7 -0.00816 0.00606 0.00085
S8 -0.00561 -0.00416 -0.00374
S9 0.00316 0.00136 0.00173
S10 -0.00168 0.00212 -0.00150
S11 0.00651 0.00360 -0.00037
S12 -0.00150 0.00402 0.00179
S13 0.00572 -0.00519 -0.00006
S14 -0.00191 0.00154 0.00075
S15 0.00706 0.00671 0.00207
S16 0.00641 -0.00485 -0.00230
V1 0.01742 0.00290 0.00211
V2 0.00055 0.00476 -0.00226
V3 0.08655 -0.00026 -0.00071
V4 0.00124 0.00094 0.00831
Fe1 0.00228 -0.00190 0.00418
Fe2 -0.00276 -0.00189 -0.00094
Fe3 -0.00064 -0.00010 0.00163
Fe4 0.00132 -0.00004 -0.00347
Fe5 -0.00011 -0.00078 -0.00110
Fe6 -0.00269 -0.00052 0.00181
Fe7 0.00125 -0.00318 -0.00261
Fe8 0.00065 -0.00023 0.00016
Fe9 -0.00241 0.00105 -0.00419
Fe10 0.00015 -0.00075 -0.00121
Te1 -0.00026 -0.00324 0.01128
Te2 0.00064 -0.00246 -0.01176
Te3 0.00073 0.00230 -0.01260
Te4 -0.00058 0.00211 0.01183

S1 moved by -0.01500 0.00000 -0.00004
S1 0.11265 -0.00253 0.00333
S2 0.00115 -0.00406 -0.00406
S3 -0.01020 0.00000 -0.00067
S4 0.00219 -0.00144 0.00188
S5 -0.00672 -0.00316 -0.00078
S6 0.00179 0.00081 0.00006
S7 -0.00813 0.00602 0.00103
S8 -0.00561 -0.00416 -0.00360
S9 0.00096 0.00233 0.00199
S10 -0.00155 0.00207 -0.00149
S11 0.00195 0.00235 0.00047
S12 -0.00149 0.00402 0.00190
S13 0.00535 -0.00504 0.00007
S14 -0.00191 0.00153 0.00088
S15 0.00703 0.00668 0.00217
S16 0.00642 -0.00485 -0.00218
V1 -0.01655 0.00437 0.00302
V2 0.00048 0.00475 -0.00226
V3 -0.08539 -0.00105 -0.00342
V4 0.00124 0.00096 0.00823
Fe1 0.00274 -0.00109 0.00401
Fe2 -0.00275 -0.00187 -0.00110
Fe3 -0.00060 -0.00011 0.00147
Fe4 0.00134 -0.00003 -0.00360
Fe5 -0.00013 -0.00077 -0.00121
Fe6 -0.00229 -0.00134 0.00330
Fe7 0.00123 -0.00318 -0.00273
Fe8 0.00071 -0.00020 0.00001
Fe9 -0.00243 0.00106 -0.00432
Fe10 0.00018 -0.00077 -0.00133
Te1 0.00041 -0.00345 0.01129
Te2 -0.00099 -0.00243 -0.01167
Te3 -0.00031 0.00232 -0.01250
Te4 -0.00075 0.00227 0.01181

S1 moved by 0.00000 0.01500 0.00002
S1 -0.00179 -0.14401 0.01911
S2 0.00119 -0.00420 -0.00402
S3 -0.00339 0.00207 0.00471
S4 0.00216 -0.00156 0.00114
S5 -0.00674 -0.00355 -0.00090
S6 0.00179 0.00085 -0.00061
S7 -0.00815 0.00615 0.00033
S8 -0.00561 -0.00418 -0.00433
S9 0.00202 0.02086 0.00254
S10 -0.00162 0.00261 -0.00124
S11 0.00432 0.00908 -0.00770
S12 -0.00153 0.00401 0.00137
S13 0.00568 -0.00453 -0.00154
S14 -0.00190 0.00160 0.00015
S15 0.00705 0.00657 0.00152
S16 0.00643 -0.00484 -0.00288
V1 0.00042 0.05413 0.02932
V2 0.00053 0.00482 -0.00212
V3 0.00068 0.06139 -0.04047
V4 0.00123 0.00092 0.00858
Fe1 0.00226 -0.00326 0.00407
Fe2 -0.00283 -0.00205 -0.00025
Fe3 -0.00051 -0.00041 0.00217
Fe4 0.00125 -0.00006 -0.00289
Fe5 -0.00002 -0.00075 -0.00052
Fe6 -0.00205 0.00082 0.00278
Fe7 0.00133 -0.00315 -0.00210
Fe8 0.00061 -0.00011 0.00056
Fe9 -0.00233 0.00101 -0.00361
Fe10 0.00007 -0.00072 -0.00061
Te1 0.00008 -0.00457 0.01024
Te2 -0.00015 -0.00190 -0.01222
Te3 0.00018 0.00258 -0.01232
Te4 -0.00065 0.00437 0.01175

S1 moved by 0.00000 -0.01500 -0.00002
S1 -0.00126 0.13306 -0.01276
S2 0.00118 -0.00394 -0.00409
S3 -0.00299 -0.00062 -0.00504
S4 0.00218 -0.00133 0.00248
S5 -0.00669 -0.00315 -0.00079
S6 0.00179 0.00077 0.00061
S7 -0.00815 0.00593 0.00154
S8 -0.00561 -0.00414 -0.00303
S9 0.00210 -0.01732 0.00161
S10 -0.00161 0.00159 -0.00174
S11 0.00410 -0.00291 0.00798
S12 -0.00145 0.00402 0.00231
S13 0.00539 -0.00571 0.00151
S14 -0.00192 0.00147 0.00147
S15 0.00704 0.00681 0.00271
S16 0.00640 -0.00486 -0.00161
V1 0.00048 -0.04417 -0.02226
V2 0.00050 0.00469 -0.00239
V3 0.00062 -0.06016 0.03420
V4 0.00125 0.00098 0.00796
Fe1 0.00273 0.00027 0.00412
Fe2 -0.00268 -0.00171 -0.00177
Fe3 -0.00073 0.00019 0.00094
Fe4 0.00140 0.00000 -0.00417
Fe5 -0.00021 -0.00079 -0.00177
Fe6 -0.00293 -0.00267 0.00226
Fe7 0.00115 -0.00320 -0.00323
Fe8 0.00075 -0.00032 -0.00040
Fe9 -0.00250 0.00110 -0.00488
Fe10 0.00026 -0.00081 -0.00191
Te1 0.00007 -0.00222 0.01232
Te2 -0.00019 -0.00298 -0.01119
Te3 0.00024 0.00205 -0.01276
Te4 -0.00067 0.00007 0.01180

S1 moved by -0.00001 -0.00107 0.01496
S1 -0.00125 0.02191 -0.11634
S2 0.00116 -0.00410 -0.00313
S3 -0.00301 0.00916 0.00836
S4 0.00209 -0.00168 0.00186
S5 -0.00668 -0.00389 0.00025
S6 0.00182 0.00080 0.00027
S7 -0.00806 0.00616 0.00132
S8 -0.00558 -0.00418 -0.00333
S9 0.00192 -0.00608 -0.00529
S10 -0.00160 0.00224 0.00035
S11 0.00436 -0.00328 0.00959
S12 -0.00156 0.00391 0.00220
S13 0.00609 -0.00514 0.00055
S14 -0.00184 0.00154 0.00105
S15 0.00725 0.00673 0.00211
S16 0.00645 -0.00479 -0.00202
V1 0.00052 0.03181 0.03302
V2 0.00052 0.00469 -0.00303
V3 -0.00050 -0.04940 0.06704
V4 0.00122 0.00113 0.00774
Fe1 0.00269 0.00018 0.00482
Fe2 -0.00272 -0.00203 -0.00111
Fe3 -0.00076 -0.00012 0.00114
Fe4 0.00137 0.00002 -0.00380
Fe5 -0.00017 -0.00065 -0.00145
Fe6 -0.00284 -0.00058 0.00430
Fe7 0.00124 -0.00303 -0.00278
Fe8 0.00075 -0.00011 0.00036
Fe9 -0.00245 0.00104 -0.00448
Fe10 0.00019 -0.00092 -0.00155
Te1 0.00008 -0.00308 0.01184
Te2 -0.00022 -0.00430 -0.01012
Te3 0.00018 0.00397 -0.01196
Te4 -0.00067 0.00205 0.01221

S1 moved by 0.00001 0.00107 -0.01496
S1 -0.00189 -0.02988 0.12545
S2 0.00121 -0.00404 -0.00502
S3 -0.00333 -0.00763 -0.00849
S4 0.00226 -0.00121 0.00177
S5 -0.00671 -0.00282 -0.00190
S6 0.00175 0.00083 -0.00029
S7 -0.00823 0.00593 0.00054
S8 -0.00563 -0.00414 -0.00404
S9 0.00221 0.00982 0.00913
S10 -0.00164 0.00194 -0.00338
S11 0.00404 0.00925 -0.00934
S12 -0.00142 0.00413 0.00148
S13 0.00496 -0.00506 -0.00057
S14 -0.00199 0.00152 0.00056
S15 0.00684 0.00665 0.00210
S16 0.00639 -0.00490 -0.00247
V1 0.00037 -0.02378 -0.02756
V2 0.00051 0.00482 -0.00146
V3 0.00183 0.04948 -0.07418
V4 0.00127 0.00077 0.00881
Fe1 0.00232 -0.00321 0.00330
Fe2 -0.00279 -0.00172 -0.00091
Fe3 -0.00048 -0.00010 0.00199
Fe4 0.00128 -0.00008 -0.00326
Fe5 -0.00007 -0.00089 -0.00084
Fe6 -0.00215 -0.00126 0.00074
Fe7 0.00124 -0.00333 -0.00255
Fe8 0.00060 -0.00031 -0.00018
Fe9 -0.00239 0.00107 -0.00400
Fe10 0.00013 -0.00061 -0.00097
Te1 0.00006 -0.00366 0.01074
Te2 -0.00012 -0.00058 -0.01342
Te3 0.00024 0.00064 -0.01324
Te4 -0.00066 0.00238 0.01147

S2 moved by 0.01500 0.00000 0.00004
S1 -0.00150 -0.00435 0.00501
S2 -0.11301 -0.00222 -0.00208
S3 -0.00319 0.00074 -0.00022
S4 0.00921 -0.00223 0.00242
S5 -0.00672 -0.00335 -0.00093
S6 0.00174 0.00096 -0.00011
S7 -0.00815 0.00604 0.00085
S8 -0.00559 -0.00414 -0.00378
S9 0.00200 0.00183 0.00188
S10 -0.00054 0.00258 -0.00157
S11 0.00421 0.00304 0.00001
S12 0.00074 0.00339 0.00145
S13 0.00552 -0.00511 -0.00009
S14 -0.00180 0.00149 0.00072
S15 0.00704 0.00669 0.00204
S16 0.00639 -0.00487 -0.00232
V1 0.00049 0.00355 0.00261
V2 0.01771 0.00564 -0.00275
V3 0.00064 0.00087 -0.00384
V4 0.08734 -0.00102 0.00793
Fe1 0.00249 -0.00151 0.00414
Fe2 -0.00308 -0.00142 -0.00101
Fe3 -0.00061 -0.00011 0.00164
Fe4 0.00133 -0.00002 -0.00344
Fe5 -0.00011 -0.00076 -0.00106
Fe6 -0.00248 -0.00089 0.00261
Fe7 0.00094 -0.00363 -0.00352
Fe8 0.00067 -0.00022 0.00016
Fe9 -0.00239 0.00107 -0.00416
Fe10 0.00016 -0.00076 -0.00119
Te1 0.00084 -0.00337 0.01115
Te2 -0.00049 -0.00242 -0.01168
Te3 0.00030 0.00228 -0.01261
Te4 -0.00010 0.00223 0.01173

S2 moved by -0.01500 0.00000 -0.00004
S1 -0.00157 -0.00436 0.00506
S2 0.11527 -0.00288 -0.00249
S3 -0.00317 0.00075 -0.00011
S4 -0.00485 -0.00071 0.00120
S5 -0.00672 -0.00335 -0.00080
S6 0.00182 0.00069 0.00005
S7 -0.00815 0.00604 0.00099
S8 -0.00563 -0.00418 -0.00361
S9 0.00212 0.00188 0.00202
S10 -0.00269 0.00160 -0.00125
S11 0.00422 0.00304 0.00013
S12 -0.00372 0.00456 0.00230
S13 0.00553 -0.00511 0.00005
S14 -0.00205 0.00158 0.00087
S15 0.00704 0.00669 0.00217
S16 0.00645 -0.00484 -0.00219
V1 0.00043 0.00355 0.00257
V2 -0.01663 0.00406 -0.00174
V3 0.00065 0.00085 -0.00394
V4 -0.08470 -0.00010 0.00502
Fe1 0.00251 -0.00152 0.00400
Fe2 -0.00245 -0.00231 -0.00109
Fe3 -0.00063 -0.00010 0.00150
Fe4 0.00131 -0.00005 -0.00360
Fe5 -0.00012 -0.00079 -0.00120
Fe6 -0.00250 -0.00091 0.00249
Fe7 0.00151 -0.00281 -0.00190
Fe8 0.00069 -0.00022 0.00003
Fe9 -0.00246 0.00103 -0.00432
Fe10 0.00017 -0.00076 -0.00131
Te1 -0.00069 -0.00338 0.01143
Te2 0.00014 -0.00242 -0.01174
Te3 0.00012 0.00228 -0.01249
Te4 -0.00122 0.00219 0.01190

S2 moved by 0.00000 0.01500 0.00002
S1 -0.00154 -0.00448 0.00500
S2 0.00162 -0.14373 -0.01838
S3 -0.00318 0.00063 0.00050
S4 0.00234 0.00004 -0.00304
S5 -0.00672 -0.00334 -0.00027
S6 0.00186 0.00048 0.00001
S7 -0.00816 0.00602 0.00155
S8 -0.00559 -0.00407 -0.00295
S9 0.00208 0.00238 0.00165
S10 -0.00162 0.02118 -0.00191
S11 0.00425 0.00303 0.00055
S12 -0.00192 0.00970 0.00929
S13 0.00551 -0.00509 0.00062
S14 -0.00194 0.00171 0.00230
S15 0.00704 0.00671 0.00276
S16 0.00639 -0.00492 -0.00168
V1 0.00044 0.00360 0.00246
V2 0.00054 0.05516 -0.02889
V3 0.00066 0.00082 -0.00417
V4 0.00105 0.06164 0.04475
Fe1 0.00259 -0.00167 0.00332
Fe2 -0.00256 -0.00347 -0.00095
Fe3 -0.00071 -0.00006 0.00095
Fe4 0.00136 -0.00019 -0.00407
Fe5 -0.00022 -0.00084 -0.00178
Fe6 -0.00259 -0.00087 0.00197
Fe7 0.00101 -0.00133 -0.00239
Fe8 0.00077 -0.00020 -0.00054
Fe9 -0.00244 0.00147 -0.00485
Fe10 0.00026 -0.00076 -0.00188
Te1 0.00001 -0.00279 0.01179
Te2 -0.00016 -0.00361 -0.01070
Te3 0.00016 0.00443 -0.01265
Te4 -0.00059 0.00243 0.01161

S2 moved by 0.00000 -0.01500 -0.00002
S1 -0.00153 -0.00423 0.00507
S2 0.00073 0.13334 0.01397
S3 -0.00318 0.00086 -0.00082
S4 0.00204 -0.00297 0.00668
S5 -0.00672 -0.00336 -0.00145
S6 0.00170 0.00117 -0.00005
S7 -0.00814 0.00606 0.00030
S8 -0.00563 -0.00424 -0.00442
S9 0.00205 0.00133 0.00224
S10 -0.00162 -0.01714 -0.00133
S11 0.00418 0.00305 -0.00040
S12 -0.00103 -0.00154 -0.00571
S13 0.00554 -0.00513 -0.00065
S14 -0.00190 0.00136 -0.00067
S15 0.00704 0.00667 0.00146
S16 0.00643 -0.00479 -0.00282
V1 0.00047 0.00350 0.00271
V2 0.00050 -0.04278 0.02248
V3 0.00064 0.00089 -0.00360
V4 0.00143 -0.06024 -0.02968
Fe1 0.00242 -0.00136 0.00480
Fe2 -0.00294 -0.00026 -0.00114
Fe3 -0.00052 -0.00015 0.00218
Fe4 0.00129 0.00011 -0.00297
Fe5 -0.00002 -0.00071 -0.00050
Fe6 -0.00240 -0.00093 0.00311
Fe7 0.00144 -0.00511 -0.00294
Fe8 0.00058 -0.00024 0.00072
Fe9 -0.00240 0.00064 -0.00365
Fe10 0.00006 -0.00075 -0.00063
Te1 0.00013 -0.00394 0.01078
Te2 -0.00018 -0.00132 -0.01271
Te3 0.00026 0.00021 -0.01237
Te4 -0.00074 0.00200 0.01200

S2 moved by -0.00001 -0.00107 0.01496
S1 -0.00154 -0.00430 0.00600
S2 0.00179 -0.01038 -0.12192
S3 -0.00324 0.00102 -0.00019
S4 0.00207 -0.00981 0.01086
S5 -0.00669 -0.00337 -0.00062
S6 0.00191 0.00126 0.00082
S7 -0.00812 0.00605 0.00114
S8 -0.00548 -0.00421 -0.00348
S9 0.00206 0.00153 0.00388
S10 -0.00180 0.00742 -0.00873
S11 0.00419 0.00311 0.00043
S12 -0.00216 0.00851 0.00945
S13 0.00559 -0.00513 0.00018
S14 -0.00106 0.00121 0.00092
S15 0.00707 0.00668 0.00235
S16 0.00645 -0.00476 -0.00188
V1 0.00047 0.00361 0.00183
V2 0.00061 -0.02910 0.03104
V3 0.00062 0.00070 -0.00437
V4 -0.00037 0.04133 0.07268
Fe1 0.00253 -0.00134 0.00403
Fe2 -0.00264 -0.00311 -0.00012
Fe3 -0.00066 -0.00013 0.00132
Fe4 0.00148 0.00008 -0.00370
Fe5 -0.00015 -0.00073 -0.00136
Fe6 -0.00253 -0.00104 0.00239
Fe7 0.00170 -0.00369 0.00064
Fe8 0.00071 -0.00017 -0.00012
Fe9 -0.00220 0.00117 -0.00410
Fe10 0.00021 -0.00083 -0.00148
Te1 -0.00005 -0.00157 0.01289
Te2 -0.00017 -0.00272 -0.01134
Te3 0.00019 0.00221 -0.01195
Te4 -0.00077 0.00053 0.01248

S2 moved by 0.00001 0.00107 -0.01496
S1 -0.00153 -0.00439 0.00411
S2 0.00067 0.00194 0.11471
S3 -0.00313 0.00048 -0.00013
S4 0.00227 0.00701 -0.00761
S5 -0.00675 -0.00334 -0.00108
S6 0.00157 0.00047 -0.00093
S7 -0.00818 0.00602 0.00072
S8 -0.00576 -0.00409 -0.00386
S9 0.00207 0.00215 0.00008
S10 -0.00143 -0.00324 0.00586
S11 0.00423 0.00297 -0.00028
S12 -0.00081 -0.00062 -0.00593
S13 0.00546 -0.00509 -0.00021
S14 -0.00275 0.00201 0.00077
S15 0.00702 0.00671 0.00188
S16 0.00638 -0.00497 -0.00262
V1 0.00045 0.00350 0.00331
V2 0.00043 0.04019 -0.03616
V3 0.00067 0.00101 -0.00342
V4 0.00279 -0.04064 -0.05665
Fe1 0.00248 -0.00167 0.00410
Fe2 -0.00288 -0.00068 -0.00185
Fe3 -0.00057 -0.00008 0.00180
Fe4 0.00119 -0.00023 -0.00334
Fe5 -0.00008 -0.00083 -0.00093
Fe6 -0.00245 -0.00076 0.00269
Fe7 0.00086 -0.00282 -0.00563
Fe8 0.00065 -0.00027 0.00029
Fe9 -0.00264 0.00098 -0.00440
Fe10 0.00012 -0.00068 -0.00103
Te1 0.00019 -0.00516 0.00980
Te2 -0.00017 -0.00216 -0.01211
Te3 0.00022 0.00240 -0.01320
Te4 -0.00056 0.00389 0.01126

S3 moved by 0.01500 0.00000 0.00004
S1 0.00550 -0.00452 0.00518
S2 0.00117 -0.00407 -0.00411
S3 -0.10443 0.00228 -0.00293
S4 0.00219 -0.00143 0.00175
S5 0.00037 -0.00181 -0.00054
S6 0.00177 0.00082 -0.00009
S7 -0.00809 0.00586 0.00073
S8 -0.00561 -0.00412 -0.00385
S9 0.00242 0.00218 0.00117
S10 -0.00162 0.00210 -0.00157
S11 0.01361 0.00197 0.00148
S12 -0.00148 0.00404 0.00178
S13 0.00252 -0.00436 0.00068
S14 -0.00193 0.00153 0.00070
S15 0.00674 0.00672 0.00227
S16 0.00638 -0.00487 -0.00227
V1 0.03877 0.00246 0.00473
V2 0.00051 0.00476 -0.00222
V3 0.00967 0.00115 -0.00400
V4 0.00125 0.00092 0.00836
Fe1 0.03345 -0.00142 0.00384
Fe2 -0.00277 -0.00189 -0.00091
Fe3 -0.00033 -0.00007 0.00185
Fe4 0.00131 -0.00007 -0.00344
Fe5 -0.00008 -0.00088 -0.00100
Fe6 0.00045 -0.00260 0.00107
Fe7 0.00125 -0.00319 -0.00262
Fe8 -0.00020 -0.00061 0.00026
Fe9 -0.00241 0.00107 -0.00415
Fe10 0.00014 -0.00066 -0.00120
Te1 0.00002 -0.00328 0.01144
Te2 -0.00013 -0.00241 -0.01178
Te3 0.00027 0.00228 -0.01262
Te4 -0.00068 0.00211 0.01201

S3 moved by -0.01500 0.00000 -0.00004
S1 -0.00854 -0.00416 0.00483
S2 0.00119 -0.00407 -0.00400
S3 0.09798 -0.00309 0.00299
S4 0.00216 -0.00147 0.00182
S5 -0.01377 -0.00497 -0.00110
S6 0.00180 0.00081 0.00003
S7 -0.00821 0.00623 0.00109
S8 -0.00560 -0.00420 -0.00356
S9 0.00163 0.00154 0.00290
S10 -0.00161 0.00212 -0.00137
S11 -0.00520 0.00410 -0.00140
S12 -0.00151 0.00399 0.00186
S13 0.00848 -0.00588 -0.00084
S14 -0.00189 0.00154 0.00085
S15 0.00734 0.00665 0.00191
S16 0.00645 -0.00483 -0.00227
V1 -0.03777 0.00590 -0.00166
V2 0.00053 0.00476 -0.00231
V3 -0.00833 0.00036 -0.00378
V4 0.00123 0.00097 0.00821
Fe1 -0.02844 -0.00029 0.00610
Fe2 -0.00275 -0.00188 -0.00104
Fe3 -0.00090 -0.00016 0.00131
Fe4 0.00134 0.00000 -0.00356
Fe5 -0.00015 -0.00066 -0.00124
Fe6 -0.00542 0.00078 0.00400
Fe7 0.00125 -0.00317 -0.00265
Fe8 0.00154 0.00017 -0.00005
Fe9 -0.00242 0.00103 -0.00428
Fe10 0.00019 -0.00086 -0.00126
Te1 0.00013 -0.00350 0.01100
Te2 -0.00021 -0.00248 -0.01158
Te3 0.00015 0.00234 -0.01243
Te4 -0.00065 0.00237 0.01149

S3 moved by 0.00000 0.01500 0.00002
S1 -0.00085 -0.00301 0.01356
S2 0.00118 -0.00418 -0.00380
S3 -0.00049 -0.12197 0.00840
S4 0.00214 -0.00154 0.00127
S5 -0.00693 -0.00305 -0.01197
S6 0.00177 0.00083 -0.00052
S7 -0.00822 0.00538 -0.00007
S8 -0.00561 -0.00408 -0.00428
S9 0.00128 0.00755 -0.00463
S10 -0.00163 0.00243 -0.00071
S11 0.00437 0.04019 -0.00110
S12 -0.00156 0.00400 0.00145
S13 0.00701 -0.00015 0.00801
S14 -0.00189 0.00157 0.00023
S15 0.00688 0.00725 0.00252
S16 0.00642 -0.00500 -0.00283
V1 -0.00005 0.03559 -0.01706
V2 0.00056 0.00472 -0.00277
V3 0.00039 0.00669 0.00722
V4 0.00123 0.00092 0.00849
Fe1 0.00190 0.01776 0.02148
Fe2 -0.00282 -0.00208 -0.00025
Fe3 -0.00091 0.00181 0.00106
Fe4 0.00125 -0.00004 -0.00304
Fe5 -0.00007 -0.00103 -0.00059
Fe6 -0.00441 0.01658 -0.01108
Fe7 0.00134 -0.00314 -0.00213
Fe8 0.00052 -0.00313 0.00080
Fe9 -0.00233 0.00101 -0.00369
Fe10 0.00007 -0.00051 -0.00056
Te1 0.00009 -0.00376 0.00932
Te2 -0.00017 -0.00264 -0.01101
Te3 0.00021 0.00263 -0.01223
Te4 -0.00065 0.00240 0.01054

S3 moved by 0.00000 -0.01500 -0.00002
S1 -0.00225 -0.00568 -0.00348
S2 0.00119 -0.00395 -0.00432
S3 -0.00594 0.12482 -0.00896
S4 0.00221 -0.00135 0.00235
S5 -0.00636 -0.00364 0.01041
S6 0.00180 0.00080 0.00052
S7 -0.00807 0.00672 0.00195
S8 -0.00560 -0.00424 -0.00307
S9 0.00283 -0.00395 0.00838
S10 -0.00160 0.00176 -0.00229
S11 0.00388 -0.03413 0.00109
S12 -0.00143 0.00404 0.00224
S13 0.00413 -0.01006 -0.00796
S14 -0.00194 0.00150 0.00139
S15 0.00723 0.00614 0.00168
S16 0.00642 -0.00469 -0.00166
V1 0.00089 -0.02825 0.02167
V2 0.00047 0.00479 -0.00174
V3 0.00095 -0.00564 -0.01606
V4 0.00126 0.00098 0.00806
Fe1 0.00318 -0.02065 -0.01277
Fe2 -0.00269 -0.00168 -0.00178
Fe3 -0.00034 -0.00206 0.00207
Fe4 0.00140 -0.00003 -0.00402
Fe5 -0.00017 -0.00050 -0.00171
Fe6 -0.00058 -0.01943 0.01744
Fe7 0.00114 -0.00322 -0.00321
Fe8 0.00083 0.00274 -0.00058
Fe9 -0.00251 0.00109 -0.00480
Fe10 0.00026 -0.00103 -0.00197
Te1 0.00006 -0.00296 0.01327
Te2 -0.00017 -0.00223 -0.01239
Te3 0.00021 0.00198 -0.01286
Te4 -0.00067 0.00201 0.01311

S3 moved by -0.00001 -0.00107 0.01496
S1 -0.00110 0.00039 0.01308
S2 0.00112 -0.00340 -0.00406
S3 -0.00584 0.01788 -0.12060
S4 0.00217 -0.00090 0.00629
S5 -0.00752 -0.01332 0.01674
S6 0.00182 0.00052 0.00455
S7 -0.00813 0.00662 0.00533
S8 -0.00552 -0.00415 0.00098
S9 0.00162 -0.00395 0.01110
S10 -0.00157 0.00013 -0.00257
S11 0.00380 0.00038 -0.01352
S12 -0.00130 0.00381 0.00533
S13 0.00630 0.00312 0.00791
S14 -0.00188 0.00103 0.00564
S15 0.00710 0.00588 0.00704
S16 0.00642 -0.00488 0.00248
V1 0.00349 -0.01592 0.04269
V2 0.00035 0.00447 -0.00201
V3 0.00043 0.00441 0.01434
V4 0.00132 0.00147 0.00536
Fe1 0.00162 0.01308 0.02969
Fe2 -0.00221 -0.00078 -0.00665
Fe3 -0.00121 -0.00030 -0.00240
Fe4 0.00191 0.00022 -0.00824
Fe5 -0.00085 -0.00118 -0.00593
Fe6 -0.00192 -0.01117 0.01404
Fe7 0.00059 -0.00321 -0.00677
Fe8 0.00166 0.00056 -0.00552
Fe9 -0.00303 0.00135 -0.00898
Fe10 0.00089 -0.00082 -0.00586
Te1 0.00007 -0.00267 0.01222
Te2 -0.00016 -0.00263 -0.01189
Te3 0.00023 0.00268 -0.01266
Te4 -0.00065 0.00127 0.01285

S3 moved by 0.00001 0.00107 -0.01496
S1 -0.00198 -0.00913 -0.00326
S2 0.00124 -0.00473 -0.00407
S3 -0.00030 -0.01723 0.12081
S4 0.00218 -0.00199 -0.00267
S5 -0.00589 0.00653 -0.01825
S6 0.00175 0.00111 -0.00457
S7 -0.00817 0.00546 -0.00349
S8 -0.00569 -0.00417 -0.00837
S9 0.00248 0.00785 -0.00763
S10 -0.00167 0.00407 -0.00043
S11 0.00471 0.00562 0.01396
S12 -0.00169 0.00423 -0.00166
S13 0.00465 -0.01312 -0.00788
S14 -0.00195 0.00203 -0.00403
S15 0.00695 0.00749 -0.00276
S16 0.00641 -0.00482 -0.00698
V1 -0.00259 0.02429 -0.03872
V2 0.00068 0.00504 -0.00251
V3 0.00092 -0.00329 -0.02185
V4 0.00117 0.00042 0.01119
Fe1 0.00326 -0.01523 -0.02102
Fe2 -0.00331 -0.00298 0.00464
Fe3 0.00001 0.00008 0.00553
Fe4 0.00074 -0.00029 0.00118
Fe5 0.00062 -0.00039 0.00365
Fe6 -0.00315 0.00848 -0.00893
Fe7 0.00189 -0.00315 0.00144
Fe8 -0.00030 -0.00103 0.00562
Fe9 -0.00180 0.00076 0.00050
Fe10 -0.00056 -0.00069 0.00335
Te1 0.00008 -0.00405 0.01031
Te2 -0.00018 -0.00226 -0.01149
Te3 0.00019 0.00194 -0.01241
Te4 -0.00067 0.00313 0.01076

S4 moved by 0.01500 0.00000 0.00004
S1 -0.00155 -0.00437 0.00495
S2 0.00821 -0.00392 -0.00410
S3 -0.00317 0.00070 -0.00013
S4 -0.09982 -0.00477 -0.00278
S5 -0.00674 -0.00334 -0.00087
S6 0.00746 -0.00050 -0.00021
S7 -0.00819 0.00602 0.00099
S8 -0.00606 -0.00407 -0.00348
S9 0.00206 0.00191 0.00176
S10 -0.00126 0.00175 -0.00267
S11 0.00422 0.00302 0.00006
S12 0.00868 0.00621 0.00434
S13 0.00550 -0.00512 -0.00004
S14 -0.00550 0.00145 0.00187
S15 0.00702 0.00675 0.00205
S16 0.00646 -0.00513 -0.00247
V1 0.00044 0.00355 0.00267
V2 0.03935 0.00738 0.00257
V3 0.00066 0.00088 -0.00385
V4 0.01047 0.00032 0.00924
Fe1 0.00250 -0.00153 0.00404
Fe2 0.02904 -0.00131 -0.00196
Fe3 -0.00061 -0.00007 0.00159
Fe4 0.00123 -0.00084 -0.00296
Fe5 -0.00010 -0.00091 -0.00116
Fe6 -0.00249 -0.00089 0.00253
Fe7 0.00391 -0.00234 -0.00548
Fe8 0.00068 -0.00026 0.00010
Fe9 -0.00200 0.00129 -0.00468
Fe10 0.00011 -0.00060 -0.00120
Te1 0.00011 -0.00341 0.01114
Te2 -0.00022 -0.00258 -0.01137
Te3 0.00020 0.00248 -0.01216
Te4 -0.00060 0.00225 0.01168

S4 moved by -0.01500 0.00000 -0.00004
S1 -0.00152 -0.00435 0.00511
S2 -0.00586 -0.00420 -0.00398
S3 -0.00319 0.00077 -0.00014
S4 0.10440 -0.00049 0.00592
S5 -0.00670 -0.00337 -0.00080
S6 -0.00406 0.00203 0.00001
S7 -0.00811 0.00606 0.00092
S8 -0.00517 -0.00422 -0.00382
S9 0.00206 0.00182 0.00209
S10 -0.00189 0.00245 -0.00048
S11 0.00421 0.00306 0.00012
S12 -0.01152 0.00190 -0.00041
S13 0.00555 -0.00510 0.00005
S14 0.00167 0.00175 -0.00004
S15 0.00707 0.00664 0.00222
S16 0.00636 -0.00461 -0.00199
V1 0.00047 0.00355 0.00251
V2 -0.03843 0.00351 -0.00493
V3 0.00064 0.00083 -0.00395
V4 -0.00800 0.00127 0.00739
Fe1 0.00251 -0.00151 0.00402
Fe2 -0.03462 -0.00114 -0.00187
Fe3 -0.00063 -0.00014 0.00149
Fe4 0.00142 0.00068 -0.00409
Fe5 -0.00015 -0.00065 -0.00117
Fe6 -0.00250 -0.00091 0.00251
Fe7 -0.00144 -0.00413 0.00000
Fe8 0.00068 -0.00018 0.00003
Fe9 -0.00286 0.00091 -0.00391
Fe10 0.00022 -0.00091 -0.00135
Te1 0.00003 -0.00333 0.01138
Te2 -0.00012 -0.00234 -0.01193
Te3 0.00023 0.00218 -0.01283
Te4 -0.00073 0.00218 0.01191

S4 moved by 0.00000 0.01500 0.00002
S1 -0.00154 -0.00447 0.00480
S2 0.00046 -0.00257 -0.01237
S3 -0.00316 0.00065 0.00038
S4 0.00020 -0.12297 -0.00756
S5 -0.00669 -0.00336 -0.00038
S6 0.00223 -0.00127 0.01084
S7 -0.00804 0.00619 0.00139
S8 -0.00524 -0.00510 -0.00354
S9 0.00209 0.00220 0.00121
S10 -0.00096 0.00778 0.00525
S11 0.00426 0.00303 0.00049
S12 -0.00277 0.04052 0.00254
S13 0.00552 -0.00506 0.00059
S14 -0.00321 0.00564 -0.00787
S15 0.00710 0.00654 0.00275
S16 0.00654 -0.00363 -0.00108
V1 0.00042 0.00352 0.00306
V2 0.00104 0.03715 0.01805
V3 0.00066 0.00081 -0.00412
V4 0.00132 0.00690 -0.00442
Fe1 0.00258 -0.00172 0.00332
Fe2 -0.00291 0.01750 -0.01754
Fe3 -0.00071 -0.00011 0.00097
Fe4 0.00147 0.00198 -0.00443
Fe5 -0.00020 -0.00065 -0.00170
Fe6 -0.00258 -0.00085 0.00200
Fe7 0.00365 0.01382 0.01254
Fe8 0.00075 -0.00017 -0.00043
Fe9 -0.00195 0.00011 -0.00400
Fe10 0.00027 -0.00098 -0.00175
Te1 0.00008 -0.00356 0.01058
Te2 -0.00018 -0.00281 -0.00976
Te3 0.00018 0.00243 -0.01137
Te4 -0.00067 0.00252 0.01157

S4 moved by 0.00000 -0.01500 -0.00002
S1 -0.00153 -0.00423 0.00528
S2 0.00194 -0.00558 0.00426
S3 -0.00320 0.00084 -0.00071
S4 0.00432 0.12137 0.01123
S5 -0.00675 -0.00334 -0.00135
S6 0.00116 0.00306 -0.01106
S7 -0.00826 0.00589 0.00045
S8 -0.00602 -0.00318 -0.00382
S9 0.00203 0.00150 0.00270
S10 -0.00225 -0.00366 -0.00807
S11 0.00417 0.00304 -0.00036
S12 0.00016 -0.03231 0.00137
S13 0.00553 -0.00517 -0.00065
S14 -0.00079 -0.00237 0.00954
S15 0.00698 0.00685 0.00144
S16 0.00627 -0.00612 -0.00347
V1 0.00049 0.00359 0.00210
V2 0.00004 -0.02731 -0.02195
V3 0.00063 0.00090 -0.00365
V4 0.00118 -0.00577 0.02208
Fe1 0.00242 -0.00130 0.00483
Fe2 -0.00267 -0.02117 0.01496
Fe3 -0.00052 -0.00010 0.00218
Fe4 0.00118 -0.00220 -0.00255
Fe5 -0.00003 -0.00092 -0.00057
Fe6 -0.00240 -0.00096 0.00310
Fe7 -0.00126 -0.02143 -0.01921
Fe8 0.00060 -0.00028 0.00062
Fe9 -0.00295 0.00203 -0.00459
Fe10 0.00006 -0.00052 -0.00073
Te1 0.00007 -0.00316 0.01199
Te2 -0.00016 -0.00205 -0.01369
Te3 0.00025 0.00217 -0.01376
Te4 -0.00066 0.00190 0.01206

S4 moved by -0.00001 -0.00107 0.01496
S1 -0.00160 -0.00501 0.00506
S2 0.00182 -0.00905 0.00562
S3 -0.00323 0.00021 0.00425
S4 -0.00174 -0.00239 -0.11876
S5 -0.00670 -0.00333 0.00352
S6 0.00124 0.00941 0.01725
S7 -0.00818 0.00614 0.00554
S8 -0.00560 -0.00419 0.00001
S9 0.00214 0.00382 0.00097
S10 -0.00210 0.00741 0.00713
S11 0.00445 0.00315 0.00360
S12 -0.00166 0.00136 -0.01310
S13 0.00548 -0.00496 0.00462
S14 -0.00072 -0.00553 0.00982
S15 0.00702 0.00663 0.00689
S16 0.00644 -0.00460 0.00305
V1 0.00033 0.00380 0.00269
V2 0.00347 0.02101 0.03615
V3 0.00074 0.00033 -0.00659
V4 0.00084 -0.00420 0.02763
Fe1 0.00314 -0.00252 -0.00140
Fe2 -0.00232 -0.01832 0.02613
Fe3 -0.00132 0.00023 -0.00299
Fe4 0.00219 0.00230 -0.00856
Fe5 -0.00080 -0.00082 -0.00573
Fe6 -0.00320 -0.00082 -0.00163
Fe7 0.00152 0.00363 0.00728
Fe8 0.00137 -0.00005 -0.00454
Fe9 -0.00337 -0.00107 -0.00798
Fe10 0.00089 -0.00130 -0.00616
Te1 0.00008 -0.00315 0.01116
Te2 -0.00017 -0.00310 -0.01098
Te3 0.00023 0.00319 -0.01178
Te4 -0.00066 0.00179 0.01184

S4 moved by 0.00001 0.00107 -0.01496
S1 -0.00148 -0.00369 0.00503
S2 0.00055 0.00089 -0.01328
S3 -0.00313 0.00129 -0.00456
S4 0.00582 -0.00123 0.12203
S5 -0.00674 -0.00338 -0.00522
S6 0.00235 -0.00779 -0.01741
S7 -0.00811 0.00594 -0.00369
S8 -0.00557 -0.00413 -0.00735
S9 0.00198 -0.00012 0.00297
S10 -0.00112 -0.00305 -0.00966
S11 0.00398 0.00293 -0.00344
S12 -0.00181 0.00613 0.01600
S13 0.00558 -0.00527 -0.00463
S14 -0.00284 0.00874 -0.00847
S15 0.00707 0.00675 -0.00264
S16 0.00641 -0.00508 -0.00748
V1 0.00058 0.00331 0.00248
V2 -0.00247 -0.01050 -0.03985
V3 0.00055 0.00136 -0.00120
V4 0.00142 0.00532 -0.01193
Fe1 0.00187 -0.00051 0.00951
Fe2 -0.00317 0.01568 -0.02885
Fe3 0.00008 -0.00045 0.00610
Fe4 0.00051 -0.00232 0.00143
Fe5 0.00057 -0.00071 0.00344
Fe6 -0.00178 -0.00099 0.00670
Fe7 0.00142 -0.01041 -0.01145
Fe8 -0.00001 -0.00038 0.00470
Fe9 -0.00136 0.00323 -0.00037
Fe10 -0.00056 -0.00024 0.00365
Te1 0.00007 -0.00358 0.01138
Te2 -0.00017 -0.00177 -0.01241
Te3 0.00018 0.00140 -0.01333
Te4 -0.00067 0.00263 0.01177

S5 moved by 0.01500 0.00000 0.00004
S1 -0.00154 -0.00439 0.00510
S2 0.00118 -0.00407 -0.00402
S3 0.00386 0.00043 -0.00104
S4 0.00216 -0.00141 0.00184
S5 -0.08765 -0.00947 -0.00471
S6 0.00170 0.00083 0.00020
S7 -0.00189 0.00403 0.00068
S8 -0.00554 -0.00386 -0.00412
S9 0.00247 0.00180 0.00216
S10 -0.00162 0.00211 -0.00144
S11 0.00341 0.00305 -0.00103
S12 -0.00153 0.00394 0.00183
S13 0.01625 -0.00360 0.00107
S14 -0.00194 0.00145 0.00067
S15 0.00448 0.00606 0.00448
S16 0.00601 -0.00504 -0.00175
V1 -0.00077 0.00326 0.00257
V2 0.00051 0.00475 -0.00230
V3 0.00083 0.00140 -0.00493
V4 0.00123 0.00097 0.00819
Fe1 0.00551 -0.00139 0.00502
Fe2 -0.00278 -0.00196 -0.00100
Fe3 0.00265 0.00107 0.00030
Fe4 0.00130 -0.00023 -0.00371
Fe5 0.00007 -0.00153 -0.00088
Fe6 0.02563 0.00230 0.00771
Fe7 0.00124 -0.00309 -0.00267
Fe8 0.02833 0.00248 -0.00180
Fe9 -0.00240 0.00128 -0.00420
Fe10 -0.00064 0.00009 -0.00105
Te1 0.00007 -0.00338 0.01126
Te2 -0.00017 -0.00244 -0.01169
Te3 0.00021 0.00230 -0.01250
Te4 -0.00067 0.00225 0.01175

S5 moved by -0.01500 0.00000 -0.00004
S1 -0.00154 -0.00433 0.00507
S2 0.00118 -0.00407 -0.00409
S3 -0.01028 0.00106 0.00055
S4 0.00219 -0.00148 0.00178
S5 0.07446 0.00473 0.00320
S6 0.00187 0.00080 -0.00021
S7 -0.01434 0.00800 0.00124
S8 -0.00567 -0.00445 -0.00322
S9 0.00165 0.00190 0.00176
S10 -0.00162 0.00209 -0.00153
S11 0.00487 0.00330 0.00095
S12 -0.00146 0.00409 0.00185
S13 -0.00502 -0.00658 -0.00105
S14 -0.00189 0.00162 0.00094
S15 0.00942 0.00724 -0.00036
S16 0.00683 -0.00466 -0.00272
V1 0.00165 0.00389 0.00258
V2 0.00052 0.00476 -0.00223
V3 0.00039 0.00028 -0.00334
V4 0.00125 0.00093 0.00835
Fe1 -0.00048 -0.00162 0.00314
Fe2 -0.00273 -0.00180 -0.00101
Fe3 -0.00386 -0.00125 0.00282
Fe4 0.00135 0.00016 -0.00334
Fe5 -0.00030 0.00000 -0.00146
Fe6 -0.03079 -0.00539 -0.00387
Fe7 0.00124 -0.00327 -0.00265
Fe8 -0.02688 -0.00392 0.00376
Fe9 -0.00244 0.00083 -0.00429
Fe10 0.00096 -0.00155 -0.00146
Te1 0.00007 -0.00334 0.01128
Te2 -0.00017 -0.00244 -0.01170
Te3 0.00021 0.00231 -0.01258
Te4 -0.00066 0.00217 0.01186

S5 moved by 0.00000 0.01500 0.00002
S1 -0.00173 -0.00456 0.00445
S2 0.00118 -0.00406 -0.00407
S3 -0.00152 0.00098 -0.00998
S4 0.00219 -0.00145 0.00184
S5 -0.01369 -0.11868 -0.00243
S6 0.00184 0.00061 -0.00009
S7 -0.00704 0.00722 0.01110
S8 -0.00547 -0.00472 -0.00310
S9 0.00233 0.00265 0.00206
S10 -0.00162 0.00207 -0.00152
S11 0.00486 0.00688 0.01033
S12 -0.00146 0.00406 0.00191
S13 0.00317 0.03668 -0.00096
S14 -0.00185 0.00160 0.00093
S15 0.00644 0.01177 -0.00642
S16 0.00645 -0.00419 -0.00323
V1 0.00018 0.00011 0.00347
V2 0.00051 0.00476 -0.00225
V3 0.00121 0.00369 -0.00333
V4 0.00125 0.00093 0.00828
Fe1 0.00413 0.01278 -0.00716
Fe2 -0.00275 -0.00180 -0.00107
Fe3 0.00130 0.01481 0.01373
Fe4 0.00131 0.00019 -0.00368
Fe5 0.00024 0.00128 -0.00013
Fe6 -0.00154 0.01682 0.01857
Fe7 0.00125 -0.00324 -0.00269
Fe8 0.00163 0.01729 -0.01733
Fe9 -0.00236 0.00074 -0.00433
Fe10 0.00010 -0.00389 -0.00169
Te1 0.00007 -0.00348 0.01120
Te2 -0.00018 -0.00239 -0.01167
Te3 0.00022 0.00228 -0.01257
Te4 -0.00066 0.00227 0.01184

S5 moved by 0.00000 -0.01500 -0.00002
S1 -0.00135 -0.00415 0.00555
S2 0.00118 -0.00408 -0.00405
S3 -0.00473 0.00040 0.00982
S4 0.00216 -0.00143 0.00178
S5 0.00035 0.11050 0.00068
S6 0.00173 0.00101 0.00007
S7 -0.00911 0.00484 -0.00917
S8 -0.00573 -0.00360 -0.00426
S9 0.00180 0.00107 0.00176
S10 -0.00162 0.00212 -0.00148
S11 0.00368 -0.00092 -0.01002
S12 -0.00152 0.00398 0.00177
S13 0.00741 -0.04673 0.00081
S14 -0.00197 0.00146 0.00068
S15 0.00768 0.00159 0.01069
S16 0.00638 -0.00551 -0.00127
V1 0.00074 0.00705 0.00169
V2 0.00052 0.00475 -0.00227
V3 0.00014 -0.00205 -0.00406
V4 0.00124 0.00096 0.00827
Fe1 0.00097 -0.01486 0.01441
Fe2 -0.00277 -0.00196 -0.00095
Fe3 -0.00246 -0.01412 -0.00974
Fe4 0.00133 -0.00025 -0.00338
Fe5 -0.00048 -0.00280 -0.00213
Fe6 -0.00364 -0.01877 -0.01441
Fe7 0.00123 -0.00313 -0.00264
Fe8 -0.00034 -0.01779 0.01793
Fe9 -0.00248 0.00136 -0.00416
Fe10 0.00022 0.00231 -0.00081
Te1 0.00008 -0.00324 0.01135
Te2 -0.00016 -0.00248 -0.01172
Te3 0.00020 0.00233 -0.01252
Te4 -0.00066 0.00213 0.01180

S5 moved by -0.00001 -0.00107 0.01496
S1 -0.00158 -0.00442 0.00621
S2 0.00112 -0.00349 -0.00378
S3 -0.00309 -0.01048 0.01705
S4 0.00213 -0.00097 0.00621
S5 -0.00933 0.00368 -0.11240
S6 0.00196 0.00055 0.00460
S7 -0.00846 0.01635 0.01695
S8 -0.00543 -0.00477 0.00114
S9 0.00199 0.00253 0.00196
S10 -0.00156 0.00038 -0.00192
S11 0.00320 0.01339 0.00504
S12 -0.00140 0.00372 0.00527
S13 0.00597 -0.00860 -0.01764
S14 -0.00175 0.00112 0.00572
S15 0.00928 -0.00252 0.00988
S16 0.00666 -0.00400 0.00252
V1 0.00021 0.00451 0.00047
V2 0.00036 0.00441 -0.00245
V3 0.00039 -0.00003 -0.01069
V4 0.00130 0.00158 0.00525
Fe1 0.00209 -0.00958 0.01876
Fe2 -0.00217 -0.00081 -0.00654
Fe3 -0.00075 0.00627 0.01511
Fe4 0.00194 0.00019 -0.00806
Fe5 -0.00083 -0.00038 -0.00576
Fe6 0.00442 0.01274 0.03670
Fe7 0.00065 -0.00320 -0.00664
Fe8 -0.00484 -0.01662 0.03263
Fe9 -0.00304 0.00132 -0.00915
Fe10 0.00113 -0.00156 -0.00628
Te1 0.00008 -0.00296 0.01155
Te2 -0.00016 -0.00266 -0.01163
Te3 0.00021 0.00261 -0.01233
Te4 -0.00067 0.00173 0.01225

S5 moved by 0.00001 0.00107 -0.01496
S1 -0.00150 -0.00433 0.00398
S2 0.00124 -0.00466 -0.00433
S3 -0.00333 0.01194 -0.01777
S4 0.00222 -0.00192 -0.00260
S5 -0.00312 -0.00978 0.11103
S6 0.00162 0.00109 -0.00461
S7 -0.00779 -0.00411 -0.01488
S8 -0.00576 -0.00355 -0.00845
S9 0.00211 0.00115 0.00194
S10 -0.00167 0.00382 -0.00105
S11 0.00498 -0.00724 -0.00543
S12 -0.00159 0.00432 -0.00159
S13 0.00533 -0.00162 0.01763
S14 -0.00207 0.00196 -0.00410
S15 0.00477 0.01563 -0.00561
S16 0.00617 -0.00568 -0.00701
V1 0.00068 0.00270 0.00474
V2 0.00068 0.00511 -0.00209
V3 0.00079 0.00162 0.00229
V4 0.00119 0.00032 0.01130
Fe1 0.00290 0.00738 -0.01115
Fe2 -0.00334 -0.00295 0.00452
Fe3 -0.00056 -0.00600 -0.01164
Fe4 0.00071 -0.00025 0.00101
Fe5 0.00061 -0.00119 0.00337
Fe6 -0.00983 -0.01545 -0.03162
Fe7 0.00183 -0.00317 0.00131
Fe8 0.00587 0.01531 -0.03149
Fe9 -0.00180 0.00078 0.00066
Fe10 -0.00081 0.00006 0.00378
Te1 0.00007 -0.00375 0.01099
Te2 -0.00017 -0.00222 -0.01175
Te3 0.00021 0.00200 -0.01274
Te4 -0.00066 0.00267 0.01136

S6 moved by 0.01500 0.00000 0.00004
S1 -0.00154 -0.00436 0.00507
S2 0.00115 -0.00399 -0.00391
S3 -0.00320 0.00073 -0.00011
S4 0.00798 -0.00090 0.00141
S5 -0.00681 -0.00330 -0.00067
S6 -0.06459 0.00149 -0.00369
S7 -0.00857 0.00572 0.00156
S8 -0.00928 -0.00490 -0.00083
S9 0.00206 0.00186 0.00199
S10 -0.00130 0.00219 -0.00146
S11 0.00420 0.00308 0.00007
S12 -0.00285 0.00503 0.00028
S13 0.00550 -0.00523 -0.00009
S14 0.00880 0.00294 0.00249
S15 0.00706 0.00705 0.00159
S16 0.01115 -0.00712 -0.00314
V1 0.00046 0.00356 0.00257
V2 -0.00043 0.00450 -0.00203
V3 0.00064 0.00084 -0.00397
V4 0.00138 0.00098 0.00707
Fe1 0.00251 -0.00145 0.00400
Fe2 -0.00229 -0.00205 -0.00078
Fe3 -0.00059 0.00016 0.00159
Fe4 0.02654 0.00447 -0.00954
Fe5 0.00003 -0.00204 -0.00112
Fe6 -0.00249 -0.00097 0.00255
Fe7 0.02657 -0.00933 0.00632
Fe8 0.00067 -0.00044 -0.00005
Fe9 -0.00157 0.00212 -0.00503
Fe10 -0.00064 0.00068 -0.00092
Te1 0.00007 -0.00335 0.01129
Te2 -0.00017 -0.00243 -0.01173
Te3 0.00021 0.00228 -0.01260
Te4 -0.00066 0.00220 0.01183

S6 moved by -0.01500 0.00000 -0.00004
S1 -0.00154 -0.00435 0.00500
S2 0.00122 -0.00416 -0.00428
S3 -0.00316 0.00076 -0.00021
S4 -0.00355 -0.00203 0.00236
S5 -0.00664 -0.00341 -0.00104
S6 0.06763 0.00019 0.00355
S7 -0.00774 0.00635 0.00028
S8 -0.00178 -0.00343 -0.00635
S9 0.00206 0.00185 0.00190
S10 -0.00193 0.00200 -0.00153
S11 0.00422 0.00300 0.00008
S12 0.00005 0.00330 0.00345
S13 0.00555 -0.00500 0.00006
S14 -0.01272 0.00017 -0.00084
S15 0.00701 0.00633 0.00261
S16 0.00168 -0.00257 -0.00146
V1 0.00045 0.00355 0.00262
V2 0.00147 0.00505 -0.00247
V3 0.00065 0.00088 -0.00381
V4 0.00116 0.00087 0.00982
Fe1 0.00250 -0.00157 0.00413
Fe2 -0.00321 -0.00188 -0.00139
Fe3 -0.00065 -0.00037 0.00154
Fe4 -0.02388 -0.00337 0.00059
Fe5 -0.00027 0.00046 -0.00112
Fe6 -0.00249 -0.00084 0.00254
Fe7 -0.02389 0.00159 -0.01012
Fe8 0.00069 -0.00001 0.00022
Fe9 -0.00335 0.00014 -0.00340
Fe10 0.00097 -0.00223 -0.00159
Te1 0.00007 -0.00338 0.01126
Te2 -0.00017 -0.00244 -0.01166
Te3 0.00021 0.00232 -0.01248
Te4 -0.00066 0.00222 0.01178

S6 moved by 0.00000 0.01500 0.00002
S1 -0.00153 -0.00431 0.00503
S2 0.00132 -0.00440 -0.00364
S3 -0.00318 0.00076 -0.00044
S4 0.00081 -0.00367 0.01024
S5 -0.00670 -0.00355 -0.00112
S6 0.00231 -0.09018 0.01903
S7 -0.00813 0.00636 -0.00033
S8 -0.00675 0.00033 -0.01057
S9 0.00206 0.00174 0.00199
S10 -0.00183 0.00282 -0.00168
S11 0.00420 0.00303 -0.00016
S12 -0.00239 0.00788 -0.00681
S13 0.00559 -0.00505 -0.00024
S14 -0.00158 0.04861 -0.00366
S15 0.00721 0.00609 0.00231
S16 0.00853 -0.00557 0.00603
V1 0.00046 0.00354 0.00259
V2 0.00080 0.00133 -0.00350
V3 0.00064 0.00088 -0.00375
V4 0.00088 0.00413 0.00976
Fe1 0.00247 -0.00145 0.00445
Fe2 -0.00388 0.00829 0.00865
Fe3 -0.00053 -0.00040 0.00181
Fe4 0.00509 0.01021 -0.02209
Fe5 0.00033 0.00089 0.00037
Fe6 -0.00245 -0.00089 0.00283
Fe7 -0.00177 0.00736 -0.02050
Fe8 0.00061 0.00000 0.00022
Fe9 -0.00202 0.01050 0.00586
Fe10 0.00000 -0.00395 -0.00146
Te1 0.00008 -0.00332 0.01126
Te2 -0.00017 -0.00250 -0.01168
Te3 0.00022 0.00231 -0.01262
Te4 -0.00067 0.00219 0.01183

S6 moved by 0.00000 -0.01500 -0.00002
S1 -0.00154 -0.00439 0.00505
S2 0.00105 -0.00372 -0.00440
S3 -0.00318 0.00073 0.00014
S4 0.00342 0.00062 -0.00675
S5 -0.00673 -0.00315 -0.00057
S6 0.00104 0.09159 -0.01907
S7 -0.00817 0.00573 0.00227
S8 -0.00443 -0.00842 0.00320
S9 0.00206 0.00197 0.00192
S10 -0.00142 0.00139 -0.00126
S11 0.00423 0.00306 0.00032
S12 -0.00079 -0.00016 0.01031
S13 0.00546 -0.00517 0.00021
S14 -0.00174 -0.04576 0.00539
S15 0.00684 0.00735 0.00191
S16 0.00395 -0.00400 -0.01062
V1 0.00046 0.00356 0.00258
V2 0.00023 0.00818 -0.00099
V3 0.00065 0.00082 -0.00405
V4 0.00152 -0.00221 0.00633
Fe1 0.00253 -0.00157 0.00365
Fe2 -0.00175 -0.01065 -0.00972
Fe3 -0.00071 0.00020 0.00130
Fe4 -0.00226 -0.01017 0.01450
Fe5 -0.00056 -0.00256 -0.00271
Fe6 -0.00253 -0.00092 0.00224
Fe7 0.00468 -0.01366 0.01626
Fe8 0.00075 -0.00046 -0.00005
Fe9 -0.00281 -0.00952 -0.01523
Fe10 0.00034 0.00256 -0.00106
Te1 0.00007 -0.00340 0.01128
Te2 -0.00017 -0.00238 -0.01171
Te3 0.00020 0.00229 -0.01248
Te4 -0.00065 0.00223 0.01180

S6 moved by -0.00001 -0.00107 0.01496
S1 -0.00160 -0.00497 0.00527
S2 0.00110 -0.00405 -0.00331
S3 -0.00325 0.00022 0.00438
S4 0.00223 0.00956 0.01951
S5 -0.00653 -0.00342 0.00376
S6 -0.00203 0.02633 -0.11535
S7 -0.00767 0.00706 0.00549
S8 -0.00276 -0.01335 0.00352
S9 0.00215 0.00368 0.00146
S10 -0.00174 0.00120 -0.00132
S11 0.00443 0.00321 0.00380
S12 -0.00257 -0.00729 0.00870
S13 0.00563 -0.00486 0.00499
S14 -0.00222 -0.00710 -0.01956
S15 0.00723 0.00574 0.00725
S16 0.00665 0.00589 0.01571
V1 0.00032 0.00386 0.00233
V2 0.00040 0.00444 -0.00441
V3 0.00074 0.00025 -0.00680
V4 0.00103 0.00141 0.00312
Fe1 0.00317 -0.00258 -0.00151
Fe2 -0.00327 0.00566 0.01444
Fe3 -0.00141 0.00008 -0.00355
Fe4 -0.00489 -0.01474 0.02651
Fe5 -0.00094 0.00028 -0.00529
Fe6 -0.00326 -0.00077 -0.00185
Fe7 0.00947 -0.02002 0.03331
Fe8 0.00138 0.00005 -0.00463
Fe9 -0.00245 0.00798 0.01084
Fe10 0.00123 -0.00242 -0.00661
Te1 0.00007 -0.00314 0.01137
Te2 -0.00016 -0.00275 -0.01146
Te3 0.00022 0.00270 -0.01222
Te4 -0.00068 0.00187 0.01212

S6 moved by 0.00001 0.00107 -0.01496
S1 -0.00147 -0.00374 0.00479
S2 0.00129 -0.00419 -0.00509
S3 -0.00311 0.00126 -0.00471
S4 0.00246 -0.01264 -0.01556
S5 -0.00692 -0.00328 -0.00549
S6 0.00449 -0.02483 0.11473
S7 -0.00864 0.00500 -0.00363
S8 -0.00853 0.00540 -0.01099
S9 0.00198 0.00003 0.00240
S10 -0.00144 0.00295 -0.00172
S11 0.00400 0.00286 -0.00367
S12 0.00046 0.01620 -0.00378
S13 0.00541 -0.00538 -0.00506
S14 -0.00207 0.01053 0.02153
S15 0.00682 0.00768 -0.00309
S16 0.00602 -0.01578 -0.02064
V1 0.00059 0.00325 0.00287
V2 0.00066 0.00535 -0.00007
V3 0.00056 0.00147 -0.00096
V4 0.00179 0.00023 0.01500
Fe1 0.00183 -0.00044 0.00966
Fe2 -0.00215 -0.00902 -0.01622
Fe3 0.00018 -0.00028 0.00672
Fe4 0.00787 0.01548 -0.03454
Fe5 0.00070 -0.00189 0.00305
Fe6 -0.00172 -0.00104 0.00695
Fe7 -0.00700 0.01193 -0.03922
Fe8 -0.00002 -0.00052 0.00483
Fe9 -0.00257 -0.00634 -0.02004
Fe10 -0.00091 0.00096 0.00413
Te1 0.00007 -0.00359 0.01118
Te2 -0.00018 -0.00208 -0.01196
Te3 0.00021 0.00188 -0.01286
Te4 -0.00064 0.00254 0.01147

S7 moved by 0.01500 0.00000 0.00004
S1 -0.00155 -0.00435 0.00512
S2 0.00118 -0.00408 -0.00403
S3 -0.00312 0.00067 -0.00012
S4 0.00213 -0.00133 0.00180
S5 -0.00050 -0.00229 -0.00109
S6 0.00137 0.00083 0.00051
S7 -0.08789 0.01249 0.00030
S8 0.00096 -0.00264 -0.00381
S9 0.00205 0.00181 0.00203
S10 -0.00163 0.00213 -0.00145
S11 0.00391 0.00320 -0.00025
S12 -0.00156 0.00383 0.00173
S13 0.00423 -0.00498 -0.00132
S14 -0.00190 0.00128 0.00033
S15 0.01776 0.00481 0.00234
S16 0.00468 -0.00428 -0.00026
V1 0.00048 0.00357 0.00260
V2 0.00053 0.00477 -0.00230
V3 0.00062 0.00087 -0.00429
V4 0.00122 0.00094 0.00816
Fe1 0.00261 -0.00122 0.00361
Fe2 -0.00286 -0.00212 -0.00087
Fe3 0.02701 -0.00339 0.00448
Fe4 0.00034 -0.00055 -0.00346
Fe5 0.00297 -0.00117 -0.00226
Fe6 -0.00322 -0.00122 0.00265
Fe7 0.00124 -0.00293 -0.00260
Fe8 0.00396 -0.00073 0.00141
Fe9 -0.00233 0.00162 -0.00383
Fe10 0.02787 -0.00427 -0.00393
Te1 0.00007 -0.00337 0.01125
Te2 -0.00017 -0.00245 -0.01168
Te3 0.00021 0.00231 -0.01253
Te4 -0.00066 0.00223 0.01177

S7 moved by -0.01500 0.00000 -0.00004
S1 -0.00152 -0.00435 0.00495
S2 0.00118 -0.00406 -0.00409
S3 -0.00324 0.00082 -0.00017
S4 0.00222 -0.00155 0.00182
S5 -0.01295 -0.00440 -0.00066
S6 0.00219 0.00080 -0.00049
S7 0.07184 -0.00248 0.00156
S8 -0.01214 -0.00561 -0.00351
S9 0.00207 0.00190 0.00186
S10 -0.00161 0.00207 -0.00153
S11 0.00450 0.00290 0.00036
S12 -0.00143 0.00420 0.00194
S13 0.00667 -0.00524 0.00131
S14 -0.00193 0.00178 0.00126
S15 -0.00360 0.00837 0.00189
S16 0.00795 -0.00535 -0.00422
V1 0.00043 0.00354 0.00257
V2 0.00051 0.00474 -0.00223
V3 0.00067 0.00083 -0.00351
V4 0.00126 0.00095 0.00839
Fe1 0.00240 -0.00176 0.00450
Fe2 -0.00266 -0.00165 -0.00114
Fe3 -0.02827 0.00429 -0.00312
Fe4 0.00231 0.00040 -0.00358
Fe5 -0.00317 -0.00037 -0.00003
Fe6 -0.00177 -0.00066 0.00243
Fe7 0.00124 -0.00342 -0.00273
Fe8 -0.00255 0.00029 -0.00123
Fe9 -0.00250 0.00053 -0.00467
Fe10 -0.02753 0.00380 0.00317
Te1 0.00007 -0.00335 0.01130
Te2 -0.00017 -0.00243 -0.01170
Te3 0.00021 0.00230 -0.01256
Te4 -0.00066 0.00219 0.01185

S7 moved by 0.00000 0.01500 0.00002
S1 -0.00152 -0.00425 0.00516
S2 0.00118 -0.00409 -0.00405
S3 -0.00336 0.00007 0.00037
S4 0.00216 -0.00130 0.00193
S5 -0.00864 -0.00215 0.00948
S6 0.00147 0.00112 0.00104
S7 -0.00063 -0.10933 0.00126
S8 -0.00603 -0.00293 -0.01372
S9 0.00202 0.00165 0.00198
S10 -0.00163 0.00213 -0.00148
S11 0.00422 0.00389 -0.00100
S12 -0.00155 0.00383 0.00171
S13 0.00568 -0.00026 -0.00942
S14 -0.00207 0.00079 -0.00014
S15 0.00869 0.04780 0.00185
S16 0.00687 0.00089 0.00685
V1 0.00049 0.00374 0.00241
V2 0.00052 0.00475 -0.00231
V3 0.00059 0.00061 -0.00438
V4 0.00123 0.00097 0.00824
Fe1 0.00219 0.00089 0.00514
Fe2 -0.00288 -0.00232 -0.00076
Fe3 -0.00180 0.01770 -0.01660
Fe4 0.00135 -0.00317 -0.00298
Fe5 -0.00187 0.01394 -0.01251
Fe6 -0.00235 -0.00417 0.00257
Fe7 0.00124 -0.00261 -0.00278
Fe8 -0.00106 0.01372 0.01180
Fe9 -0.00280 0.00322 -0.00515
Fe10 -0.00114 0.01614 0.01661
Te1 0.00007 -0.00333 0.01130
Te2 -0.00017 -0.00245 -0.01170
Te3 0.00021 0.00230 -0.01255
Te4 -0.00066 0.00218 0.01184

S7 moved by 0.00000 -0.01500 -0.00002
S1 -0.00155 -0.00446 0.00491
S2 0.00118 -0.00405 -0.00407
S3 -0.00299 0.00141 -0.00071
S4 0.00220 -0.00160 0.00169
S5 -0.00460 -0.00452 -0.01123
S6 0.00211 0.00050 -0.00108
S7 -0.01570 0.12306 0.00058
S8 -0.00506 -0.00536 0.00642
S9 0.00210 0.00206 0.00191
S10 -0.00161 0.00207 -0.00151
S11 0.00420 0.00219 0.00116
S12 -0.00143 0.00423 0.00197
S13 0.00547 -0.00993 0.00943
S14 -0.00175 0.00228 0.00179
S15 0.00499 -0.03446 0.00237
S16 0.00604 -0.01059 -0.01134
V1 0.00042 0.00336 0.00277
V2 0.00051 0.00476 -0.00222
V3 0.00070 0.00110 -0.00343
V4 0.00126 0.00093 0.00832
Fe1 0.00282 -0.00399 0.00297
Fe2 -0.00263 -0.00143 -0.00126
Fe3 0.00046 -0.01781 0.01919
Fe4 0.00130 0.00316 -0.00404
Fe5 0.00170 -0.01651 0.01105
Fe6 -0.00265 0.00244 0.00254
Fe7 0.00124 -0.00376 -0.00256
Fe8 0.00248 -0.01512 -0.01250
Fe9 -0.00203 -0.00116 -0.00333
Fe10 0.00138 -0.01753 -0.01861
Te1 0.00007 -0.00340 0.01125
Te2 -0.00017 -0.00243 -0.01169
Te3 0.00021 0.00231 -0.01253
Te4 -0.00066 0.00223 0.01178

S7 moved by -0.00001 -0.00107 0.01496
S1 -0.00163 -0.00496 0.00537
S2 0.00111 -0.00345 -0.00381
S3 -0.00335 -0.00022 0.00416
S4 0.00220 -0.00099 0.00645
S5 -0.00690 0.00661 0.01495
S6 0.00242 -0.00052 0.00439
S7 -0.00848 0.01439 -0.10974
S8 -0.00605 -0.01436 0.01399
S9 0.00210 0.00362 0.00171
S10 -0.00155 0.00028 -0.00194
S11 0.00427 0.00411 0.00364
S12 -0.00127 0.00389 0.00568
S13 0.00375 -0.01485 0.00830
S14 -0.00145 0.00180 0.00620
S15 0.00730 0.00405 -0.01550
S16 0.00779 0.00351 0.00412
V1 0.00040 0.00356 0.00214
V2 0.00035 0.00440 -0.00248
V3 0.00067 0.00054 -0.00735
V4 0.00134 0.00154 0.00525
Fe1 0.00304 -0.00189 -0.00183
Fe2 -0.00207 -0.00046 -0.00698
Fe3 0.00544 -0.01505 0.03371
Fe4 0.00214 0.00107 -0.00890
Fe5 0.00009 -0.00931 0.01407
Fe6 -0.00346 -0.00149 -0.00160
Fe7 0.00066 -0.00351 -0.00695
Fe8 0.00056 0.00542 0.01394
Fe9 -0.00271 0.00045 -0.00919
Fe10 -0.00614 0.01311 0.02863
Te1 0.00007 -0.00322 0.01132
Te2 -0.00017 -0.00264 -0.01153
Te3 0.00022 0.00265 -0.01224
Te4 -0.00067 0.00192 0.01202

S7 moved by 0.00001 0.00107 -0.01496
S1 -0.00144 -0.00375 0.00470
S2 0.00125 -0.00470 -0.00431
S3 -0.00301 0.00171 -0.00444
S4 0.00215 -0.00189 -0.00283
S5 -0.00652 -0.01340 -0.01685
S6 0.00112 0.00213 -0.00439
S7 -0.00683 -0.00305 0.11174
S8 -0.00509 0.00596 -0.02118
S9 0.00202 0.00009 0.00219
S10 -0.00168 0.00392 -0.00104
S11 0.00414 0.00199 -0.00351
S12 -0.00171 0.00416 -0.00200
S13 0.00713 0.00491 -0.00854
S14 -0.00236 0.00123 -0.00462
S15 0.00684 0.00924 0.01979
S16 0.00487 -0.01292 -0.00847
V1 0.00052 0.00356 0.00305
V2 0.00069 0.00511 -0.00206
V3 0.00062 0.00116 -0.00042
V4 0.00115 0.00036 0.01131
Fe1 0.00198 -0.00104 0.00998
Fe2 -0.00345 -0.00330 0.00498
Fe3 -0.00707 0.01574 -0.03138
Fe4 0.00050 -0.00121 0.00188
Fe5 -0.00035 0.00697 -0.01577
Fe6 -0.00153 -0.00039 0.00664
Fe7 0.00182 -0.00284 0.00161
Fe8 0.00078 -0.00635 -0.01419
Fe9 -0.00211 0.00176 0.00059
Fe10 0.00615 -0.01386 -0.03054
Te1 0.00007 -0.00351 0.01121
Te2 -0.00017 -0.00224 -0.01184
Te3 0.00020 0.00196 -0.01282
Te4 -0.00066 0.00250 0.01158

S8 moved by 0.01500 0.00000 0.00004
S1 -0.00153 -0.00436 0.00506
S2 0.00120 -0.00406 -0.00392
S3 -0.00319 0.00073 -0.00006
S4 0.00174 -0.00107 0.00183
S5 -0.00667 -0.00322 -0.00065
S6 -0.00205 -0.00034 0.00270
S7 -0.00162 0.00552 0.00044
S8 -0.08616 -0.01008 -0.00802
S9 0.00206 0.00186 0.00196
S10 -0.00166 0.00213 -0.00140
S11 0.00422 0.00306 0.00004
S12 -0.00155 0.00307 0.00152
S13 0.00523 -0.00506 -0.00009
S14 0.00300 -0.00135 -0.00048
S15 0.00617 0.00643 0.00133
S16 0.01738 -0.00170 -0.00082
V1 0.00045 0.00357 0.00258
V2 0.00051 0.00485 -0.00242
V3 0.00064 0.00082 -0.00398
V4 0.00105 0.00091 0.00756
Fe1 0.00252 -0.00143 0.00391
Fe2 -0.00314 -0.00321 0.00002
Fe3 -0.00150 -0.00009 0.00137
Fe4 0.03063 0.00277 -0.00432
Fe5 0.02815 0.00390 0.00276
Fe6 -0.00253 -0.00102 0.00257
Fe7 0.00204 -0.00163 -0.00242
Fe8 0.00084 -0.00033 -0.00039
Fe9 0.00102 0.00215 -0.00501
Fe10 0.00330 -0.00151 -0.00052
Te1 0.00007 -0.00335 0.01127
Te2 -0.00017 -0.00245 -0.01168
Te3 0.00021 0.00230 -0.01254
Te4 -0.00067 0.00220 0.01182

S8 moved by -0.01500 0.00000 -0.00004
S1 -0.00154 -0.00435 0.00501
S2 0.00117 -0.00409 -0.00422
S3 -0.00317 0.00075 -0.00025
S4 0.00263 -0.00184 0.00179
S5 -0.00679 -0.00348 -0.00102
S6 0.00544 0.00200 -0.00289
S7 -0.01472 0.00653 0.00138
S8 0.07461 0.00388 0.00089
S9 0.00206 0.00185 0.00193
S10 -0.00158 0.00207 -0.00158
S11 0.00421 0.00302 0.00011
S12 -0.00137 0.00505 0.00225
S13 0.00581 -0.00518 0.00004
S14 -0.00677 0.00467 0.00223
S15 0.00781 0.00701 0.00287
S16 -0.00447 -0.00796 -0.00372
V1 0.00046 0.00354 0.00260
V2 0.00052 0.00468 -0.00210
V3 0.00065 0.00089 -0.00381
V4 0.00146 0.00097 0.00910
Fe1 0.00249 -0.00157 0.00420
Fe2 -0.00232 -0.00061 -0.00209
Fe3 0.00027 -0.00005 0.00175
Fe4 -0.02753 -0.00388 -0.00105
Fe5 -0.02843 -0.00674 -0.00679
Fe6 -0.00245 -0.00080 0.00251
Fe7 0.00039 -0.00485 -0.00306
Fe8 0.00052 -0.00016 0.00053
Fe9 -0.00585 -0.00010 -0.00347
Fe10 -0.00294 0.00005 -0.00196
Te1 0.00007 -0.00337 0.01128
Te2 -0.00017 -0.00242 -0.01171
Te3 0.00021 0.00230 -0.01254
Te4 -0.00066 0.00221 0.01180

S8 moved by 0.00000 0.01500 0.00002
S1 -0.00153 -0.00438 0.00502
S2 0.00120 -0.00398 -0.00412
S3 -0.00314 0.00082 -0.00014
S4 0.00226 -0.00241 0.00172
S5 -0.00641 -0.00392 -0.00152
S6 0.00111 0.00515 -0.00908
S7 -0.00654 0.00723 -0.00918
S8 -0.01256 -0.12070 -0.00485
S9 0.00207 0.00191 0.00188
S10 -0.00157 0.00196 -0.00168
S11 0.00423 0.00288 0.00021
S12 -0.00139 0.00519 0.00224
S13 0.00562 -0.00425 0.00099
S14 -0.00062 0.00046 0.01068
S15 0.00683 0.01194 0.01164
S16 0.00366 0.03675 -0.00241
V1 0.00043 0.00358 0.00262
V2 0.00047 0.00454 -0.00206
V3 0.00066 0.00084 -0.00388
V4 0.00128 0.00109 0.00856
Fe1 0.00252 -0.00188 0.00406
Fe2 -0.00261 0.00056 -0.00171
Fe3 -0.00072 -0.00350 0.00190
Fe4 0.00189 0.01737 -0.02034
Fe5 0.00119 0.01655 0.01652
Fe6 -0.00249 -0.00062 0.00248
Fe7 0.00167 -0.00471 -0.00215
Fe8 0.00104 0.00218 -0.00086
Fe9 -0.00013 0.01589 0.00829
Fe10 0.00215 0.01476 -0.01374
Te1 0.00007 -0.00337 0.01127
Te2 -0.00017 -0.00246 -0.01165
Te3 0.00021 0.00234 -0.01249
Te4 -0.00066 0.00220 0.01181

S8 moved by 0.00000 -0.01500 -0.00002
S1 -0.00154 -0.00433 0.00505
S2 0.00116 -0.00416 -0.00401
S3 -0.00322 0.00067 -0.00017
S4 0.00211 -0.00050 0.00191
S5 -0.00700 -0.00280 -0.00022
S6 0.00253 -0.00361 0.00905
S7 -0.00956 0.00480 0.01098
S8 0.00128 0.11080 -0.00251
S9 0.00205 0.00181 0.00201
S10 -0.00166 0.00224 -0.00131
S11 0.00420 0.00319 -0.00004
S12 -0.00156 0.00290 0.00146
S13 0.00544 -0.00596 -0.00098
S14 -0.00308 0.00246 -0.00899
S15 0.00733 0.00142 -0.00736
S16 0.00871 -0.04641 -0.00211
V1 0.00048 0.00352 0.00256
V2 0.00056 0.00497 -0.00245
V3 0.00064 0.00087 -0.00389
V4 0.00121 0.00081 0.00803
Fe1 0.00248 -0.00116 0.00405
Fe2 -0.00291 -0.00424 -0.00033
Fe3 -0.00052 0.00323 0.00120
Fe4 0.00071 -0.01754 0.01381
Fe5 -0.00153 -0.01824 -0.01934
Fe6 -0.00249 -0.00117 0.00258
Fe7 0.00082 -0.00170 -0.00317
Fe8 0.00032 -0.00256 0.00103
Fe9 -0.00462 -0.01278 -0.01596
Fe10 -0.00175 -0.01525 0.01038
Te1 0.00007 -0.00336 0.01128
Te2 -0.00017 -0.00242 -0.01173
Te3 0.00021 0.00227 -0.01259
Te4 -0.00066 0.00221 0.01181

S8 moved by -0.00001 -0.00107 0.01496
S1 -0.00161 -0.00500 0.00535
S2 0.00110 -0.00335 -0.00381
S3 -0.00334 0.00012 0.00448
S4 0.00234 -0.00124 0.00549
S5 -0.00721 -0.00274 0.00406
S6 0.00459 -0.00652 0.00746
S7 -0.00845 -0.00409 0.01840
S8 -0.00888 0.00345 -0.11453
S9 0.00214 0.00368 0.00148
S10 -0.00153 0.00011 -0.00196
S11 0.00435 0.00338 0.00359
S12 -0.00119 0.00440 0.00637
S13 0.00531 -0.00613 0.00482
S14 -0.00165 0.01053 0.01918
S15 0.00577 0.01596 0.00888
S16 0.00621 -0.00897 -0.02120
V1 0.00032 0.00388 0.00232
V2 0.00030 0.00457 -0.00231
V3 0.00069 0.00027 -0.00725
V4 0.00138 0.00133 0.00492
Fe1 0.00316 -0.00237 -0.00184
Fe2 -0.00166 0.00193 -0.00752
Fe3 -0.00156 0.00116 -0.00348
Fe4 -0.00284 -0.01617 0.02830
Fe5 0.00624 0.01154 0.02787
Fe6 -0.00320 -0.00098 -0.00142
Fe7 0.00047 -0.00618 -0.00557
Fe8 0.00132 -0.00075 -0.00493
Fe9 -0.00178 0.00685 0.00914
Fe10 -0.00022 -0.00739 0.01408
Te1 0.00007 -0.00317 0.01141
Te2 -0.00017 -0.00261 -0.01159
Te3 0.00022 0.00264 -0.01230
Te4 -0.00067 0.00185 0.01212

S8 moved by 0.00001 0.00107 -0.01496
S1 -0.00147 -0.00371 0.00473
S2 0.00127 -0.00480 -0.00431
S3 -0.00303 0.00135 -0.00479
S4 0.00202 -0.00165 -0.00190
S5 -0.00624 -0.00397 -0.00570
S6 -0.00099 0.00785 -0.00738
S7 -0.00784 0.01621 -0.01678
S8 -0.00165 -0.01094 0.10735
S9 0.00199 0.00003 0.00241
S10 -0.00171 0.00409 -0.00102
S11 0.00407 0.00272 -0.00345
S12 -0.00178 0.00366 -0.00268
S13 0.00572 -0.00414 -0.00487
S14 -0.00212 -0.00735 -0.01726
S15 0.00811 -0.00279 -0.00495
S16 0.00659 -0.00071 0.01661
V1 0.00058 0.00323 0.00287
V2 0.00073 0.00495 -0.00223
V3 0.00060 0.00143 -0.00058
V4 0.00110 0.00057 0.01165
Fe1 0.00185 -0.00063 0.00996
Fe2 -0.00384 -0.00567 0.00551
Fe3 0.00033 -0.00129 0.00656
Fe4 0.00531 0.01517 -0.03448
Fe5 -0.00682 -0.01398 -0.03080
Fe6 -0.00178 -0.00085 0.00654
Fe7 0.00202 -0.00021 0.00025
Fe8 0.00005 0.00019 0.00510
Fe9 -0.00309 -0.00423 -0.01722
Fe10 0.00055 0.00677 -0.01720
Te1 0.00007 -0.00356 0.01112
Te2 -0.00017 -0.00227 -0.01178
Te3 0.00020 0.00197 -0.01277
Te4 -0.00066 0.00257 0.01148

S9 moved by 0.01500 0.00000 0.00004
S1 -0.00043 -0.00432 0.00488
S2 0.00112 -0.00406 -0.00404
S3 -0.00280 -0.00003 -0.00065
S4 0.00217 -0.00143 0.00186
S5 -0.00630 -0.00309 -0.00090
S6 0.00179 0.00081 0.00005
S7 -0.00816 0.00600 0.00094
S8 -0.00561 -0.00415 -0.00364
S9 -0.09574 0.00415 -0.00040
S10 -0.00161 0.00210 -0.00143
S11 0.01121 0.00276 -0.00024
S12 -0.00149 0.00402 0.00189
S13 0.00493 -0.00494 0.00032
S14 -0.00191 0.00153 0.00086
S15 0.00701 0.00672 0.00220
S16 0.00640 -0.00486 -0.00218
V1 0.07573 0.00164 0.00538
V2 0.00052 0.00474 -0.00228
V3 0.01488 0.00048 -0.00400
V4 0.00125 0.00095 0.00823
Fe1 0.00314 -0.00120 0.00465
Fe2 -0.00277 -0.00187 -0.00106
Fe3 -0.00062 -0.00002 0.00150
Fe4 0.00133 -0.00003 -0.00358
Fe5 -0.00013 -0.00079 -0.00119
Fe6 -0.00215 -0.00065 0.00220
Fe7 0.00124 -0.00318 -0.00272
Fe8 0.00065 -0.00030 0.00009
Fe9 -0.00242 0.00106 -0.00429
Fe10 0.00018 -0.00074 -0.00132
Te1 0.00010 -0.00350 0.01129
Te2 -0.00069 -0.00243 -0.01168
Te3 -0.00060 0.00227 -0.01247
Te4 -0.00023 0.00236 0.01176

S9 moved by -0.01500 0.00000 -0.00004
S1 -0.00263 -0.00426 0.00522
S2 0.00124 -0.00409 -0.00405
S3 -0.00359 0.00155 0.00028
S4 0.00218 -0.00148 0.00170
S5 -0.00713 -0.00363 -0.00082
S6 0.00179 0.00082 -0.00012
S7 -0.00814 0.00608 0.00087
S8 -0.00561 -0.00417 -0.00378
S9 0.09984 0.00235 0.00104
S10 -0.00162 0.00216 -0.00145
S11 -0.00281 0.00338 0.00032
S12 -0.00150 0.00403 0.00175
S13 0.00616 -0.00528 -0.00042
S14 -0.00191 0.00155 0.00069
S15 0.00708 0.00666 0.00196
S16 0.00643 -0.00484 -0.00237
V1 -0.07481 0.00285 0.00308
V2 0.00051 0.00477 -0.00227
V3 -0.01359 0.00081 -0.00389
V4 0.00124 0.00094 0.00835
Fe1 0.00185 -0.00186 0.00359
Fe2 -0.00276 -0.00191 -0.00087
Fe3 -0.00061 -0.00021 0.00168
Fe4 0.00131 -0.00003 -0.00341
Fe5 -0.00010 -0.00075 -0.00104
Fe6 -0.00281 -0.00115 0.00302
Fe7 0.00125 -0.00318 -0.00255
Fe8 0.00070 -0.00013 0.00015
Fe9 -0.00240 0.00104 -0.00413
Fe10 0.00014 -0.00077 -0.00114
Te1 0.00004 -0.00332 0.01119
Te2 0.00035 -0.00247 -0.01168
Te3 0.00102 0.00233 -0.01253
Te4 -0.00109 0.00221 0.01167

S9 moved by 0.00000 0.01500 0.00002
S1 -0.00202 0.01485 -0.00157
S2 0.00116 -0.00354 -0.00433
S3 -0.00285 0.00655 -0.00561
S4 0.00221 -0.00110 0.00382
S5 -0.00676 -0.00257 -0.00008
S6 0.00178 0.00069 0.00183
S7 -0.00820 0.00584 0.00270
S8 -0.00560 -0.00411 -0.00183
S9 0.00301 -0.13871 0.00276
S10 -0.00163 0.00019 -0.00282
S11 0.00501 0.00224 0.01172
S12 -0.00140 0.00400 0.00313
S13 0.00525 -0.00564 0.00294
S14 -0.00193 0.00132 0.00274
S15 0.00695 0.00686 0.00407
S16 0.00637 -0.00489 -0.00035
V1 -0.00071 0.05616 -0.02954
V2 0.00046 0.00461 -0.00250
V3 0.00124 0.06628 0.02794
V4 0.00129 0.00108 0.00732
Fe1 0.00256 0.00031 0.00258
Fe2 -0.00254 -0.00136 -0.00330
Fe3 -0.00091 0.00028 -0.00022
Fe4 0.00155 0.00005 -0.00542
Fe5 -0.00041 -0.00092 -0.00297
Fe6 -0.00303 -0.00450 -0.00042
Fe7 0.00097 -0.00331 -0.00429
Fe8 0.00093 -0.00039 -0.00179
Fe9 -0.00266 0.00119 -0.00612
Fe10 0.00046 -0.00082 -0.00314
Te1 0.00004 -0.00414 0.01145
Te2 -0.00014 -0.00008 -0.00875
Te3 0.00023 0.00307 -0.01544
Te4 -0.00068 0.00054 0.01549

S9 moved by 0.00000 -0.01500 -0.00002
S1 -0.00107 -0.02335 0.01165
S2 0.00121 -0.00459 -0.00379
S3 -0.00352 -0.00496 0.00538
S4 0.00214 -0.00179 -0.00018
S5 -0.00666 -0.00414 -0.00157
S6 0.00179 0.00093 -0.00181
S7 -0.00810 0.00625 -0.00081
S8 -0.00561 -0.00421 -0.00550
S9 0.00111 0.13918 -0.00291
S10 -0.00160 0.00400 -0.00017
S11 0.00341 0.00381 -0.01162
S12 -0.00159 0.00403 0.00057
S13 0.00583 -0.00458 -0.00293
S14 -0.00189 0.00174 -0.00110
S15 0.00714 0.00653 0.00019
S16 0.00647 -0.00481 -0.00411
V1 0.00162 -0.04967 0.03594
V2 0.00057 0.00491 -0.00200
V3 0.00004 -0.06100 -0.03321
V4 0.00120 0.00082 0.00920
Fe1 0.00245 -0.00329 0.00559
Fe2 -0.00297 -0.00240 0.00125
Fe3 -0.00033 -0.00049 0.00330
Fe4 0.00110 -0.00011 -0.00167
Fe5 0.00017 -0.00062 0.00065
Fe6 -0.00196 0.00268 0.00553
Fe7 0.00151 -0.00305 -0.00106
Fe8 0.00043 -0.00004 0.00194
Fe9 -0.00217 0.00091 -0.00240
Fe10 -0.00013 -0.00070 0.00059
Te1 0.00011 -0.00271 0.01120
Te2 -0.00020 -0.00479 -0.01473
Te3 0.00019 0.00154 -0.00972
Te4 -0.00065 0.00396 0.00830

S9 moved by -0.00001 -0.00107 0.01496
S1 -0.00162 -0.00516 -0.00164
S2 0.00111 -0.00439 -0.00219
S3 -0.00409 -0.00635 0.00930
S4 0.00201 -0.00223 0.00059
S5 -0.00651 -0.00325 -0.00088
S6 0.00183 0.00086 -0.00061
S7 -0.00806 0.00609 0.00056
S8 -0.00559 -0.00423 -0.00430
S9 0.00166 0.01500 -0.12570
S10 -0.00151 0.00349 0.00389
S11 0.00348 0.01033 0.01134
S12 -0.00165 0.00386 0.00186
S13 0.00615 -0.00571 -0.00156
S14 -0.00176 0.00169 0.00003
S15 0.00711 0.00657 0.00124
S16 0.00646 -0.00478 -0.00294
V1 0.00145 -0.04290 0.07004
V2 0.00052 0.00483 -0.00351
V3 0.00080 0.03551 0.03020
V4 0.00122 0.00123 0.00769
Fe1 0.00224 -0.00002 0.00712
Fe2 -0.00283 -0.00263 0.00029
Fe3 -0.00054 -0.00057 0.00216
Fe4 0.00127 -0.00003 -0.00290
Fe5 -0.00002 -0.00061 -0.00048
Fe6 -0.00226 -0.00230 0.00189
Fe7 0.00140 -0.00272 -0.00197
Fe8 0.00055 0.00022 0.00064
Fe9 -0.00231 0.00098 -0.00355
Fe10 0.00006 -0.00083 -0.00060
Te1 0.00008 -0.01156 0.00972
Te2 -0.00016 -0.00254 -0.00796
Te3 0.00016 0.00160 -0.00784
Te4 -0.00064 0.01054 0.01011

S9 moved by 0.00001 0.00107 -0.01496
S1 -0.00146 -0.00340 0.01176
S2 0.00125 -0.00372 -0.00599
S3 -0.00227 0.00748 -0.00930
S4 0.00234 -0.00069 0.00298
S5 -0.00692 -0.00345 -0.00081
S6 0.00174 0.00077 0.00059
S7 -0.00824 0.00600 0.00129
S8 -0.00562 -0.00409 -0.00308
S9 0.00245 -0.01070 0.12920
S10 -0.00172 0.00063 -0.00697
S11 0.00492 -0.00410 -0.01105
S12 -0.00134 0.00417 0.00182
S13 0.00490 -0.00450 0.00147
S14 -0.00206 0.00137 0.00156
S15 0.00697 0.00681 0.00298
S16 0.00638 -0.00491 -0.00156
V1 -0.00050 0.04825 -0.06490
V2 0.00050 0.00472 -0.00082
V3 0.00050 -0.03263 -0.03768
V4 0.00127 0.00070 0.00888
Fe1 0.00274 -0.00302 0.00111
Fe2 -0.00268 -0.00113 -0.00231
Fe3 -0.00069 0.00034 0.00098
Fe4 0.00138 -0.00004 -0.00415
Fe5 -0.00021 -0.00093 -0.00178
Fe6 -0.00272 0.00055 0.00317
Fe7 0.00109 -0.00362 -0.00334
Fe8 0.00080 -0.00065 -0.00046
Fe9 -0.00252 0.00112 -0.00493
Fe10 0.00027 -0.00069 -0.00190
Te1 0.00007 0.00484 0.01291
Te2 -0.00018 -0.00238 -0.01573
Te3 0.00026 0.00306 -0.01766
Te4 -0.00068 -0.00614 0.01371

S10 moved by 0.01500 0.00000 0.00004
S1 -0.00160 -0.00437 0.00505
S2 0.00226 -0.00400 -0.00428
S3 -0.00318 0.00072 -0.00007
S4 0.00251 -0.00077 0.00142
S5 -0.00672 -0.00335 -0.00077
S6 0.00210 0.00059 -0.00015
S7 -0.00816 0.00603 0.00103
S8 -0.00565 -0.00411 -0.00355
S9 0.00207 0.00187 0.00201
S10 -0.09899 0.00236 -0.00093
S11 0.00422 0.00304 0.00015
S12 0.00560 0.00455 0.00184
S13 0.00552 -0.00511 0.00007
S14 -0.00249 0.00142 0.00122
S15 0.00704 0.00670 0.00219
S16 0.00642 -0.00493 -0.00221
V1 0.00046 0.00357 0.00256
V2 0.07563 0.00424 -0.00253
V3 0.00065 0.00085 -0.00395
V4 0.01548 0.00099 0.00859
Fe1 0.00250 -0.00153 0.00397
Fe2 -0.00223 -0.00224 -0.00060
Fe3 -0.00063 -0.00009 0.00148
Fe4 0.00132 -0.00016 -0.00357
Fe5 -0.00013 -0.00080 -0.00123
Fe6 -0.00250 -0.00090 0.00245
Fe7 0.00153 -0.00350 -0.00354
Fe8 0.00069 -0.00022 0.00000
Fe9 -0.00245 0.00115 -0.00441
Fe10 0.00017 -0.00075 -0.00134
Te1 -0.00048 -0.00340 0.01133
Te2 -0.00012 -0.00225 -0.01163
Te3 0.00061 0.00212 -0.01249
Te4 -0.00144 0.00226 0.01191

S10 moved by -0.01500 0.00000 -0.00004
S1 -0.00147 -0.00436 0.00500
S2 0.00010 -0.00401 -0.00387
S3 -0.00317 0.00075 -0.00017
S4 0.00188 -0.00210 0.00225
S5 -0.00672 -0.00335 -0.00088
S6 0.00146 0.00101 0.00016
S7 -0.00814 0.00605 0.00090
S8 -0.00557 -0.00420 -0.00374
S9 0.00206 0.00190 0.00178
S10 0.09577 0.00463 0.00119
S11 0.00422 0.00304 0.00005
S12 -0.00850 0.00360 0.00196
S13 0.00552 -0.00511 -0.00003
S14 -0.00137 0.00166 0.00049
S15 0.00704 0.00668 0.00210
S16 0.00640 -0.00478 -0.00223
V1 0.00045 0.00353 0.00265
V2 -0.07461 0.00268 -0.00525
V3 0.00064 0.00086 -0.00386
V4 -0.01298 0.00047 0.00811
Fe1 0.00251 -0.00152 0.00406
Fe2 -0.00327 -0.00154 -0.00154
Fe3 -0.00061 -0.00011 0.00158
Fe4 0.00133 0.00008 -0.00353
Fe5 -0.00011 -0.00076 -0.00112
Fe6 -0.00249 -0.00090 0.00257
Fe7 0.00089 -0.00288 -0.00202
Fe8 0.00068 -0.00022 0.00010
Fe9 -0.00240 0.00097 -0.00417
Fe10 0.00017 -0.00077 -0.00124
Te1 0.00062 -0.00335 0.01118
Te2 -0.00023 -0.00273 -0.01169
Te3 -0.00019 0.00264 -0.01241
Te4 0.00011 0.00215 0.01163

S10 moved by 0.00000 0.01500 0.00002
S1 -0.00151 -0.00384 0.00523
S2 0.00166 0.01519 0.00264
S3 -0.00318 0.00108 -0.00212
S4 0.00181 0.00433 0.00744
S5 -0.00671 -0.00338 -0.00260
S6 0.00187 0.00153 -0.00087
S7 -0.00812 0.00607 -0.00091
S8 -0.00557 -0.00430 -0.00570
S9 0.00203 -0.00006 0.00325
S10 -0.00268 -0.13842 -0.00284
S11 0.00411 0.00305 -0.00120
S12 -0.00248 0.00321 -0.00998
S13 0.00557 -0.00518 -0.00186
S14 -0.00167 0.00122 -0.00231
S15 0.00706 0.00664 0.00027
S16 0.00646 -0.00473 -0.00393
V1 0.00051 0.00344 0.00293
V2 0.00186 0.05707 0.02995
V3 0.00060 0.00097 -0.00300
V4 0.00051 0.06659 -0.02332
Fe1 0.00224 -0.00104 0.00626
Fe2 -0.00278 0.00003 0.00035
Fe3 -0.00034 -0.00026 0.00335
Fe4 0.00117 0.00028 -0.00175
Fe5 0.00018 -0.00059 0.00071
Fe6 -0.00221 -0.00105 0.00415
Fe7 0.00187 -0.00690 0.00041
Fe8 0.00040 -0.00027 0.00191
Fe9 -0.00208 0.00059 -0.00219
Fe10 -0.00012 -0.00073 0.00058
Te1 -0.00004 -0.00107 0.00797
Te2 -0.00003 -0.00335 -0.01137
Te3 0.00021 0.00080 -0.01579
Te4 -0.00061 0.00308 0.01437

S10 moved by 0.00000 -0.01500 -0.00002
S1 -0.00156 -0.00486 0.00485
S2 0.00073 -0.02312 -0.01076
S3 -0.00317 0.00041 0.00179
S4 0.00255 -0.00712 -0.00390
S5 -0.00673 -0.00333 0.00086
S6 0.00168 0.00010 0.00080
S7 -0.00818 0.00601 0.00274
S8 -0.00564 -0.00402 -0.00169
S9 0.00209 0.00376 0.00065
S10 -0.00055 0.13938 0.00391
S11 0.00431 0.00302 0.00133
S12 -0.00048 0.00483 0.01372
S13 0.00548 -0.00505 0.00181
S14 -0.00219 0.00187 0.00390
S15 0.00702 0.00674 0.00394
S16 0.00637 -0.00498 -0.00060
V1 0.00040 0.00367 0.00222
V2 -0.00082 -0.04816 -0.03570
V3 0.00069 0.00075 -0.00477
V4 0.00198 -0.06113 0.03737
Fe1 0.00276 -0.00198 0.00189
Fe2 -0.00275 -0.00375 -0.00242
Fe3 -0.00089 0.00004 -0.00020
Fe4 0.00148 -0.00036 -0.00527
Fe5 -0.00041 -0.00096 -0.00297
Fe6 -0.00276 -0.00075 0.00095
Fe7 0.00060 0.00051 -0.00581
Fe8 0.00095 -0.00017 -0.00171
Fe9 -0.00276 0.00151 -0.00628
Fe10 0.00044 -0.00079 -0.00306
Te1 0.00018 -0.00564 0.01467
Te2 -0.00030 -0.00166 -0.01212
Te3 0.00022 0.00388 -0.00947
Te4 -0.00072 0.00133 0.00932

S10 moved by -0.00001 -0.00107 0.01496
S1 -0.00155 -0.00413 0.00694
S2 0.00101 -0.00568 -0.01184
S3 -0.00328 0.00150 -0.00102
S4 0.00107 0.00464 0.01017
S5 -0.00667 -0.00337 -0.00117
S6 0.00181 0.00056 0.00022
S7 -0.00811 0.00606 0.00061
S8 -0.00552 -0.00433 -0.00402
S9 0.00206 0.00063 0.00725
S10 -0.00220 0.00850 -0.12852
S11 0.00415 0.00312 0.00033
S12 -0.00239 -0.00331 0.01450
S13 0.00566 -0.00520 -0.00044
S14 -0.00136 0.00233 -0.00021
S15 0.00708 0.00666 0.00172
S16 0.00650 -0.00462 -0.00261
V1 0.00047 0.00355 0.00111
V2 0.00152 0.04189 0.06104
V3 0.00063 0.00063 -0.00458
V4 0.00155 -0.04091 0.04555
Fe1 0.00243 -0.00088 0.00498
Fe2 -0.00288 -0.00382 0.00182
Fe3 -0.00058 -0.00018 0.00186
Fe4 0.00140 0.00016 -0.00336
Fe5 -0.00006 -0.00072 -0.00079
Fe6 -0.00246 -0.00130 0.00289
Fe7 0.00170 -0.00098 -0.00347
Fe8 0.00062 -0.00017 0.00046
Fe9 -0.00230 0.00083 -0.00359
Fe10 0.00011 -0.00079 -0.00090
Te1 0.00022 -0.00374 0.01619
Te2 -0.00025 0.00598 -0.01350
Te3 0.00017 -0.00575 -0.01360
Te4 -0.00055 0.00284 0.01602

S10 moved by 0.00001 0.00107 -0.01496
S1 -0.00152 -0.00455 0.00319
S2 0.00136 -0.00239 0.00374
S3 -0.00308 -0.00004 0.00074
S4 0.00326 -0.00782 -0.00679
S5 -0.00677 -0.00333 -0.00053
S6 0.00175 0.00109 -0.00025
S7 -0.00819 0.00603 0.00125
S8 -0.00569 -0.00398 -0.00333
S9 0.00206 0.00301 -0.00324
S10 -0.00103 -0.00477 0.12602
S11 0.00427 0.00295 -0.00018
S12 -0.00059 0.01147 -0.01109
S13 0.00539 -0.00502 0.00042
S14 -0.00245 0.00073 0.00186
S15 0.00700 0.00672 0.00251
S16 0.00633 -0.00508 -0.00188
V1 0.00045 0.00359 0.00390
V2 -0.00053 -0.03379 -0.06536
V3 0.00066 0.00110 -0.00321
V4 0.00091 0.04474 -0.02972
Fe1 0.00257 -0.00214 0.00316
Fe2 -0.00262 0.00004 -0.00388
Fe3 -0.00066 -0.00003 0.00126
Fe4 0.00126 -0.00023 -0.00370
Fe5 -0.00017 -0.00083 -0.00150
Fe6 -0.00253 -0.00049 0.00219
Fe7 0.00082 -0.00535 -0.00174
Fe8 0.00074 -0.00027 -0.00030
Fe9 -0.00253 0.00129 -0.00490
Fe10 0.00022 -0.00073 -0.00162
Te1 -0.00008 -0.00304 0.00670
Te2 -0.00009 -0.01082 -0.01002
Te3 0.00025 0.01032 -0.01166
Te4 -0.00077 0.00162 0.00795

S11 moved by 0.01500 0.00000 0.00004
S1 0.00076 -0.00416 0.00535
S2 0.00117 -0.00403 -0.00407
S3 0.00619 0.00097 -0.00066
S4 0.00218 -0.00140 0.00206
S5 -0.00736 -0.00277 -0.00158
S6 0.00178 0.00080 0.00021
S7 -0.00843 0.00607 0.00103
S8 -0.00560 -0.00415 -0.00353
S9 0.00905 0.00264 0.00118
S10 -0.00162 0.00200 -0.00156
S11 -0.08179 -0.00132 0.00190
S12 -0.00146 0.00404 0.00203
S13 0.01167 -0.00596 -0.00007
S14 -0.00193 0.00150 0.00103
S15 0.00707 0.00685 0.00245
S16 0.00639 -0.00487 -0.00198
V1 0.00853 0.00303 0.00292
V2 0.00052 0.00473 -0.00228
V3 0.02154 0.00220 -0.00621
V4 0.00125 0.00094 0.00816
Fe1 0.00600 0.00040 0.00586
Fe2 -0.00273 -0.00183 -0.00129
Fe3 -0.00141 -0.00015 0.00127
Fe4 0.00135 -0.00005 -0.00376
Fe5 -0.00017 -0.00090 -0.00131
Fe6 0.02780 -0.00034 0.00364
Fe7 0.00120 -0.00319 -0.00290
Fe8 0.00081 -0.00012 -0.00069
Fe9 -0.00245 0.00109 -0.00448
Fe10 0.00021 -0.00070 -0.00153
Te1 0.00012 -0.00343 0.01123
Te2 -0.00022 -0.00244 -0.01168
Te3 0.00017 0.00235 -0.01255
Te4 -0.00059 0.00222 0.01182

S11 moved by -0.01500 0.00000 -0.00004
S1 -0.00380 -0.00434 0.00497
S2 0.00119 -0.00411 -0.00404
S3 -0.01262 0.00045 0.00029
S4 0.00217 -0.00149 0.00156
S5 -0.00591 -0.00400 0.00008
S6 0.00180 0.00083 -0.00023
S7 -0.00784 0.00606 0.00088
S8 -0.00561 -0.00418 -0.00382
S9 -0.00497 0.00097 0.00243
S10 -0.00162 0.00220 -0.00143
S11 0.08989 0.00568 -0.00233
S12 -0.00153 0.00400 0.00164
S13 -0.00049 -0.00424 0.00009
S14 -0.00189 0.00157 0.00058
S15 0.00706 0.00654 0.00170
S16 0.00645 -0.00481 -0.00252
V1 -0.00766 0.00406 0.00236
V2 0.00052 0.00478 -0.00225
V3 -0.02029 0.00007 -0.00366
V4 0.00123 0.00096 0.00839
Fe1 -0.00103 -0.00358 0.00225
Fe2 -0.00278 -0.00193 -0.00072
Fe3 0.00016 -0.00015 0.00186
Fe4 0.00130 -0.00001 -0.00328
Fe5 -0.00006 -0.00061 -0.00097
Fe6 -0.03262 -0.00019 0.00378
Fe7 0.00129 -0.00317 -0.00242
Fe8 0.00054 -0.00023 0.00092
Fe9 -0.00239 0.00100 -0.00401
Fe10 0.00011 -0.00085 -0.00099
Te1 0.00002 -0.00324 0.01133
Te2 -0.00012 -0.00245 -0.01172
Te3 0.00025 0.00226 -0.01255
Te4 -0.00073 0.00215 0.01183

S11 moved by 0.00000 0.01500 0.00002
S1 -0.00091 0.00154 -0.00088
S2 0.00118 -0.00408 -0.00399
S3 -0.00418 0.03782 -0.00008
S4 0.00216 -0.00145 0.00194
S5 -0.00685 0.00058 0.00980
S6 0.00182 0.00080 0.00017
S7 -0.00800 0.00691 0.00207
S8 -0.00558 -0.00432 -0.00335
S9 0.00173 0.00113 0.00914
S10 -0.00162 0.00211 -0.00141
S11 0.00075 -0.12156 -0.00623
S12 -0.00153 0.00396 0.00193
S13 0.00746 -0.00441 -0.00983
S14 -0.00187 0.00154 0.00101
S15 0.00750 0.00615 0.00124
S16 0.00650 -0.00469 -0.00216
V1 -0.00004 0.01854 0.01345
V2 0.00051 0.00475 -0.00231
V3 0.00036 0.03019 -0.02105
V4 0.00123 0.00102 0.00812
Fe1 0.00463 0.01273 -0.00794
Fe2 -0.00273 -0.00184 -0.00119
Fe3 -0.00085 -0.00314 0.00186
Fe4 0.00136 0.00003 -0.00368
Fe5 -0.00015 -0.00038 -0.00132
Fe6 -0.00232 0.01847 0.02490
Fe7 0.00124 -0.00317 -0.00276
Fe8 0.00102 0.00236 -0.00056
Fe9 -0.00244 0.00101 -0.00444
Fe10 0.00020 -0.00118 -0.00143
Te1 0.00007 -0.00379 0.01134
Te2 -0.00016 -0.00230 -0.01166
Te3 0.00019 0.00215 -0.01247
Te4 -0.00066 0.00252 0.01177

S11 moved by 0.00000 -0.01500 -0.00002
S1 -0.00218 -0.01044 0.01080
S2 0.00118 -0.00406 -0.00413
S3 -0.00202 -0.03652 -0.00009
S4 0.00220 -0.00144 0.00170
S5 -0.00650 -0.00723 -0.01141
S6 0.00175 0.00083 -0.00017
S7 -0.00829 0.00522 -0.00019
S8 -0.00563 -0.00400 -0.00400
S9 0.00238 0.00269 -0.00524
S10 -0.00162 0.00208 -0.00158
S11 0.00757 0.12904 0.00672
S12 -0.00145 0.00409 0.00176
S13 0.00341 -0.00559 0.00969
S14 -0.00196 0.00152 0.00062
S15 0.00657 0.00722 0.00302
S16 0.00633 -0.00501 -0.00231
V1 0.00096 -0.01222 -0.00923
V2 0.00052 0.00476 -0.00222
V3 0.00097 -0.02836 0.01272
V4 0.00125 0.00087 0.00842
Fe1 0.00037 -0.01664 0.01704
Fe2 -0.00279 -0.00191 -0.00085
Fe3 -0.00035 0.00285 0.00129
Fe4 0.00129 -0.00009 -0.00339
Fe5 -0.00009 -0.00118 -0.00098
Fe6 -0.00266 -0.02014 -0.01956
Fe7 0.00123 -0.00319 -0.00259
Fe8 0.00035 -0.00273 0.00062
Fe9 -0.00240 0.00109 -0.00407
Fe10 0.00013 -0.00034 -0.00110
Te1 0.00007 -0.00295 0.01121
Te2 -0.00018 -0.00258 -0.01173
Te3 0.00023 0.00247 -0.01262
Te4 -0.00066 0.00190 0.01184

S11 moved by -0.00001 -0.00107 0.01496
S1 -0.00199 -0.01251 0.01419
S2 0.00112 -0.00360 -0.00368
S3 -0.00170 -0.00310 -0.01383
S4 0.00214 -0.00102 0.00536
S5 -0.00739 0.00660 0.00465
S6 0.00177 0.00057 0.00370
S7 -0.00844 0.00496 0.00440
S8 -0.00565 -0.00403 -0.00015
S9 0.00175 0.01336 0.01331
S10 -0.00157 0.00083 -0.00134
S11 0.00652 0.00530 -0.11514
S12 -0.00138 0.00380 0.00462
S13 0.00442 -0.01494 0.01707
S14 -0.00188 0.00113 0.00452
S15 0.00637 0.00731 0.00623
S16 0.00622 -0.00499 0.00164
V1 -0.00012 0.01173 0.01854
V2 0.00040 0.00444 -0.00277
V3 -0.00032 -0.01337 0.03476
V4 0.00129 0.00133 0.00580
Fe1 0.00210 -0.01066 0.02082
Fe2 -0.00234 -0.00115 -0.00530
Fe3 -0.00122 0.00062 -0.00219
Fe4 0.00180 0.00009 -0.00737
Fe5 -0.00066 -0.00121 -0.00469
Fe6 -0.00045 0.01279 0.02351
Fe7 0.00074 -0.00313 -0.00587
Fe8 0.00113 -0.00053 -0.00430
Fe9 -0.00289 0.00139 -0.00793
Fe10 0.00075 -0.00073 -0.00517
Te1 0.00006 -0.00479 0.00917
Te2 -0.00017 -0.00250 -0.01087
Te3 0.00024 0.00269 -0.01181
Te4 -0.00067 0.00333 0.01012

S11 moved by 0.00001 0.00107 -0.01496
S1 -0.00102 0.00401 -0.00449
S2 0.00124 -0.00454 -0.00445
S3 -0.00478 0.00436 0.01388
S4 0.00221 -0.00186 -0.00171
S5 -0.00542 -0.01309 -0.00580
S6 0.00180 0.00106 -0.00369
S7 -0.00779 0.00724 -0.00244
S8 -0.00555 -0.00429 -0.00716
S9 0.00233 -0.01000 -0.00974
S10 -0.00167 0.00336 -0.00166
S11 0.00113 0.00009 0.11509
S12 -0.00160 0.00424 -0.00093
S13 0.00665 0.00487 -0.01699
S14 -0.00194 0.00194 -0.00288
S15 0.00777 0.00604 -0.00212
S16 0.00662 -0.00469 -0.00612
V1 0.00106 -0.00486 -0.01373
V2 0.00063 0.00508 -0.00175
V3 0.00157 0.01613 -0.04343
V4 0.00119 0.00058 0.01073
Fe1 0.00298 0.00668 -0.01217
Fe2 -0.00317 -0.00261 0.00326
Fe3 -0.00003 -0.00106 0.00536
Fe4 0.00086 -0.00015 0.00029
Fe5 0.00042 -0.00029 0.00236
Fe6 -0.00445 -0.01393 -0.01778
Fe7 0.00173 -0.00324 0.00051
Fe8 0.00020 0.00039 0.00435
Fe9 -0.00195 0.00071 -0.00059
Fe10 -0.00044 -0.00085 0.00261
Te1 0.00008 -0.00187 0.01346
Te2 -0.00017 -0.00238 -0.01254
Te3 0.00018 0.00191 -0.01330
Te4 -0.00066 0.00103 0.01358

S12 moved by 0.01500 0.00000 0.00004
S1 -0.00154 -0.00439 0.00497
S2 0.00339 -0.00453 -0.00490
S3 -0.00317 0.00069 0.00000
S4 0.01249 -0.00319 0.00118
S5 -0.00676 -0.00333 -0.00078
S6 -0.00037 0.00050 -0.00210
S7 -0.00824 0.00595 0.00114
S8 -0.00588 -0.00392 -0.00329
S9 0.00206 0.00193 0.00183
S10 0.00553 0.00101 -0.00214
S11 0.00424 0.00300 0.00016
S12 -0.08376 0.00990 0.00877
S13 0.00548 -0.00513 0.00005
S14 0.00142 0.00368 0.00211
S15 0.00698 0.00677 0.00206
S16 0.00601 -0.00525 -0.00275
V1 0.00046 0.00357 0.00259
V2 0.00872 0.00636 -0.00193
V3 0.00066 0.00091 -0.00391
V4 0.02316 -0.00079 0.01300
Fe1 0.00251 -0.00154 0.00391
Fe2 0.00127 -0.00458 0.00013
Fe3 -0.00061 -0.00002 0.00150
Fe4 0.00183 -0.00103 -0.00316
Fe5 -0.00018 -0.00105 -0.00132
Fe6 -0.00250 -0.00089 0.00243
Fe7 0.02961 -0.00416 -0.01100
Fe8 0.00070 -0.00029 -0.00002
Fe9 -0.00316 0.00152 -0.00581
Fe10 0.00018 -0.00048 -0.00129
Te1 0.00001 -0.00341 0.01138
Te2 -0.00013 -0.00212 -0.01195
Te3 0.00029 0.00215 -0.01266
Te4 -0.00068 0.00217 0.01180

S12 moved by -0.01500 0.00000 -0.00004
S1 -0.00153 -0.00431 0.00510
S2 -0.00107 -0.00364 -0.00360
S3 -0.00319 0.00081 -0.00038
S4 -0.00772 -0.00025 0.00173
S5 -0.00669 -0.00338 -0.00098
S6 0.00284 0.00183 0.00097
S7 -0.00810 0.00608 0.00069
S8 -0.00565 -0.00416 -0.00395
S9 0.00206 0.00175 0.00210
S10 -0.00859 0.00305 -0.00038
S11 0.00418 0.00308 -0.00006
S12 0.08223 -0.00238 -0.00348
S13 0.00557 -0.00511 -0.00015
S14 -0.00584 0.00080 0.00040
S15 0.00709 0.00665 0.00205
S16 0.00674 -0.00477 -0.00201
V1 0.00045 0.00353 0.00259
V2 -0.00763 0.00398 -0.00261
V3 0.00064 0.00080 -0.00383
V4 -0.02017 0.00252 0.00632
Fe1 0.00248 -0.00146 0.00428
Fe2 -0.00665 0.00031 -0.00203
Fe3 -0.00060 -0.00017 0.00170
Fe4 0.00083 0.00008 -0.00350
Fe5 -0.00004 -0.00063 -0.00093
Fe6 -0.00247 -0.00092 0.00271
Fe7 -0.02732 -0.00267 0.00239
Fe8 0.00065 -0.00017 0.00024
Fe9 -0.00200 0.00101 -0.00314
Fe10 0.00013 -0.00092 -0.00110
Te1 0.00013 -0.00333 0.01124
Te2 -0.00022 -0.00258 -0.01162
Te3 0.00014 0.00232 -0.01259
Te4 -0.00064 0.00225 0.01185

S12 moved by 0.00000 0.01500 0.00002
S1 -0.00154 -0.00435 0.00495
S2 0.00062 0.00137 0.00116
S3 -0.00316 0.00075 -0.00041
S4 0.00416 0.03474 0.00120
S5 -0.00679 -0.00332 -0.00117
S6 0.00206 0.00537 -0.01186
S7 -0.00834 0.00581 0.00076
S8 -0.00670 -0.00285 -0.00315
S9 0.00206 0.00181 0.00185
S10 -0.00106 0.00139 -0.00870
S11 0.00423 0.00299 -0.00018
S12 0.00494 -0.11692 0.01077
S13 0.00546 -0.00517 -0.00042
S14 -0.00453 0.00272 0.01210
S15 0.00694 0.00693 0.00154
S16 0.00612 -0.00651 -0.00357
V1 0.00046 0.00354 0.00266
V2 0.00096 0.02128 -0.01289
V3 0.00065 0.00096 -0.00366
V4 0.00252 0.02923 0.02914
Fe1 0.00245 -0.00143 0.00440
Fe2 -0.00481 0.01156 0.01051
Fe3 -0.00053 -0.00001 0.00198
Fe4 0.00070 -0.00289 -0.00184
Fe5 -0.00005 -0.00125 -0.00084
Fe6 -0.00243 -0.00092 0.00284
Fe7 -0.00108 0.01388 -0.02925
Fe8 0.00063 -0.00035 0.00037
Fe9 -0.00344 0.00331 -0.00584
Fe10 0.00004 -0.00028 -0.00084
Te1 0.00005 -0.00323 0.01131
Te2 -0.00017 -0.00272 -0.01196
Te3 0.00022 0.00251 -0.01267
Te4 -0.00062 0.00206 0.01173

S12 moved by 0.00000 -0.01500 -0.00002
S1 -0.00153 -0.00434 0.00516
S2 0.00181 -0.00991 -0.00895
S3 -0.00321 0.00077 -0.00001
S4 0.00005 -0.03816 0.00105
S5 -0.00665 -0.00340 -0.00059
S6 0.00026 -0.00278 0.01060
S7 -0.00798 0.00620 0.00104
S8 -0.00479 -0.00513 -0.00405
S9 0.00207 0.00184 0.00215
S10 -0.00202 0.00299 0.00612
S11 0.00418 0.00311 0.00026
S12 -0.00707 0.12599 -0.00739
S13 0.00560 -0.00507 0.00030
S14 0.00077 0.00224 -0.00930
S15 0.00714 0.00649 0.00256
S16 0.00664 -0.00354 -0.00112
V1 0.00045 0.00355 0.00251
V2 -0.00010 -0.01152 0.00947
V3 0.00064 0.00073 -0.00410
V4 0.00000 -0.02821 -0.01320
Fe1 0.00254 -0.00156 0.00383
Fe2 -0.00064 -0.01623 -0.01308
Fe3 -0.00068 -0.00020 0.00123
Fe4 0.00214 0.00174 -0.00485
Fe5 -0.00016 -0.00043 -0.00139
Fe6 -0.00254 -0.00090 0.00233
Fe7 0.00423 -0.02125 0.02486
Fe8 0.00071 -0.00010 -0.00013
Fe9 -0.00154 -0.00059 -0.00281
Fe10 0.00027 -0.00115 -0.00152
Te1 0.00009 -0.00347 0.01130
Te2 -0.00017 -0.00207 -0.01161
Te3 0.00020 0.00198 -0.01259
Te4 -0.00071 0.00236 0.01193

S12 moved by -0.00001 -0.00107 0.01496
S1 -0.00159 -0.00481 0.00539
S2 0.00075 0.00301 0.00410
S3 -0.00323 0.00037 0.00326
S4 0.00465 -0.00356 -0.01370
S5 -0.00674 -0.00329 0.00257
S6 -0.00058 -0.00730 0.00583
S7 -0.00827 0.00588 0.00473
S8 -0.00610 -0.00369 0.00093
S9 0.00213 0.00309 0.00213
S10 -0.00167 -0.00986 0.01140
S11 0.00439 0.00314 0.00284
S12 0.00515 0.02180 -0.11156
S13 0.00548 -0.00505 0.00352
S14 -0.00394 0.01133 0.01858
S15 0.00698 0.00693 0.00560
S16 0.00615 -0.00534 -0.00023
V1 0.00036 0.00382 0.00205
V2 -0.00021 -0.00488 0.01619
V3 0.00072 0.00050 -0.00610
V4 0.00121 0.01068 0.04732
Fe1 0.00298 -0.00219 -0.00005
Fe2 -0.00304 0.00346 0.01355
Fe3 -0.00115 0.00023 -0.00194
Fe4 0.00158 -0.00319 -0.00547
Fe5 -0.00070 -0.00153 -0.00500
Fe6 -0.00304 -0.00089 -0.00065
Fe7 0.00045 -0.02038 0.01626
Fe8 0.00122 -0.00015 -0.00349
Fe9 -0.00403 0.00347 -0.00946
Fe10 0.00066 -0.00043 -0.00478
Te1 0.00007 -0.00334 0.01228
Te2 -0.00022 -0.00061 -0.01424
Te3 0.00021 0.00095 -0.01445
Te4 -0.00062 0.00183 0.01261

S12 moved by 0.00001 0.00107 -0.01496
S1 -0.00148 -0.00388 0.00471
S2 0.00155 -0.01112 -0.01169
S3 -0.00313 0.00115 -0.00369
S4 0.00016 0.00044 0.01571
S5 -0.00671 -0.00342 -0.00434
S6 0.00285 0.01016 -0.00726
S7 -0.00806 0.00613 -0.00294
S8 -0.00548 -0.00432 -0.00813
S9 0.00199 0.00055 0.00187
S10 -0.00142 0.01368 -0.01365
S11 0.00403 0.00295 -0.00275
S12 -0.00686 -0.01412 0.11577
S13 0.00558 -0.00519 -0.00365
S14 -0.00015 -0.00640 -0.01610
S15 0.00710 0.00650 -0.00151
S16 0.00661 -0.00477 -0.00449
V1 0.00055 0.00327 0.00313
V2 0.00113 0.01463 -0.01970
V3 0.00058 0.00120 -0.00164
V4 0.00150 -0.00877 -0.03153
Fe1 0.00201 -0.00080 0.00829
Fe2 -0.00259 -0.00813 -0.01552
Fe3 -0.00006 -0.00043 0.00517
Fe4 0.00118 0.00194 -0.00112
Fe5 0.00050 -0.00017 0.00277
Fe6 -0.00193 -0.00094 0.00583
Fe7 0.00238 0.01326 -0.02141
Fe8 0.00012 -0.00030 0.00373
Fe9 -0.00106 -0.00074 0.00060
Fe10 -0.00035 -0.00097 0.00244
Te1 0.00008 -0.00338 0.01036
Te2 -0.00012 -0.00407 -0.00943
Te3 0.00021 0.00347 -0.01089
Te4 -0.00070 0.00258 0.01108

S13 moved by 0.01500 0.00000 0.00004
S1 -0.00136 -0.00422 0.00560
S2 0.00118 -0.00408 -0.00399
S3 -0.00613 0.00217 0.00091
S4 0.00215 -0.00145 0.00177
S5 0.00392 -0.00537 -0.00065
S6 0.00176 0.00088 0.00011
S7 -0.00927 0.00613 -0.00070
S8 -0.00589 -0.00408 -0.00385
S9 0.00144 0.00158 0.00253
S10 -0.00162 0.00214 -0.00136
S11 0.01025 0.00505 -0.00090
S12 -0.00154 0.00395 0.00179
S13 -0.07485 0.00210 -0.00024
S14 -0.00192 0.00155 0.00068
S15 0.01342 0.00786 0.00173
S16 0.00645 -0.00497 -0.00194
V1 0.00192 0.00352 0.00160
V2 0.00052 0.00476 -0.00232
V3 -0.00070 0.00041 -0.00543
V4 0.00123 0.00099 0.00822
Fe1 0.03034 -0.00528 0.00032
Fe2 -0.00277 -0.00195 -0.00095
Fe3 0.02779 -0.00429 0.00650
Fe4 0.00136 -0.00015 -0.00359
Fe5 -0.00092 -0.00092 -0.00136
Fe6 0.00079 -0.00190 0.00380
Fe7 0.00124 -0.00311 -0.00262
Fe8 0.00393 -0.00073 0.00159
Fe9 -0.00247 0.00119 -0.00414
Fe10 0.00031 -0.00050 -0.00176
Te1 0.00008 -0.00341 0.01115
Te2 -0.00017 -0.00247 -0.01165
Te3 0.00020 0.00231 -0.01246
Te4 -0.00066 0.00230 0.01162

S13 moved by -0.01500 0.00000 -0.00004
S1 -0.00172 -0.00449 0.00444
S2 0.00118 -0.00405 -0.00413
S3 -0.00018 -0.00074 -0.00100
S4 0.00220 -0.00144 0.00185
S5 -0.01734 -0.00117 -0.00091
S6 0.00182 0.00074 -0.00014
S7 -0.00683 0.00596 0.00264
S8 -0.00531 -0.00427 -0.00348
S9 0.00267 0.00215 0.00133
S10 -0.00162 0.00206 -0.00163
S11 -0.00192 0.00104 0.00098
S12 -0.00144 0.00410 0.00189
S13 0.08583 -0.01019 -0.00010
S14 -0.00190 0.00152 0.00094
S15 0.00070 0.00545 0.00252
S16 0.00640 -0.00472 -0.00260
V1 -0.00096 0.00365 0.00351
V2 0.00051 0.00475 -0.00221
V3 0.00200 0.00122 -0.00224
V4 0.00125 0.00091 0.00833
Fe1 -0.02539 0.00126 0.00606
Fe2 -0.00275 -0.00181 -0.00106
Fe3 -0.02901 0.00286 -0.00155
Fe4 0.00129 0.00010 -0.00346
Fe5 0.00068 -0.00052 -0.00090
Fe6 -0.00586 -0.00003 0.00118
Fe7 0.00124 -0.00326 -0.00271
Fe8 -0.00262 0.00043 -0.00149
Fe9 -0.00237 0.00089 -0.00435
Fe10 0.00001 -0.00110 -0.00076
Te1 0.00006 -0.00331 0.01141
Te2 -0.00017 -0.00241 -0.01174
Te3 0.00023 0.00230 -0.01263
Te4 -0.00067 0.00210 0.01202

S13 moved by 0.00000 0.01500 0.00002
S1 -0.00161 -0.00377 0.00503
S2 0.00118 -0.00405 -0.00408
S3 -0.00243 0.00571 0.00831
S4 0.00217 -0.00139 0.00198
S5 -0.00506 0.03842 -0.00144
S6 0.00167 0.00088 0.00027
S7 -0.00805 0.01084 -0.00867
S8 -0.00555 -0.00330 -0.00462
S9 0.00224 0.00133 0.00129
S10 -0.00162 0.00203 -0.00159
S11 0.00337 0.00356 -0.00974
S12 -0.00150 0.00397 0.00191
S13 0.01170 -0.12220 0.00163
S14 -0.00195 0.00131 0.00082
S15 0.00477 0.00780 0.01298
S16 0.00613 -0.00543 -0.00127
V1 0.00038 0.00579 0.00239
V2 0.00051 0.00474 -0.00225
V3 0.00083 -0.00281 -0.00254
V4 0.00124 0.00096 0.00817
Fe1 0.00147 0.01500 0.02049
Fe2 -0.00277 -0.00191 -0.00115
Fe3 -0.00157 0.01784 -0.01635
Fe4 0.00132 -0.00035 -0.00378
Fe5 -0.00002 -0.00444 -0.00179
Fe6 -0.00377 0.01592 -0.00978
Fe7 0.00122 -0.00309 -0.00279
Fe8 -0.00116 0.01469 0.01229
Fe9 -0.00244 0.00135 -0.00443
Fe10 -0.00015 0.00190 -0.00040
Te1 0.00007 -0.00318 0.01146
Te2 -0.00017 -0.00246 -0.01175
Te3 0.00021 0.00232 -0.01261
Te4 -0.00066 0.00201 0.01203

S13 moved by 0.00000 -0.01500 -0.00002
S1 -0.00147 -0.00494 0.00503
S2 0.00118 -0.00409 -0.00404
S3 -0.00391 -0.00419 -0.00868
S4 0.00218 -0.00150 0.00165
S5 -0.00803 -0.04499 -0.00033
S6 0.00190 0.00076 -0.00027
S7 -0.00835 0.00118 0.01043
S8 -0.00567 -0.00501 -0.00277
S9 0.00189 0.00238 0.00258
S10 -0.00162 0.00217 -0.00140
S11 0.00504 0.00238 0.00997
S12 -0.00148 0.00407 0.00177
S13 -0.00069 0.11030 -0.00158
S14 -0.00188 0.00175 0.00079
S15 0.00907 0.00554 -0.00866
S16 0.00668 -0.00429 -0.00317
V1 0.00053 0.00134 0.00278
V2 0.00052 0.00477 -0.00228
V3 0.00048 0.00448 -0.00515
V4 0.00125 0.00093 0.00838
Fe1 0.00356 -0.01817 -0.01291
Fe2 -0.00274 -0.00185 -0.00087
Fe3 0.00046 -0.01813 0.01999
Fe4 0.00133 0.00027 -0.00327
Fe5 -0.00020 0.00279 -0.00051
Fe6 -0.00128 -0.01665 0.01393
Fe7 0.00125 -0.00327 -0.00254
Fe8 0.00246 -0.01421 -0.01129
Fe9 -0.00240 0.00078 -0.00405
Fe10 0.00048 -0.00332 -0.00211
Te1 0.00007 -0.00354 0.01108
Te2 -0.00017 -0.00242 -0.01163
Te3 0.00021 0.00229 -0.01248
Te4 -0.00066 0.00240 0.01159

S13 moved by -0.00001 -0.00107 0.01496
S1 -0.00159 -0.00591 0.00549
S2 0.00111 -0.00344 -0.00382
S3 -0.00249 0.00825 0.00767
S4 0.00212 -0.00083 0.00647
S5 -0.00577 -0.00716 -0.01848
S6 0.00171 0.00058 0.00497
S7 -0.00943 -0.00384 0.00947
S8 -0.00568 -0.00325 0.00130
S9 0.00242 0.00482 0.00070
S10 -0.00157 0.00027 -0.00204
S11 0.00415 -0.00668 0.01696
S12 -0.00139 0.00366 0.00540
S13 0.00499 0.00520 -0.11316
S14 -0.00192 0.00101 0.00573
S15 0.00710 0.01643 0.01822
S16 0.00609 -0.00541 0.00274
V1 -0.00027 0.00425 0.00363
V2 0.00036 0.00439 -0.00250
V3 0.00091 0.00032 -0.00845
V4 0.00130 0.00151 0.00507
Fe1 -0.00218 0.01032 0.03246
Fe2 -0.00221 -0.00087 -0.00674
Fe3 0.00570 -0.01725 0.03406
Fe4 0.00195 0.00023 -0.00874
Fe5 -0.00111 -0.00130 -0.00617
Fe6 -0.00265 -0.00829 0.01737
Fe7 0.00058 -0.00310 -0.00685
Fe8 0.00054 0.00684 0.01453
Fe9 -0.00308 0.00136 -0.00901
Fe10 0.00088 -0.00078 -0.00618
Te1 0.00007 -0.00304 0.01156
Te2 -0.00017 -0.00258 -0.01163
Te3 0.00022 0.00262 -0.01237
Te4 -0.00067 0.00167 0.01238

S13 moved by 0.00001 0.00107 -0.01496
S1 -0.00148 -0.00279 0.00458
S2 0.00125 -0.00471 -0.00430
S3 -0.00387 -0.00697 -0.00806
S4 0.00223 -0.00205 -0.00285
S5 -0.00777 0.00048 0.01682
S6 0.00186 0.00105 -0.00500
S7 -0.00674 0.01567 -0.00738
S8 -0.00552 -0.00508 -0.00866
S9 0.00171 -0.00112 0.00320
S10 -0.00167 0.00393 -0.00094
S11 0.00429 0.01293 -0.01709
S12 -0.00158 0.00440 -0.00171
S13 0.00532 -0.01477 0.11296
S14 -0.00191 0.00206 -0.00411
S15 0.00699 -0.00297 -0.01379
S16 0.00674 -0.00428 -0.00726
V1 0.00118 0.00285 0.00154
V2 0.00068 0.00513 -0.00204
V3 0.00039 0.00141 0.00071
V4 0.00119 0.00038 0.01150
Fe1 0.00745 -0.01416 -0.02504
Fe2 -0.00330 -0.00290 0.00473
Fe3 -0.00656 0.01604 -0.02995
Fe4 0.00069 -0.00030 0.00169
Fe5 0.00087 -0.00019 0.00392
Fe6 -0.00231 0.00727 -0.01289
Fe7 0.00190 -0.00326 0.00150
Fe8 0.00085 -0.00672 -0.01400
Fe9 -0.00175 0.00074 0.00052
Fe10 -0.00057 -0.00081 0.00363
Te1 0.00008 -0.00369 0.01097
Te2 -0.00017 -0.00230 -0.01174
Te3 0.00020 0.00199 -0.01269
Te4 -0.00065 0.00275 0.01121

S14 moved by 0.01500 0.00000 0.00004
S1 -0.00154 -0.00434 0.00511
S2 0.00131 -0.00410 -0.00321
S3 -0.00320 0.00077 -0.00012
S4 -0.00140 -0.00271 0.00262
S5 -0.00675 -0.00329 -0.00068
S6 0.01243 0.00099 -0.00041
S7 -0.00814 0.00586 0.00139
S8 -0.00081 -0.00286 -0.00331
S9 0.00206 0.00183 0.00210
S10 -0.00216 0.00235 -0.00089
S11 0.00419 0.00309 0.00011
S12 0.00226 0.00137 -0.00009
S13 0.00552 -0.00515 -0.00002
S14 -0.06603 0.00327 0.00005
S15 0.00679 0.00686 0.00189
S16 0.00416 -0.00454 -0.00415
V1 0.00046 0.00356 0.00253
V2 0.00158 0.00452 -0.00284
V3 0.00064 0.00080 -0.00397
V4 -0.00025 0.00171 0.00505
Fe1 0.00251 -0.00147 0.00398
Fe2 0.02163 0.00157 -0.00480
Fe3 -0.00066 0.00005 0.00154
Fe4 0.00197 -0.00071 -0.00289
Fe5 -0.00091 -0.00153 -0.00143
Fe6 -0.00250 -0.00096 0.00250
Fe7 0.00319 -0.00220 0.00125
Fe8 0.00071 -0.00035 -0.00005
Fe9 0.02325 -0.00294 0.00180
Fe10 0.00024 -0.00010 -0.00174
Te1 0.00008 -0.00332 0.01131
Te2 -0.00016 -0.00242 -0.01180
Te3 0.00021 0.00222 -0.01272
Te4 -0.00068 0.00219 0.01190

S14 moved by -0.01500 0.00000 -0.00004
S1 -0.00153 -0.00436 0.00496
S2 0.00106 -0.00406 -0.00489
S3 -0.00316 0.00073 -0.00021
S4 0.00575 -0.00023 0.00054
S5 -0.00669 -0.00341 -0.00103
S6 -0.00911 0.00085 -0.00002
S7 -0.00817 0.00619 0.00048
S8 -0.01057 -0.00536 -0.00406
S9 0.00206 0.00187 0.00181
S10 -0.00104 0.00185 -0.00200
S11 0.00423 0.00300 0.00003
S12 -0.00500 0.00684 0.00404
S13 0.00554 -0.00508 -0.00002
S14 0.06263 0.00024 0.00205
S15 0.00728 0.00655 0.00230
S16 0.00847 -0.00535 -0.00032
V1 0.00046 0.00355 0.00265
V2 -0.00058 0.00525 -0.00159
V3 0.00065 0.00090 -0.00380
V4 0.00279 -0.00010 0.01141
Fe1 0.00249 -0.00155 0.00416
Fe2 -0.02727 -0.00651 0.00469
Fe3 -0.00057 -0.00025 0.00159
Fe4 0.00070 0.00049 -0.00395
Fe5 0.00068 -0.00013 -0.00088
Fe6 -0.00248 -0.00085 0.00260
Fe7 -0.00056 -0.00486 -0.00666
Fe8 0.00064 -0.00010 0.00023
Fe9 -0.02824 0.00649 -0.01232
Fe10 0.00009 -0.00134 -0.00071
Te1 0.00006 -0.00340 0.01125
Te2 -0.00018 -0.00242 -0.01164
Te3 0.00021 0.00235 -0.01241
Te4 -0.00064 0.00222 0.01173

S14 moved by 0.00000 0.01500 0.00002
S1 -0.00153 -0.00429 0.00504
S2 0.00116 -0.00398 -0.00469
S3 -0.00318 0.00078 -0.00067
S4 0.00228 0.00229 -0.00496
S5 -0.00681 -0.00328 -0.00129
S6 0.00286 0.04795 -0.00574
S7 -0.00841 0.00529 0.00115
S8 -0.00869 -0.00503 0.00528
S9 0.00205 0.00164 0.00207
S10 -0.00170 0.00172 -0.00076
S11 0.00419 0.00304 -0.00035
S12 0.00052 0.00518 0.01159
S13 0.00553 -0.00534 -0.00059
S14 -0.00071 -0.09028 0.01886
S15 0.00709 0.00726 0.00045
S16 0.00707 -0.00088 -0.01076
V1 0.00047 0.00352 0.00259
V2 0.00081 0.00721 -0.00182
V3 0.00063 0.00094 -0.00365
V4 0.00195 -0.00248 0.01055
Fe1 0.00242 -0.00137 0.00470
Fe2 0.00050 0.00747 -0.01857
Fe3 -0.00051 0.00014 0.00201
Fe4 0.00041 0.00976 0.00705
Fe5 0.00007 -0.00481 -0.00147
Fe6 -0.00240 -0.00094 0.00310
Fe7 0.00082 0.00713 0.00453
Fe8 0.00057 -0.00052 0.00059
Fe9 -0.00657 0.01119 -0.02332
Fe10 -0.00034 0.00196 0.00087
Te1 0.00007 -0.00339 0.01140
Te2 -0.00018 -0.00209 -0.01209
Te3 0.00021 0.00199 -0.01289
Te4 -0.00065 0.00223 0.01184

S14 moved by 0.00000 -0.01500 -0.00002
S1 -0.00154 -0.00442 0.00501
S2 0.00123 -0.00428 -0.00378
S3 -0.00317 0.00071 0.00033
S4 0.00241 -0.00559 0.00876
S5 -0.00664 -0.00342 -0.00045
S6 0.00024 -0.04647 0.00530
S7 -0.00791 0.00679 0.00068
S8 -0.00254 -0.00306 -0.01256
S9 0.00207 0.00206 0.00179
S10 -0.00149 0.00241 -0.00230
S11 0.00424 0.00303 0.00047
S12 -0.00242 0.00398 -0.00667
S13 0.00551 -0.00489 0.00051
S14 -0.00347 0.09381 -0.01691
S15 0.00697 0.00616 0.00370
S16 0.00567 -0.00878 0.00602
V1 0.00045 0.00358 0.00260
V2 0.00029 0.00261 -0.00263
V3 0.00066 0.00079 -0.00410
V4 0.00093 0.00415 0.00797
Fe1 0.00257 -0.00165 0.00346
Fe2 -0.00610 -0.01146 0.01685
Fe3 -0.00072 -0.00033 0.00116
Fe4 0.00227 -0.01134 -0.01489
Fe5 -0.00030 0.00323 -0.00076
Fe6 -0.00257 -0.00087 0.00201
Fe7 0.00118 -0.01292 -0.01118
Fe8 0.00078 0.00005 -0.00039
Fe9 0.00130 -0.00909 0.01397
Fe10 0.00065 -0.00348 -0.00336
Te1 0.00007 -0.00335 0.01117
Te2 -0.00016 -0.00273 -0.01135
Te3 0.00021 0.00259 -0.01221
Te4 -0.00067 0.00219 0.01176

S14 moved by -0.00001 -0.00107 0.01496
S1 -0.00160 -0.00502 0.00523
S2 0.00111 -0.00262 -0.00391
S3 -0.00326 0.00016 0.00468
S4 0.00319 -0.01061 0.01092
S5 -0.00686 -0.00323 0.00409
S6 0.00338 -0.00712 -0.02058
S7 -0.00862 0.00512 0.00628
S8 -0.00682 0.00572 0.01452
S9 0.00215 0.00379 0.00130
S10 -0.00123 -0.00100 -0.00282
S11 0.00443 0.00322 0.00382
S12 -0.00070 0.01505 0.01964
S13 0.00538 -0.00509 0.00494
S14 -0.00232 0.02603 -0.11373
S15 0.00674 0.00785 0.00697
S16 0.00437 -0.01546 0.00497
V1 0.00032 0.00390 0.00232
V2 -0.00007 0.00395 -0.00108
V3 0.00073 0.00028 -0.00695
V4 0.00188 0.00174 0.00574
Fe1 0.00319 -0.00248 -0.00186
Fe2 -0.00829 -0.01589 0.02847
Fe3 -0.00134 0.00038 -0.00324
Fe4 0.00109 0.00733 0.01239
Fe5 -0.00116 -0.00237 -0.00673
Fe6 -0.00325 -0.00091 -0.00189
Fe7 0.00070 0.00289 0.01069
Fe8 0.00145 -0.00014 -0.00526
Fe9 0.00502 -0.01461 0.02699
Fe10 0.00094 0.00042 -0.00577
Te1 0.00007 -0.00321 0.01137
Te2 -0.00017 -0.00270 -0.01147
Te3 0.00022 0.00279 -0.01207
Te4 -0.00066 0.00184 0.01206

S14 moved by 0.00001 0.00107 -0.01496
S1 -0.00147 -0.00369 0.00484
S2 0.00125 -0.00555 -0.00431
S3 -0.00309 0.00133 -0.00499
S4 0.00127 0.00736 -0.00710
S5 -0.00658 -0.00347 -0.00580
S6 0.00018 0.00856 0.02030
S7 -0.00769 0.00695 -0.00437
S8 -0.00444 -0.01401 -0.02206
S9 0.00198 -0.00008 0.00258
S10 -0.00199 0.00516 -0.00019
S11 0.00399 0.00285 -0.00367
S12 -0.00198 -0.00642 -0.01529
S13 0.00566 -0.00514 -0.00498
S14 -0.00074 -0.02292 0.11562
S15 0.00730 0.00557 -0.00280
S16 0.00820 0.00597 -0.00980
V1 0.00059 0.00321 0.00287
V2 0.00112 0.00563 -0.00342
V3 0.00056 0.00143 -0.00083
V4 0.00073 0.00013 0.01141
Fe1 0.00181 -0.00054 0.00998
Fe2 0.00246 0.01109 -0.02945
Fe3 0.00011 -0.00057 0.00638
Fe4 0.00152 -0.00803 -0.01978
Fe5 0.00093 0.00069 0.00442
Fe6 -0.00173 -0.00090 0.00698
Fe7 0.00163 -0.00903 -0.01629
Fe8 -0.00009 -0.00034 0.00544
Fe9 -0.01034 0.01784 -0.03679
Fe10 -0.00059 -0.00180 0.00330
Te1 0.00008 -0.00352 0.01117
Te2 -0.00017 -0.00216 -0.01192
Te3 0.00020 0.00181 -0.01299
Te4 -0.00067 0.00257 0.01154

S15 moved by 0.01500 0.00000 0.00004
S1 -0.00152 -0.00435 0.00525
S2 0.00118 -0.00407 -0.00403
S3 -0.00348 0.00057 -0.00010
S4 0.00215 -0.00138 0.00180
S5 -0.00909 -0.00396 0.00141
S6 0.00182 0.00100 0.00020
S7 0.00250 0.00782 0.00126
S8 -0.00636 -0.00440 -0.00484
S9 0.00203 0.00177 0.00201
S10 -0.00162 0.00211 -0.00145
S11 0.00422 0.00350 -0.00059
S12 -0.00154 0.00392 0.00178
S13 0.01187 -0.00720 -0.00008
S14 -0.00216 0.00160 0.00056
S15 -0.07343 -0.00181 0.00010
S16 0.01294 -0.00555 -0.00237
V1 0.00049 0.00365 0.00256
V2 0.00052 0.00476 -0.00228
V3 0.00054 0.00069 -0.00475
V4 0.00123 0.00095 0.00820
Fe1 0.00154 -0.00078 0.00440
Fe2 -0.00276 -0.00199 -0.00096
Fe3 0.00256 0.00077 0.00030
Fe4 0.00145 -0.00021 -0.00390
Fe5 0.02791 0.00423 0.00406
Fe6 -0.00224 -0.00164 0.00365
Fe7 0.00120 -0.00306 -0.00266
Fe8 0.02879 0.00396 -0.00381
Fe9 -0.00341 0.00114 -0.00435
Fe10 0.00327 -0.00076 -0.00015
Te1 0.00007 -0.00335 0.01125
Te2 -0.00017 -0.00245 -0.01169
Te3 0.00021 0.00231 -0.01253
Te4 -0.00066 0.00222 0.01178

S15 moved by -0.01500 0.00000 -0.00004
S1 -0.00155 -0.00436 0.00484
S2 0.00118 -0.00407 -0.00408
S3 -0.00289 0.00091 -0.00024
S4 0.00220 -0.00151 0.00182
S5 -0.00414 -0.00267 -0.00305
S6 0.00177 0.00063 -0.00026
S7 -0.01887 0.00411 0.00061
S8 -0.00473 -0.00394 -0.00250
S9 0.00210 0.00194 0.00188
S10 -0.00162 0.00209 -0.00153
S11 0.00420 0.00259 0.00072
S12 -0.00144 0.00413 0.00190
S13 -0.00085 -0.00297 0.00000
S14 -0.00166 0.00148 0.00110
S15 0.08739 0.01312 0.00406
S16 -0.00009 -0.00415 -0.00210
V1 0.00042 0.00346 0.00262
V2 0.00052 0.00475 -0.00224
V3 0.00075 0.00101 -0.00309
V4 0.00126 0.00095 0.00836
Fe1 0.00347 -0.00233 0.00371
Fe2 -0.00274 -0.00175 -0.00106
Fe3 -0.00384 -0.00099 0.00283
Fe4 0.00120 0.00019 -0.00313
Fe5 -0.02808 -0.00463 -0.00459
Fe6 -0.00276 -0.00015 0.00151
Fe7 0.00129 -0.00332 -0.00267
Fe8 -0.02753 -0.00335 0.00223
Fe9 -0.00142 0.00090 -0.00413
Fe10 -0.00298 -0.00075 -0.00237
Te1 0.00007 -0.00337 0.01129
Te2 -0.00017 -0.00243 -0.01170
Te3 0.00021 0.00230 -0.01255
Te4 -0.00066 0.00220 0.01183

S15 moved by 0.00000 0.01500 0.00002
S1 -0.00152 -0.00447 0.00507
S2 0.00118 -0.00405 -0.00407
S3 -0.00315 0.00130 -0.00091
S4 0.00223 -0.00159 0.00175
S5 -0.00731 0.00174 -0.00959
S6 0.00214 0.00018 -0.00100
S7 -0.00974 0.04714 0.00123
S8 -0.00596 0.00112 0.00607
S9 0.00209 0.00202 0.00184
S10 -0.00161 0.00205 -0.00152
S11 0.00436 0.00251 0.00067
S12 -0.00144 0.00424 0.00207
S13 0.00664 -0.00396 0.00980
S14 -0.00176 0.00206 0.00197
S15 -0.00035 -0.10900 0.00102
S16 0.00759 -0.00376 -0.01274
V1 0.00034 0.00344 0.00279
V2 0.00051 0.00476 -0.00221
V3 0.00063 0.00101 -0.00423
V4 0.00126 0.00093 0.00831
Fe1 0.00239 -0.00458 0.00364
Fe2 -0.00268 -0.00131 -0.00125
Fe3 0.00110 0.01433 0.01329
Fe4 0.00165 0.00243 -0.00441
Fe5 0.00121 0.01667 0.01711
Fe6 -0.00211 0.00114 0.00363
Fe7 0.00133 -0.00364 -0.00255
Fe8 0.00192 0.01726 -0.01797
Fe9 -0.00232 -0.00237 -0.00379
Fe10 0.00192 0.01368 -0.01290
Te1 0.00007 -0.00335 0.01129
Te2 -0.00017 -0.00243 -0.01170
Te3 0.00021 0.00230 -0.01255
Te4 -0.00066 0.00218 0.01184

S15 moved by 0.00000 -0.01500 -0.00002
S1 -0.00155 -0.00423 0.00500
S2 0.00118 -0.00409 -0.00404
S3 -0.00322 0.00019 0.00061
S4 0.00211 -0.00129 0.00188
S5 -0.00618 -0.00845 0.00785
S6 0.00141 0.00144 0.00102
S7 -0.00614 -0.03511 0.00061
S8 -0.00533 -0.00939 -0.01349
S9 0.00203 0.00169 0.00205
S10 -0.00163 0.00215 -0.00146
S11 0.00406 0.00358 -0.00054
S12 -0.00155 0.00379 0.00160
S13 0.00429 -0.00622 -0.00985
S14 -0.00206 0.00098 -0.00040
S15 0.01446 0.12404 0.00327
S16 0.00502 -0.00588 0.00833
V1 0.00057 0.00366 0.00239
V2 0.00053 0.00475 -0.00232
V3 0.00067 0.00069 -0.00357
V4 0.00122 0.00096 0.00823
Fe1 0.00262 0.00161 0.00446
Fe2 -0.00284 -0.00246 -0.00075
Fe3 -0.00240 -0.01555 -0.01103
Fe4 0.00100 -0.00257 -0.00265
Fe5 -0.00133 -0.01811 -0.01886
Fe6 -0.00287 -0.00298 0.00143
Fe7 0.00115 -0.00270 -0.00278
Fe8 -0.00049 -0.01759 0.01764
Fe9 -0.00251 0.00456 -0.00469
Fe10 -0.00165 -0.01618 0.01124
Te1 0.00007 -0.00338 0.01125
Te2 -0.00017 -0.00245 -0.01169
Te3 0.00021 0.00231 -0.01253
Te4 -0.00066 0.00223 0.01177

S15 moved by -0.00001 -0.00107 0.01496
S1 -0.00158 -0.00495 0.00501
S2 0.00111 -0.00343 -0.00378
S3 -0.00301 0.00110 0.00482
S4 0.00207 -0.00079 0.00663
S5 -0.00423 -0.01212 0.00688
S6 0.00125 0.00106 0.00520
S7 -0.00779 0.00284 -0.01675
S8 -0.00628 0.00505 0.00337
S9 0.00218 0.00378 0.00122
S10 -0.00157 0.00027 -0.00201
S11 0.00454 0.00221 0.00412
S12 -0.00148 0.00349 0.00535
S13 0.00499 0.00550 0.01597
S14 -0.00213 -0.00009 0.00553
S15 0.00549 0.01363 -0.10916
S16 0.00638 -0.01456 0.01554
V1 0.00034 0.00406 0.00238
V2 0.00035 0.00436 -0.00252
V3 0.00090 0.00000 -0.00551
V4 0.00127 0.00155 0.00486
Fe1 0.00347 -0.00320 -0.00212
Fe2 -0.00229 -0.00107 -0.00680
Fe3 -0.00049 0.00564 0.01491
Fe4 0.00179 -0.00029 -0.00882
Fe5 0.00649 0.01304 0.02891
Fe6 -0.00330 0.00001 -0.00280
Fe7 0.00062 -0.00281 -0.00691
Fe8 -0.00507 -0.01567 0.03171
Fe9 -0.00334 0.00214 -0.00950
Fe10 -0.00011 -0.00943 0.01451
Te1 0.00007 -0.00314 0.01145
Te2 -0.00017 -0.00263 -0.01157
Te3 0.00022 0.00265 -0.01231
Te4 -0.00067 0.00180 0.01221

S15 moved by 0.00001 0.00107 -0.01496
S1 -0.00149 -0.00377 0.00509
S2 0.00125 -0.00472 -0.00434
S3 -0.00334 0.00036 -0.00514
S4 0.00228 -0.00211 -0.00302
S5 -0.00912 0.00568 -0.00865
S6 0.00235 0.00058 -0.00529
S7 -0.00857 0.00917 0.01862
S8 -0.00475 -0.01314 -0.01042
S9 0.00195 -0.00007 0.00267
S10 -0.00166 0.00393 -0.00097
S11 0.00384 0.00392 -0.00403
S12 -0.00148 0.00458 -0.00166
S13 0.00605 -0.01589 -0.01617
S14 -0.00167 0.00321 -0.00385
S15 0.00770 -0.00095 0.11323
S16 0.00644 0.00481 -0.01982
V1 0.00056 0.00306 0.00283
V2 0.00068 0.00516 -0.00201
V3 0.00037 0.00169 -0.00242
V4 0.00122 0.00034 0.01172
Fe1 0.00154 0.00013 0.01022
Fe2 -0.00321 -0.00266 0.00477
Fe3 -0.00070 -0.00634 -0.01220
Fe4 0.00086 0.00034 0.00175
Fe5 -0.00637 -0.01380 -0.03064
Fe6 -0.00171 -0.00178 0.00809
Fe7 0.00186 -0.00361 0.00156
Fe8 0.00677 0.01617 -0.03243
Fe9 -0.00150 -0.00012 0.00104
Fe10 0.00044 0.00710 -0.01643
Te1 0.00008 -0.00358 0.01108
Te2 -0.00017 -0.00225 -0.01181
Te3 0.00020 0.00196 -0.01276
Te4 -0.00066 0.00261 0.01139

S16 moved by 0.01500 0.00000 0.00004
S1 -0.00154 -0.00434 0.00507
S2 0.00115 -0.00409 -0.00403
S3 -0.00321 0.00074 -0.00013
S4 0.00224 -0.00133 0.00185
S5 -0.00712 -0.00333 -0.00060
S6 0.00652 0.00306 0.00047
S7 -0.00970 0.00646 0.00247
S8 0.00529 -0.00654 -0.00403
S9 0.00205 0.00181 0.00198
S10 -0.00161 0.00214 -0.00141
S11 0.00418 0.00312 -0.00010
S12 -0.00184 0.00378 0.00160
S13 0.00555 -0.00538 -0.00033
S14 -0.00389 0.00215 -0.00099
S15 0.01354 0.00794 0.00219
S16 -0.07297 0.00357 -0.00101
V1 0.00048 0.00357 0.00257
V2 0.00051 0.00480 -0.00238
V3 0.00063 0.00083 -0.00396
V4 0.00122 0.00091 0.00820
Fe1 0.00248 -0.00132 0.00404
Fe2 -0.00207 -0.00265 -0.00085
Fe3 -0.00043 0.00027 0.00204
Fe4 0.00490 -0.00092 -0.00259
Fe5 0.00291 -0.00088 -0.00209
Fe6 -0.00246 -0.00108 0.00274
Fe7 0.00106 -0.00261 -0.00338
Fe8 -0.00021 -0.00055 0.00022
Fe9 0.02506 -0.00292 -0.00079
Fe10 0.02785 -0.00594 -0.00553
Te1 0.00007 -0.00336 0.01127
Te2 -0.00017 -0.00243 -0.01171
Te3 0.00021 0.00228 -0.01257
Te4 -0.00066 0.00221 0.01181

S16 moved by -0.01500 0.00000 -0.00004
S1 -0.00153 -0.00437 0.00500
S2 0.00121 -0.00405 -0.00409
S3 -0.00315 0.00074 -0.00018
S4 0.00213 -0.00161 0.00177
S5 -0.00630 -0.00339 -0.00112
S6 -0.00295 -0.00152 -0.00056
S7 -0.00644 0.00558 -0.00057
S8 -0.01654 -0.00154 -0.00322
S9 0.00207 0.00190 0.00191
S10 -0.00163 0.00206 -0.00158
S11 0.00424 0.00296 0.00026
S12 -0.00112 0.00433 0.00209
S13 0.00550 -0.00483 0.00033
S14 0.00040 0.00079 0.00269
S15 0.00051 0.00542 0.00198
S16 0.08571 -0.01122 -0.00353
V1 0.00043 0.00354 0.00261
V2 0.00052 0.00470 -0.00213
V3 0.00066 0.00088 -0.00383
V4 0.00127 0.00100 0.00836
Fe1 0.00253 -0.00172 0.00407
Fe2 -0.00344 -0.00100 -0.00119
Fe3 -0.00081 -0.00050 0.00108
Fe4 -0.00231 0.00091 -0.00445
Fe5 -0.00320 -0.00076 -0.00023
Fe6 -0.00253 -0.00071 0.00234
Fe7 0.00142 -0.00389 -0.00195
Fe8 0.00157 0.00017 -0.00006
Fe9 -0.03015 0.00404 -0.00604
Fe10 -0.02753 0.00340 0.00133
Te1 0.00007 -0.00337 0.01127
Te2 -0.00017 -0.00245 -0.01167
Te3 0.00021 0.00233 -0.01250
Te4 -0.00066 0.00221 0.01180

S16 moved by 0.00000 0.01500 0.00002
S1 -0.00154 -0.00435 0.00509
S2 0.00116 -0.00414 -0.00396
S3 -0.00320 0.00059 -0.00019
S4 0.00191 -0.00020 0.00214
S5 -0.00691 -0.00270 0.00005
S6 -0.00064 -0.00001 0.01085
S7 -0.00767 0.01179 0.00956
S8 -0.00226 0.03746 -0.00490
S9 0.00206 0.00181 0.00201
S10 -0.00169 0.00222 -0.00125
S11 0.00418 0.00320 -0.00006
S12 -0.00169 0.00250 0.00148
S13 0.00540 -0.00568 -0.00062
S14 -0.00154 0.00549 -0.00969
S15 0.00631 0.00772 -0.00751
S16 0.01393 -0.12023 -0.00174
V1 0.00045 0.00355 0.00255
V2 0.00061 0.00498 -0.00259
V3 0.00062 0.00086 -0.00410
V4 0.00112 0.00073 0.00773
Fe1 0.00249 -0.00127 0.00422
Fe2 -0.00337 -0.00419 0.00024
Fe3 -0.00102 0.00194 0.00060
Fe4 -0.00096 0.01479 0.00901
Fe5 -0.00201 0.01526 -0.01278
Fe6 -0.00249 -0.00124 0.00274
Fe7 0.00103 -0.00005 -0.00311
Fe8 0.00077 -0.00333 0.00061
Fe9 -0.00342 0.01856 -0.02089
Fe10 -0.00110 0.01525 0.01573
Te1 0.00007 -0.00335 0.01128
Te2 -0.00017 -0.00242 -0.01173
Te3 0.00021 0.00227 -0.01259
Te4 -0.00067 0.00221 0.01182

S16 moved by 0.00000 -0.01500 -0.00002
S1 -0.00154 -0.00436 0.00498
S2 0.00120 -0.00400 -0.00416
S3 -0.00316 0.00090 -0.00012
S4 0.00243 -0.00268 0.00148
S5 -0.00653 -0.00401 -0.00174
S6 0.00399 0.00155 -0.01076
S7 -0.00870 0.00031 -0.00775
S8 -0.00851 -0.04571 -0.00250
S9 0.00207 0.00190 0.00188
S10 -0.00155 0.00198 -0.00173
S11 0.00424 0.00288 0.00021
S12 -0.00128 0.00552 0.00222
S13 0.00564 -0.00455 0.00058
S14 -0.00239 -0.00246 0.01121
S15 0.00767 0.00561 0.01172
S16 -0.00099 0.10903 -0.00264
V1 0.00046 0.00356 0.00263
V2 0.00042 0.00455 -0.00195
V3 0.00067 0.00085 -0.00369
V4 0.00137 0.00115 0.00884
Fe1 0.00252 -0.00175 0.00389
Fe2 -0.00217 0.00033 -0.00219
Fe3 -0.00022 -0.00213 0.00251
Fe4 0.00357 -0.01391 -0.01525
Fe5 0.00170 -0.01575 0.00972
Fe6 -0.00249 -0.00057 0.00234
Fe7 0.00143 -0.00622 -0.00233
Fe8 0.00059 0.00285 -0.00047
Fe9 -0.00139 -0.01658 0.01293
Fe10 0.00150 -0.01701 -0.01879
Te1 0.00007 -0.00337 0.01126
Te2 -0.00017 -0.00245 -0.01166
Te3 0.00021 0.00234 -0.01249
Te4 -0.00066 0.00221 0.01179

S16 moved by -0.00001 -0.00107 0.01496
S1 -0.00160 -0.00499 0.00521
S2 0.00112 -0.00350 -0.00366
S3 -0.00319 0.00017 0.00454
S4 0.00196 -0.00037 0.00713
S5 -0.00622 -0.00439 0.00377
S6 0.00106 0.00911 0.01803
S7 -0.00614 0.01456 0.00719
S8 -0.00437 -0.00718 -0.02250
S9 0.00216 0.00374 0.00138
S10 -0.00160 0.00043 -0.00199
S11 0.00448 0.00310 0.00398
S12 -0.00181 0.00291 0.00391
S13 0.00584 -0.00412 0.00511
S14 -0.00380 -0.00726 0.00848
S15 0.00688 -0.00387 0.01962
S16 0.00704 0.00425 -0.11224
V1 0.00030 0.00390 0.00233
V2 0.00034 0.00411 -0.00276
V3 0.00076 0.00027 -0.00671
V4 0.00120 0.00186 0.00453
Fe1 0.00320 -0.00261 -0.00146
Fe2 -0.00230 -0.00352 -0.00528
Fe3 -0.00129 -0.00082 -0.00336
Fe4 0.00084 0.00629 0.01065
Fe5 0.00014 -0.00712 0.01339
Fe6 -0.00330 -0.00067 -0.00221
Fe7 0.00040 -0.00062 -0.00672
Fe8 0.00158 0.00103 -0.00522
Fe9 0.00243 -0.01460 0.02763
Fe10 -0.00556 0.01125 0.02745
Te1 0.00007 -0.00315 0.01141
Te2 -0.00016 -0.00268 -0.01151
Te3 0.00022 0.00269 -0.01225
Te4 -0.00067 0.00183 0.01215

S16 moved by 0.00001 0.00107 -0.01496
S1 -0.00148 -0.00372 0.00486
S2 0.00125 -0.00464 -0.00446
S3 -0.00317 0.00132 -0.00484
S4 0.00243 -0.00256 -0.00354
S5 -0.00719 -0.00233 -0.00549
S6 0.00251 -0.00755 -0.01791
S7 -0.00998 -0.00275 -0.00547
S8 -0.00690 -0.00102 0.01515
S9 0.00196 -0.00003 0.00250
S10 -0.00164 0.00377 -0.00100
S11 0.00395 0.00298 -0.00382
S12 -0.00112 0.00522 -0.00022
S13 0.00519 -0.00609 -0.00511
S14 0.00009 0.01000 -0.00660
S15 0.00715 0.01734 -0.01559
S16 0.00488 -0.01316 0.10758
V1 0.00061 0.00321 0.00287
V2 0.00069 0.00541 -0.00175
V3 0.00053 0.00144 -0.00108
V4 0.00130 0.00003 0.01206
Fe1 0.00180 -0.00042 0.00957
Fe2 -0.00323 -0.00014 0.00326
Fe3 0.00003 0.00051 0.00658
Fe4 0.00185 -0.00584 -0.01725
Fe5 -0.00036 0.00632 -0.01630
Fe6 -0.00169 -0.00113 0.00728
Fe7 0.00210 -0.00586 0.00138
Fe8 -0.00022 -0.00139 0.00534
Fe9 -0.00700 0.01586 -0.03536
Fe10 0.00621 -0.01353 -0.03053
Te1 0.00007 -0.00358 0.01112
Te2 -0.00018 -0.00220 -0.01186
Te3 0.00020 0.00193 -0.01281
Te4 -0.00065 0.00258 0.01144

V1 moved by 0.01500 0.00000 0.00004
S1 0.01544 -0.00405 0.00532
S2 0.00121 -0.00410 -0.00402
S3 0.03506 -0.00019 0.00390
S4 0.00216 -0.00150 0.00161
S5 -0.00790 -0.00364 -0.00118
S6 0.00179 0.00082 -0.00020
S7 -0.00812 0.00608 0.00081
S8 -0.00561 -0.00418 -0.00388
S9 0.07732 0.00186 0.00184
S10 -0.00161 0.00220 -0.00140
S11 0.01231 0.00254 -0.00057
S12 -0.00150 0.00402 0.00170
S13 0.00700 -0.00518 -0.00085
S14 -0.00191 0.00155 0.00060
S15 0.00708 0.00657 0.00192
S16 0.00644 -0.00485 -0.00247
V1 -0.12785 0.00563 -0.00102
V2 0.00055 0.00478 -0.00225
V3 -0.00366 0.00121 -0.00256
V4 0.00123 0.00093 0.00837
Fe1 -0.00085 -0.00179 0.00410
Fe2 -0.00277 -0.00193 -0.00077
Fe3 -0.00067 -0.00029 0.00176
Fe4 0.00130 -0.00003 -0.00333
Fe5 -0.00009 -0.00074 -0.00094
Fe6 -0.00555 -0.00149 0.00269
Fe7 0.00127 -0.00317 -0.00247
Fe8 0.00075 -0.00005 0.00002
Fe9 -0.00239 0.00103 -0.00405
Fe10 0.00013 -0.00076 -0.00103
Te1 0.00041 -0.00350 0.01094
Te2 -0.00028 -0.00250 -0.01158
Te3 0.00015 0.00234 -0.01248
Te4 -0.00082 0.00239 0.01150

V1 moved by -0.01500 0.00000 -0.00004
S1 -0.01853 -0.00415 0.00497
S2 0.00115 -0.00406 -0.00404
S3 -0.04148 0.00082 -0.00237
S4 0.00219 -0.00143 0.00186
S5 -0.00549 -0.00308 -0.00065
S6 0.00179 0.00082 0.00006
S7 -0.00817 0.00601 0.00094
S8 -0.00560 -0.00414 -0.00361
S9 -0.07321 0.00429 -0.00037
S10 -0.00163 0.00209 -0.00141
S11 -0.00389 0.00347 0.00057
S12 -0.00150 0.00401 0.00189
S13 0.00412 -0.00503 0.00062
S14 -0.00191 0.00153 0.00086
S15 0.00701 0.00680 0.00216
S16 0.00640 -0.00485 -0.00216
V1 0.12874 -0.00036 0.00680
V2 0.00048 0.00474 -0.00230
V3 0.00497 0.00041 -0.00515
V4 0.00125 0.00097 0.00822
Fe1 0.00580 -0.00119 0.00431
Fe2 -0.00276 -0.00188 -0.00106
Fe3 -0.00055 0.00005 0.00147
Fe4 0.00134 -0.00003 -0.00359
Fe5 -0.00013 -0.00078 -0.00121
Fe6 0.00062 -0.00048 0.00258
Fe7 0.00124 -0.00317 -0.00273
Fe8 0.00058 -0.00037 0.00029
Fe9 -0.00243 0.00106 -0.00430
Fe10 0.00018 -0.00076 -0.00135
Te1 -0.00027 -0.00354 0.01120
Te2 -0.00006 -0.00242 -0.01168
Te3 0.00027 0.00229 -0.01247
Te4 -0.00051 0.00238 0.01165

V1 moved by 0.00000 0.01500 0.00002
S1 -0.00238 0.04327 0.03531
S2 0.00118 -0.00401 -0.00401
S3 -0.00488 0.03256 -0.01765
S4 0.00217 -0.00148 0.00208
S5 -0.00704 -0.00684 -0.00019
S6 0.00179 0.00080 0.00032
S7 -0.00813 0.00623 0.00097
S8 -0.00559 -0.00413 -0.00333
S9 0.00151 0.05493 -0.04056
S10 -0.00160 0.00197 -0.00154
S11 0.00370 0.01904 0.01019
S12 -0.00147 0.00401 0.00213
S13 0.00546 -0.00291 0.00083
S14 -0.00191 0.00150 0.00117
S15 0.00713 0.00658 0.00264
S16 0.00643 -0.00486 -0.00188
V1 0.00345 -0.17550 0.02970
V2 0.00049 0.00477 -0.00203
V3 0.00031 0.03626 -0.01480
V4 0.00124 0.00099 0.00799
Fe1 0.00388 -0.00976 0.00176
Fe2 -0.00272 -0.00180 -0.00144
Fe3 -0.00067 0.00039 0.00117
Fe4 0.00137 -0.00001 -0.00386
Fe5 -0.00017 -0.00087 -0.00157
Fe6 -0.00269 0.00342 0.00713
Fe7 0.00120 -0.00314 -0.00297
Fe8 0.00081 -0.00063 0.00004
Fe9 -0.00247 0.00107 -0.00459
Fe10 0.00021 -0.00070 -0.00156
Te1 0.00005 -0.00629 0.01100
Te2 -0.00017 -0.00212 -0.01153
Te3 0.00020 0.00185 -0.01237
Te4 -0.00068 0.00541 0.01145

V1 moved by 0.00000 -0.01500 -0.00002
S1 -0.00072 -0.05502 -0.02753
S2 0.00118 -0.00411 -0.00412
S3 -0.00150 -0.03128 0.01802
S4 0.00218 -0.00141 0.00159
S5 -0.00640 0.00011 -0.00148
S6 0.00178 0.00082 -0.00029
S7 -0.00816 0.00585 0.00094
S8 -0.00562 -0.00419 -0.00399
S9 0.00259 -0.05092 0.04314
S10 -0.00164 0.00220 -0.00148
S11 0.00478 -0.01173 -0.00871
S12 -0.00151 0.00403 0.00158
S13 0.00561 -0.00735 -0.00089
S14 -0.00192 0.00156 0.00049
S15 0.00695 0.00680 0.00164
S16 0.00640 -0.00484 -0.00256
V1 -0.00257 0.18447 -0.02267
V2 0.00054 0.00475 -0.00246
V3 0.00101 -0.03473 0.00692
V4 0.00125 0.00091 0.00853
Fe1 0.00120 0.00674 0.00632
Fe2 -0.00279 -0.00194 -0.00064
Fe3 -0.00057 -0.00061 0.00190
Fe4 0.00129 -0.00005 -0.00324
Fe5 -0.00007 -0.00068 -0.00076
Fe6 -0.00235 -0.00515 -0.00221
Fe7 0.00128 -0.00322 -0.00240
Fe8 0.00055 0.00022 0.00006
Fe9 -0.00237 0.00104 -0.00394
Fe10 0.00013 -0.00082 -0.00100
Te1 0.00009 -0.00042 0.01159
Te2 -0.00017 -0.00275 -0.01187
Te3 0.00022 0.00276 -0.01273
Te4 -0.00064 -0.00101 0.01228

V1 moved by -0.00001 -0.00107 0.01496
S1 -0.00205 0.01770 0.03487
S2 0.00120 -0.00417 -0.00483
S3 0.00004 -0.02156 0.04103
S4 0.00225 -0.00102 0.00189
S5 -0.00668 -0.00222 -0.00292
S6 0.00176 0.00082 -0.00029
S7 -0.00813 0.00586 0.00047
S8 -0.00562 -0.00413 -0.00398
S9 0.00304 -0.03402 0.07017
S10 -0.00165 0.00240 -0.00291
S11 0.00446 0.01347 0.01629
S12 -0.00149 0.00409 0.00130
S13 0.00459 -0.00545 0.00093
S14 -0.00197 0.00153 0.00051
S15 0.00701 0.00690 0.00186
S16 0.00640 -0.00488 -0.00255
V1 -0.00322 0.04255 -0.15312
V2 0.00054 0.00459 -0.00246
V3 0.00154 -0.01019 -0.03472
V4 0.00125 0.00064 0.00895
Fe1 0.00217 0.00054 0.02411
Fe2 -0.00280 -0.00172 -0.00072
Fe3 -0.00052 0.00047 0.00139
Fe4 0.00128 -0.00005 -0.00321
Fe5 -0.00007 -0.00076 -0.00083
Fe6 -0.00238 -0.00654 0.00650
Fe7 0.00128 -0.00341 -0.00240
Fe8 0.00060 -0.00082 0.00083
Fe9 -0.00238 0.00104 -0.00393
Fe10 0.00011 -0.00075 -0.00094
Te1 0.00005 -0.00022 0.01862
Te2 -0.00016 -0.00188 -0.01331
Te3 0.00022 0.00175 -0.01281
Te4 -0.00068 -0.00057 0.01623

V1 moved by 0.00001 0.00107 -0.01496
S1 -0.00106 -0.02662 -0.02485
S2 0.00116 -0.00392 -0.00333
S3 -0.00633 0.02168 -0.04014
S4 0.00209 -0.00199 0.00160
S5 -0.00672 -0.00450 0.00129
S6 0.00182 0.00081 0.00025
S7 -0.00816 0.00624 0.00138
S8 -0.00560 -0.00419 -0.00341
S9 0.00108 0.03888 -0.06596
S10 -0.00157 0.00168 -0.00014
S11 0.00391 -0.00692 -0.01628
S12 -0.00150 0.00392 0.00240
S13 0.00649 -0.00475 -0.00104
S14 -0.00184 0.00154 0.00107
S15 0.00709 0.00648 0.00232
S16 0.00644 -0.00481 -0.00198
V1 0.00407 -0.03564 0.15562
V2 0.00046 0.00504 -0.00163
V3 -0.00022 0.01204 0.02725
V4 0.00125 0.00133 0.00761
Fe1 0.00275 -0.00358 -0.01508
Fe2 -0.00272 -0.00207 -0.00131
Fe3 -0.00072 -0.00070 0.00174
Fe4 0.00137 -0.00001 -0.00382
Fe5 -0.00016 -0.00078 -0.00143
Fe6 -0.00257 0.00479 -0.00119
Fe7 0.00121 -0.00289 -0.00291
Fe8 0.00075 0.00039 -0.00059
Fe9 -0.00245 0.00106 -0.00453
Fe10 0.00021 -0.00078 -0.00155
Te1 0.00009 -0.00680 0.00356
Te2 -0.00018 -0.00309 -0.00994
Te3 0.00020 0.00288 -0.01229
Te4 -0.00064 0.00527 0.00732

V2 moved by 0.01500 0.00000 0.00004
S1 -0.00150 -0.00435 0.00502
S2 0.01837 -0.00384 -0.00399
S3 -0.00319 0.00076 -0.00024
S4 0.04111 -0.00131 0.00402
S5 -0.00672 -0.00336 -0.00095
S6 0.00082 0.00107 -0.00006
S7 -0.00814 0.00605 0.00083
S8 -0.00562 -0.00420 -0.00383
S9 0.00207 0.00184 0.00187
S10 0.07350 0.00479 0.00107
S11 0.00422 0.00303 0.00000
S12 0.00672 0.00454 0.00135
S13 0.00552 -0.00511 -0.00010
S14 -0.00087 0.00179 0.00034
S15 0.00704 0.00668 0.00202
S16 0.00640 -0.00476 -0.00235
V1 0.00049 0.00353 0.00264
V2 -0.12831 0.00064 -0.00683
V3 0.00063 0.00087 -0.00383
V4 -0.00304 0.00039 0.00959
Fe1 0.00250 -0.00151 0.00415
Fe2 -0.00574 -0.00164 -0.00132
Fe3 -0.00060 -0.00011 0.00165
Fe4 0.00136 0.00006 -0.00348
Fe5 -0.00010 -0.00077 -0.00105
Fe6 -0.00248 -0.00090 0.00263
Fe7 -0.00220 -0.00278 -0.00282
Fe8 0.00066 -0.00023 0.00018
Fe9 -0.00252 0.00085 -0.00428
Fe10 0.00015 -0.00075 -0.00117
Te1 -0.00006 -0.00335 0.01124
Te2 0.00019 -0.00263 -0.01165
Te3 0.00004 0.00248 -0.01233
Te4 -0.00070 0.00220 0.01169

V2 moved by -0.01500 0.00000 -0.00004
S1 -0.00157 -0.00438 0.00500
S2 -0.01598 -0.00379 -0.00434
S3 -0.00317 0.00068 0.00008
S4 -0.03668 -0.00244 -0.00226
S5 -0.00672 -0.00335 -0.00063
S6 0.00272 0.00051 0.00017
S7 -0.00816 0.00603 0.00117
S8 -0.00560 -0.00411 -0.00339
S9 0.00206 0.00196 0.00185
S10 -0.07672 0.00186 -0.00164
S11 0.00422 0.00304 0.00024
S12 -0.00964 0.00347 0.00250
S13 0.00552 -0.00510 0.00022
S14 -0.00302 0.00128 0.00149
S15 0.00704 0.00670 0.00235
S16 0.00642 -0.00495 -0.00201
V1 0.00042 0.00358 0.00256
V2 0.12938 0.00707 0.00172
V3 0.00066 0.00083 -0.00400
V4 0.00552 0.00139 0.00692
Fe1 0.00253 -0.00157 0.00379
Fe2 0.00026 -0.00206 -0.00098
Fe3 -0.00065 -0.00008 0.00134
Fe4 0.00129 -0.00014 -0.00369
Fe5 -0.00016 -0.00079 -0.00138
Fe6 -0.00252 -0.00089 0.00232
Fe7 0.00459 -0.00378 -0.00275
Fe8 0.00071 -0.00021 -0.00015
Fe9 -0.00235 0.00128 -0.00437
Fe10 0.00020 -0.00076 -0.00149
Te1 0.00020 -0.00342 0.01116
Te2 -0.00052 -0.00257 -0.01131
Te3 0.00039 0.00248 -0.01230
Te4 -0.00063 0.00223 0.01180

V2 moved by 0.00000 0.01500 0.00002
S1 -0.00153 -0.00428 0.00498
S2 0.00206 0.04337 -0.03419
S3 -0.00318 0.00071 -0.00047
S4 0.00413 0.03064 0.01962
S5 -0.00672 -0.00335 -0.00123
S6 0.00148 -0.00262 -0.00076
S7 -0.00814 0.00604 0.00055
S8 -0.00555 -0.00436 -0.00390
S9 0.00205 0.00169 0.00200
S10 -0.00096 0.05485 0.04091
S11 0.00419 0.00303 -0.00027
S12 -0.00025 0.02131 -0.00723
S13 0.00553 -0.00512 -0.00041
S14 -0.00238 0.00383 0.00017
S15 0.00704 0.00670 0.00168
S16 0.00646 -0.00466 -0.00294
V1 0.00048 0.00356 0.00236
V2 -0.00252 -0.17434 -0.03002
V3 0.00065 0.00091 -0.00359
V4 0.00180 0.03623 0.02043
Fe1 0.00245 -0.00144 0.00455
Fe2 -0.00412 -0.01046 0.00117
Fe3 -0.00056 -0.00014 0.00195
Fe4 0.00126 -0.00052 -0.00311
Fe5 -0.00007 -0.00081 -0.00079
Fe6 -0.00243 -0.00087 0.00291
Fe7 0.00107 0.00091 -0.00903
Fe8 0.00062 -0.00024 0.00050
Fe9 -0.00254 0.00130 -0.00408
Fe10 0.00009 -0.00067 -0.00081
Te1 0.00005 -0.00305 0.01107
Te2 -0.00011 -0.00539 -0.01126
Te3 0.00033 0.00545 -0.01242
Te4 -0.00068 0.00179 0.01166

V2 moved by 0.00000 -0.01500 -0.00002
S1 -0.00154 -0.00441 0.00510
S2 0.00035 -0.05457 0.02828
S3 -0.00318 0.00078 0.00011
S4 0.00036 -0.03382 -0.01664
S5 -0.00672 -0.00336 -0.00052
S6 0.00204 0.00422 0.00056
S7 -0.00816 0.00604 0.00126
S8 -0.00571 -0.00394 -0.00349
S9 0.00208 0.00199 0.00193
S10 -0.00224 -0.05036 -0.04261
S11 0.00423 0.00305 0.00038
S12 -0.00252 -0.01163 0.00997
S13 0.00552 -0.00510 0.00033
S14 -0.00162 -0.00066 0.00154
S15 0.00704 0.00669 0.00248
S16 0.00636 -0.00508 -0.00165
V1 0.00044 0.00354 0.00279
V2 0.00360 0.18580 0.02367
V3 0.00065 0.00080 -0.00416
V4 0.00075 -0.03460 -0.00325
Fe1 0.00255 -0.00158 0.00364
Fe2 -0.00145 0.00664 -0.00321
Fe3 -0.00067 -0.00007 0.00122
Fe4 0.00137 0.00034 -0.00383
Fe5 -0.00016 -0.00075 -0.00145
Fe6 -0.00254 -0.00094 0.00222
Fe7 0.00129 -0.00743 0.00323
Fe8 0.00073 -0.00021 -0.00028
Fe9 -0.00235 0.00082 -0.00446
Fe10 0.00023 -0.00083 -0.00165
Te1 0.00009 -0.00367 0.01149
Te2 -0.00023 0.00054 -0.01220
Te3 0.00009 -0.00087 -0.01279
Te4 -0.00064 0.00263 0.01198

V2 moved by -0.00001 -0.00107 0.01496
S1 -0.00153 -0.00419 0.00428
S2 0.00056 -0.03364 0.03014
S3 -0.00314 0.00017 0.00014
S4 0.00563 0.01559 0.03953
S5 -0.00675 -0.00334 -0.00100
S6 0.00201 -0.00020 -0.00225
S7 -0.00818 0.00600 0.00074
S8 -0.00578 -0.00394 -0.00368
S9 0.00205 0.00157 0.00061
S10 -0.00053 0.03137 0.06074
S11 0.00421 0.00298 -0.00043
S12 -0.00119 -0.00778 0.01960
S13 0.00546 -0.00509 -0.00021
S14 -0.00255 0.00179 0.00210
S15 0.00702 0.00675 0.00190
S16 0.00628 -0.00519 -0.00274
V1 0.00049 0.00382 0.00201
V2 -0.00303 -0.00892 -0.15191
V3 0.00064 0.00118 -0.00332
V4 0.00211 0.00712 -0.02398
Fe1 0.00248 -0.00169 0.00426
Fe2 -0.00327 -0.00245 0.01761
Fe3 -0.00058 -0.00010 0.00180
Fe4 0.00116 -0.00085 -0.00295
Fe5 -0.00009 -0.00088 -0.00099
Fe6 -0.00245 -0.00065 0.00273
Fe7 0.00111 0.00144 0.00143
Fe8 0.00066 -0.00025 0.00029
Fe9 -0.00237 0.00188 -0.00453
Fe10 0.00013 -0.00059 -0.00099
Te1 0.00005 -0.00409 0.00945
Te2 -0.00018 -0.00548 -0.00381
Te3 0.00026 0.00485 -0.00814
Te4 -0.00067 0.00285 0.01157

V2 moved by 0.00001 0.00107 -0.01496
S1 -0.00154 -0.00446 0.00583
S2 0.00186 0.02458 -0.03779
S3 -0.00322 0.00121 -0.00036
S4 -0.00133 -0.01963 -0.03672
S5 -0.00669 -0.00336 -0.00071
S6 0.00152 0.00182 0.00215
S7 -0.00812 0.00608 0.00111
S8 -0.00545 -0.00436 -0.00368
S9 0.00206 0.00204 0.00337
S10 -0.00270 -0.02642 -0.06430
S11 0.00423 0.00307 0.00054
S12 -0.00163 0.01678 -0.01597
S13 0.00558 -0.00513 0.00018
S14 -0.00133 0.00134 -0.00041
S15 0.00706 0.00664 0.00232
S16 0.00655 -0.00452 -0.00179
V1 0.00044 0.00338 0.00278
V2 0.00410 0.01872 0.14978
V3 0.00064 0.00059 -0.00445
V4 0.00036 -0.00508 0.04031
Fe1 0.00252 -0.00135 0.00391
Fe2 -0.00216 -0.00137 -0.02048
Fe3 -0.00065 -0.00011 0.00133
Fe4 0.00148 0.00076 -0.00408
Fe5 -0.00015 -0.00068 -0.00129
Fe6 -0.00253 -0.00111 0.00235
Fe7 0.00127 -0.00776 -0.00714
Fe8 0.00070 -0.00019 -0.00011
Fe9 -0.00250 0.00022 -0.00399
Fe10 0.00020 -0.00092 -0.00152
Te1 0.00009 -0.00272 0.01298
Te2 -0.00015 0.00034 -0.01927
Te3 0.00017 0.00000 -0.01694
Te4 -0.00065 0.00161 0.01208

V3 moved by 0.01500 0.00000 0.00004
S1 0.08452 -0.00295 0.00250
S2 0.00118 -0.00406 -0.00408
S3 0.00580 0.00049 -0.00040
S4 0.00218 -0.00143 0.00189
S5 -0.00648 -0.00283 -0.00098
S6 0.00178 0.00081 0.00007
S7 -0.00817 0.00599 0.00094
S8 -0.00561 -0.00415 -0.00365
S9 0.01628 0.00251 0.00218
S10 -0.00161 0.00206 -0.00151
S11 0.02513 0.00238 -0.00023
S12 -0.00149 0.00402 0.00190
S13 0.00418 -0.00491 0.00021
S14 -0.00192 0.00152 0.00088
S15 0.00694 0.00667 0.00236
S16 0.00640 -0.00487 -0.00215
V1 -0.00388 0.00312 0.00334
V2 0.00050 0.00476 -0.00226
V3 -0.11821 -0.00071 0.00036
V4 0.00125 0.00095 0.00823
Fe1 -0.00105 -0.00113 0.00350
Fe2 -0.00275 -0.00187 -0.00110
Fe3 -0.00049 -0.00006 0.00159
Fe4 0.00133 -0.00004 -0.00361
Fe5 -0.00013 -0.00084 -0.00120
Fe6 -0.00466 -0.00088 0.00077
Fe7 0.00123 -0.00317 -0.00274
Fe8 0.00063 -0.00042 -0.00010
Fe9 -0.00242 0.00107 -0.00432
Fe10 0.00018 -0.00071 -0.00133
Te1 0.00054 -0.00346 0.01129
Te2 -0.00035 -0.00240 -0.01168
Te3 0.00020 0.00230 -0.01255
Te4 -0.00103 0.00224 0.01187

V3 moved by -0.01500 0.00000 -0.00004
S1 -0.08742 -0.00291 0.00440
S2 0.00118 -0.00408 -0.00403
S3 -0.01220 0.00097 0.00002
S4 0.00216 -0.00146 0.00172
S5 -0.00692 -0.00390 -0.00062
S6 0.00179 0.00082 -0.00009
S7 -0.00812 0.00611 0.00092
S8 -0.00560 -0.00417 -0.00372
S9 -0.01218 0.00111 0.00157
S10 -0.00162 0.00214 -0.00146
S11 -0.01669 0.00305 0.00147
S12 -0.00150 0.00401 0.00177
S13 0.00689 -0.00525 -0.00031
S14 -0.00191 0.00155 0.00072
S15 0.00716 0.00671 0.00184
S16 0.00644 -0.00483 -0.00236
V1 0.00472 0.00386 0.00181
V2 0.00053 0.00476 -0.00227
V3 0.11923 0.00039 -0.00601
V4 0.00124 0.00095 0.00831
Fe1 0.00608 -0.00201 0.00466
Fe2 -0.00277 -0.00190 -0.00090
Fe3 -0.00074 -0.00018 0.00154
Fe4 0.00132 -0.00002 -0.00343
Fe5 -0.00011 -0.00069 -0.00108
Fe6 -0.00022 -0.00080 0.00435
Fe7 0.00126 -0.00319 -0.00258
Fe8 0.00073 0.00001 0.00030
Fe9 -0.00241 0.00103 -0.00415
Fe10 0.00015 -0.00082 -0.00118
Te1 -0.00039 -0.00309 0.01127
Te2 0.00000 -0.00254 -0.01172
Te3 0.00022 0.00235 -0.01256
Te4 -0.00029 0.00203 0.01181

V3 moved by 0.00000 0.01500 0.00002
S1 -0.00112 0.05657 -0.04109
S2 0.00119 -0.00410 -0.00422
S3 -0.00277 0.00726 0.00458
S4 0.00220 -0.00148 0.00133
S5 -0.00615 -0.00044 -0.00154
S6 0.00177 0.00084 -0.00057
S7 -0.00813 0.00578 0.00063
S8 -0.00564 -0.00417 -0.00423
S9 0.00181 0.06380 0.03953
S10 -0.00162 0.00220 -0.00172
S11 0.00536 0.03203 -0.01190
S12 -0.00143 0.00414 0.00153
S13 0.00508 -0.00879 -0.00073
S14 -0.00197 0.00160 0.00027
S15 0.00687 0.00686 0.00133
S16 0.00639 -0.00485 -0.00279
V1 0.00083 0.03903 -0.00593
V2 0.00054 0.00481 -0.00196
V3 0.00017 -0.18464 0.02076
V4 0.00125 0.00086 0.00872
Fe1 0.00160 0.00150 0.00851
Fe2 -0.00282 -0.00197 -0.00046
Fe3 -0.00049 -0.00037 0.00216
Fe4 0.00125 -0.00009 -0.00298
Fe5 -0.00001 -0.00066 -0.00052
Fe6 -0.00310 -0.01207 -0.00200
Fe7 0.00127 -0.00320 -0.00232
Fe8 0.00045 0.00024 0.00036
Fe9 -0.00236 0.00104 -0.00371
Fe10 0.00008 -0.00080 -0.00080
Te1 0.00009 0.00156 0.01267
Te2 -0.00018 -0.00341 -0.01267
Te3 0.00021 0.00309 -0.01342
Te4 -0.00064 -0.00217 0.01318

V3 moved by 0.00000 -0.01500 -0.00002
S1 -0.00206 -0.06498 0.04924
S2 0.00117 -0.00403 -0.00390
S3 -0.00353 -0.00506 -0.00407
S4 0.00215 -0.00139 0.00238
S5 -0.00728 -0.00619 -0.00031
S6 0.00180 0.00078 0.00064
S7 -0.00818 0.00627 0.00130
S8 -0.00557 -0.00414 -0.00306
S9 0.00239 -0.06345 -0.03798
S10 -0.00161 0.00198 -0.00127
S11 0.00321 -0.02650 0.01339
S12 -0.00155 0.00391 0.00221
S13 0.00589 -0.00150 0.00090
S14 -0.00186 0.00146 0.00143
S15 0.00719 0.00654 0.00302
S16 0.00643 -0.00486 -0.00161
V1 0.00000 -0.03194 0.01136
V2 0.00049 0.00470 -0.00256
V3 0.00120 0.18936 -0.02615
V4 0.00124 0.00104 0.00778
Fe1 0.00341 -0.00420 -0.00041
Fe2 -0.00268 -0.00177 -0.00166
Fe3 -0.00075 0.00022 0.00087
Fe4 0.00141 0.00003 -0.00416
Fe5 -0.00024 -0.00091 -0.00184
Fe6 -0.00195 0.00981 0.00656
Fe7 0.00119 -0.00317 -0.00310
Fe8 0.00091 -0.00072 -0.00029
Fe9 -0.00249 0.00108 -0.00486
Fe10 0.00026 -0.00072 -0.00181
Te1 0.00005 -0.00850 0.00997
Te2 -0.00016 -0.00142 -0.01075
Te3 0.00021 0.00149 -0.01163
Te4 -0.00069 0.00678 0.01039

V3 moved by -0.00001 -0.00107 0.01496
S1 -0.00052 -0.04512 0.07555
S2 0.00123 -0.00434 -0.00457
S3 -0.00329 0.01175 0.01901
S4 0.00224 -0.00166 -0.00084
S5 -0.00689 -0.00290 -0.00691
S6 0.00171 0.00096 -0.00286
S7 -0.00851 0.00571 -0.00249
S8 -0.00567 -0.00415 -0.00696
S9 0.00185 0.02735 0.03505
S10 -0.00166 0.00296 -0.00215
S11 0.00228 -0.01653 0.03972
S12 -0.00152 0.00426 -0.00033
S13 0.00376 -0.00308 -0.00473
S14 -0.00200 0.00175 -0.00218
S15 0.00624 0.00631 0.00056
S16 0.00636 -0.00503 -0.00503
V1 0.00190 -0.00954 -0.02858
V2 0.00060 0.00504 -0.00168
V3 0.00454 0.03727 -0.14528
V4 0.00122 0.00051 0.01027
Fe1 0.00209 -0.00793 0.00262
Fe2 -0.00311 -0.00244 0.00230
Fe3 0.00026 -0.00042 0.00489
Fe4 0.00094 -0.00028 -0.00066
Fe5 0.00035 -0.00127 0.00185
Fe6 -0.00336 0.00553 0.01544
Fe7 0.00160 -0.00325 -0.00025
Fe8 0.00018 -0.00092 0.00044
Fe9 -0.00202 0.00097 -0.00139
Fe10 -0.00025 0.00003 0.00177
Te1 0.00004 -0.00339 0.01493
Te2 -0.00018 -0.00152 -0.01254
Te3 0.00025 0.00130 -0.01351
Te4 -0.00066 0.00208 0.01855

V3 moved by 0.00001 0.00107 -0.01496
S1 -0.00269 0.03821 -0.06688
S2 0.00113 -0.00378 -0.00360
S3 -0.00288 -0.01029 -0.01816
S4 0.00212 -0.00121 0.00452
S5 -0.00552 -0.00315 0.00560
S6 0.00185 0.00066 0.00285
S7 -0.00778 0.00656 0.00442
S8 -0.00553 -0.00417 -0.00040
S9 0.00214 -0.02448 -0.03163
S10 -0.00158 0.00121 -0.00093
S11 0.00541 0.02120 -0.03768
S12 -0.00143 0.00382 0.00405
S13 0.00677 -0.00631 0.00419
S14 -0.00185 0.00131 0.00383
S15 0.00782 0.00699 0.00367
S16 0.00646 -0.00465 0.00056
V1 -0.00078 0.01699 0.03365
V2 0.00043 0.00448 -0.00282
V3 -0.00273 -0.03637 0.13958
V4 0.00127 0.00135 0.00630
Fe1 0.00294 0.00486 0.00510
Fe2 -0.00240 -0.00130 -0.00436
Fe3 -0.00140 -0.00026 -0.00153
Fe4 0.00171 0.00020 -0.00642
Fe5 -0.00058 -0.00032 -0.00417
Fe6 -0.00214 -0.00780 -0.01279
Fe7 0.00087 -0.00313 -0.00515
Fe8 0.00117 0.00086 -0.00073
Fe9 -0.00282 0.00114 -0.00714
Fe10 0.00057 -0.00155 -0.00431
Te1 0.00010 -0.00332 0.00780
Te2 -0.00016 -0.00334 -0.01092
Te3 0.00017 0.00332 -0.01170
Te4 -0.00066 0.00229 0.00520

V4 moved by 0.01500 0.00000 0.00004
S1 -0.00154 -0.00436 0.00500
S2 0.08710 -0.00270 -0.00382
S3 -0.00317 0.00073 -0.00009
S4 0.01145 -0.00145 0.00151
S5 -0.00673 -0.00335 -0.00080
S6 0.00181 0.00056 -0.00049
S7 -0.00818 0.00602 0.00102
S8 -0.00584 -0.00410 -0.00353
S9 0.00207 0.00190 0.00192
S10 0.01263 0.00125 -0.00102
S11 0.00422 0.00303 0.00012
S12 0.02025 0.00516 0.00146
S13 0.00551 -0.00512 0.00003
S14 -0.00348 0.00209 0.00151
S15 0.00703 0.00672 0.00213
S16 0.00639 -0.00500 -0.00233
V1 0.00044 0.00355 0.00259
V2 -0.00372 0.00529 -0.00140
V3 0.00065 0.00086 -0.00391
V4 -0.11671 0.00012 0.01182
Fe1 0.00251 -0.00152 0.00399
Fe2 -0.00627 -0.00269 -0.00171
Fe3 -0.00062 -0.00008 0.00151
Fe4 0.00117 -0.00048 -0.00331
Fe5 -0.00012 -0.00086 -0.00121
Fe6 -0.00250 -0.00091 0.00249
Fe7 -0.00185 -0.00358 -0.00624
Fe8 0.00069 -0.00024 0.00003
Fe9 -0.00270 0.00109 -0.00480
Fe10 0.00015 -0.00069 -0.00130
Te1 -0.00010 -0.00349 0.01137
Te2 0.00029 -0.00208 -0.01184
Te3 -0.00017 0.00208 -0.01249
Te4 -0.00067 0.00225 0.01181

V4 moved by -0.01500 0.00000 -0.00004
S1 -0.00153 -0.00435 0.00506
S2 -0.08493 -0.00260 -0.00112
S3 -0.00319 0.00076 -0.00022
S4 -0.00703 -0.00154 0.00205
S5 -0.00671 -0.00336 -0.00090
S6 0.00160 0.00116 0.00025
S7 -0.00813 0.00605 0.00085
S8 -0.00542 -0.00417 -0.00380
S9 0.00206 0.00181 0.00197
S10 -0.01583 0.00283 -0.00176
S11 0.00420 0.00305 0.00003
S12 -0.02307 0.00232 0.00127
S13 0.00554 -0.00511 -0.00006
S14 -0.00041 0.00122 0.00033
S15 0.00705 0.00668 0.00209
S16 0.00643 -0.00475 -0.00219
V1 0.00047 0.00356 0.00259
V2 0.00481 0.00419 -0.00306
V3 0.00064 0.00085 -0.00388
V4 0.11956 -0.00036 0.00249
Fe1 0.00249 -0.00150 0.00413
Fe2 0.00074 -0.00120 -0.00033
Fe3 -0.00061 -0.00013 0.00161
Fe4 0.00148 0.00027 -0.00369
Fe5 -0.00011 -0.00071 -0.00108
Fe6 -0.00248 -0.00090 0.00260
Fe7 0.00421 -0.00280 0.00085
Fe8 0.00067 -0.00020 0.00014
Fe9 -0.00218 0.00109 -0.00377
Fe10 0.00018 -0.00081 -0.00121
Te1 0.00025 -0.00330 0.01120
Te2 -0.00064 -0.00259 -0.01160
Te3 0.00058 0.00237 -0.01267
Te4 -0.00065 0.00221 0.01183

V4 moved by 0.00000 0.01500 0.00002
S1 -0.00154 -0.00438 0.00522
S2 0.00062 0.05699 0.04241
S3 -0.00321 0.00072 0.00031
S4 0.00170 0.00518 -0.00287
S5 -0.00670 -0.00337 -0.00026
S6 0.00181 0.00402 0.00077
S7 -0.00816 0.00606 0.00148
S8 -0.00564 -0.00403 -0.00335
S9 0.00207 0.00197 0.00223
S10 -0.00132 0.06428 -0.03870
S11 0.00420 0.00312 0.00042
S12 -0.00311 0.03256 0.01315
S13 0.00556 -0.00510 0.00051
S14 -0.00103 -0.00170 0.00128
S15 0.00704 0.00668 0.00267
S16 0.00637 -0.00505 -0.00139
V1 0.00044 0.00359 0.00225
V2 0.00004 0.04019 0.00620
V3 0.00065 0.00077 -0.00429
V4 0.00163 -0.18473 -0.01722
Fe1 0.00258 -0.00157 0.00352
Fe2 -0.00192 0.00114 -0.00537
Fe3 -0.00070 -0.00008 0.00102
Fe4 0.00149 0.00048 -0.00411
Fe5 -0.00020 -0.00072 -0.00164
Fe6 -0.00258 -0.00091 0.00212
Fe7 0.00205 -0.01464 0.00286
Fe8 0.00076 -0.00018 -0.00046
Fe9 -0.00246 0.00053 -0.00467
Fe10 0.00026 -0.00088 -0.00187
Te1 0.00010 -0.00431 0.01240
Te2 -0.00028 0.00256 -0.01352
Te3 0.00011 -0.00214 -0.01374
Te4 -0.00065 0.00298 0.01266

V4 moved by 0.00000 -0.01500 -0.00002
S1 -0.00153 -0.00432 0.00486
S2 0.00186 -0.06486 -0.04863
S3 -0.00315 0.00078 -0.00072
S4 0.00265 -0.00744 0.00575
S5 -0.00674 -0.00334 -0.00153
S6 0.00171 -0.00233 -0.00076
S7 -0.00814 0.00602 0.00029
S8 -0.00558 -0.00431 -0.00412
S9 0.00205 0.00171 0.00168
S10 -0.00199 -0.06345 0.03803
S11 0.00422 0.00296 -0.00034
S12 0.00011 -0.02482 -0.01056
S13 0.00549 -0.00513 -0.00063
S14 -0.00284 0.00479 0.00013
S15 0.00704 0.00671 0.00146
S16 0.00646 -0.00464 -0.00319
V1 0.00047 0.00351 0.00293
V2 0.00111 -0.03064 -0.01100
V3 0.00064 0.00094 -0.00343
V4 0.00086 0.18966 0.03181
Fe1 0.00241 -0.00143 0.00471
Fe2 -0.00359 -0.00461 0.00331
Fe3 -0.00052 -0.00013 0.00219
Fe4 0.00116 -0.00055 -0.00284
Fe5 -0.00002 -0.00082 -0.00055
Fe6 -0.00239 -0.00090 0.00304
Fe7 0.00040 0.00769 -0.00812
Fe8 0.00058 -0.00027 0.00072
Fe9 -0.00240 0.00151 -0.00375
Fe10 0.00005 -0.00064 -0.00056
Te1 0.00004 -0.00236 0.01019
Te2 -0.00005 -0.00765 -0.00997
Te3 0.00032 0.00694 -0.01131
Te4 -0.00068 0.00141 0.01092

V4 moved by -0.00001 -0.00107 0.01496
S1 -0.00149 -0.00402 0.00459
S2 0.00248 0.02945 0.06130
S3 -0.00312 0.00101 -0.00314
S4 0.00265 -0.01433 0.01887
S5 -0.00678 -0.00336 -0.00388
S6 -0.00030 0.00344 -0.00601
S7 -0.00825 0.00596 -0.00216
S8 -0.00641 -0.00369 -0.00691
S9 0.00201 0.00086 0.00143
S10 -0.00143 -0.03340 0.03757
S11 0.00408 0.00293 -0.00243
S12 0.00101 0.02084 0.03917
S13 0.00551 -0.00522 -0.00326
S14 -0.00423 0.00367 -0.00156
S15 0.00699 0.00675 -0.00132
S16 0.00636 -0.00558 -0.00601
V1 0.00053 0.00327 0.00325
V2 0.00163 0.01440 -0.03394
V3 0.00060 0.00126 -0.00188
V4 0.00543 -0.01045 -0.13042
Fe1 0.00206 -0.00090 0.00768
Fe2 -0.00298 0.00299 -0.00156
Fe3 -0.00011 -0.00025 0.00475
Fe4 0.00075 -0.00142 0.00001
Fe5 0.00042 -0.00079 0.00208
Fe6 -0.00200 -0.00092 0.00541
Fe7 -0.00141 -0.01100 0.00869
Fe8 0.00021 -0.00044 0.00327
Fe9 -0.00329 0.00049 -0.00270
Fe10 -0.00040 -0.00042 0.00198
Te1 0.00004 -0.00412 0.01042
Te2 -0.00019 -0.00305 -0.00829
Te3 0.00023 0.00295 -0.00585
Te4 -0.00059 0.00310 0.01085

V4 moved by 0.00001 0.00107 -0.01496
S1 -0.00157 -0.00462 0.00568
S2 0.00005 -0.03632 -0.06678
S3 -0.00328 0.00060 0.00259
S4 0.00108 0.01229 -0.02066
S5 -0.00665 -0.00338 0.00220
S6 0.00087 0.00146 0.00369
S7 -0.00807 0.00597 0.00394
S8 -0.00534 -0.00385 0.00004
S9 0.00211 0.00270 0.00291
S10 -0.00149 0.03638 -0.03835
S11 0.00428 0.00326 0.00249
S12 -0.00431 -0.01683 -0.04065
S13 0.00562 -0.00503 0.00314
S14 0.00178 0.00367 0.00559
S15 0.00712 0.00671 0.00544
S16 0.00642 -0.00500 0.00140
V1 0.00038 0.00380 0.00188
V2 -0.00135 -0.00292 0.03021
V3 0.00068 0.00030 -0.00595
V4 -0.00436 0.01015 0.13507
Fe1 0.00293 -0.00202 0.00061
Fe2 -0.00262 -0.00665 0.00175
Fe3 -0.00112 0.00001 -0.00156
Fe4 0.00250 -0.00101 -0.00651
Fe5 -0.00059 -0.00101 -0.00437
Fe6 -0.00298 -0.00096 -0.00019
Fe7 0.00806 0.00126 -0.00061
Fe8 0.00113 0.00004 -0.00307
Fe9 -0.00135 0.00347 -0.00560
Fe10 0.00072 -0.00097 -0.00425
Te1 0.00011 -0.00248 0.01233
Te2 -0.00013 -0.00167 -0.01566
Te3 0.00017 0.00134 -0.01981
Te4 -0.00076 0.00130 0.01305

Fe1 moved by 0.01500 0.00000 0.00004
S1 -0.00176 -0.00460 0.00521
S2 0.00117 -0.00399 -0.00403
S3 0.02776 -0.00038 -0.00181
S4 0.00217 -0.00137 0.00243
S5 -0.00372 -0.00174 -0.00113
S6 0.00179 0.00078 0.00064
S7 -0.00804 0.00574 0.00144
S8 -0.00559 -0.00414 -0.00304
S9 0.00270 0.00191 0.00173
S10 -0.00162 0.00185 -0.00157
S11 0.00770 0.00506 -0.00014
S12 -0.00148 0.00397 0.00231
S13 0.03338 -0.00559 -0.00395
S14 -0.00190 0.00146 0.00147
S15 0.00608 0.00657 0.00304
S16 0.00639 -0.00486 -0.00157
V1 -0.00282 0.00484 0.00253
V2 0.00050 0.00471 -0.00229
V3 -0.00293 -0.00005 -0.00443
V4 0.00125 0.00103 0.00785
Fe1 -0.05096 -0.00321 0.00925
Fe2 -0.00268 -0.00174 -0.00177
Fe3 -0.00269 0.00017 0.00145
Fe4 0.00141 0.00000 -0.00418
Fe5 -0.00020 -0.00086 -0.00172
Fe6 -0.00286 -0.00033 0.00404
Fe7 0.00116 -0.00318 -0.00321
Fe8 -0.00137 -0.00118 -0.00070
Fe9 -0.00250 0.00110 -0.00490
Fe10 0.00021 -0.00070 -0.00192
Te1 0.00007 -0.00326 0.01131
Te2 -0.00017 -0.00247 -0.01168
Te3 0.00021 0.00235 -0.01254
Te4 -0.00066 0.00208 0.01190

Fe1 moved by -0.01500 0.00000 -0.00004
S1 -0.00130 -0.00412 0.00486
S2 0.00119 -0.00415 -0.00409
S3 -0.03413 0.00078 -0.00026
S4 0.00218 -0.00152 0.00118
S5 -0.00972 -0.00486 -0.00062
S6 0.00178 0.00085 -0.00067
S7 -0.00825 0.00636 0.00044
S8 -0.00562 -0.00419 -0.00433
S9 0.00140 0.00181 0.00221
S10 -0.00161 0.00236 -0.00140
S11 0.00065 0.00086 0.00035
S12 -0.00151 0.00407 0.00136
S13 -0.02235 -0.00362 0.00565
S14 -0.00192 0.00161 0.00012
S15 0.00802 0.00679 0.00115
S16 0.00645 -0.00483 -0.00295
V1 0.00382 0.00218 0.00283
V2 0.00053 0.00480 -0.00224
V3 0.00420 0.00174 -0.00344
V4 0.00123 0.00087 0.00871
Fe1 0.05599 0.00035 -0.00108
Fe2 -0.00284 -0.00203 -0.00022
Fe3 0.00145 -0.00039 0.00148
Fe4 0.00124 -0.00006 -0.00286
Fe5 -0.00004 -0.00068 -0.00054
Fe6 -0.00212 -0.00146 0.00107
Fe7 0.00133 -0.00318 -0.00210
Fe8 0.00273 0.00079 0.00087
Fe9 -0.00233 0.00100 -0.00357
Fe10 0.00012 -0.00083 -0.00057
Te1 0.00007 -0.00347 0.01121
Te2 -0.00017 -0.00241 -0.01170
Te3 0.00021 0.00226 -0.01254
Te4 -0.00067 0.00234 0.01170

Fe1 moved by 0.00000 0.01500 0.00002
S1 -0.00196 -0.00612 0.00659
S2 0.00119 -0.00422 -0.00391
S3 -0.00378 0.01990 0.01508
S4 0.00217 -0.00165 0.00079
S5 -0.00661 0.00997 -0.00786
S6 0.00185 0.00087 -0.00107
S7 -0.00785 0.00846 0.00069
S8 -0.00553 -0.00452 -0.00458
S9 0.00240 0.00364 0.00355
S10 -0.00162 0.00256 -0.00083
S11 0.00624 0.01828 -0.00813
S12 -0.00153 0.00408 0.00115
S13 0.00216 0.01150 0.01378
S14 -0.00187 0.00167 -0.00015
S15 0.00780 0.00359 0.00025
S16 0.00662 -0.00461 -0.00333
V1 0.00012 -0.00471 0.00420
V2 0.00055 0.00483 -0.00242
V3 0.00110 0.00377 -0.01006
V4 0.00123 0.00088 0.00885
Fe1 0.00083 -0.06900 -0.01161
Fe2 -0.00286 -0.00213 0.00023
Fe3 -0.00039 -0.01007 0.00582
Fe4 0.00120 -0.00004 -0.00237
Fe5 0.00000 -0.00044 -0.00025
Fe6 -0.00160 0.01351 0.00711
Fe7 0.00139 -0.00318 -0.00177
Fe8 0.00156 0.00436 -0.00298
Fe9 -0.00229 0.00093 -0.00332
Fe10 0.00006 -0.00090 -0.00017
Te1 0.00008 -0.00429 0.00982
Te2 -0.00018 -0.00250 -0.01122
Te3 0.00020 0.00238 -0.01219
Te4 -0.00067 0.00318 0.01032

Fe1 moved by 0.00000 -0.01500 -0.00002
S1 -0.00114 -0.00259 0.00344
S2 0.00118 -0.00391 -0.00422
S3 -0.00254 -0.01851 -0.01609
S4 0.00218 -0.00123 0.00285
S5 -0.00686 -0.01767 0.00715
S6 0.00172 0.00075 0.00108
S7 -0.00839 0.00358 0.00121
S8 -0.00567 -0.00380 -0.00277
S9 0.00175 0.00006 0.00028
S10 -0.00162 0.00162 -0.00217
S11 0.00224 -0.01108 0.00715
S12 -0.00145 0.00396 0.00255
S13 0.00881 -0.02168 -0.01317
S14 -0.00196 0.00139 0.00179
S15 0.00623 0.00978 0.00404
S16 0.00621 -0.00510 -0.00115
V1 0.00072 0.01179 0.00119
V2 0.00048 0.00469 -0.00209
V3 0.00019 -0.00195 0.00233
V4 0.00126 0.00102 0.00769
Fe1 0.00423 0.06593 0.01985
Fe2 -0.00265 -0.00162 -0.00227
Fe3 -0.00086 0.00990 -0.00287
Fe4 0.00145 -0.00002 -0.00472
Fe5 -0.00024 -0.00112 -0.00205
Fe6 -0.00336 -0.01529 -0.00204
Fe7 0.00109 -0.00318 -0.00359
Fe8 -0.00019 -0.00491 0.00313
Fe9 -0.00255 0.00117 -0.00519
Fe10 0.00027 -0.00062 -0.00236
Te1 0.00007 -0.00242 0.01277
Te2 -0.00017 -0.00237 -0.01218
Te3 0.00022 0.00223 -0.01291
Te4 -0.00066 0.00121 0.01334

Fe1 moved by -0.00001 -0.00107 0.01496
S1 -0.00142 -0.00425 0.00565
S2 0.00126 -0.00480 -0.00417
S3 -0.00432 0.01608 0.02505
S4 0.00220 -0.00218 -0.00362
S5 -0.00584 -0.01550 0.01405
S6 0.00173 0.00122 -0.00547
S7 -0.00861 0.00695 -0.00493
S8 -0.00574 -0.00411 -0.00951
S9 0.00255 0.00021 0.00472
S10 -0.00167 0.00424 -0.00048
S11 0.00585 -0.01009 0.01606
S12 -0.00167 0.00432 -0.00225
S13 0.00270 0.01076 0.02933
S14 -0.00200 0.00214 -0.00500
S15 0.00732 0.00652 -0.00392
S16 0.00639 -0.00470 -0.00765
V1 0.00033 0.00177 0.02167
V2 0.00069 0.00521 -0.00204
V3 0.00004 0.00515 -0.00429
V4 0.00116 0.00036 0.01180
Fe1 0.00822 -0.01239 -0.10515
Fe2 -0.00342 -0.00321 0.00567
Fe3 -0.00076 -0.00274 0.02712
Fe4 0.00063 -0.00048 0.00221
Fe5 0.00073 -0.00055 0.00449
Fe6 -0.00507 0.00087 -0.01935
Fe7 0.00198 -0.00311 0.00216
Fe8 -0.00025 0.00309 0.00624
Fe9 -0.00171 0.00079 0.00142
Fe10 -0.00074 -0.00037 0.00395
Te1 0.00008 -0.00426 0.00999
Te2 -0.00018 -0.00236 -0.01145
Te3 0.00019 0.00203 -0.01246
Te4 -0.00067 0.00338 0.01017

Fe1 moved by 0.00001 0.00107 -0.01496
S1 -0.00165 -0.00444 0.00436
S2 0.00111 -0.00334 -0.00396
S3 -0.00196 -0.01529 -0.02587
S4 0.00215 -0.00071 0.00725
S5 -0.00762 0.00802 -0.01539
S6 0.00184 0.00041 0.00547
S7 -0.00771 0.00512 0.00670
S8 -0.00548 -0.00419 0.00215
S9 0.00155 0.00346 -0.00082
S10 -0.00157 -0.00005 -0.00252
S11 0.00261 0.01695 -0.01621
S12 -0.00131 0.00373 0.00594
S13 0.00816 -0.02015 -0.02863
S14 -0.00184 0.00093 0.00662
S15 0.00671 0.00688 0.00821
S16 0.00643 -0.00500 0.00320
V1 0.00059 0.00519 -0.01706
V2 0.00034 0.00431 -0.00250
V3 0.00126 -0.00334 -0.00329
V4 0.00132 0.00154 0.00476
Fe1 -0.00298 0.00918 0.11310
Fe2 -0.00209 -0.00056 -0.00770
Fe3 -0.00049 0.00263 -0.02340
Fe4 0.00202 0.00040 -0.00928
Fe5 -0.00096 -0.00103 -0.00678
Fe6 0.00007 -0.00264 0.02427
Fe7 0.00050 -0.00325 -0.00752
Fe8 0.00161 -0.00357 -0.00614
Fe9 -0.00313 0.00132 -0.00993
Fe10 0.00107 -0.00112 -0.00651
Te1 0.00007 -0.00246 0.01257
Te2 -0.00016 -0.00252 -0.01193
Te3 0.00023 0.00257 -0.01261
Te4 -0.00066 0.00103 0.01346

Fe2 moved by 0.01500 0.00000 0.00004
S1 -0.00154 -0.00443 0.00507
S2 0.00086 -0.00388 -0.00393
S3 -0.00319 0.00068 0.00039
S4 0.03405 -0.00213 0.00319
S5 -0.00674 -0.00334 -0.00028
S6 0.00225 -0.00021 -0.00058
S7 -0.00825 0.00591 0.00161
S8 -0.00603 -0.00400 -0.00259
S9 0.00206 0.00207 0.00188
S10 -0.00108 0.00209 -0.00165
S11 0.00424 0.00307 0.00050
S12 0.00253 0.00193 0.00151
S13 0.00551 -0.00512 0.00053
S14 0.02257 0.00538 -0.00514
S15 0.00703 0.00677 0.00258
S16 0.00709 -0.00547 -0.00182
V1 0.00045 0.00359 0.00256
V2 -0.00252 0.00338 -0.00296
V3 0.00066 0.00079 -0.00425
V4 -0.00224 0.00175 0.00823
Fe1 0.00258 -0.00162 0.00339
Fe2 -0.06012 0.00054 0.00319
Fe3 -0.00069 0.00000 0.00101
Fe4 0.00226 -0.00103 -0.00329
Fe5 -0.00014 -0.00105 -0.00178
Fe6 -0.00258 -0.00091 0.00204
Fe7 0.00074 -0.00384 -0.00139
Fe8 0.00076 -0.00024 -0.00052
Fe9 -0.00017 0.00117 -0.00472
Fe10 0.00022 -0.00056 -0.00171
Te1 0.00007 -0.00333 0.01130
Te2 -0.00017 -0.00251 -0.01169
Te3 0.00022 0.00239 -0.01253
Te4 -0.00067 0.00216 0.01184

Fe2 moved by -0.01500 0.00000 -0.00004
S1 -0.00153 -0.00429 0.00500
S2 0.00149 -0.00425 -0.00420
S3 -0.00316 0.00081 -0.00068
S4 -0.02961 -0.00185 0.00220
S5 -0.00670 -0.00336 -0.00142
S6 0.00132 0.00186 0.00057
S7 -0.00805 0.00617 0.00027
S8 -0.00520 -0.00430 -0.00476
S9 0.00207 0.00165 0.00200
S10 -0.00212 0.00211 -0.00140
S11 0.00419 0.00301 -0.00033
S12 -0.00541 0.00600 0.00215
S13 0.00554 -0.00510 -0.00054
S14 -0.02632 -0.00114 0.00500
S15 0.00705 0.00661 0.00168
S16 0.00573 -0.00427 -0.00265
V1 0.00046 0.00352 0.00263
V2 0.00347 0.00604 -0.00174
V3 0.00064 0.00092 -0.00354
V4 0.00476 0.00010 0.00840
Fe1 0.00243 -0.00142 0.00470
Fe2 0.05448 -0.00414 -0.00511
Fe3 -0.00055 -0.00020 0.00209
Fe4 0.00036 0.00092 -0.00373
Fe5 -0.00010 -0.00050 -0.00052
Fe6 -0.00241 -0.00089 0.00301
Fe7 0.00173 -0.00252 -0.00401
Fe8 0.00060 -0.00020 0.00067
Fe9 -0.00469 0.00096 -0.00372
Fe10 0.00011 -0.00095 -0.00083
Te1 0.00007 -0.00340 0.01124
Te2 -0.00017 -0.00238 -0.01166
Te3 0.00020 0.00223 -0.01253
Te4 -0.00066 0.00226 0.01177

Fe2 moved by 0.00000 0.01500 0.00002
S1 -0.00155 -0.00452 0.00487
S2 0.00164 -0.00567 -0.00537
S3 -0.00319 0.00054 0.00092
S4 0.00211 0.01783 -0.01351
S5 -0.00680 -0.00328 0.00021
S6 0.00171 0.00966 0.00750
S7 -0.00839 0.00560 0.00231
S8 -0.00689 -0.00174 0.00029
S9 0.00208 0.00237 0.00124
S10 -0.00198 0.00398 -0.00326
S11 0.00426 0.00307 0.00080
S12 -0.00393 0.01846 0.00926
S13 0.00545 -0.00515 0.00098
S14 0.00221 0.01099 -0.01230
S15 0.00692 0.00728 0.00293
S16 0.00553 -0.00707 -0.00415
V1 0.00043 0.00362 0.00276
V2 0.00076 -0.00377 -0.00350
V3 0.00066 0.00076 -0.00446
V4 0.00049 0.00385 0.01307
Fe1 0.00265 -0.00176 0.00273
Fe2 -0.00048 -0.06998 0.01313
Fe3 -0.00076 0.00010 0.00062
Fe4 0.00063 -0.00628 0.00031
Fe5 -0.00030 -0.00201 -0.00264
Fe6 -0.00264 -0.00089 0.00162
Fe7 0.00075 0.01276 -0.00551
Fe8 0.00085 -0.00029 -0.00107
Fe9 -0.00195 0.01227 -0.00892
Fe10 0.00028 0.00056 -0.00200
Te1 0.00007 -0.00343 0.01071
Te2 -0.00016 -0.00348 -0.01005
Te3 0.00022 0.00334 -0.01100
Te4 -0.00067 0.00228 0.01148

Fe2 moved by 0.00000 -0.01500 -0.00002
S1 -0.00152 -0.00419 0.00521
S2 0.00074 -0.00247 -0.00270
S3 -0.00317 0.00095 -0.00125
S4 0.00222 -0.02084 0.01772
S5 -0.00664 -0.00343 -0.00193
S6 0.00192 -0.00928 -0.00856
S7 -0.00791 0.00649 -0.00046
S8 -0.00427 -0.00653 -0.00766
S9 0.00204 0.00133 0.00267
S10 -0.00129 0.00020 0.00034
S11 0.00416 0.00301 -0.00066
S12 0.00097 -0.00926 -0.00441
S13 0.00560 -0.00508 -0.00103
S14 -0.00590 -0.00802 0.01328
S15 0.00716 0.00612 0.00127
S16 0.00719 -0.00257 -0.00042
V1 0.00048 0.00348 0.00241
V2 0.00033 0.01330 -0.00123
V3 0.00063 0.00095 -0.00331
V4 0.00200 -0.00185 0.00335
Fe1 0.00235 -0.00126 0.00541
Fe2 -0.00517 0.06622 -0.01508
Fe3 -0.00047 -0.00031 0.00252
Fe4 0.00203 0.00630 -0.00733
Fe5 0.00007 0.00043 0.00037
Fe6 -0.00233 -0.00092 0.00348
Fe7 0.00168 -0.01913 0.00027
Fe8 0.00051 -0.00016 0.00126
Fe9 -0.00287 -0.01016 0.00051
Fe10 0.00005 -0.00205 -0.00049
Te1 0.00007 -0.00329 0.01185
Te2 -0.00018 -0.00137 -0.01339
Te3 0.00020 0.00124 -0.01413
Te4 -0.00066 0.00213 0.01215

Fe2 moved by -0.00001 -0.00107 0.01496
S1 -0.00146 -0.00359 0.00501
S2 0.00118 -0.00385 -0.00302
S3 -0.00310 0.00154 -0.00583
S4 0.00200 -0.01946 0.02964
S5 -0.00669 -0.00341 -0.00647
S6 0.00207 0.00904 0.01531
S7 -0.00798 0.00632 -0.00515
S8 -0.00443 -0.00501 -0.01054
S9 0.00197 -0.00046 0.00315
S10 -0.00112 0.00333 0.00160
S11 0.00394 0.00287 -0.00427
S12 -0.00041 0.01488 0.01663
S13 0.00560 -0.00524 -0.00584
S14 -0.00679 -0.01627 0.02892
S15 0.00711 0.00640 -0.00376
S16 0.00665 -0.00346 -0.00631
V1 0.00060 0.00315 0.00286
V2 0.00028 0.00746 0.01731
V3 0.00054 0.00146 -0.00048
V4 0.00058 -0.00354 0.00591
Fe1 0.00170 -0.00026 0.01094
Fe2 0.00134 0.01709 -0.10404
Fe3 0.00027 -0.00061 0.00729
Fe4 0.00122 0.00498 0.00664
Fe5 0.00077 0.00024 0.00501
Fe6 -0.00160 -0.00103 0.00777
Fe7 -0.00080 -0.00619 -0.02397
Fe8 -0.00020 -0.00040 0.00602
Fe9 -0.00190 -0.00355 0.00933
Fe10 -0.00073 -0.00113 0.00450
Te1 0.00008 -0.00344 0.01159
Te2 -0.00018 -0.00138 -0.01327
Te3 0.00017 0.00101 -0.01430
Te4 -0.00066 0.00250 0.01180

Fe2 moved by 0.00001 0.00107 -0.01496
S1 -0.00161 -0.00513 0.00507
S2 0.00117 -0.00427 -0.00496
S3 -0.00326 -0.00004 0.00550
S4 0.00227 0.01577 -0.02527
S5 -0.00674 -0.00330 0.00475
S6 0.00155 -0.00788 -0.01549
S7 -0.00832 0.00576 0.00698
S8 -0.00677 -0.00331 0.00315
S9 0.00216 0.00416 0.00077
S10 -0.00209 0.00085 -0.00454
S11 0.00449 0.00321 0.00442
S12 -0.00272 -0.00654 -0.01304
S13 0.00545 -0.00498 0.00580
S14 0.00340 0.02044 -0.02831
S15 0.00697 0.00698 0.00797
S16 0.00617 -0.00621 0.00180
V1 0.00031 0.00396 0.00233
V2 0.00074 0.00191 -0.02131
V3 0.00076 0.00025 -0.00730
V4 0.00184 0.00554 0.01015
Fe1 0.00330 -0.00277 -0.00280
Fe2 -0.00722 -0.02100 0.10173
Fe3 -0.00150 0.00040 -0.00415
Fe4 0.00144 -0.00507 -0.01371
Fe5 -0.00100 -0.00179 -0.00728
Fe6 -0.00338 -0.00078 -0.00268
Fe7 0.00341 -0.00012 0.01915
Fe8 0.00155 -0.00004 -0.00583
Fe9 -0.00291 0.00567 -0.01768
Fe10 0.00106 -0.00039 -0.00699
Te1 0.00007 -0.00328 0.01094
Te2 -0.00016 -0.00349 -0.01015
Te3 0.00025 0.00359 -0.01080
Te4 -0.00067 0.00191 0.01180

Fe3 moved by 0.01500 0.00000 0.00004
S1 -0.00155 -0.00425 0.00490
S2 0.00119 -0.00417 -0.00411
S3 -0.00289 0.00045 -0.00080
S4 0.00219 -0.00154 0.00109
S5 -0.00345 -0.00135 -0.00075
S6 0.00182 0.00090 -0.00080
S7 0.01953 0.00431 0.00811
S8 -0.00649 -0.00425 -0.00466
S9 0.00206 0.00156 0.00200
S10 -0.00163 0.00238 -0.00143
S11 0.00343 0.00278 -0.00053
S12 -0.00150 0.00410 0.00129
S13 0.03386 -0.00559 0.00523
S14 -0.00196 0.00164 0.00007
S15 0.01023 0.00839 0.00236
S16 0.00661 -0.00526 -0.00293
V1 0.00039 0.00350 0.00268
V2 0.00054 0.00481 -0.00222
V3 0.00077 0.00099 -0.00303
V4 0.00124 0.00085 0.00879
Fe1 0.00043 -0.00127 0.00411
Fe2 -0.00283 -0.00203 -0.00012
Fe3 -0.05308 0.00167 -0.00822
Fe4 0.00126 -0.00007 -0.00277
Fe5 -0.00213 -0.00182 -0.00035
Fe6 -0.00453 -0.00183 0.00283
Fe7 0.00132 -0.00322 -0.00203
Fe8 0.00001 -0.00093 -0.00246
Fe9 -0.00237 0.00106 -0.00346
Fe10 -0.00192 -0.00054 -0.00149
Te1 0.00007 -0.00340 0.01125
Te2 -0.00017 -0.00241 -0.01171
Te3 0.00021 0.00225 -0.01258
Te4 -0.00066 0.00227 0.01176

Fe3 moved by -0.01500 0.00000 -0.00004
S1 -0.00152 -0.00446 0.00517
S2 0.00117 -0.00397 -0.00401
S3 -0.00347 0.00103 0.00049
S4 0.00216 -0.00135 0.00253
S5 -0.00995 -0.00519 -0.00091
S6 0.00175 0.00073 0.00080
S7 -0.03572 0.00666 -0.00447
S8 -0.00472 -0.00405 -0.00272
S9 0.00207 0.00215 0.00189
S10 -0.00161 0.00182 -0.00155
S11 0.00500 0.00328 0.00071
S12 -0.00149 0.00394 0.00239
S13 -0.02292 -0.00348 -0.00710
S14 -0.00187 0.00143 0.00154
S15 0.00383 0.00482 0.00182
S16 0.00622 -0.00445 -0.00153
V1 0.00051 0.00361 0.00249
V2 0.00049 0.00470 -0.00230
V3 0.00053 0.00072 -0.00475
V4 0.00125 0.00104 0.00775
Fe1 0.00456 -0.00176 0.00422
Fe2 -0.00268 -0.00173 -0.00189
Fe3 0.05185 -0.00192 0.01139
Fe4 0.00139 0.00000 -0.00428
Fe5 0.00189 0.00025 -0.00194
Fe6 -0.00045 0.00005 0.00224
Fe7 0.00115 -0.00314 -0.00330
Fe8 0.00135 0.00049 0.00263
Fe9 -0.00246 0.00105 -0.00501
Fe10 0.00226 -0.00098 -0.00124
Te1 0.00007 -0.00332 0.01129
Te2 -0.00017 -0.00247 -0.01167
Te3 0.00021 0.00236 -0.01250
Te4 -0.00066 0.00215 0.01186

Fe3 moved by 0.00000 0.01500 0.00002
S1 -0.00153 -0.00465 0.00500
S2 0.00118 -0.00402 -0.00408
S3 -0.00313 0.00267 -0.00020
S4 0.00221 -0.00145 0.00215
S5 -0.00559 0.01058 0.00586
S6 0.00205 0.00052 0.00015
S7 -0.01194 0.02381 -0.01291
S8 -0.00561 -0.00752 -0.00268
S9 0.00216 0.00224 0.00152
S10 -0.00161 0.00195 -0.00158
S11 0.00420 0.00004 0.00068
S12 -0.00142 0.00412 0.00217
S13 0.00197 0.01285 -0.01570
S14 -0.00176 0.00177 0.00129
S15 0.00791 0.02215 0.00972
S16 0.00678 -0.00280 -0.00276
V1 0.00028 0.00406 0.00321
V2 0.00050 0.00473 -0.00226
V3 0.00071 0.00056 -0.00396
V4 0.00127 0.00098 0.00816
Fe1 0.00279 -0.01146 0.00075
Fe2 -0.00266 -0.00168 -0.00149
Fe3 0.00115 -0.06836 0.02002
Fe4 0.00140 0.00011 -0.00371
Fe5 0.00086 0.00408 0.00240
Fe6 -0.00160 0.00357 0.00585
Fe7 0.00120 -0.00334 -0.00301
Fe8 0.00082 0.01562 -0.00409
Fe9 -0.00233 0.00095 -0.00475
Fe10 0.00032 -0.01076 -0.00476
Te1 0.00007 -0.00330 0.01135
Te2 -0.00017 -0.00243 -0.01171
Te3 0.00021 0.00232 -0.01255
Te4 -0.00066 0.00212 0.01193

Fe3 moved by 0.00000 -0.01500 -0.00002
S1 -0.00154 -0.00405 0.00507
S2 0.00119 -0.00412 -0.00404
S3 -0.00322 -0.00120 -0.00009
S4 0.00214 -0.00144 0.00147
S5 -0.00788 -0.01837 -0.00856
S6 0.00152 0.00112 -0.00016
S7 -0.00431 -0.01169 0.01535
S8 -0.00556 -0.00078 -0.00465
S9 0.00197 0.00147 0.00237
S10 -0.00163 0.00225 -0.00140
S11 0.00421 0.00604 -0.00055
S12 -0.00157 0.00392 0.00151
S13 0.00906 -0.02311 0.01505
S14 -0.00206 0.00130 0.00031
S15 0.00620 -0.00774 -0.00446
S16 0.00600 -0.00687 -0.00170
V1 0.00063 0.00306 0.00196
V2 0.00053 0.00479 -0.00227
V3 0.00059 0.00114 -0.00384
V4 0.00122 0.00092 0.00839
Fe1 0.00220 0.00849 0.00750
Fe2 -0.00286 -0.00208 -0.00052
Fe3 -0.00239 0.06814 -0.01688
Fe4 0.00125 -0.00018 -0.00333
Fe5 -0.00109 -0.00553 -0.00471
Fe6 -0.00339 -0.00547 -0.00074
Fe7 0.00128 -0.00303 -0.00232
Fe8 0.00055 -0.01605 0.00423
Fe9 -0.00251 0.00117 -0.00374
Fe10 0.00002 0.00920 0.00210
Te1 0.00007 -0.00342 0.01119
Te2 -0.00017 -0.00244 -0.01167
Te3 0.00021 0.00228 -0.01253
Te4 -0.00066 0.00230 0.01169

Fe3 moved by -0.00001 -0.00107 0.01496
S1 -0.00146 -0.00372 0.00465
S2 0.00125 -0.00469 -0.00434
S3 -0.00290 0.00011 -0.00415
S4 0.00224 -0.00204 -0.00281
S5 -0.00813 0.00702 0.01277
S6 0.00181 0.00110 -0.00513
S7 -0.00409 -0.01360 0.03359
S8 -0.00578 -0.00356 -0.00874
S9 0.00197 0.00007 0.00243
S10 -0.00167 0.00388 -0.00106
S11 0.00393 0.00353 -0.00371
S12 -0.00160 0.00440 -0.00172
S13 0.00961 -0.02406 0.03142
S14 -0.00194 0.00193 -0.00401
S15 0.00570 0.01804 0.01610
S16 0.00688 -0.00595 -0.00727
V1 0.00061 0.00316 0.00237
V2 0.00067 0.00512 -0.00200
V3 0.00066 0.00152 -0.00063
V4 0.00119 0.00036 0.01145
Fe1 0.00240 0.00350 0.02958
Fe2 -0.00332 -0.00285 0.00468
Fe3 -0.01022 0.02330 -0.11553
Fe4 0.00075 -0.00009 0.00148
Fe5 0.00059 -0.00475 0.00357
Fe6 -0.00188 -0.00510 0.00671
Fe7 0.00190 -0.00329 0.00153
Fe8 0.00287 -0.00581 -0.02402
Fe9 -0.00174 0.00055 0.00038
Fe10 0.00023 0.00322 0.02425
Te1 0.00007 -0.00351 0.01122
Te2 -0.00017 -0.00223 -0.01184
Te3 0.00020 0.00194 -0.01282
Te4 -0.00066 0.00251 0.01159

Fe3 moved by 0.00001 0.00107 -0.01496
S1 -0.00162 -0.00500 0.00542
S2 0.00111 -0.00346 -0.00378
S3 -0.00345 0.00138 0.00384
S4 0.00212 -0.00085 0.00642
S5 -0.00537 -0.01430 -0.01460
S6 0.00176 0.00053 0.00511
S7 -0.01202 0.02469 -0.03096
S8 -0.00543 -0.00475 0.00139
S9 0.00216 0.00363 0.00145
S10 -0.00157 0.00032 -0.00192
S11 0.00450 0.00253 0.00387
S12 -0.00139 0.00364 0.00539
S13 0.00126 0.01483 -0.03219
S14 -0.00189 0.00113 0.00562
S15 0.00843 -0.00405 -0.01172
S16 0.00596 -0.00376 0.00274
V1 0.00029 0.00395 0.00283
V2 0.00036 0.00440 -0.00254
V3 0.00064 0.00020 -0.00715
V4 0.00130 0.00153 0.00510
Fe1 0.00260 -0.00653 -0.02203
Fe2 -0.00220 -0.00091 -0.00669
Fe3 0.00894 -0.02350 0.11860
Fe4 0.00190 0.00003 -0.00854
Fe5 -0.00082 0.00320 -0.00590
Fe6 -0.00311 0.00330 -0.00160
Fe7 0.00058 -0.00307 -0.00686
Fe8 -0.00151 0.00535 0.02419
Fe9 -0.00310 0.00155 -0.00887
Fe10 0.00011 -0.00475 -0.02617
Te1 0.00007 -0.00321 0.01131
Te2 -0.00017 -0.00265 -0.01153
Te3 0.00022 0.00267 -0.01224
Te4 -0.00067 0.00191 0.01201

Fe4 moved by 0.01500 0.00000 0.00004
S1 -0.00154 -0.00443 0.00508
S2 0.00119 -0.00403 -0.00391
S3 -0.00319 0.00067 0.00041
S4 0.00209 -0.00133 0.00266
S5 -0.00675 -0.00336 -0.00024
S6 0.02700 0.00390 -0.00525
S7 -0.00916 0.00602 0.00178
S8 0.02330 -0.00304 -0.00841
S9 0.00207 0.00208 0.00191
S10 -0.00162 0.00195 -0.00143
S11 0.00424 0.00307 0.00054
S12 -0.00100 0.00333 0.00197
S13 0.00555 -0.00513 0.00060
S14 -0.00124 0.00073 0.00065
S15 0.00716 0.00704 0.00254
S16 0.01001 -0.00712 -0.00292
V1 0.00044 0.00359 0.00254
V2 0.00055 0.00470 -0.00242
V3 0.00066 0.00078 -0.00429
V4 0.00110 0.00112 0.00748
Fe1 0.00258 -0.00163 0.00336
Fe2 -0.00177 -0.00251 -0.00119
Fe3 -0.00067 -0.00001 0.00101
Fe4 -0.05489 -0.00077 0.00475
Fe5 -0.00218 -0.00122 -0.00130
Fe6 -0.00258 -0.00090 0.00201
Fe7 0.00356 -0.00322 -0.00233
Fe8 0.00071 -0.00028 -0.00058
Fe9 -0.00319 0.00087 -0.00199
Fe10 -0.00185 0.00045 -0.00194
Te1 0.00007 -0.00333 0.01130
Te2 -0.00017 -0.00245 -0.01171
Te3 0.00021 0.00232 -0.01256
Te4 -0.00067 0.00216 0.01187

Fe4 moved by -0.01500 0.00000 -0.00004
S1 -0.00153 -0.00428 0.00499
S2 0.00117 -0.00411 -0.00421
S3 -0.00317 0.00081 -0.00072
S4 0.00228 -0.00161 0.00096
S5 -0.00670 -0.00334 -0.00145
S6 -0.02340 -0.00339 0.00685
S7 -0.00719 0.00597 0.00015
S8 -0.03486 -0.00417 -0.00051
S9 0.00205 0.00163 0.00198
S10 -0.00161 0.00225 -0.00155
S11 0.00419 0.00301 -0.00039
S12 -0.00197 0.00480 0.00170
S13 0.00549 -0.00512 -0.00064
S14 -0.00252 0.00251 0.00112
S15 0.00691 0.00639 0.00159
S16 0.00278 -0.00265 -0.00167
V1 0.00047 0.00351 0.00264
V2 0.00048 0.00480 -0.00209
V3 0.00064 0.00093 -0.00351
V4 0.00140 0.00079 0.00909
Fe1 0.00242 -0.00139 0.00475
Fe2 -0.00367 -0.00113 -0.00093
Fe3 -0.00055 -0.00016 0.00212
Fe4 0.05778 0.00068 -0.01196
Fe5 0.00196 -0.00050 -0.00080
Fe6 -0.00240 -0.00092 0.00308
Fe7 -0.00107 -0.00330 -0.00306
Fe8 0.00064 -0.00019 0.00072
Fe9 -0.00165 0.00121 -0.00651
Fe10 0.00217 -0.00178 -0.00052
Te1 0.00007 -0.00340 0.01124
Te2 -0.00017 -0.00242 -0.01168
Te3 0.00021 0.00228 -0.01253
Te4 -0.00066 0.00226 0.01175

Fe4 moved by 0.00000 0.01500 0.00002
S1 -0.00154 -0.00438 0.00508
S2 0.00120 -0.00424 -0.00397
S3 -0.00322 0.00074 0.00009
S4 0.00145 0.00059 0.00428
S5 -0.00692 -0.00314 -0.00063
S6 0.00562 0.01102 -0.01415
S7 -0.00860 0.00287 0.00180
S8 -0.00218 0.01329 -0.01842
S9 0.00206 0.00193 0.00195
S10 -0.00173 0.00241 -0.00128
S11 0.00420 0.00310 0.00019
S12 -0.00179 0.00179 -0.00067
S13 0.00540 -0.00542 0.00022
S14 -0.00267 0.01283 0.00982
S15 0.00682 0.00917 0.00197
S16 0.00549 0.00897 0.00439
V1 0.00046 0.00357 0.00258
V2 0.00063 0.00439 -0.00309
V3 0.00064 0.00080 -0.00413
V4 0.00093 0.00142 0.00771
Fe1 0.00253 -0.00152 0.00364
Fe2 -0.00375 -0.00827 0.00358
Fe3 -0.00065 0.00002 0.00152
Fe4 0.00060 -0.06963 0.01273
Fe5 -0.00035 -0.01053 -0.00451
Fe6 -0.00251 -0.00095 0.00245
Fe7 0.00168 0.00804 -0.00541
Fe8 0.00067 -0.00021 -0.00036
Fe9 -0.00311 0.01858 -0.00887
Fe10 -0.00081 0.00407 0.00253
Te1 0.00008 -0.00334 0.01125
Te2 -0.00017 -0.00249 -0.01163
Te3 0.00021 0.00233 -0.01252
Te4 -0.00067 0.00220 0.01183

Fe4 moved by 0.00000 -0.01500 -0.00002
S1 -0.00153 -0.00433 0.00498
S2 0.00117 -0.00394 -0.00428
S3 -0.00314 0.00075 -0.00042
S4 0.00301 -0.00359 -0.00064
S5 -0.00652 -0.00358 -0.00109
S6 -0.00230 -0.00932 0.01470
S7 -0.00764 0.00921 -0.00004
S8 -0.00890 -0.02161 0.01043
S9 0.00206 0.00178 0.00193
S10 -0.00149 0.00177 -0.00172
S11 0.00423 0.00298 -0.00005
S12 -0.00080 0.00668 0.00486
S13 0.00565 -0.00480 -0.00025
S14 -0.00149 -0.00840 -0.00713
S15 0.00722 0.00418 0.00226
S16 0.00736 -0.01976 -0.00987
V1 0.00046 0.00353 0.00261
V2 0.00043 0.00525 -0.00142
V3 0.00066 0.00092 -0.00365
V4 0.00170 0.00037 0.00958
Fe1 0.00247 -0.00151 0.00450
Fe2 -0.00177 0.00429 -0.00563
Fe3 -0.00058 -0.00026 0.00162
Fe4 0.00205 0.06941 -0.01986
Fe5 0.00011 0.00908 0.00241
Fe6 -0.00247 -0.00085 0.00265
Fe7 0.00057 -0.01459 -0.00090
Fe8 0.00068 -0.00022 0.00052
Fe9 -0.00179 -0.01642 0.00019
Fe10 0.00113 -0.00573 -0.00501
Te1 0.00007 -0.00339 0.01130
Te2 -0.00018 -0.00236 -0.01178
Te3 0.00021 0.00226 -0.01257
Te4 -0.00065 0.00222 0.01178

Fe4 moved by -0.00001 -0.00107 0.01496
S1 -0.00147 -0.00372 0.00481
S2 0.00126 -0.00461 -0.00431
S3 -0.00311 0.00124 -0.00485
S4 0.00283 -0.00253 -0.00343
S5 -0.00687 -0.00351 -0.00543
S6 -0.00385 -0.01875 0.03072
S7 -0.00803 0.00681 -0.00450
S8 -0.00748 -0.02199 0.02705
S9 0.00198 -0.00002 0.00243
S10 -0.00163 0.00383 -0.00122
S11 0.00399 0.00289 -0.00377
S12 -0.00125 0.00582 0.00005
S13 0.00548 -0.00533 -0.00526
S14 -0.00147 0.01195 0.01715
S15 0.00669 0.00564 -0.00318
S16 0.00739 0.00595 0.01198
V1 0.00058 0.00324 0.00290
V2 0.00061 0.00517 -0.00160
V3 0.00055 0.00145 -0.00095
V4 0.00147 0.00025 0.01190
Fe1 0.00182 -0.00035 0.00992
Fe2 -0.00249 0.00236 0.00912
Fe3 0.00013 -0.00032 0.00656
Fe4 0.01008 0.02131 -0.11155
Fe5 -0.00044 0.00329 0.02388
Fe6 -0.00172 -0.00108 0.00706
Fe7 0.00120 -0.00813 0.00788
Fe8 -0.00008 -0.00062 0.00470
Fe9 -0.00505 -0.00408 -0.02935
Fe10 -0.00057 -0.00489 0.00329
Te1 0.00007 -0.00357 0.01113
Te2 -0.00018 -0.00224 -0.01183
Te3 0.00020 0.00198 -0.01275
Te4 -0.00065 0.00257 0.01144

Fe4 moved by 0.00001 0.00107 -0.01496
S1 -0.00160 -0.00499 0.00526
S2 0.00111 -0.00354 -0.00385
S3 -0.00325 0.00025 0.00454
S4 0.00157 -0.00038 0.00706
S5 -0.00656 -0.00319 0.00370
S6 0.00701 0.01927 -0.02984
S7 -0.00824 0.00528 0.00633
S8 -0.00355 0.01464 -0.03536
S9 0.00215 0.00373 0.00145
S10 -0.00160 0.00036 -0.00177
S11 0.00444 0.00318 0.00393
S12 -0.00159 0.00235 0.00381
S13 0.00557 -0.00488 0.00524
S14 -0.00252 -0.00828 -0.01535
S15 0.00740 0.00774 0.00750
S16 0.00548 -0.01617 -0.01663
V1 0.00033 0.00386 0.00230
V2 0.00043 0.00441 -0.00292
V3 0.00074 0.00026 -0.00683
V4 0.00106 0.00159 0.00485
Fe1 0.00318 -0.00269 -0.00180
Fe2 -0.00301 -0.00614 -0.01112
Fe3 -0.00136 0.00009 -0.00344
Fe4 -0.00733 -0.02141 0.10501
Fe5 0.00023 -0.00476 -0.02676
Fe6 -0.00326 -0.00072 -0.00199
Fe7 0.00122 0.00167 -0.01355
Fe8 0.00144 0.00020 -0.00450
Fe9 0.00018 0.00622 0.02081
Fe10 0.00089 0.00333 -0.00577
Te1 0.00007 -0.00316 0.01141
Te2 -0.00017 -0.00263 -0.01156
Te3 0.00022 0.00263 -0.01232
Te4 -0.00067 0.00184 0.01216

Fe5 moved by 0.01500 0.00000 0.00004
S1 -0.00153 -0.00426 0.00499
S2 0.00119 -0.00417 -0.00410
S3 -0.00314 0.00080 -0.00090
S4 0.00220 -0.00152 0.00111
S5 -0.00653 -0.00299 -0.00157
S6 0.00194 0.00127 -0.00080
S7 -0.00507 0.00413 0.00108
S8 0.02275 -0.00219 0.00400
S9 0.00205 0.00156 0.00202
S10 -0.00163 0.00240 -0.00141
S11 0.00416 0.00301 -0.00047
S12 -0.00156 0.00408 0.00123
S13 0.00473 -0.00502 -0.00101
S14 -0.00271 0.00171 -0.00025
S15 0.03496 0.00746 0.00783
S16 0.00946 -0.00664 -0.00211
V1 0.00047 0.00350 0.00264
V2 0.00054 0.00480 -0.00223
V3 0.00064 0.00097 -0.00341
V4 0.00123 0.00086 0.00880
Fe1 0.00242 -0.00139 0.00493
Fe2 -0.00278 -0.00208 -0.00012
Fe3 -0.00262 0.00087 0.00235
Fe4 -0.00074 -0.00026 -0.00391
Fe5 -0.05271 -0.00307 -0.01145
Fe6 -0.00241 -0.00094 0.00321
Fe7 0.00131 -0.00313 -0.00199
Fe8 -0.00144 -0.00041 -0.00007
Fe9 -0.00437 0.00201 -0.00344
Fe10 -0.00026 -0.00006 -0.00365
Te1 0.00007 -0.00339 0.01125
Te2 -0.00017 -0.00241 -0.01171
Te3 0.00021 0.00225 -0.01258
Te4 -0.00066 0.00226 0.01176

Fe5 moved by -0.01500 0.00000 -0.00004
S1 -0.00155 -0.00445 0.00508
S2 0.00117 -0.00396 -0.00401
S3 -0.00321 0.00069 0.00059
S4 0.00215 -0.00136 0.00252
S5 -0.00690 -0.00372 -0.00015
S6 0.00164 0.00037 0.00080
S7 -0.01121 0.00775 0.00083
S8 -0.03381 -0.00501 -0.00948
S9 0.00208 0.00215 0.00187
S10 -0.00161 0.00180 -0.00157
S11 0.00427 0.00307 0.00063
S12 -0.00143 0.00396 0.00244
S13 0.00632 -0.00519 0.00100
S14 -0.00112 0.00135 0.00185
S15 -0.02102 0.00481 -0.00545
S16 0.00335 -0.00288 -0.00242
V1 0.00044 0.00361 0.00254
V2 0.00049 0.00471 -0.00230
V3 0.00066 0.00074 -0.00437
V4 0.00125 0.00104 0.00775
Fe1 0.00259 -0.00164 0.00318
Fe2 -0.00273 -0.00169 -0.00189
Fe3 0.00139 -0.00109 0.00077
Fe4 0.00340 0.00023 -0.00333
Fe5 0.05248 0.00153 0.00914
Fe6 -0.00257 -0.00086 0.00185
Fe7 0.00117 -0.00323 -0.00334
Fe8 0.00278 -0.00006 0.00044
Fe9 -0.00047 0.00011 -0.00505
Fe10 0.00058 -0.00147 0.00113
Te1 0.00007 -0.00333 0.01129
Te2 -0.00017 -0.00247 -0.01167
Te3 0.00021 0.00236 -0.01250
Te4 -0.00066 0.00215 0.01185

Fe5 moved by 0.00000 0.01500 0.00002
S1 -0.00154 -0.00433 0.00516
S2 0.00120 -0.00413 -0.00402
S3 -0.00329 0.00048 -0.00057
S4 0.00205 -0.00132 0.00176
S5 -0.00747 -0.00129 -0.00030
S6 0.00053 0.00248 0.00114
S7 -0.00854 0.02178 -0.00663
S8 -0.00035 0.01327 0.01073
S9 0.00204 0.00170 0.00209
S10 -0.00164 0.00228 -0.00143
S11 0.00406 0.00345 -0.00037
S12 -0.00168 0.00361 0.00114
S13 0.00530 -0.00871 -0.00084
S14 -0.00256 -0.00249 -0.00097
S15 0.01141 0.02411 0.01651
S16 0.00633 0.01012 -0.00740
V1 0.00048 0.00346 0.00259
V2 0.00052 0.00473 -0.00236
V3 0.00057 0.00098 -0.00438
V4 0.00117 0.00099 0.00831
Fe1 0.00241 -0.00117 0.00432
Fe2 -0.00303 -0.00308 -0.00008
Fe3 -0.00164 0.00476 -0.00207
Fe4 0.00098 -0.00982 -0.00023
Fe5 -0.00235 -0.06727 -0.01983
Fe6 -0.00247 -0.00122 0.00340
Fe7 0.00133 -0.00183 -0.00260
Fe8 0.00053 -0.01020 0.00356
Fe9 -0.00367 0.00611 -0.00796
Fe10 -0.00013 0.01384 0.00255
Te1 0.00007 -0.00339 0.01122
Te2 -0.00017 -0.00245 -0.01167
Te3 0.00021 0.00230 -0.01252
Te4 -0.00066 0.00226 0.01174

Fe5 moved by 0.00000 -0.01500 -0.00002
S1 -0.00153 -0.00437 0.00491
S2 0.00117 -0.00401 -0.00411
S3 -0.00307 0.00101 0.00027
S4 0.00231 -0.00159 0.00185
S5 -0.00592 -0.00537 -0.00139
S6 0.00304 -0.00097 -0.00124
S7 -0.00777 -0.00866 0.00750
S8 -0.01090 -0.02154 -0.01739
S9 0.00208 0.00201 0.00180
S10 -0.00160 0.00192 -0.00156
S11 0.00435 0.00264 0.00052
S12 -0.00128 0.00447 0.00256
S13 0.00570 -0.00150 0.00079
S14 -0.00117 0.00552 0.00267
S15 0.00263 -0.01068 -0.01293
S16 0.00641 -0.02087 0.00385
V1 0.00044 0.00365 0.00259
V2 0.00051 0.00478 -0.00216
V3 0.00072 0.00073 -0.00341
V4 0.00132 0.00090 0.00827
Fe1 0.00259 -0.00185 0.00378
Fe2 -0.00248 -0.00063 -0.00195
Fe3 0.00041 -0.00487 0.00521
Fe4 0.00171 0.00981 -0.00695
Fe5 0.00212 0.06566 0.01755
Fe6 -0.00252 -0.00059 0.00169
Fe7 0.00116 -0.00459 -0.00273
Fe8 0.00081 0.00970 -0.00326
Fe9 -0.00116 -0.00409 -0.00055
Fe10 0.00047 -0.01531 -0.00505
Te1 0.00007 -0.00334 0.01132
Te2 -0.00017 -0.00242 -0.01172
Te3 0.00021 0.00231 -0.01256
Te4 -0.00066 0.00216 0.01188

Fe5 moved by -0.00001 -0.00107 0.01496
S1 -0.00148 -0.00373 0.00477
S2 0.00125 -0.00470 -0.00432
S3 -0.00304 0.00133 -0.00487
S4 0.00220 -0.00201 -0.00281
S5 -0.00637 -0.00249 -0.00537
S6 0.00188 0.00222 -0.00416
S7 -0.00929 -0.00637 0.01536
S8 -0.00123 0.01289 0.02614
S9 0.00199 0.00006 0.00245
S10 -0.00168 0.00392 -0.00101
S11 0.00406 0.00284 -0.00343
S12 -0.00166 0.00433 -0.00198
S13 0.00532 -0.00548 -0.00505
S14 -0.00213 0.00145 -0.00467
S15 0.01087 0.02295 0.03188
S16 0.00548 -0.01760 0.01234
V1 0.00058 0.00316 0.00288
V2 0.00068 0.00509 -0.00208
V3 0.00059 0.00150 -0.00080
V4 0.00118 0.00039 0.01149
Fe1 0.00191 -0.00065 0.00973
Fe2 -0.00338 -0.00331 0.00497
Fe3 0.00023 0.00310 0.00682
Fe4 0.00103 -0.00280 0.02160
Fe5 -0.00989 -0.01458 -0.11568
Fe6 -0.00173 -0.00089 0.00648
Fe7 0.00183 -0.00292 0.00145
Fe8 0.00066 -0.00286 0.02461
Fe9 -0.00169 0.00430 0.00107
Fe10 0.00239 0.00216 -0.02580
Te1 0.00007 -0.00357 0.01112
Te2 -0.00017 -0.00225 -0.01181
Te3 0.00020 0.00197 -0.01278
Te4 -0.00066 0.00257 0.01147

Fe5 moved by 0.00001 0.00107 -0.01496
S1 -0.00159 -0.00498 0.00530
S2 0.00111 -0.00344 -0.00379
S3 -0.00332 0.00016 0.00457
S4 0.00215 -0.00087 0.00643
S5 -0.00707 -0.00421 0.00369
S6 0.00169 -0.00061 0.00413
S7 -0.00706 0.01932 -0.01381
S8 -0.00981 -0.02035 -0.03306
S9 0.00214 0.00365 0.00144
S10 -0.00156 0.00028 -0.00197
S11 0.00437 0.00324 0.00359
S12 -0.00132 0.00370 0.00566
S13 0.00573 -0.00473 0.00502
S14 -0.00170 0.00159 0.00628
S15 0.00307 -0.01040 -0.02810
S16 0.00740 0.00707 -0.01655
V1 0.00033 0.00395 0.00231
V2 0.00035 0.00443 -0.00246
V3 0.00071 0.00021 -0.00699
V4 0.00131 0.00150 0.00507
Fe1 0.00310 -0.00238 -0.00163
Fe2 -0.00214 -0.00046 -0.00698
Fe3 -0.00148 -0.00330 -0.00367
Fe4 0.00160 0.00276 -0.02807
Fe5 0.00966 0.01304 0.11346
Fe6 -0.00325 -0.00092 -0.00141
Fe7 0.00065 -0.00343 -0.00679
Fe8 0.00070 0.00238 -0.02504
Fe9 -0.00313 -0.00220 -0.00958
Fe10 -0.00207 -0.00369 0.02328
Te1 0.00007 -0.00316 0.01141
Te2 -0.00017 -0.00263 -0.01157
Te3 0.00022 0.00264 -0.01229
Te4 -0.00067 0.00184 0.01213

Fe6 moved by 0.01500 0.00000 0.00004
S1 -0.00174 -0.00390 0.00479
S2 0.00119 -0.00417 -0.00410
S3 -0.00024 -0.00136 0.00035
S4 0.00218 -0.00153 0.00108
S5 0.02162 -0.00174 0.00749
S6 0.00179 0.00086 -0.00078
S7 -0.00886 0.00620 -0.00003
S8 -0.00564 -0.00416 -0.00440
S9 0.00239 0.00130 0.00214
S10 -0.00163 0.00238 -0.00143
S11 0.03431 0.00282 0.00108
S12 -0.00151 0.00407 0.00127
S13 0.00893 -0.00630 -0.00026
S14 -0.00192 0.00162 0.00003
S15 0.00732 0.00708 0.00130
S16 0.00646 -0.00484 -0.00307
V1 -0.00265 0.00341 0.00269
V2 0.00054 0.00481 -0.00222
V3 -0.00162 0.00023 -0.00464
V4 0.00123 0.00086 0.00877
Fe1 0.00213 -0.00063 0.00152
Fe2 -0.00285 -0.00204 -0.00010
Fe3 -0.00267 0.00080 0.00224
Fe4 0.00123 -0.00005 -0.00274
Fe5 -0.00003 -0.00073 -0.00037
Fe6 -0.05708 -0.00033 -0.00316
Fe7 0.00134 -0.00319 -0.00200
Fe8 -0.00137 -0.00035 -0.00022
Fe9 -0.00232 0.00098 -0.00347
Fe10 0.00004 -0.00079 -0.00054
Te1 0.00007 -0.00334 0.01132
Te2 -0.00017 -0.00242 -0.01173
Te3 0.00021 0.00225 -0.01257
Te4 -0.00067 0.00223 0.01179

Fe6 moved by -0.01500 0.00000 -0.00004
S1 -0.00134 -0.00479 0.00541
S2 0.00117 -0.00397 -0.00401
S3 -0.00612 0.00254 -0.00068
S4 0.00216 -0.00136 0.00253
S5 -0.03479 -0.00396 -0.00718
S6 0.00179 0.00077 0.00077
S7 -0.00741 0.00590 0.00191
S8 -0.00557 -0.00416 -0.00295
S9 0.00172 0.00238 0.00176
S10 -0.00161 0.00182 -0.00154
S11 -0.02610 0.00235 -0.00311
S12 -0.00148 0.00396 0.00240
S13 0.00227 -0.00377 0.00018
S14 -0.00190 0.00145 0.00157
S15 0.00680 0.00631 0.00287
S16 0.00638 -0.00485 -0.00143
V1 0.00353 0.00373 0.00250
V2 0.00049 0.00470 -0.00231
V3 0.00282 0.00141 -0.00346
V4 0.00125 0.00104 0.00777
Fe1 0.00285 -0.00241 0.00666
Fe2 -0.00267 -0.00172 -0.00190
Fe3 0.00140 -0.00101 0.00086
Fe4 0.00142 -0.00001 -0.00431
Fe5 -0.00020 -0.00079 -0.00192
Fe6 0.05204 -0.00147 0.00876
Fe7 0.00114 -0.00317 -0.00332
Fe8 0.00273 -0.00001 0.00028
Fe9 -0.00251 0.00112 -0.00501
Fe10 0.00028 -0.00075 -0.00198
Te1 0.00008 -0.00337 0.01123
Te2 -0.00017 -0.00246 -0.01165
Te3 0.00021 0.00236 -0.01250
Te4 -0.00065 0.00219 0.01182

Fe6 moved by 0.00000 0.01500 0.00002
S1 -0.00116 -0.00262 0.00552
S2 0.00119 -0.00404 -0.00419
S3 -0.00484 0.01928 -0.00933
S4 0.00218 -0.00139 0.00189
S5 -0.00290 0.01442 0.01494
S6 0.00172 0.00083 0.00012
S7 -0.00839 0.00274 0.00016
S8 -0.00571 -0.00389 -0.00372
S9 0.00233 -0.00175 0.00028
S10 -0.00162 0.00196 -0.00190
S11 0.00404 0.02236 0.01450
S12 -0.00148 0.00401 0.00186
S13 0.00463 0.01065 -0.00614
S14 -0.00197 0.00150 0.00079
S15 0.00628 0.00873 0.00315
S16 0.00623 -0.00518 -0.00204
V1 -0.00004 0.00791 -0.00272
V2 0.00051 0.00479 -0.00204
V3 0.00061 -0.01012 0.00200
V4 0.00124 0.00095 0.00828
Fe1 0.00302 0.01290 0.00684
Fe2 -0.00277 -0.00187 -0.00113
Fe3 -0.00155 0.00437 -0.00233
Fe4 0.00133 -0.00008 -0.00371
Fe5 -0.00016 -0.00108 -0.00115
Fe6 -0.00187 -0.07132 -0.01456
Fe7 0.00121 -0.00316 -0.00275
Fe8 0.00073 -0.01023 0.00288
Fe9 -0.00243 0.00113 -0.00421
Fe10 0.00017 -0.00045 -0.00140
Te1 0.00007 -0.00244 0.01213
Te2 -0.00018 -0.00248 -0.01199
Te3 0.00022 0.00225 -0.01295
Te4 -0.00066 0.00132 0.01292

Fe6 moved by 0.00000 -0.01500 -0.00002
S1 -0.00197 -0.00611 0.00459
S2 0.00117 -0.00410 -0.00392
S3 -0.00148 -0.01672 0.00778
S4 0.00216 -0.00150 0.00173
S5 -0.01051 -0.02119 -0.01592
S6 0.00185 0.00080 -0.00013
S7 -0.00784 0.00935 0.00175
S8 -0.00549 -0.00444 -0.00363
S9 0.00181 0.00543 0.00364
S10 -0.00162 0.00224 -0.00108
S11 0.00431 -0.01626 -0.01510
S12 -0.00151 0.00403 0.00181
S13 0.00649 -0.02190 0.00711
S14 -0.00185 0.00157 0.00082
S15 0.00778 0.00461 0.00107
S16 0.00660 -0.00452 -0.00245
V1 0.00095 -0.00067 0.00801
V2 0.00052 0.00472 -0.00249
V3 0.00071 0.01176 -0.00995
V4 0.00125 0.00096 0.00826
Fe1 0.00192 -0.01591 0.00131
Fe2 -0.00275 -0.00189 -0.00089
Fe3 0.00031 -0.00469 0.00544
Fe4 0.00132 0.00002 -0.00335
Fe5 -0.00008 -0.00046 -0.00114
Fe6 -0.00315 0.06958 0.01999
Fe7 0.00127 -0.00320 -0.00258
Fe8 0.00065 0.00986 -0.00284
Fe9 -0.00241 0.00097 -0.00428
Fe10 0.00016 -0.00109 -0.00112
Te1 0.00008 -0.00429 0.01040
Te2 -0.00016 -0.00240 -0.01140
Te3 0.00020 0.00236 -0.01213
Te4 -0.00067 0.00311 0.01068

Fe6 moved by -0.00001 -0.00107 0.01496
S1 -0.00226 -0.00422 0.00648
S2 0.00124 -0.00464 -0.00426
S3 -0.00455 -0.01433 0.01155
S4 0.00220 -0.00198 -0.00237
S5 -0.00080 0.01245 0.03372
S6 0.00181 0.00111 -0.00439
S7 -0.00799 0.00640 -0.00308
S8 -0.00555 -0.00423 -0.00764
S9 0.00158 -0.00080 0.00102
S10 -0.00168 0.00369 -0.00105
S11 0.00387 0.02303 0.02156
S12 -0.00161 0.00432 -0.00136
S13 0.00666 -0.01817 0.01475
S14 -0.00196 0.00208 -0.00356
S15 0.00820 0.00761 -0.00338
S16 0.00664 -0.00461 -0.00699
V1 0.00066 0.00813 0.00701
V2 0.00068 0.00509 -0.00205
V3 -0.00100 -0.00294 0.01086
V4 0.00119 0.00046 0.01112
Fe1 0.00409 0.00213 -0.01786
Fe2 -0.00325 -0.00280 0.00413
Fe3 -0.00021 0.00265 0.00628
Fe4 0.00078 -0.00013 0.00100
Fe5 0.00056 0.00010 0.00284
Fe6 -0.00879 -0.01337 -0.10339
Fe7 0.00182 -0.00324 0.00109
Fe8 0.00065 -0.00193 0.02634
Fe9 -0.00188 0.00058 0.00016
Fe10 -0.00051 -0.00118 0.00313
Te1 0.00009 -0.00307 0.01133
Te2 -0.00015 -0.00234 -0.01188
Te3 0.00017 0.00202 -0.01281
Te4 -0.00066 0.00213 0.01175

Fe6 moved by 0.00001 0.00107 -0.01496
S1 -0.00070 -0.00450 0.00299
S2 0.00112 -0.00349 -0.00391
S3 -0.00184 0.01652 -0.01060
S4 0.00217 -0.00089 0.00606
S5 -0.01129 -0.01791 -0.03447
S6 0.00177 0.00051 0.00438
S7 -0.00824 0.00595 0.00509
S8 -0.00564 -0.00411 0.00035
S9 0.00241 0.00459 0.00245
S10 -0.00156 0.00047 -0.00204
S11 0.00394 -0.01840 -0.02087
S12 -0.00133 0.00378 0.00509
S13 0.00405 0.00792 -0.01483
S14 -0.00189 0.00100 0.00524
S15 0.00596 0.00570 0.00742
S16 0.00620 -0.00505 0.00250
V1 0.00051 -0.00045 -0.00216
V2 0.00036 0.00441 -0.00247
V3 0.00257 0.00394 -0.01573
V4 0.00131 0.00139 0.00547
Fe1 0.00108 -0.00499 0.02555
Fe2 -0.00226 -0.00093 -0.00621
Fe3 -0.00093 -0.00336 -0.00304
Fe4 0.00187 0.00007 -0.00807
Fe5 -0.00079 -0.00161 -0.00518
Fe6 0.00247 0.01077 0.10431
Fe7 0.00065 -0.00316 -0.00651
Fe8 0.00071 0.00205 -0.02591
Fe9 -0.00297 0.00150 -0.00870
Fe10 0.00082 -0.00041 -0.00569
Te1 0.00005 -0.00361 0.01134
Te2 -0.00019 -0.00251 -0.01154
Te3 0.00026 0.00258 -0.01232
Te4 -0.00066 0.00219 0.01203

Fe7 moved by 0.01500 0.00000 0.00004
S1 -0.00152 -0.00425 0.00506
S2 0.00091 -0.00432 -0.00356
S3 -0.00318 0.00085 -0.00083
S4 0.00474 0.00089 0.00170
S5 -0.00672 -0.00334 -0.00146
S6 0.02653 -0.00149 0.00696
S7 -0.00815 0.00603 0.00031
S8 -0.00479 -0.00367 -0.00443
S9 0.00205 0.00156 0.00211
S10 -0.00129 0.00277 -0.00085
S11 0.00416 0.00305 -0.00044
S12 0.02678 0.00035 0.00135
S13 0.00554 -0.00513 -0.00070
S14 0.00011 0.00179 0.00053
S15 0.00700 0.00679 0.00148
S16 0.00623 -0.00511 -0.00313
V1 0.00047 0.00351 0.00262
V2 -0.00290 0.00487 -0.00237
V3 0.00063 0.00089 -0.00352
V4 -0.00179 0.00151 0.00287
Fe1 0.00241 -0.00135 0.00485
Fe2 -0.00319 -0.00245 -0.00305
Fe3 -0.00053 -0.00015 0.00224
Fe4 0.00370 0.00033 -0.00340
Fe5 -0.00004 -0.00069 -0.00052
Fe6 -0.00239 -0.00093 0.00315
Fe7 -0.05403 -0.00225 -0.00200
Fe8 0.00059 -0.00025 0.00075
Fe9 -0.00089 0.00220 -0.00395
Fe10 0.00012 -0.00067 -0.00062
Te1 0.00008 -0.00335 0.01120
Te2 -0.00016 -0.00253 -0.01158
Te3 0.00019 0.00228 -0.01258
Te4 -0.00068 0.00226 0.01182

Fe7 moved by -0.01500 0.00000 -0.00004
S1 -0.00155 -0.00445 0.00504
S2 0.00148 -0.00386 -0.00436
S3 -0.00318 0.00065 0.00048
S4 -0.00063 -0.00402 0.00117
S5 -0.00672 -0.00337 -0.00025
S6 -0.02377 0.00499 -0.00904
S7 -0.00815 0.00604 0.00151
S8 -0.00641 -0.00456 -0.00292
S9 0.00207 0.00212 0.00184
S10 -0.00193 0.00150 -0.00184
S11 0.00425 0.00304 0.00058
S12 -0.03000 0.00595 0.00360
S13 0.00553 -0.00510 0.00066
S14 -0.00363 0.00171 0.00125
S15 0.00709 0.00659 0.00275
S16 0.00661 -0.00467 -0.00134
V1 0.00044 0.00359 0.00255
V2 0.00389 0.00495 -0.00224
V3 0.00066 0.00081 -0.00427
V4 0.00421 -0.00002 0.01184
Fe1 0.00259 -0.00166 0.00330
Fe2 -0.00226 -0.00146 0.00134
Fe3 -0.00070 -0.00007 0.00089
Fe4 -0.00094 -0.00060 -0.00356
Fe5 -0.00019 -0.00086 -0.00175
Fe6 -0.00259 -0.00088 0.00195
Fe7 0.05727 -0.00422 -0.00105
Fe8 0.00076 -0.00018 -0.00056
Fe9 -0.00387 0.00013 -0.00444
Fe10 0.00021 -0.00087 -0.00187
Te1 0.00006 -0.00336 0.01136
Te2 -0.00017 -0.00231 -0.01186
Te3 0.00023 0.00227 -0.01259
Te4 -0.00065 0.00215 0.01183

Fe7 moved by 0.00000 0.01500 0.00002
S1 -0.00154 -0.00433 0.00518
S2 0.00082 -0.00225 -0.00451
S3 -0.00319 0.00078 -0.00020
S4 0.00313 0.01656 0.01077
S5 -0.00663 -0.00341 -0.00090
S6 -0.00386 0.01120 -0.01597
S7 -0.00792 0.00661 0.00062
S8 -0.00405 -0.00559 -0.00677
S9 0.00206 0.00172 0.00237
S10 -0.00190 -0.00162 0.00037
S11 0.00420 0.00305 0.00011
S12 -0.00145 0.02192 -0.01280
S13 0.00559 -0.00502 0.00004
S14 -0.00094 0.01139 0.00726
S15 0.00716 0.00624 0.00244
S16 0.00698 -0.00182 0.00049
V1 0.00046 0.00359 0.00235
V2 0.00101 0.00914 0.00258
V3 0.00065 0.00085 -0.00393
V4 0.00103 -0.01032 0.00116
Fe1 0.00250 -0.00151 0.00415
Fe2 -0.00332 0.01402 -0.00300
Fe3 -0.00065 -0.00025 0.00147
Fe4 0.00136 0.01105 -0.00748
Fe5 -0.00006 0.00056 -0.00077
Fe6 -0.00250 -0.00088 0.00252
Fe7 0.00215 -0.07367 0.01529
Fe8 0.00067 -0.00012 0.00019
Fe9 -0.00144 -0.00449 0.00101
Fe10 0.00025 -0.00206 -0.00172
Te1 0.00009 -0.00342 0.01157
Te2 -0.00018 -0.00151 -0.01251
Te3 0.00020 0.00143 -0.01355
Te4 -0.00068 0.00217 0.01220

Fe7 moved by 0.00000 -0.01500 -0.00002
S1 -0.00153 -0.00437 0.00487
S2 0.00167 -0.00609 -0.00400
S3 -0.00317 0.00070 -0.00016
S4 0.00148 -0.01885 -0.00601
S5 -0.00682 -0.00329 -0.00087
S6 0.00672 -0.00967 0.01439
S7 -0.00842 0.00544 0.00122
S8 -0.00737 -0.00252 -0.00053
S9 0.00207 0.00198 0.00150
S10 -0.00124 0.00577 -0.00345
S11 0.00423 0.00302 -0.00001
S12 0.00021 -0.01249 0.01884
S13 0.00544 -0.00521 -0.00015
S14 -0.00379 -0.00860 -0.00599
S15 0.00689 0.00719 0.00167
S16 0.00567 -0.00806 -0.00528
V1 0.00045 0.00351 0.00285
V2 0.00001 0.00104 -0.00729
V3 0.00064 0.00088 -0.00381
V4 0.00188 0.01175 0.01775
Fe1 0.00249 -0.00150 0.00403
Fe2 -0.00198 -0.01795 0.00087
Fe3 -0.00057 0.00007 0.00173
Fe4 0.00128 -0.01176 0.00082
Fe5 -0.00016 -0.00223 -0.00146
Fe6 -0.00247 -0.00093 0.00261
Fe7 -0.00009 0.06625 -0.02335
Fe8 0.00068 -0.00036 0.00004
Fe9 -0.00374 0.00685 -0.01001
Fe10 0.00006 0.00065 -0.00071
Te1 0.00005 -0.00332 0.01101
Te2 -0.00017 -0.00330 -0.01096
Te3 0.00023 0.00315 -0.01156
Te4 -0.00063 0.00226 0.01140

Fe7 moved by -0.00001 -0.00107 0.01496
S1 -0.00147 -0.00373 0.00508
S2 0.00026 -0.00411 0.00056
S3 -0.00318 0.00138 -0.00449
S4 -0.00064 0.01316 0.00740
S5 -0.00673 -0.00339 -0.00490
S6 0.00695 -0.01500 0.03323
S7 -0.00814 0.00575 -0.00345
S8 -0.00603 -0.00282 -0.00596
S9 0.00197 0.00011 0.00283
S10 -0.00201 0.00561 -0.00087
S11 0.00393 0.00303 -0.00327
S12 -0.00751 -0.02641 0.01797
S13 0.00562 -0.00527 -0.00440
S14 0.00221 0.01298 0.01681
S15 0.00704 0.00693 -0.00237
S16 0.00550 -0.00635 -0.00695
V1 0.00058 0.00323 0.00283
V2 -0.00011 0.00063 0.00242
V3 0.00054 0.00115 -0.00139
V4 -0.00259 0.00444 0.00597
Fe1 0.00191 -0.00052 0.00921
Fe2 -0.00148 -0.00599 -0.02126
Fe3 0.00003 -0.00045 0.00591
Fe4 0.00208 -0.00562 0.00823
Fe5 0.00061 -0.00110 0.00304
Fe6 -0.00182 -0.00106 0.00653
Fe7 0.00451 0.01728 -0.08114
Fe8 0.00002 -0.00033 0.00436
Fe9 -0.00109 0.00787 0.00649
Fe10 -0.00042 0.00006 0.00349
Te1 0.00011 -0.00331 0.01109
Te2 -0.00011 -0.00287 -0.01174
Te3 0.00018 0.00225 -0.01291
Te4 -0.00076 0.00248 0.01164

Fe7 moved by 0.00001 0.00107 -0.01496
S1 -0.00159 -0.00490 0.00523
S2 0.00187 -0.00411 -0.00594
S3 -0.00322 0.00027 0.00382
S4 0.00459 -0.01517 -0.01066
S5 -0.00670 -0.00335 0.00315
S6 -0.00797 0.02186 -0.03640
S7 -0.00820 0.00613 0.00517
S8 -0.00590 -0.00451 -0.00087
S9 0.00215 0.00339 0.00162
S10 -0.00080 -0.00107 0.00007
S11 0.00441 0.00318 0.00326
S12 0.00397 0.02945 -0.01866
S13 0.00551 -0.00500 0.00418
S14 -0.00473 -0.00497 -0.01237
S15 0.00705 0.00655 0.00638
S16 0.00714 -0.00452 0.00211
V1 0.00033 0.00383 0.00231
V2 0.00021 0.01168 -0.00535
V3 0.00073 0.00039 -0.00642
V4 0.00388 -0.00609 -0.00481
Fe1 0.00307 -0.00237 -0.00080
Fe2 -0.00442 0.00237 0.02173
Fe3 -0.00124 0.00021 -0.00262
Fe4 0.00130 0.00248 -0.01422
Fe5 -0.00076 -0.00079 -0.00527
Fe6 -0.00314 -0.00085 -0.00121
Fe7 0.00461 -0.02795 0.09250
Fe8 0.00130 -0.00006 -0.00408
Fe9 -0.00363 -0.00350 -0.01484
Fe10 0.00074 -0.00137 -0.00564
Te1 0.00004 -0.00326 0.01167
Te2 -0.00021 -0.00172 -0.01231
Te3 0.00022 0.00186 -0.01298
Te4 -0.00061 0.00189 0.01224

Fe8 moved by 0.01500 0.00000 0.00004
S1 -0.00156 -0.00442 0.00512
S2 0.00117 -0.00398 -0.00402
S3 -0.00406 0.00056 0.00080
S4 0.00217 -0.00137 0.00249
S5 0.02087 -0.00185 -0.00688
S6 0.00178 0.00075 0.00067
S7 -0.00487 0.00426 0.00073
S8 -0.00544 -0.00381 -0.00300
S9 0.00204 0.00209 0.00185
S10 -0.00161 0.00183 -0.00157
S11 0.00434 0.00341 0.00050
S12 -0.00147 0.00399 0.00238
S13 0.00879 -0.00685 -0.00025
S14 -0.00188 0.00144 0.00157
S15 0.03521 0.00731 -0.00280
S16 0.00553 -0.00474 -0.00137
V1 0.00054 0.00369 0.00252
V2 0.00049 0.00470 -0.00229
V3 0.00059 0.00062 -0.00448
V4 0.00125 0.00104 0.00782
Fe1 0.00044 -0.00060 0.00322
Fe2 -0.00267 -0.00171 -0.00186
Fe3 -0.00130 0.00003 0.00370
Fe4 0.00137 -0.00003 -0.00427
Fe5 -0.00223 -0.00088 -0.00122
Fe6 -0.00454 -0.00089 0.00276
Fe7 0.00115 -0.00319 -0.00329
Fe8 -0.05119 -0.00133 0.00917
Fe9 -0.00247 0.00108 -0.00492
Fe10 -0.00187 0.00015 -0.00206
Te1 0.00007 -0.00332 0.01129
Te2 -0.00017 -0.00247 -0.01168
Te3 0.00021 0.00236 -0.01251
Te4 -0.00066 0.00215 0.01186

Fe8 moved by -0.01500 0.00000 -0.00004
S1 -0.00151 -0.00429 0.00498
S2 0.00119 -0.00416 -0.00409
S3 -0.00231 0.00088 -0.00111
S4 0.00218 -0.00152 0.00113
S5 -0.03433 -0.00377 0.00353
S6 0.00180 0.00088 -0.00070
S7 -0.01139 0.00773 0.00112
S8 -0.00576 -0.00453 -0.00430
S9 0.00209 0.00160 0.00205
S10 -0.00163 0.00237 -0.00141
S11 0.00407 0.00274 -0.00045
S12 -0.00151 0.00406 0.00130
S13 0.00223 -0.00330 0.00024
S14 -0.00194 0.00164 0.00006
S15 -0.02112 0.00496 0.00870
S16 0.00732 -0.00492 -0.00316
V1 0.00037 0.00343 0.00266
V2 0.00054 0.00481 -0.00224
V3 0.00069 0.00107 -0.00345
V4 0.00123 0.00086 0.00873
Fe1 0.00455 -0.00235 0.00493
Fe2 -0.00284 -0.00205 -0.00016
Fe3 0.00006 -0.00022 -0.00059
Fe4 0.00129 -0.00002 -0.00276
Fe5 0.00199 -0.00061 -0.00129
Fe6 -0.00043 -0.00098 0.00267
Fe7 0.00132 -0.00319 -0.00204
Fe8 0.05256 0.00090 -0.00901
Fe9 -0.00237 0.00100 -0.00357
Fe10 0.00220 -0.00175 -0.00047
Te1 0.00007 -0.00340 0.01125
Te2 -0.00017 -0.00241 -0.01171
Te3 0.00021 0.00225 -0.01257
Te4 -0.00066 0.00227 0.01175

Fe8 moved by 0.00000 0.01500 0.00002
S1 -0.00155 -0.00425 0.00516
S2 0.00118 -0.00405 -0.00400
S3 -0.00358 -0.00220 0.00039
S4 0.00213 -0.00139 0.00198
S5 -0.00345 0.01414 -0.01587
S6 0.00157 0.00105 0.00029
S7 -0.00868 0.02099 0.00837
S8 -0.00567 -0.00178 -0.00399
S9 0.00197 0.00168 0.00237
S10 -0.00162 0.00205 -0.00144
S11 0.00424 0.00562 -0.00024
S12 -0.00156 0.00389 0.00190
S13 0.00498 0.00880 0.00733
S14 -0.00204 0.00126 0.00088
S15 0.01068 0.02412 -0.01226
S16 0.00603 -0.00794 -0.00123
V1 0.00061 0.00313 0.00196
V2 0.00051 0.00474 -0.00230
V3 0.00043 0.00134 -0.00489
V4 0.00122 0.00099 0.00803
Fe1 0.00151 0.00306 0.00776
Fe2 -0.00278 -0.00194 -0.00119
Fe3 -0.00133 0.01572 -0.00294
Fe4 0.00128 -0.00003 -0.00392
Fe5 -0.00029 -0.01074 -0.00453
Fe6 -0.00265 -0.01092 0.00006
Fe7 0.00120 -0.00307 -0.00277
Fe8 -0.00044 -0.06826 0.01806
Fe9 -0.00252 0.00125 -0.00427
Fe10 -0.00083 0.00402 0.00253
Te1 0.00008 -0.00339 0.01122
Te2 -0.00017 -0.00247 -0.01167
Te3 0.00021 0.00232 -0.01249
Te4 -0.00066 0.00227 0.01171

Fe8 moved by 0.00000 -0.01500 -0.00002
S1 -0.00152 -0.00447 0.00494
S2 0.00119 -0.00409 -0.00411
S3 -0.00279 0.00366 -0.00076
S4 0.00222 -0.00150 0.00164
S5 -0.00988 -0.02092 0.01357
S6 0.00200 0.00059 -0.00030
S7 -0.00762 -0.00786 -0.00552
S8 -0.00549 -0.00651 -0.00337
S9 0.00215 0.00203 0.00153
S10 -0.00162 0.00215 -0.00154
S11 0.00413 0.00052 0.00033
S12 -0.00143 0.00415 0.00178
S13 0.00618 -0.02011 -0.00837
S14 -0.00178 0.00182 0.00073
S15 0.00333 -0.01073 0.01710
S16 0.00675 -0.00175 -0.00320
V1 0.00029 0.00397 0.00323
V2 0.00052 0.00477 -0.00223
V3 0.00085 0.00038 -0.00305
V4 0.00126 0.00091 0.00852
Fe1 0.00349 -0.00619 0.00040
Fe2 -0.00274 -0.00182 -0.00083
Fe3 0.00008 -0.01594 0.00605
Fe4 0.00137 -0.00004 -0.00311
Fe5 0.00004 0.00914 0.00209
Fe6 -0.00233 0.00915 0.00531
Fe7 0.00127 -0.00330 -0.00256
Fe8 0.00180 0.06786 -0.01787
Fe9 -0.00232 0.00088 -0.00422
Fe10 0.00116 -0.00544 -0.00506
Te1 0.00007 -0.00333 0.01132
Te2 -0.00017 -0.00241 -0.01172
Te3 0.00022 0.00229 -0.01259
Te4 -0.00066 0.00215 0.01190

Fe8 moved by -0.00001 -0.00107 0.01496
S1 -0.00147 -0.00389 0.00532
S2 0.00125 -0.00470 -0.00431
S3 -0.00297 0.00165 -0.00570
S4 0.00222 -0.00196 -0.00286
S5 -0.00972 -0.02172 0.03057
S6 0.00167 0.00094 -0.00473
S7 -0.00687 0.01740 0.01543
S8 -0.00605 -0.00527 -0.00878
S9 0.00204 0.00001 0.00231
S10 -0.00167 0.00391 -0.00099
S11 0.00342 0.00224 -0.00424
S12 -0.00161 0.00429 -0.00176
S13 0.00707 0.00535 0.01445
S14 -0.00204 0.00204 -0.00453
S15 0.00357 -0.01285 0.03442
S16 0.00658 -0.00408 -0.00754
V1 0.00031 0.00358 0.00337
V2 0.00068 0.00515 -0.00203
V3 0.00047 0.00113 -0.00319
V4 0.00118 0.00035 0.01146
Fe1 0.00178 -0.00491 0.00979
Fe2 -0.00336 -0.00305 0.00485
Fe3 -0.00304 -0.00536 -0.02252
Fe4 0.00067 -0.00049 0.00106
Fe5 -0.00044 0.00328 0.02447
Fe6 -0.00279 0.00267 0.02871
Fe7 0.00188 -0.00310 0.00150
Fe8 0.01016 0.02270 -0.11654
Fe9 -0.00181 0.00086 0.00077
Fe10 -0.00057 -0.00490 0.00325
Te1 0.00008 -0.00350 0.01115
Te2 -0.00017 -0.00226 -0.01182
Te3 0.00020 0.00197 -0.01279
Te4 -0.00066 0.00252 0.01150

Fe8 moved by 0.00001 0.00107 -0.01496
S1 -0.00161 -0.00483 0.00473
S2 0.00111 -0.00344 -0.00381
S3 -0.00335 -0.00017 0.00541
S4 0.00213 -0.00092 0.00649
S5 -0.00352 0.01602 -0.03315
S6 0.00189 0.00069 0.00474
S7 -0.00949 -0.00475 -0.01345
S8 -0.00517 -0.00305 0.00135
S9 0.00209 0.00371 0.00155
S10 -0.00157 0.00029 -0.00199
S11 0.00502 0.00377 0.00451
S12 -0.00137 0.00375 0.00543
S13 0.00400 -0.01608 -0.01463
S14 -0.00179 0.00102 0.00613
S15 0.01031 0.02524 -0.02929
S16 0.00622 -0.00561 0.00309
V1 0.00061 0.00354 0.00183
V2 0.00035 0.00437 -0.00251
V3 0.00084 0.00056 -0.00446
V4 0.00130 0.00154 0.00509
Fe1 0.00323 0.00185 -0.00163
Fe2 -0.00215 -0.00072 -0.00686
Fe3 0.00181 0.00513 0.02565
Fe4 0.00198 0.00040 -0.00814
Fe5 0.00017 -0.00488 -0.02614
Fe6 -0.00218 -0.00441 -0.02439
Fe7 0.00060 -0.00325 -0.00684
Fe8 -0.00881 -0.02313 0.11672
Fe9 -0.00303 0.00126 -0.00926
Fe10 0.00090 0.00340 -0.00582
Te1 0.00007 -0.00322 0.01139
Te2 -0.00017 -0.00261 -0.01155
Te3 0.00022 0.00264 -0.01228
Te4 -0.00067 0.00189 0.01211

Fe9 moved by 0.01500 0.00000 0.00004
S1 -0.00153 -0.00427 0.00501
S2 0.00122 -0.00409 -0.00384
S3 -0.00317 0.00084 -0.00078
S4 0.00261 -0.00094 0.00082
S5 -0.00669 -0.00330 -0.00149
S6 0.00260 0.00129 0.00010
S7 -0.00804 0.00566 0.00054
S8 -0.00212 -0.00184 -0.00284
S9 0.00205 0.00160 0.00204
S10 -0.00164 0.00245 -0.00134
S11 0.00418 0.00302 -0.00040
S12 -0.00204 0.00301 0.00028
S13 0.00548 -0.00512 -0.00068
S14 0.02389 -0.00298 0.00921
S15 0.00606 0.00675 0.00121
S16 0.03412 -0.00530 0.00169
V1 0.00048 0.00350 0.00263
V2 0.00043 0.00470 -0.00220
V3 0.00064 0.00092 -0.00348
V4 0.00099 0.00089 0.00712
Fe1 0.00241 -0.00138 0.00480
Fe2 -0.00051 -0.00149 -0.00045
Fe3 -0.00057 -0.00003 0.00225
Fe4 0.00056 -0.00073 -0.00626
Fe5 -0.00207 -0.00199 -0.00048
Fe6 -0.00239 -0.00091 0.00310
Fe7 0.00272 -0.00207 -0.00110
Fe8 0.00062 -0.00030 0.00070
Fe9 -0.05788 0.00359 -0.01375
Fe10 -0.00186 -0.00016 -0.00116
Te1 0.00008 -0.00338 0.01123
Te2 -0.00017 -0.00245 -0.01167
Te3 0.00021 0.00227 -0.01256
Te4 -0.00067 0.00226 0.01177

Fe9 moved by -0.01500 0.00000 -0.00004
S1 -0.00154 -0.00444 0.00506
S2 0.00115 -0.00405 -0.00428
S3 -0.00319 0.00065 0.00047
S4 0.00174 -0.00195 0.00275
S5 -0.00674 -0.00343 -0.00023
S6 0.00083 0.00046 -0.00009
S7 -0.00822 0.00643 0.00122
S8 -0.00898 -0.00638 -0.00454
S9 0.00207 0.00211 0.00186
S10 -0.00159 0.00175 -0.00162
S11 0.00424 0.00306 0.00056
S12 -0.00089 0.00503 0.00343
S13 0.00558 -0.00509 0.00068
S14 -0.02757 0.00485 -0.00584
S15 0.00805 0.00656 0.00308
S16 -0.02103 -0.00321 -0.00779
V1 0.00043 0.00360 0.00256
V2 0.00060 0.00487 -0.00233
V3 0.00066 0.00079 -0.00431
V4 0.00150 0.00095 0.00943
Fe1 0.00259 -0.00165 0.00333
Fe2 -0.00503 -0.00239 -0.00159
Fe3 -0.00066 -0.00021 0.00085
Fe4 0.00208 0.00064 -0.00079
Fe5 0.00183 0.00054 -0.00176
Fe6 -0.00259 -0.00089 0.00198
Fe7 -0.00030 -0.00430 -0.00435
Fe8 0.00073 -0.00010 -0.00053
Fe9 0.05265 -0.00144 0.00502
Fe10 0.00216 -0.00149 -0.00111
Te1 0.00007 -0.00334 0.01131
Te2 -0.00017 -0.00242 -0.01173
Te3 0.00021 0.00233 -0.01253
Te4 -0.00066 0.00216 0.01185

Fe9 moved by 0.00000 0.01500 0.00002
S1 -0.00154 -0.00440 0.00502
S2 0.00120 -0.00366 -0.00393
S3 -0.00316 0.00070 0.00013
S4 0.00236 -0.00242 -0.00040
S5 -0.00650 -0.00367 -0.00061
S6 0.00280 0.01144 0.00842
S7 -0.00757 0.00822 0.00042
S8 -0.00451 0.00966 0.00244
S9 0.00207 0.00200 0.00189
S10 -0.00153 0.00164 -0.00175
S11 0.00426 0.00300 0.00041
S12 -0.00131 0.00596 0.00403
S13 0.00568 -0.00483 0.00032
S14 -0.00653 0.01169 -0.01435
S15 0.00714 0.00321 0.00298
S16 0.00290 0.01269 -0.01651
V1 0.00044 0.00357 0.00258
V2 0.00030 0.00498 -0.00141
V3 0.00067 0.00083 -0.00398
V4 0.00124 0.00047 0.00706
Fe1 0.00255 -0.00163 0.00379
Fe2 -0.00264 0.00937 -0.00487
Fe3 -0.00061 -0.00022 0.00105
Fe4 0.00113 0.01747 -0.00748
Fe5 0.00082 0.00426 0.00249
Fe6 -0.00256 -0.00082 0.00209
Fe7 0.00225 -0.00883 0.00226
Fe8 0.00072 -0.00004 -0.00010
Fe9 0.00007 -0.06870 0.01365
Fe10 0.00042 -0.01066 -0.00456
Te1 0.00007 -0.00336 0.01128
Te2 -0.00017 -0.00246 -0.01167
Te3 0.00021 0.00235 -0.01249
Te4 -0.00066 0.00218 0.01183

Fe9 moved by 0.00000 -0.01500 -0.00002
S1 -0.00153 -0.00431 0.00506
S2 0.00116 -0.00448 -0.00418
S3 -0.00320 0.00078 -0.00045
S4 0.00197 -0.00052 0.00403
S5 -0.00694 -0.00305 -0.00109
S6 0.00087 -0.00859 -0.00745
S7 -0.00867 0.00384 0.00143
S8 -0.00673 -0.01902 -0.01076
S9 0.00205 0.00172 0.00201
S10 -0.00171 0.00256 -0.00123
S11 0.00417 0.00308 -0.00026
S12 -0.00167 0.00209 -0.00038
S13 0.00538 -0.00540 -0.00034
S14 0.00281 -0.00853 0.01667
S15 0.00690 0.01015 0.00121
S16 0.00982 -0.02245 0.01146
V1 0.00047 0.00354 0.00260
V2 0.00073 0.00452 -0.00310
V3 0.00063 0.00087 -0.00381
V4 0.00124 0.00144 0.00947
Fe1 0.00246 -0.00139 0.00433
Fe2 -0.00286 -0.01306 0.00276
Fe3 -0.00063 0.00000 0.00206
Fe4 0.00146 -0.01754 0.00041
Fe5 -0.00106 -0.00592 -0.00476
Fe6 -0.00242 -0.00099 0.00300
Fe7 0.00026 0.00239 -0.00755
Fe8 0.00064 -0.00040 0.00025
Fe9 -0.00493 0.07076 -0.02234
Fe10 -0.00010 0.00921 0.00221
Te1 0.00007 -0.00337 0.01127
Te2 -0.00017 -0.00242 -0.01171
Te3 0.00021 0.00226 -0.01259
Te4 -0.00066 0.00224 0.01179

Fe9 moved by -0.00001 -0.00107 0.01496
S1 -0.00147 -0.00372 0.00484
S2 0.00126 -0.00471 -0.00398
S3 -0.00310 0.00131 -0.00488
S4 0.00181 -0.00112 -0.00182
S5 -0.00667 -0.00340 -0.00578
S6 0.00085 0.01089 0.01557
S7 -0.00777 0.00499 -0.00396
S8 -0.00654 0.00663 0.00983
S9 0.00198 -0.00002 0.00250
S10 -0.00174 0.00417 -0.00067
S11 0.00399 0.00286 -0.00363
S12 -0.00273 0.00237 -0.00337
S13 0.00562 -0.00532 -0.00482
S14 0.00551 -0.01823 0.03302
S15 0.00693 0.00740 -0.00320
S16 0.00909 -0.02255 0.02860
V1 0.00058 0.00323 0.00289
V2 0.00057 0.00498 -0.00256
V3 0.00055 0.00143 -0.00097
V4 0.00076 0.00048 0.00962
Fe1 0.00182 -0.00058 0.00982
Fe2 -0.00329 -0.00741 0.01240
Fe3 0.00014 -0.00059 0.00619
Fe4 0.00366 -0.00583 -0.02862
Fe5 0.00061 -0.00485 0.00368
Fe6 -0.00173 -0.00088 0.00700
Fe7 0.00138 0.00255 0.00826
Fe8 -0.00001 -0.00028 0.00511
Fe9 -0.01173 0.02418 -0.11250
Fe10 0.00024 0.00332 0.02345
Te1 0.00008 -0.00355 0.01111
Te2 -0.00017 -0.00228 -0.01177
Te3 0.00020 0.00195 -0.01279
Te4 -0.00067 0.00258 0.01148

Fe9 moved by 0.00001 0.00107 -0.01496
S1 -0.00160 -0.00499 0.00523
S2 0.00111 -0.00346 -0.00418
S3 -0.00326 0.00019 0.00457
S4 0.00259 -0.00184 0.00538
S5 -0.00677 -0.00329 0.00407
S6 0.00268 -0.00864 -0.01558
S7 -0.00855 0.00710 0.00588
S8 -0.00477 -0.01548 -0.01732
S9 0.00214 0.00372 0.00139
S10 -0.00148 0.00002 -0.00230
S11 0.00444 0.00322 0.00379
S12 -0.00007 0.00585 0.00726
S13 0.00542 -0.00491 0.00478
S14 -0.00907 0.02033 -0.03035
S15 0.00714 0.00600 0.00740
S16 0.00355 0.01376 -0.03397
V1 0.00033 0.00388 0.00231
V2 0.00046 0.00462 -0.00196
V3 0.00074 0.00028 -0.00681
V4 0.00179 0.00133 0.00714
Fe1 0.00318 -0.00245 -0.00170
Fe2 -0.00221 0.00360 -0.01447
Fe3 -0.00138 0.00040 -0.00305
Fe4 -0.00100 0.00565 0.02161
Fe5 -0.00084 0.00327 -0.00593
Fe6 -0.00325 -0.00093 -0.00192
Fe7 0.00103 -0.00908 -0.01384
Fe8 0.00136 -0.00018 -0.00493
Fe9 0.00676 -0.02190 0.10443
Fe10 0.00008 -0.00478 -0.02656
Te1 0.00006 -0.00317 0.01143
Te2 -0.00017 -0.00258 -0.01161
Te3 0.00022 0.00265 -0.01228
Te4 -0.00066 0.00183 0.01212

Fe10 moved by 0.01500 0.00000 0.00004
S1 -0.00155 -0.00445 0.00506
S2 0.00118 -0.00397 -0.00401
S3 -0.00321 0.00065 0.00056
S4 0.00212 -0.00135 0.00253
S5 -0.00753 -0.00340 0.00011
S6 0.00099 0.00063 0.00101
S7 0.01959 0.00429 -0.00608
S8 -0.00247 -0.00216 -0.00389
S9 0.00208 0.00214 0.00187
S10 -0.00162 0.00182 -0.00157
S11 0.00426 0.00308 0.00066
S12 -0.00146 0.00391 0.00233
S13 0.00567 -0.00543 0.00066
S14 -0.00184 0.00105 0.00155
S15 0.01015 0.00838 0.00202
S16 0.03406 -0.00554 -0.00726
V1 0.00043 0.00359 0.00254
V2 0.00049 0.00469 -0.00230
V3 0.00066 0.00076 -0.00430
V4 0.00123 0.00105 0.00772
Fe1 0.00255 -0.00161 0.00315
Fe2 -0.00270 -0.00175 -0.00188
Fe3 -0.00271 0.00004 0.00180
Fe4 -0.00069 -0.00097 -0.00432
Fe5 -0.00055 -0.00107 0.00101
Fe6 -0.00261 -0.00090 0.00188
Fe7 0.00120 -0.00310 -0.00321
Fe8 -0.00136 -0.00123 -0.00072
Fe9 -0.00443 0.00129 -0.00419
Fe10 -0.05142 0.00084 0.00830
Te1 0.00007 -0.00333 0.01129
Te2 -0.00017 -0.00247 -0.01167
Te3 0.00021 0.00236 -0.01250
Te4 -0.00066 0.00215 0.01186

Fe10 moved by -0.01500 0.00000 -0.00004
S1 -0.00152 -0.00426 0.00501
S2 0.00119 -0.00417 -0.00411
S3 -0.00315 0.00084 -0.00086
S4 0.00223 -0.00155 0.00109
S5 -0.00593 -0.00328 -0.00179
S6 0.00260 0.00098 -0.00107
S7 -0.03581 0.00669 0.00621
S8 -0.00871 -0.00601 -0.00348
S9 0.00205 0.00157 0.00203
S10 -0.00162 0.00238 -0.00141
S11 0.00416 0.00301 -0.00052
S12 -0.00152 0.00414 0.00136
S13 0.00537 -0.00481 -0.00072
S14 -0.00198 0.00202 0.00010
S15 0.00389 0.00486 0.00224
S16 -0.02132 -0.00306 0.00451
V1 0.00048 0.00352 0.00264
V2 0.00054 0.00482 -0.00222
V3 0.00063 0.00094 -0.00349
V4 0.00125 0.00084 0.00884
Fe1 0.00245 -0.00140 0.00495
Fe2 -0.00281 -0.00199 -0.00014
Fe3 0.00148 -0.00023 0.00154
Fe4 0.00334 0.00095 -0.00274
Fe5 0.00031 -0.00049 -0.00330
Fe6 -0.00237 -0.00092 0.00320
Fe7 0.00128 -0.00328 -0.00213
Fe8 0.00271 0.00074 0.00089
Fe9 -0.00041 0.00079 -0.00451
Fe10 0.05174 -0.00235 -0.01081
Te1 0.00007 -0.00339 0.01125
Te2 -0.00017 -0.00241 -0.01172
Te3 0.00021 0.00225 -0.01258
Te4 -0.00066 0.00226 0.01176

Fe10 moved by 0.00000 0.01500 0.00002
S1 -0.00152 -0.00431 0.00488
S2 0.00118 -0.00408 -0.00414
S3 -0.00308 0.00101 -0.00021
S4 0.00234 -0.00167 0.00125
S5 -0.00585 -0.00644 -0.00191
S6 0.00321 -0.00250 -0.00192
S7 -0.01220 0.02288 0.01537
S8 -0.00637 0.01035 -0.00917
S9 0.00208 0.00179 0.00187
S10 -0.00161 0.00213 -0.00152
S11 0.00429 0.00262 0.00010
S12 -0.00128 0.00448 0.00214
S13 0.00580 -0.00248 0.00019
S14 -0.00125 0.00418 0.00210
S15 0.00705 0.02215 -0.00560
S16 0.00162 0.01132 0.01165
V1 0.00046 0.00361 0.00261
V2 0.00052 0.00484 -0.00209
V3 0.00070 0.00081 -0.00308
V4 0.00131 0.00083 0.00862
Fe1 0.00257 -0.00165 0.00442
Fe2 -0.00257 -0.00057 -0.00127
Fe3 -0.00039 -0.01012 0.00494
Fe4 0.00246 0.00483 -0.00730
Fe5 0.00056 0.01379 0.00279
Fe6 -0.00252 -0.00058 0.00216
Fe7 0.00134 -0.00452 -0.00214
Fe8 0.00164 0.00457 -0.00373
Fe9 -0.00178 -0.00886 -0.00094
Fe10 0.00185 -0.06713 -0.01891
Te1 0.00007 -0.00337 0.01130
Te2 -0.00017 -0.00241 -0.01173
Te3 0.00021 0.00228 -0.01258
Te4 -0.00066 0.00221 0.01183

Fe10 moved by 0.00000 -0.01500 -0.00002
S1 -0.00155 -0.00440 0.00519
S2 0.00118 -0.00406 -0.00398
S3 -0.00328 0.00049 -0.00010
S4 0.00202 -0.00122 0.00237
S5 -0.00752 -0.00024 0.00017
S6 0.00029 0.00400 0.00191
S7 -0.00402 -0.01080 -0.01413
S8 -0.00483 -0.01964 0.00287
S9 0.00205 0.00192 0.00202
S10 -0.00163 0.00207 -0.00146
S11 0.00413 0.00346 0.00005
S12 -0.00170 0.00357 0.00155
S13 0.00520 -0.00770 -0.00020
S14 -0.00247 -0.00123 -0.00049
S15 0.00704 -0.00770 0.00881
S16 0.01108 -0.02096 -0.01554
V1 0.00045 0.00350 0.00257
V2 0.00051 0.00468 -0.00243
V3 0.00059 0.00089 -0.00470
V4 0.00118 0.00107 0.00793
Fe1 0.00244 -0.00139 0.00367
Fe2 -0.00296 -0.00318 -0.00073
Fe3 -0.00083 0.00986 -0.00168
Fe4 0.00021 -0.00498 0.00023
Fe5 -0.00081 -0.01537 -0.00509
Fe6 -0.00247 -0.00121 0.00292
Fe7 0.00116 -0.00184 -0.00320
Fe8 -0.00029 -0.00492 0.00391
Fe9 -0.00309 0.01103 -0.00770
Fe10 -0.00152 0.06561 0.01644
Te1 0.00007 -0.00336 0.01124
Te2 -0.00017 -0.00247 -0.01166
Te3 0.00021 0.00233 -0.01251
Te4 -0.00067 0.00221 0.01179

Fe10 moved by -0.00001 -0.00107 0.01496
S1 -0.00147 -0.00371 0.00481
S2 0.00124 -0.00469 -0.00432
S3 -0.00314 0.00143 -0.00471
S4 0.00225 -0.00193 -0.00309
S5 -0.00655 -0.00356 -0.00585
S6 0.00202 0.00086 -0.00523
S7 -0.01144 0.02197 0.03045
S8 -0.00490 -0.01770 0.01167
S9 0.00197 0.00000 0.00246
S10 -0.00167 0.00391 -0.00100
S11 0.00395 0.00290 -0.00382
S12 -0.00160 0.00434 -0.00178
S13 0.00502 -0.00443 -0.00485
S14 -0.00247 0.00344 -0.00370
S15 0.00814 -0.00600 0.01708
S16 0.00317 0.01160 0.02727
V1 0.00061 0.00327 0.00289
V2 0.00068 0.00517 -0.00198
V3 0.00056 0.00136 -0.00087
V4 0.00119 0.00030 0.01141
Fe1 0.00181 -0.00043 0.00934
Fe2 -0.00322 -0.00274 0.00470
Fe3 -0.00081 -0.00288 0.02598
Fe4 0.00052 0.00337 0.00152
Fe5 -0.00249 0.00201 -0.02569
Fe6 -0.00178 -0.00106 0.00695
Fe7 0.00183 -0.00357 0.00170
Fe8 -0.00019 0.00323 0.00518
Fe9 -0.00255 -0.00162 0.02059
Fe10 0.00990 -0.01357 -0.11508
Te1 0.00007 -0.00357 0.01112
Te2 -0.00017 -0.00224 -0.01182
Te3 0.00020 0.00196 -0.01279
Te4 -0.00066 0.00257 0.01146

Fe10 moved by 0.00001 0.00107 -0.01496
S1 -0.00160 -0.00501 0.00526
S2 0.00112 -0.00345 -0.00380
S3 -0.00321 0.00006 0.00440
S4 0.00210 -0.00095 0.00672
S5 -0.00687 -0.00314 0.00413
S6 0.00153 0.00078 0.00525
S7 -0.00473 -0.01071 -0.02913
S8 -0.00636 0.00852 -0.01874
S9 0.00215 0.00372 0.00143
S10 -0.00157 0.00029 -0.00197
S11 0.00448 0.00317 0.00399
S12 -0.00138 0.00370 0.00545
S13 0.00604 -0.00578 0.00488
S14 -0.00138 -0.00037 0.00526
S15 0.00600 0.02025 -0.01317
S16 0.00955 -0.02048 -0.03122
V1 0.00030 0.00384 0.00230
V2 0.00036 0.00435 -0.00256
V3 0.00073 0.00035 -0.00691
V4 0.00130 0.00159 0.00515
Fe1 0.00319 -0.00261 -0.00123
Fe2 -0.00229 -0.00103 -0.00671
Fe3 -0.00041 0.00260 -0.02348
Fe4 0.00212 -0.00345 -0.00862
Fe5 0.00226 -0.00355 0.02341
Fe6 -0.00320 -0.00073 -0.00189
Fe7 0.00064 -0.00279 -0.00705
Fe8 0.00155 -0.00366 -0.00497
Fe9 -0.00229 0.00378 -0.02847
Fe10 -0.00959 0.01203 0.11258
Te1 0.00007 -0.00316 0.01141
Te2 -0.00017 -0.00264 -0.01155
Te3 0.00022 0.00265 -0.01228
Te4 -0.00067 0.00184 0.01214

Te1 moved by 0.01500 0.00000 0.00004
S1 -0.00188 -0.00435 0.00502
S2 0.00195 -0.00413 -0.00418
S3 -0.00323 0.00075 -0.00016
S4 0.00221 -0.00144 0.00181
S5 -0.00672 -0.00336 -0.00085
S6 0.00179 0.00082 -0.00001
S7 -0.00815 0.00604 0.00093
S8 -0.00560 -0.00416 -0.00368
S9 0.00209 0.00185 0.00194
S10 -0.00217 0.00198 -0.00132
S11 0.00426 0.00304 0.00006
S12 -0.00155 0.00400 0.00184
S13 0.00553 -0.00511 -0.00001
S14 -0.00190 0.00153 0.00080
S15 0.00704 0.00669 0.00211
S16 0.00642 -0.00485 -0.00225
V1 0.00079 0.00354 0.00260
V2 0.00039 0.00474 -0.00229
V3 0.00111 0.00086 -0.00390
V4 0.00107 0.00099 0.00823
Fe1 0.00250 -0.00151 0.00405
Fe2 -0.00276 -0.00188 -0.00100
Fe3 -0.00062 -0.00011 0.00156
Fe4 0.00133 -0.00003 -0.00353
Fe5 -0.00012 -0.00077 -0.00114
Fe6 -0.00249 -0.00091 0.00255
Fe7 0.00125 -0.00316 -0.00262
Fe8 0.00068 -0.00022 0.00009
Fe9 -0.00241 0.00105 -0.00424
Fe10 0.00016 -0.00076 -0.00126
Te1 -0.01906 -0.00328 0.01099
Te2 0.00796 -0.00222 -0.01146
Te3 0.00193 0.00222 -0.01252
Te4 0.00819 0.00215 0.01183

Te1 moved by -0.01500 0.00000 -0.00004
S1 -0.00120 -0.00435 0.00500
S2 0.00041 -0.00401 -0.00393
S3 -0.00313 0.00073 -0.00015
S4 0.00213 -0.00145 0.00181
S5 -0.00672 -0.00335 -0.00086
S6 0.00179 0.00081 -0.00001
S7 -0.00815 0.00604 0.00093
S8 -0.00561 -0.00416 -0.00368
S9 0.00203 0.00192 0.00196
S10 -0.00107 0.00221 -0.00163
S11 0.00416 0.00304 0.00010
S12 -0.00143 0.00404 0.00184
S13 0.00552 -0.00511 -0.00001
S14 -0.00192 0.00154 0.00081
S15 0.00704 0.00669 0.00212
S16 0.00641 -0.00485 -0.00225
V1 0.00012 0.00358 0.00260
V2 0.00064 0.00478 -0.00224
V3 0.00018 0.00081 -0.00386
V4 0.00142 0.00091 0.00831
Fe1 0.00250 -0.00152 0.00406
Fe2 -0.00276 -0.00188 -0.00101
Fe3 -0.00062 -0.00010 0.00156
Fe4 0.00132 -0.00004 -0.00353
Fe5 -0.00012 -0.00078 -0.00114
Fe6 -0.00249 -0.00090 0.00251
Fe7 0.00123 -0.00320 -0.00271
Fe8 0.00068 -0.00022 0.00008
Fe9 -0.00242 0.00105 -0.00425
Fe10 0.00016 -0.00076 -0.00126
Te1 0.01921 -0.00343 0.01119
Te2 -0.00830 -0.00262 -0.01158
Te3 -0.00151 0.00237 -0.01256
Te4 -0.00952 0.00220 0.01180

Te1 moved by 0.00000 0.01500 0.00002
S1 -0.00143 -0.00553 0.00515
S2 0.00118 -0.00349 -0.00216
S3 -0.00306 0.00031 0.00052
S4 0.00213 -0.00167 0.00201
S5 -0.00674 -0.00348 -0.00046
S6 0.00180 0.00085 0.00023
S7 -0.00816 0.00608 0.00108
S8 -0.00559 -0.00416 -0.00348
S9 0.00199 0.00119 -0.00650
S10 -0.00164 0.00442 -0.00151
S11 0.00412 0.00262 -0.00145
S12 -0.00154 0.00414 0.00189
S13 0.00548 -0.00493 0.00034
S14 -0.00187 0.00151 0.00096
S15 0.00705 0.00671 0.00234
S16 0.00642 -0.00484 -0.00202
V1 0.00047 0.00061 0.00572
V2 0.00055 0.00505 -0.00299
V3 0.00046 0.00589 -0.00352
V4 0.00115 -0.00001 0.00735
Fe1 0.00261 -0.00247 0.00306
Fe2 -0.00273 -0.00197 -0.00108
Fe3 -0.00066 -0.00005 0.00141
Fe4 0.00136 -0.00001 -0.00374
Fe5 -0.00015 -0.00080 -0.00135
Fe6 -0.00247 0.00004 0.00290
Fe7 0.00124 -0.00322 -0.00271
Fe8 0.00072 -0.00025 -0.00006
Fe9 -0.00244 0.00106 -0.00444
Fe10 0.00020 -0.00076 -0.00147
Te1 0.00015 -0.06442 0.01966
Te2 -0.00013 0.00434 -0.01235
Te3 0.00017 0.00251 -0.01731
Te4 -0.00063 0.05475 0.01399

Te1 moved by 0.00000 -0.01500 -0.00002
S1 -0.00164 -0.00317 0.00480
S2 0.00118 -0.00464 -0.00590
S3 -0.00329 0.00113 -0.00081
S4 0.00221 -0.00124 0.00161
S5 -0.00670 -0.00323 -0.00123
S6 0.00177 0.00077 -0.00023
S7 -0.00814 0.00600 0.00079
S8 -0.00561 -0.00416 -0.00388
S9 0.00213 0.00257 0.01014
S10 -0.00159 -0.00018 -0.00123
S11 0.00430 0.00346 0.00156
S12 -0.00145 0.00390 0.00181
S13 0.00558 -0.00529 -0.00035
S14 -0.00195 0.00155 0.00065
S15 0.00703 0.00668 0.00190
S16 0.00641 -0.00486 -0.00246
V1 0.00044 0.00648 -0.00050
V2 0.00048 0.00443 -0.00160
V3 0.00083 -0.00417 -0.00419
V4 0.00133 0.00195 0.00916
Fe1 0.00240 -0.00059 0.00502
Fe2 -0.00279 -0.00181 -0.00092
Fe3 -0.00058 -0.00016 0.00171
Fe4 0.00129 -0.00005 -0.00333
Fe5 -0.00009 -0.00075 -0.00094
Fe6 -0.00251 -0.00183 0.00219
Fe7 0.00124 -0.00313 -0.00263
Fe8 0.00064 -0.00019 0.00022
Fe9 -0.00240 0.00105 -0.00406
Fe10 0.00013 -0.00076 -0.00106
Te1 0.00000 0.05744 0.00354
Te2 -0.00021 -0.00939 -0.01123
Te3 0.00026 0.00237 -0.00901
Te4 -0.00069 -0.05019 0.01047

Te1 moved by -0.00001 -0.00107 0.01496
S1 -0.00155 -0.00533 0.00546
S2 0.00103 -0.00362 -0.00257
S3 -0.00296 -0.00126 0.00064
S4 0.00206 -0.00215 0.00162
S5 -0.00673 -0.00342 -0.00061
S6 0.00180 0.00080 0.00007
S7 -0.00817 0.00606 0.00097
S8 -0.00561 -0.00416 -0.00356
S9 0.00212 0.00200 0.00074
S10 -0.00155 -0.00135 0.00310
S11 0.00418 0.00314 -0.00202
S12 -0.00143 0.00403 0.00281
S13 0.00539 -0.00493 0.00027
S14 -0.00188 0.00165 0.00089
S15 0.00702 0.00671 0.00228
S16 0.00642 -0.00484 -0.00212
V1 0.00030 0.00344 0.01007
V2 0.00056 0.00451 -0.00406
V3 0.00066 0.00189 -0.00014
V4 0.00134 0.00213 0.00746
Fe1 0.00255 -0.00296 0.00270
Fe2 -0.00273 -0.00246 -0.00069
Fe3 -0.00063 -0.00002 0.00154
Fe4 0.00135 -0.00006 -0.00365
Fe5 -0.00013 -0.00082 -0.00127
Fe6 -0.00245 -0.00008 0.00258
Fe7 0.00115 -0.00289 -0.00299
Fe8 0.00070 -0.00027 -0.00003
Fe9 -0.00245 0.00106 -0.00438
Fe10 0.00018 -0.00073 -0.00138
Te1 0.00031 0.00921 -0.11700
Te2 -0.00040 -0.00272 0.09592
Te3 0.00026 -0.00074 -0.00781
Te4 -0.00068 -0.00179 0.01515

Te1 moved by 0.00001 0.00107 -0.01496
S1 -0.00152 -0.00343 0.00448
S2 0.00133 -0.00454 -0.00542
S3 -0.00338 0.00261 -0.00089
S4 0.00229 -0.00079 0.00196
S5 -0.00671 -0.00329 -0.00110
S6 0.00177 0.00082 -0.00009
S7 -0.00813 0.00602 0.00088
S8 -0.00560 -0.00416 -0.00381
S9 0.00200 0.00169 0.00265
S10 -0.00169 0.00569 -0.00585
S11 0.00425 0.00294 0.00204
S12 -0.00156 0.00402 0.00092
S13 0.00565 -0.00528 -0.00029
S14 -0.00194 0.00143 0.00071
S15 0.00706 0.00667 0.00195
S16 0.00641 -0.00486 -0.00237
V1 0.00060 0.00363 -0.00441
V2 0.00047 0.00497 -0.00066
V3 0.00063 -0.00009 -0.00737
V4 0.00115 -0.00022 0.00896
Fe1 0.00246 -0.00017 0.00533
Fe2 -0.00278 -0.00135 -0.00126
Fe3 -0.00060 -0.00018 0.00159
Fe4 0.00130 -0.00001 -0.00340
Fe5 -0.00010 -0.00073 -0.00101
Fe6 -0.00253 -0.00167 0.00250
Fe7 0.00132 -0.00345 -0.00234
Fe8 0.00066 -0.00017 0.00020
Fe9 -0.00238 0.00105 -0.00410
Fe10 0.00015 -0.00079 -0.00113
Te1 -0.00018 -0.01600 0.14962
Te2 0.00008 -0.00243 -0.12932
Te3 0.00017 0.00565 -0.01974
Te4 -0.00066 0.00641 0.01079

Te2 moved by 0.01500 0.00000 0.00004
S1 -0.00072 -0.00434 0.00499
S2 0.00087 -0.00405 -0.00403
S3 -0.00313 0.00075 -0.00015
S4 0.00213 -0.00145 0.00181
S5 -0.00672 -0.00336 -0.00085
S6 0.00179 0.00082 0.00001
S7 -0.00815 0.00604 0.00093
S8 -0.00560 -0.00416 -0.00368
S9 0.00155 0.00189 0.00195
S10 -0.00156 0.00226 -0.00157
S11 0.00416 0.00305 0.00008
S12 -0.00145 0.00402 0.00178
S13 0.00553 -0.00511 -0.00001
S14 -0.00190 0.00152 0.00080
S15 0.00704 0.00669 0.00212
S16 0.00642 -0.00485 -0.00224
V1 0.00034 0.00356 0.00260
V2 0.00087 0.00483 -0.00226
V3 0.00047 0.00085 -0.00390
V4 0.00171 0.00081 0.00823
Fe1 0.00250 -0.00152 0.00405
Fe2 -0.00275 -0.00187 -0.00102
Fe3 -0.00062 -0.00010 0.00156
Fe4 0.00133 -0.00003 -0.00353
Fe5 -0.00012 -0.00077 -0.00115
Fe6 -0.00249 -0.00091 0.00256
Fe7 0.00125 -0.00319 -0.00261
Fe8 0.00068 -0.00022 0.00008
Fe9 -0.00241 0.00105 -0.00424
Fe10 0.00017 -0.00076 -0.00126
Te1 0.00821 -0.00330 0.01114
Te2 -0.01946 -0.00287 -0.01153
Te3 0.00906 0.00249 -0.01251
Te4 0.00104 0.00223 0.01185

Te2 moved by -0.01500 0.00000 -0.00004
S1 -0.00235 -0.00437 0.00508
S2 0.00150 -0.00407 -0.00403
S3 -0.00322 0.00074 -0.00016
S4 0.00222 -0.00144 0.00180
S5 -0.00672 -0.00335 -0.00086
S6 0.00178 0.00081 -0.00001
S7 -0.00815 0.00604 0.00093
S8 -0.00561 -0.00416 -0.00368
S9 0.00258 0.00181 0.00191
S10 -0.00168 0.00199 -0.00143
S11 0.00426 0.00303 0.00007
S12 -0.00154 0.00402 0.00189
S13 0.00552 -0.00511 -0.00001
S14 -0.00192 0.00154 0.00081
S15 0.00704 0.00669 0.00211
S16 0.00642 -0.00485 -0.00225
V1 0.00057 0.00355 0.00259
V2 0.00016 0.00470 -0.00228
V3 0.00082 0.00086 -0.00388
V4 0.00077 0.00105 0.00830
Fe1 0.00250 -0.00151 0.00406
Fe2 -0.00276 -0.00189 -0.00100
Fe3 -0.00062 -0.00010 0.00156
Fe4 0.00132 -0.00004 -0.00352
Fe5 -0.00012 -0.00078 -0.00114
Fe6 -0.00249 -0.00089 0.00252
Fe7 0.00124 -0.00317 -0.00271
Fe8 0.00068 -0.00022 0.00009
Fe9 -0.00242 0.00105 -0.00425
Fe10 0.00016 -0.00076 -0.00126
Te1 -0.00806 -0.00339 0.01104
Te2 0.01912 -0.00200 -0.01148
Te3 -0.00864 0.00206 -0.01258
Te4 -0.00237 0.00216 0.01176

Te2 moved by 0.00000 0.01500 0.00002
S1 -0.00155 -0.00381 0.00315
S2 0.00117 -0.00521 -0.00433
S3 -0.00314 0.00052 -0.00034
S4 0.00205 -0.00185 0.00110
S5 -0.00672 -0.00331 -0.00107
S6 0.00179 0.00075 -0.00034
S7 -0.00816 0.00603 0.00073
S8 -0.00562 -0.00418 -0.00386
S9 0.00208 0.00425 0.00187
S10 -0.00139 0.00129 0.00703
S11 0.00422 0.00317 0.00001
S12 -0.00128 0.00371 0.00358
S13 0.00549 -0.00513 -0.00015
S14 -0.00191 0.00185 0.00056
S15 0.00703 0.00670 0.00193
S16 0.00643 -0.00484 -0.00249
V1 0.00041 0.00386 0.00328
V2 0.00050 0.00179 -0.00542
V3 0.00072 -0.00012 -0.00301
V4 0.00150 0.00605 0.00798
Fe1 0.00247 -0.00160 0.00412
Fe2 -0.00282 -0.00296 0.00000
Fe3 -0.00058 -0.00010 0.00177
Fe4 0.00131 -0.00010 -0.00334
Fe5 -0.00009 -0.00079 -0.00095
Fe6 -0.00247 -0.00093 0.00262
Fe7 0.00112 -0.00226 -0.00331
Fe8 0.00064 -0.00025 0.00026
Fe9 -0.00244 0.00103 -0.00409
Fe10 0.00013 -0.00073 -0.00106
Te1 0.00026 0.00341 0.01174
Te2 -0.00056 -0.06335 -0.02031
Te3 0.00000 0.05480 -0.01455
Te4 -0.00060 0.00231 0.01690

Te2 moved by 0.00000 -0.01500 -0.00002
S1 -0.00152 -0.00489 0.00686
S2 0.00118 -0.00291 -0.00367
S3 -0.00321 0.00095 0.00004
S4 0.00230 -0.00108 0.00250
S5 -0.00672 -0.00340 -0.00064
S6 0.00178 0.00087 0.00032
S7 -0.00814 0.00605 0.00113
S8 -0.00559 -0.00414 -0.00351
S9 0.00204 -0.00050 0.00178
S10 -0.00184 0.00297 -0.00978
S11 0.00421 0.00290 0.00013
S12 -0.00170 0.00434 0.00016
S13 0.00555 -0.00509 0.00013
S14 -0.00192 0.00123 0.00105
S15 0.00705 0.00668 0.00230
S16 0.00640 -0.00487 -0.00201
V1 0.00050 0.00322 0.00196
V2 0.00053 0.00771 0.00086
V3 0.00057 0.00187 -0.00473
V4 0.00099 -0.00415 0.00852
Fe1 0.00253 -0.00145 0.00398
Fe2 -0.00269 -0.00084 -0.00199
Fe3 -0.00065 -0.00011 0.00135
Fe4 0.00134 0.00003 -0.00371
Fe5 -0.00015 -0.00076 -0.00133
Fe6 -0.00251 -0.00086 0.00246
Fe7 0.00135 -0.00409 -0.00205
Fe8 0.00071 -0.00019 -0.00009
Fe9 -0.00240 0.00107 -0.00440
Fe10 0.00020 -0.00079 -0.00146
Te1 -0.00012 -0.01032 0.01099
Te2 0.00023 0.05821 -0.00374
Te3 0.00042 -0.05004 -0.01137
Te4 -0.00073 0.00238 0.00796

Te2 moved by -0.00001 -0.00107 0.01496
S1 -0.00158 -0.00493 0.00668
S2 0.00120 -0.00302 -0.00348
S3 -0.00328 0.00141 -0.00026
S4 0.00245 0.00047 0.00267
S5 -0.00671 -0.00333 -0.00077
S6 0.00175 0.00083 0.00026
S7 -0.00814 0.00603 0.00110
S8 -0.00560 -0.00412 -0.00356
S9 0.00205 0.00477 0.00586
S10 -0.00160 0.00251 -0.00347
S11 0.00423 0.00306 0.00089
S12 -0.00164 0.00387 -0.00059
S13 0.00557 -0.00517 0.00006
S14 -0.00199 0.00117 0.00103
S15 0.00705 0.00668 0.00226
S16 0.00639 -0.00488 -0.00206
V1 0.00051 0.00369 0.00101
V2 0.00033 0.00540 0.00542
V3 0.00066 -0.00003 -0.00473
V4 0.00110 -0.00112 0.01158
Fe1 0.00251 -0.00106 0.00428
Fe2 -0.00276 -0.00021 -0.00247
Fe3 -0.00064 -0.00012 0.00138
Fe4 0.00131 0.00004 -0.00367
Fe5 -0.00014 -0.00075 -0.00128
Fe6 -0.00253 -0.00118 0.00233
Fe7 0.00139 -0.00401 -0.00226
Fe8 0.00070 -0.00019 -0.00007
Fe9 -0.00239 0.00107 -0.00434
Fe10 0.00019 -0.00079 -0.00141
Te1 -0.00018 -0.00472 0.12884
Te2 0.00019 -0.00621 -0.14824
Te3 0.00024 -0.00091 -0.01142
Te4 -0.00066 0.00574 0.01845

Te2 moved by 0.00001 0.00107 -0.01496
S1 -0.00149 -0.00381 0.00325
S2 0.00115 -0.00518 -0.00450
S3 -0.00308 0.00002 0.00001
S4 0.00188 -0.00349 0.00088
S5 -0.00673 -0.00338 -0.00093
S6 0.00182 0.00079 -0.00027
S7 -0.00816 0.00605 0.00077
S8 -0.00562 -0.00420 -0.00378
S9 0.00207 -0.00088 -0.00223
S10 -0.00164 0.00160 0.00106
S11 0.00420 0.00301 -0.00077
S12 -0.00133 0.00420 0.00445
S13 0.00548 -0.00505 -0.00006
S14 -0.00184 0.00192 0.00059
S15 0.00703 0.00670 0.00199
S16 0.00644 -0.00482 -0.00243
V1 0.00040 0.00338 0.00437
V2 0.00071 0.00406 -0.01046
V3 0.00063 0.00174 -0.00290
V4 0.00140 0.00317 0.00472
Fe1 0.00250 -0.00202 0.00376
Fe2 -0.00275 -0.00368 0.00054
Fe3 -0.00060 -0.00008 0.00173
Fe4 0.00134 -0.00011 -0.00339
Fe5 -0.00010 -0.00080 -0.00102
Fe6 -0.00245 -0.00060 0.00273
Fe7 0.00107 -0.00230 -0.00315
Fe8 0.00066 -0.00025 0.00022
Fe9 -0.00245 0.00103 -0.00416
Fe10 0.00014 -0.00072 -0.00112
Te1 0.00031 -0.00223 -0.09629
Te2 -0.00052 0.00154 0.11471
Te3 0.00019 0.00548 -0.01590
Te4 -0.00067 -0.00107 0.00759

Te3 moved by 0.01500 0.00000 0.00004
S1 -0.00101 -0.00438 0.00500
S2 0.00127 -0.00413 -0.00406
S3 -0.00312 0.00074 -0.00013
S4 0.00216 -0.00148 0.00184
S5 -0.00672 -0.00334 -0.00085
S6 0.00179 0.00082 0.00000
S7 -0.00815 0.00604 0.00094
S8 -0.00561 -0.00416 -0.00367
S9 0.00125 0.00188 0.00189
S10 -0.00122 0.00209 -0.00154
S11 0.00418 0.00302 0.00011
S12 -0.00142 0.00403 0.00184
S13 0.00551 -0.00511 0.00000
S14 -0.00191 0.00153 0.00082
S15 0.00704 0.00669 0.00214
S16 0.00641 -0.00485 -0.00223
V1 0.00040 0.00355 0.00261
V2 0.00034 0.00490 -0.00219
V3 0.00064 0.00086 -0.00385
V4 0.00087 0.00082 0.00831
Fe1 0.00250 -0.00152 0.00404
Fe2 -0.00275 -0.00187 -0.00105
Fe3 -0.00062 -0.00010 0.00155
Fe4 0.00133 -0.00003 -0.00354
Fe5 -0.00012 -0.00078 -0.00116
Fe6 -0.00249 -0.00089 0.00248
Fe7 0.00122 -0.00320 -0.00269
Fe8 0.00068 -0.00023 0.00007
Fe9 -0.00242 0.00105 -0.00426
Fe10 0.00017 -0.00076 -0.00127
Te1 0.00180 -0.00341 0.01132
Te2 0.00868 -0.00260 -0.01166
Te3 -0.01848 0.00268 -0.01244
Te4 0.00782 0.00214 0.01165

Te3 moved by -0.01500 0.00000 -0.00004
S1 -0.00206 -0.00433 0.00507
S2 0.00109 -0.00403 -0.00402
S3 -0.00324 0.00075 -0.00017
S4 0.00219 -0.00142 0.00179
S5 -0.00672 -0.00337 -0.00085
S6 0.00179 0.00081 -0.00001
S7 -0.00815 0.00604 0.00092
S8 -0.00561 -0.00416 -0.00369
S9 0.00287 0.00185 0.00196
S10 -0.00202 0.00212 -0.00145
S11 0.00425 0.00306 0.00005
S12 -0.00157 0.00401 0.00184
S13 0.00554 -0.00511 -0.00002
S14 -0.00191 0.00153 0.00080
S15 0.00704 0.00669 0.00211
S16 0.00642 -0.00485 -0.00225
V1 0.00051 0.00356 0.00259
V2 0.00069 0.00465 -0.00233
V3 0.00065 0.00086 -0.00393
V4 0.00162 0.00104 0.00823
Fe1 0.00250 -0.00151 0.00407
Fe2 -0.00276 -0.00189 -0.00097
Fe3 -0.00062 -0.00011 0.00157
Fe4 0.00132 -0.00003 -0.00352
Fe5 -0.00012 -0.00077 -0.00114
Fe6 -0.00249 -0.00091 0.00258
Fe7 0.00126 -0.00316 -0.00265
Fe8 0.00068 -0.00022 0.00010
Fe9 -0.00241 0.00105 -0.00423
Fe10 0.00016 -0.00076 -0.00125
Te1 -0.00165 -0.00330 0.01121
Te2 -0.00902 -0.00220 -0.01171
Te3 0.01890 0.00189 -0.01229
Te4 -0.00914 0.00222 0.01162

Te3 moved by 0.00000 0.01500 0.00002
S1 -0.00155 -0.00409 0.00673
S2 0.00118 -0.00197 -0.00397
S3 -0.00321 0.00107 0.00023
S4 0.00233 -0.00133 0.00271
S5 -0.00672 -0.00338 -0.00056
S6 0.00176 0.00082 0.00040
S7 -0.00815 0.00604 0.00128
S8 -0.00561 -0.00412 -0.00335
S9 0.00204 0.00260 0.00121
S10 -0.00185 0.00057 -0.00958
S11 0.00426 0.00287 0.00045
S12 -0.00155 0.00429 0.00062
S13 0.00553 -0.00510 0.00030
S14 -0.00198 0.00124 0.00128
S15 0.00704 0.00669 0.00246
S16 0.00639 -0.00489 -0.00187
V1 0.00048 0.00308 0.00199
V2 0.00051 0.00790 0.00039
V3 0.00063 0.00168 -0.00485
V4 0.00110 -0.00359 0.00867
Fe1 0.00255 -0.00144 0.00379
Fe2 -0.00267 -0.00084 -0.00222
Fe3 -0.00067 -0.00008 0.00120
Fe4 0.00135 0.00000 -0.00385
Fe5 -0.00017 -0.00078 -0.00148
Fe6 -0.00254 -0.00095 0.00225
Fe7 0.00125 -0.00405 -0.00242
Fe8 0.00073 -0.00020 -0.00024
Fe9 -0.00245 0.00109 -0.00459
Fe10 0.00022 -0.00079 -0.00161
Te1 0.00001 -0.00345 0.00876
Te2 0.00003 0.04988 -0.01162
Te3 0.00061 -0.05873 -0.00264
Te4 -0.00085 0.00994 0.01012

Te3 moved by 0.00000 -0.01500 -0.00002
S1 -0.00152 -0.00462 0.00329
S2 0.00118 -0.00620 -0.00403
S3 -0.00314 0.00040 -0.00054
S4 0.00202 -0.00160 0.00088
S5 -0.00672 -0.00333 -0.00116
S6 0.00181 0.00080 -0.00042
S7 -0.00815 0.00604 0.00058
S8 -0.00561 -0.00420 -0.00402
S9 0.00209 0.00110 0.00245
S10 -0.00138 0.00367 0.00684
S11 0.00417 0.00320 -0.00032
S12 -0.00142 0.00376 0.00311
S13 0.00552 -0.00512 -0.00033
S14 -0.00184 0.00183 0.00033
S15 0.00704 0.00669 0.00177
S16 0.00644 -0.00482 -0.00263
V1 0.00043 0.00400 0.00326
V2 0.00052 0.00160 -0.00496
V3 0.00067 0.00007 -0.00289
V4 0.00139 0.00549 0.00783
Fe1 0.00245 -0.00161 0.00431
Fe2 -0.00284 -0.00296 0.00024
Fe3 -0.00056 -0.00012 0.00192
Fe4 0.00130 -0.00007 -0.00320
Fe5 -0.00006 -0.00077 -0.00080
Fe6 -0.00244 -0.00084 0.00282
Fe7 0.00122 -0.00230 -0.00293
Fe8 0.00062 -0.00024 0.00042
Fe9 -0.00239 0.00101 -0.00390
Fe10 0.00011 -0.00073 -0.00091
Te1 0.00014 -0.00358 0.01497
Te2 -0.00037 -0.05495 -0.01254
Te3 -0.00018 0.06374 -0.02315
Te4 -0.00048 -0.00535 0.01371

Te3 moved by -0.00001 -0.00107 0.01496
S1 -0.00158 -0.00416 0.00544
S2 0.00111 -0.00437 -0.00333
S3 -0.00327 0.00099 -0.00026
S4 0.00249 -0.00032 0.00257
S5 -0.00668 -0.00338 -0.00067
S6 0.00173 0.00074 0.00028
S7 -0.00813 0.00603 0.00120
S8 -0.00561 -0.00411 -0.00346
S9 0.00208 -0.00101 0.00650
S10 -0.00164 -0.00076 -0.00175
S11 0.00421 0.00313 0.00076
S12 -0.00149 0.00397 0.00024
S13 0.00560 -0.00517 0.00013
S14 -0.00206 0.00123 0.00121
S15 0.00705 0.00668 0.00232
S16 0.00638 -0.00490 -0.00199
V1 0.00045 0.00375 0.00255
V2 0.00049 0.00469 0.00170
V3 0.00066 -0.00011 -0.00466
V4 0.00132 0.00008 0.01479
Fe1 0.00250 -0.00120 0.00413
Fe2 -0.00276 -0.00046 -0.00250
Fe3 -0.00065 -0.00012 0.00130
Fe4 0.00131 -0.00001 -0.00373
Fe5 -0.00016 -0.00076 -0.00137
Fe6 -0.00252 -0.00128 0.00227
Fe7 0.00125 -0.00409 -0.00257
Fe8 0.00071 -0.00017 -0.00015
Fe9 -0.00243 0.00110 -0.00448
Fe10 0.00020 -0.00079 -0.00150
Te1 0.00008 -0.00772 0.01846
Te2 -0.00016 -0.00790 -0.01080
Te3 0.00046 0.01709 -0.14990
Te4 -0.00093 0.00328 0.12727

Te3 moved by 0.00001 0.00107 -0.01496
S1 -0.00148 -0.00455 0.00442
S2 0.00124 -0.00378 -0.00462
S3 -0.00309 0.00043 0.00000
S4 0.00184 -0.00266 0.00100
S5 -0.00676 -0.00333 -0.00103
S6 0.00185 0.00088 -0.00028
S7 -0.00816 0.00605 0.00067
S8 -0.00560 -0.00421 -0.00389
S9 0.00204 0.00479 -0.00290
S10 -0.00159 0.00530 -0.00062
S11 0.00422 0.00296 -0.00066
S12 -0.00149 0.00408 0.00358
S13 0.00544 -0.00504 -0.00013
S14 -0.00175 0.00185 0.00041
S15 0.00703 0.00670 0.00193
S16 0.00645 -0.00480 -0.00249
V1 0.00047 0.00331 0.00290
V2 0.00054 0.00477 -0.00665
V3 0.00064 0.00179 -0.00290
V4 0.00116 0.00187 0.00133
Fe1 0.00251 -0.00189 0.00390
Fe2 -0.00275 -0.00342 0.00059
Fe3 -0.00058 -0.00009 0.00182
Fe4 0.00134 -0.00006 -0.00334
Fe5 -0.00008 -0.00080 -0.00093
Fe6 -0.00246 -0.00049 0.00278
Fe7 0.00122 -0.00221 -0.00278
Fe8 0.00065 -0.00027 0.00030
Fe9 -0.00240 0.00100 -0.00402
Fe10 0.00013 -0.00073 -0.00103
Te1 0.00006 0.00074 0.00660
Te2 -0.00018 0.00288 -0.01493
Te3 -0.00002 -0.01252 0.11454
Te4 -0.00041 0.00145 -0.09354

Te4 moved by 0.01500 0.00000 0.00004
S1 -0.00145 -0.00436 0.00502
S2 0.00174 -0.00400 -0.00416
S3 -0.00319 0.00074 -0.00014
S4 0.00224 -0.00145 0.00181
S5 -0.00672 -0.00336 -0.00086
S6 0.00179 0.00080 -0.00002
S7 -0.00815 0.00604 0.00092
S8 -0.00561 -0.00416 -0.00369
S9 0.00249 0.00185 0.00197
S10 -0.00239 0.00217 -0.00134
S11 0.00428 0.00304 0.00006
S12 -0.00151 0.00406 0.00188
S13 0.00553 -0.00511 -0.00002
S14 -0.00194 0.00154 0.00081
S15 0.00704 0.00669 0.00211
S16 0.00641 -0.00485 -0.00225
V1 0.00030 0.00355 0.00258
V2 0.00048 0.00474 -0.00228
V3 0.00028 0.00086 -0.00387
V4 0.00124 0.00097 0.00836
Fe1 0.00250 -0.00152 0.00405
Fe2 -0.00276 -0.00189 -0.00100
Fe3 -0.00062 -0.00011 0.00157
Fe4 0.00132 -0.00004 -0.00352
Fe5 -0.00012 -0.00078 -0.00114
Fe6 -0.00250 -0.00090 0.00254
Fe7 0.00122 -0.00320 -0.00275
Fe8 0.00068 -0.00022 0.00009
Fe9 -0.00242 0.00105 -0.00425
Fe10 0.00016 -0.00076 -0.00125
Te1 0.00893 -0.00327 0.01127
Te2 0.00153 -0.00235 -0.01166
Te3 0.00869 0.00209 -0.01235
Te4 -0.01948 0.00210 0.01151

Te4 moved by -0.01500 0.00000 -0.00004
S1 -0.00162 -0.00438 0.00502
S2 0.00062 -0.00414 -0.00395
S3 -0.00317 0.00073 -0.00017
S4 0.00211 -0.00144 0.00181
S5 -0.00672 -0.00335 -0.00085
S6 0.00179 0.00082 0.00001
S7 -0.00815 0.00604 0.00093
S8 -0.00560 -0.00416 -0.00368
S9 0.00163 0.00186 0.00194
S10 -0.00085 0.00205 -0.00159
S11 0.00414 0.00304 0.00009
S12 -0.00147 0.00398 0.00179
S13 0.00552 -0.00511 -0.00001
S14 -0.00189 0.00153 0.00080
S15 0.00704 0.00669 0.00212
S16 0.00642 -0.00485 -0.00224
V1 0.00061 0.00359 0.00259
V2 0.00055 0.00477 -0.00226
V3 0.00101 0.00081 -0.00390
V4 0.00125 0.00093 0.00818
Fe1 0.00250 -0.00151 0.00407
Fe2 -0.00275 -0.00188 -0.00100
Fe3 -0.00062 -0.00010 0.00156
Fe4 0.00133 -0.00002 -0.00353
Fe5 -0.00012 -0.00077 -0.00115
Fe6 -0.00248 -0.00091 0.00254
Fe7 0.00126 -0.00316 -0.00258
Fe8 0.00068 -0.00022 0.00008
Fe9 -0.00241 0.00105 -0.00423
Fe10 0.00017 -0.00076 -0.00126
Te1 -0.00878 -0.00338 0.01126
Te2 -0.00187 -0.00250 -0.01171
Te3 -0.00827 0.00246 -0.01238
Te4 0.01815 0.00228 0.01174

Te4 moved by 0.00000 0.01500 0.00002
S1 -0.00162 -0.00222 0.00500
S2 0.00120 -0.00385 -0.00573
S3 -0.00331 0.00093 -0.00106
S4 0.00221 -0.00113 0.00141
S5 -0.00668 -0.00329 -0.00131
S6 0.00177 0.00079 -0.00034
S7 -0.00813 0.00602 0.00064
S8 -0.00561 -0.00417 -0.00404
S9 0.00212 0.00014 0.01011
S10 -0.00156 0.00295 -0.00075
S11 0.00424 0.00335 0.00124
S12 -0.00153 0.00386 0.00145
S13 0.00563 -0.00531 -0.00056
S14 -0.00193 0.00155 0.00044
S15 0.00705 0.00667 0.00171
S16 0.00642 -0.00485 -0.00261
V1 0.00046 0.00675 -0.00009
V2 0.00050 0.00432 -0.00167
V3 0.00075 -0.00362 -0.00429
V4 0.00126 0.00176 0.00923
Fe1 0.00237 -0.00054 0.00529
Fe2 -0.00281 -0.00181 -0.00071
Fe3 -0.00056 -0.00020 0.00185
Fe4 0.00127 -0.00004 -0.00317
Fe5 -0.00007 -0.00072 -0.00078
Fe6 -0.00247 -0.00179 0.00244
Fe7 0.00129 -0.00322 -0.00237
Fe8 0.00061 -0.00016 0.00040
Fe9 -0.00237 0.00102 -0.00387
Fe10 0.00011 -0.00076 -0.00090
Te1 0.00003 0.04901 0.01138
Te2 -0.00014 -0.00263 -0.00895
Te3 0.00016 0.01004 -0.01113
Te4 -0.00071 -0.05887 0.00176

Te4 moved by 0.00000 -0.01500 -0.00002
S1 -0.00145 -0.00653 0.00496
S2 0.00115 -0.00429 -0.00234
S3 -0.00305 0.00051 0.00078
S4 0.00214 -0.00177 0.00221
S5 -0.00676 -0.00342 -0.00038
S6 0.00180 0.00083 0.00033
S7 -0.00817 0.00607 0.00122
S8 -0.00560 -0.00415 -0.00332
S9 0.00201 0.00360 -0.00645
S10 -0.00167 0.00123 -0.00201
S11 0.00418 0.00273 -0.00112
S12 -0.00146 0.00417 0.00225
S13 0.00542 -0.00491 0.00055
S14 -0.00190 0.00151 0.00117
S15 0.00703 0.00672 0.00253
S16 0.00641 -0.00485 -0.00187
V1 0.00044 0.00034 0.00531
V2 0.00053 0.00517 -0.00292
V3 0.00054 0.00533 -0.00343
V4 0.00123 0.00018 0.00728
Fe1 0.00264 -0.00252 0.00279
Fe2 -0.00271 -0.00197 -0.00129
Fe3 -0.00068 -0.00001 0.00127
Fe4 0.00138 -0.00002 -0.00390
Fe5 -0.00017 -0.00082 -0.00151
Fe6 -0.00251 0.00001 0.00264
Fe7 0.00119 -0.00313 -0.00297
Fe8 0.00074 -0.00028 -0.00024
Fe9 -0.00247 0.00108 -0.00462
Fe10 0.00022 -0.00076 -0.00163
Te1 0.00011 -0.05593 0.01193
Te2 -0.00019 -0.00256 -0.01564
Te3 0.00026 -0.00524 -0.01416
Te4 -0.00062 0.06371 0.02258

Te4 moved by -0.00001 -0.00107 0.01496
S1 -0.00152 -0.00455 0.00533
S2 0.00109 -0.00427 -0.00327
S3 -0.00290 -0.00060 0.00090
S4 0.00205 -0.00173 0.00184
S5 -0.00678 -0.00334 -0.00038
S6 0.00181 0.00082 0.00034
S7 -0.00819 0.00607 0.00117
S8 -0.00560 -0.00416 -0.00334
S9 0.00210 0.00576 -0.00049
S10 -0.00149 0.00456 0.00276
S11 0.00421 0.00299 -0.00180
S12 -0.00153 0.00393 0.00264
S13 0.00531 -0.00487 0.00063
S14 -0.00183 0.00158 0.00109
S15 0.00701 0.00673 0.00256
S16 0.00642 -0.00484 -0.00187
V1 0.00037 0.00287 0.00736
V2 0.00046 0.00460 -0.00267
V3 0.00065 0.00260 0.00312
V4 0.00124 0.00175 0.00710
Fe1 0.00262 -0.00314 0.00216
Fe2 -0.00272 -0.00224 -0.00102
Fe3 -0.00067 0.00002 0.00135
Fe4 0.00139 -0.00001 -0.00391
Fe5 -0.00017 -0.00085 -0.00150
Fe6 -0.00250 0.00031 0.00249
Fe7 0.00123 -0.00278 -0.00299
Fe8 0.00074 -0.00032 -0.00025
Fe9 -0.00246 0.00107 -0.00458
Fe10 0.00022 -0.00073 -0.00162
Te1 0.00007 -0.00522 0.01469
Te2 -0.00014 0.00198 -0.00738
Te3 -0.00004 -0.00007 0.09258
Te4 -0.00043 -0.00391 -0.11302

Te4 moved by 0.00001 0.00107 -0.01496
S1 -0.00155 -0.00420 0.00452
S2 0.00127 -0.00386 -0.00464
S3 -0.00343 0.00197 -0.00112
S4 0.00229 -0.00122 0.00174
S5 -0.00666 -0.00336 -0.00133
S6 0.00176 0.00079 -0.00035
S7 -0.00811 0.00601 0.00069
S8 -0.00561 -0.00416 -0.00402
S9 0.00202 -0.00163 0.00365
S10 -0.00174 -0.00032 -0.00547
S11 0.00422 0.00309 0.00181
S12 -0.00146 0.00413 0.00111
S13 0.00572 -0.00533 -0.00064
S14 -0.00199 0.00150 0.00052
S15 0.00707 0.00666 0.00169
S16 0.00641 -0.00486 -0.00262
V1 0.00054 0.00416 -0.00176
V2 0.00057 0.00487 -0.00212
V3 0.00064 -0.00080 -0.01044
V4 0.00126 0.00012 0.00922
Fe1 0.00239 -0.00002 0.00582
Fe2 -0.00279 -0.00158 -0.00092
Fe3 -0.00057 -0.00022 0.00178
Fe4 0.00126 -0.00006 -0.00314
Fe5 -0.00007 -0.00070 -0.00078
Fe6 -0.00247 -0.00204 0.00258
Fe7 0.00125 -0.00356 -0.00234
Fe8 0.00062 -0.00013 0.00041
Fe9 -0.00238 0.00103 -0.00390
Fe10 0.00011 -0.00078 -0.00090
Te1 0.00006 -0.00139 0.01015
Te2 -0.00019 -0.00705 -0.01848
Te3 0.00049 0.00495 -0.12780
Te4 -0.00091 0.00798 0.14708
```

### The stretched cell

Its vectors, as rows in Å, are:

```
 3.5071   0.0003  -0.0105
-0.0031   6.2905   0.0038
-0.1812  -2.0940  29.1782
```

It returned this stress in GPa, positive in tension:

```
 0.6456  -0.0018  -0.0093
-0.0018   0.6515   0.0031
-0.0093   0.0031   0.6658
```

So its pressure is -0.7266 GPa from the relaxed cell's 0.0723, at a volume +1.20% from it. The largest force left on an atom is 18.3 meV/Å. Its displaced cells returned these forces in eV/Å, with the shifts in Å:

```
at rest
S1 -0.00142 -0.00458 0.00497
S2 0.00199 -0.00525 -0.00687
S3 -0.00371 0.00076 -0.00031
S4 0.00337 -0.00365 0.00375
S5 -0.00422 -0.00325 -0.00005
S6 -0.00119 0.00153 -0.00204
S7 -0.00709 0.00575 0.00003
S8 -0.00547 -0.00271 -0.00415
S9 0.00185 0.00081 0.00267
S10 -0.00150 0.00095 -0.00248
S11 0.00264 0.00316 -0.00007
S12 0.00400 0.00783 0.00851
S13 0.00600 -0.00410 -0.00018
S14 -0.00443 0.00319 0.00197
S15 0.00662 0.00590 0.00184
S16 0.00580 -0.00424 -0.00198
V1 0.00021 0.00416 0.00299
V2 0.00139 0.00655 -0.00335
V3 0.00055 0.00035 -0.00398
V4 0.00270 -0.00072 0.01813
Fe1 0.00263 -0.00164 0.00501
Fe2 -0.00253 -0.00287 -0.00316
Fe3 -0.00062 -0.00137 0.00230
Fe4 0.00144 -0.00146 -0.00394
Fe5 -0.00011 -0.00065 -0.00077
Fe6 -0.00305 -0.00117 0.00359
Fe7 -0.00194 -0.00386 -0.01435
Fe8 0.00064 0.00097 -0.00023
Fe9 -0.00400 0.00178 -0.00552
Fe10 0.00007 -0.00128 -0.00117
Te1 0.00073 0.00406 -0.00090
Te2 -0.00085 0.00513 0.00083
Te3 -0.00050 -0.00517 0.00035
Te4 -0.00001 -0.00491 -0.00142

S1 moved by 0.01500 0.00000 -0.00004
S1 -0.11221 -0.00339 0.00320
S2 0.00202 -0.00526 -0.00681
S3 0.00360 0.00152 0.00019
S4 0.00336 -0.00368 0.00370
S5 -0.00421 -0.00341 -0.00005
S6 -0.00119 0.00154 -0.00209
S7 -0.00711 0.00577 -0.00003
S8 -0.00546 -0.00271 -0.00419
S9 0.00265 0.00024 0.00242
S10 -0.00154 0.00097 -0.00236
S11 0.00441 0.00359 -0.00034
S12 0.00400 0.00783 0.00849
S13 0.00614 -0.00416 -0.00020
S14 -0.00442 0.00320 0.00194
S15 0.00663 0.00591 0.00181
S16 0.00580 -0.00424 -0.00201
V1 0.01724 0.00339 0.00243
V2 0.00141 0.00655 -0.00340
V3 0.08428 -0.00051 -0.00144
V4 0.00269 -0.00072 0.01812
Fe1 0.00238 -0.00198 0.00516
Fe2 -0.00253 -0.00289 -0.00310
Fe3 -0.00064 -0.00136 0.00235
Fe4 0.00144 -0.00147 -0.00390
Fe5 -0.00010 -0.00065 -0.00074
Fe6 -0.00324 -0.00088 0.00272
Fe7 -0.00193 -0.00385 -0.01430
Fe8 0.00062 0.00095 -0.00017
Fe9 -0.00400 0.00179 -0.00548
Fe10 0.00007 -0.00127 -0.00114
Te1 0.00020 0.00454 -0.00097
Te2 -0.00015 0.00504 0.00103
Te3 -0.00006 -0.00512 0.00035
Te4 -0.00014 -0.00527 -0.00118

S1 moved by -0.01500 0.00000 0.00004
S1 0.10945 -0.00279 0.00335
S2 0.00196 -0.00525 -0.00694
S3 -0.01102 -0.00003 -0.00083
S4 0.00338 -0.00362 0.00383
S5 -0.00425 -0.00309 -0.00001
S6 -0.00119 0.00152 -0.00198
S7 -0.00708 0.00574 0.00011
S8 -0.00547 -0.00272 -0.00409
S9 0.00104 0.00136 0.00275
S10 -0.00146 0.00092 -0.00261
S11 0.00093 0.00259 0.00017
S12 0.00400 0.00783 0.00854
S13 0.00586 -0.00406 -0.00010
S14 -0.00443 0.00318 0.00204
S15 0.00661 0.00589 0.00188
S16 0.00580 -0.00424 -0.00192
V1 -0.01685 0.00512 0.00350
V2 0.00137 0.00655 -0.00329
V3 -0.08330 -0.00174 -0.00308
V4 0.00270 -0.00072 0.01812
Fe1 0.00289 -0.00126 0.00494
Fe2 -0.00252 -0.00284 -0.00324
Fe3 -0.00060 -0.00138 0.00222
Fe4 0.00145 -0.00146 -0.00400
Fe5 -0.00011 -0.00064 -0.00082
Fe6 -0.00286 -0.00152 0.00449
Fe7 -0.00196 -0.00386 -0.01441
Fe8 0.00067 0.00099 -0.00028
Fe9 -0.00401 0.00178 -0.00558
Fe10 0.00008 -0.00129 -0.00123
Te1 0.00126 0.00362 -0.00080
Te2 -0.00154 0.00521 0.00059
Te3 -0.00093 -0.00521 0.00035
Te4 0.00010 -0.00460 -0.00164

S1 moved by -0.00001 0.01500 0.00001
S1 -0.00162 -0.14064 0.01857
S2 0.00199 -0.00534 -0.00691
S3 -0.00394 0.00193 0.00510
S4 0.00335 -0.00379 0.00307
S5 -0.00421 -0.00354 -0.00009
S6 -0.00120 0.00157 -0.00266
S7 -0.00710 0.00587 -0.00055
S8 -0.00547 -0.00272 -0.00479
S9 0.00179 0.01912 0.00333
S10 -0.00151 0.00136 -0.00235
S11 0.00258 0.00930 -0.00783
S12 0.00398 0.00782 0.00806
S13 0.00614 -0.00349 -0.00172
S14 -0.00442 0.00326 0.00135
S15 0.00662 0.00578 0.00126
S16 0.00581 -0.00424 -0.00260
V1 0.00035 0.05311 0.02779
V2 0.00140 0.00662 -0.00303
V3 0.00051 0.06057 -0.03881
V4 0.00269 -0.00076 0.01843
Fe1 0.00241 -0.00357 0.00491
Fe2 -0.00260 -0.00301 -0.00246
Fe3 -0.00051 -0.00168 0.00289
Fe4 0.00137 -0.00151 -0.00332
Fe5 -0.00001 -0.00063 -0.00016
Fe6 -0.00256 0.00060 0.00389
Fe7 -0.00184 -0.00382 -0.01376
Fe8 0.00057 0.00110 0.00026
Fe9 -0.00391 0.00175 -0.00491
Fe10 -0.00001 -0.00122 -0.00053
Te1 0.00080 0.00279 -0.00134
Te2 -0.00096 0.00556 0.00019
Te3 -0.00034 -0.00489 0.00044
Te4 -0.00015 -0.00328 -0.00172

S1 moved by 0.00001 -0.01500 -0.00001
S1 -0.00123 0.12930 -0.01225
S2 0.00198 -0.00517 -0.00684
S3 -0.00351 -0.00046 -0.00570
S4 0.00339 -0.00352 0.00443
S5 -0.00423 -0.00297 -0.00001
S6 -0.00118 0.00149 -0.00142
S7 -0.00708 0.00564 0.00062
S8 -0.00546 -0.00270 -0.00352
S9 0.00190 -0.01765 0.00230
S10 -0.00148 0.00054 -0.00262
S11 0.00270 -0.00289 0.00782
S12 0.00403 0.00784 0.00896
S13 0.00586 -0.00473 0.00135
S14 -0.00443 0.00312 0.00260
S15 0.00661 0.00602 0.00241
S16 0.00579 -0.00424 -0.00135
V1 0.00009 -0.04194 -0.02008
V2 0.00138 0.00647 -0.00365
V3 0.00060 -0.06039 0.03233
V4 0.00270 -0.00068 0.01782
Fe1 0.00284 0.00031 0.00518
Fe2 -0.00246 -0.00272 -0.00386
Fe3 -0.00073 -0.00107 0.00169
Fe4 0.00152 -0.00142 -0.00457
Fe5 -0.00020 -0.00066 -0.00138
Fe6 -0.00354 -0.00297 0.00325
Fe7 -0.00204 -0.00389 -0.01494
Fe8 0.00071 0.00084 -0.00071
Fe9 -0.00409 0.00182 -0.00614
Fe10 0.00016 -0.00133 -0.00182
Te1 0.00068 0.00528 -0.00044
Te2 -0.00074 0.00470 0.00145
Te3 -0.00066 -0.00542 0.00026
Te4 0.00013 -0.00653 -0.00118

S1 moved by -0.00009 -0.00107 0.01496
S1 -0.00112 0.02090 -0.11104
S2 0.00202 -0.00521 -0.00618
S3 -0.00350 0.00932 0.00810
S4 0.00332 -0.00391 0.00372
S5 -0.00458 -0.00370 0.00064
S6 -0.00122 0.00154 -0.00185
S7 -0.00704 0.00580 0.00032
S8 -0.00547 -0.00271 -0.00384
S9 0.00169 -0.00683 -0.00442
S10 -0.00150 0.00105 -0.00101
S11 0.00328 -0.00358 0.00934
S12 0.00403 0.00778 0.00890
S13 0.00643 -0.00428 0.00045
S14 -0.00438 0.00327 0.00225
S15 0.00676 0.00594 0.00188
S16 0.00582 -0.00422 -0.00177
V1 0.00026 0.03104 0.03261
V2 0.00138 0.00651 -0.00380
V3 -0.00102 -0.04752 0.06523
V4 0.00268 -0.00060 0.01761
Fe1 0.00279 -0.00004 0.00566
Fe2 -0.00250 -0.00300 -0.00327
Fe3 -0.00073 -0.00126 0.00187
Fe4 0.00149 -0.00147 -0.00417
Fe5 -0.00015 -0.00057 -0.00105
Fe6 -0.00328 -0.00088 0.00519
Fe7 -0.00195 -0.00376 -0.01446
Fe8 0.00072 0.00090 0.00003
Fe9 -0.00404 0.00180 -0.00575
Fe10 0.00010 -0.00138 -0.00141
Te1 0.00070 0.00453 -0.00014
Te2 -0.00061 0.00309 0.00125
Te3 -0.00033 -0.00334 -0.00025
Te4 -0.00002 -0.00519 -0.00060

S1 moved by 0.00009 0.00107 -0.01496
S1 -0.00170 -0.02934 0.12010
S2 0.00196 -0.00529 -0.00758
S3 -0.00391 -0.00775 -0.00856
S4 0.00342 -0.00339 0.00379
S5 -0.00386 -0.00281 -0.00071
S6 -0.00116 0.00152 -0.00223
S7 -0.00714 0.00572 -0.00026
S8 -0.00547 -0.00272 -0.00446
S9 0.00201 0.00849 0.00974
S10 -0.00149 0.00084 -0.00399
S11 0.00200 0.00980 -0.00940
S12 0.00397 0.00789 0.00812
S13 0.00557 -0.00392 -0.00079
S14 -0.00447 0.00312 0.00170
S15 0.00648 0.00586 0.00178
S16 0.00578 -0.00425 -0.00218
V1 0.00015 -0.02186 -0.02644
V2 0.00140 0.00659 -0.00287
V3 0.00208 0.04668 -0.07267
V4 0.00272 -0.00085 0.01865
Fe1 0.00248 -0.00325 0.00437
Fe2 -0.00255 -0.00273 -0.00305
Fe3 -0.00051 -0.00148 0.00273
Fe4 0.00140 -0.00146 -0.00372
Fe5 -0.00006 -0.00072 -0.00049
Fe6 -0.00282 -0.00148 0.00201
Fe7 -0.00193 -0.00395 -0.01424
Fe8 0.00056 0.00104 -0.00046
Fe9 -0.00396 0.00177 -0.00528
Fe10 0.00004 -0.00118 -0.00093
Te1 0.00076 0.00360 -0.00172
Te2 -0.00109 0.00720 0.00039
Te3 -0.00067 -0.00702 0.00095
Te4 -0.00001 -0.00463 -0.00227

S2 moved by 0.01500 0.00000 -0.00004
S1 -0.00139 -0.00457 0.00499
S2 -0.10833 -0.00335 -0.00492
S3 -0.00372 0.00077 -0.00035
S4 0.01067 -0.00442 0.00425
S5 -0.00423 -0.00325 -0.00010
S6 -0.00116 0.00164 -0.00209
S7 -0.00709 0.00575 -0.00001
S8 -0.00545 -0.00269 -0.00421
S9 0.00181 0.00079 0.00271
S10 -0.00064 0.00125 -0.00254
S11 0.00264 0.00316 -0.00011
S12 0.00577 0.00730 0.00843
S13 0.00600 -0.00410 -0.00022
S14 -0.00432 0.00316 0.00196
S15 0.00661 0.00590 0.00179
S16 0.00577 -0.00426 -0.00202
V1 0.00023 0.00416 0.00295
V2 0.01837 0.00733 -0.00370
V3 0.00055 0.00036 -0.00395
V4 0.08595 -0.00272 0.01699
Fe1 0.00263 -0.00163 0.00507
Fe2 -0.00285 -0.00250 -0.00309
Fe3 -0.00061 -0.00138 0.00234
Fe4 0.00146 -0.00146 -0.00387
Fe5 -0.00010 -0.00064 -0.00072
Fe6 -0.00304 -0.00117 0.00363
Fe7 -0.00212 -0.00401 -0.01544
Fe8 0.00063 0.00097 -0.00018
Fe9 -0.00396 0.00182 -0.00546
Fe10 0.00007 -0.00128 -0.00113
Te1 0.00146 0.00410 -0.00079
Te2 -0.00141 0.00493 0.00078
Te3 -0.00064 -0.00503 0.00044
Te4 0.00044 -0.00493 -0.00142

S2 moved by -0.01500 0.00000 0.00004
S1 -0.00145 -0.00458 0.00494
S2 0.11226 -0.00421 -0.00544
S3 -0.00370 0.00075 -0.00029
S4 -0.00394 -0.00290 0.00329
S5 -0.00422 -0.00325 -0.00003
S6 -0.00119 0.00142 -0.00201
S7 -0.00709 0.00576 0.00005
S8 -0.00548 -0.00274 -0.00413
S9 0.00189 0.00083 0.00263
S10 -0.00235 0.00061 -0.00228
S11 0.00265 0.00316 -0.00006
S12 0.00219 0.00822 0.00860
S13 0.00599 -0.00410 -0.00015
S14 -0.00454 0.00319 0.00193
S15 0.00662 0.00590 0.00186
S16 0.00583 -0.00422 -0.00196
V1 0.00020 0.00415 0.00302
V2 -0.01555 0.00595 -0.00296
V3 0.00055 0.00035 -0.00398
V4 -0.08048 -0.00162 0.01587
Fe1 0.00263 -0.00165 0.00498
Fe2 -0.00222 -0.00319 -0.00331
Fe3 -0.00062 -0.00137 0.00228
Fe4 0.00142 -0.00144 -0.00400
Fe5 -0.00011 -0.00065 -0.00079
Fe6 -0.00305 -0.00117 0.00357
Fe7 -0.00179 -0.00375 -0.01333
Fe8 0.00064 0.00097 -0.00025
Fe9 -0.00404 0.00172 -0.00556
Fe10 0.00007 -0.00128 -0.00119
Te1 0.00001 0.00401 -0.00097
Te2 -0.00029 0.00537 0.00084
Te3 -0.00036 -0.00534 0.00024
Te4 -0.00047 -0.00489 -0.00142

S2 moved by -0.00001 0.01500 0.00001
S1 -0.00143 -0.00466 0.00500
S2 0.00244 -0.14140 -0.02049
S3 -0.00371 0.00064 0.00035
S4 0.00366 -0.00233 -0.00150
S5 -0.00422 -0.00325 0.00055
S6 -0.00112 0.00111 -0.00209
S7 -0.00709 0.00574 0.00066
S8 -0.00547 -0.00263 -0.00341
S9 0.00187 0.00123 0.00254
S10 -0.00139 0.01940 -0.00292
S11 0.00268 0.00316 0.00039
S12 0.00422 0.01412 0.01626
S13 0.00599 -0.00408 0.00046
S14 -0.00458 0.00347 0.00349
S15 0.00662 0.00592 0.00248
S16 0.00578 -0.00432 -0.00142
V1 0.00020 0.00421 0.00270
V2 0.00118 0.05566 -0.02860
V3 0.00055 0.00031 -0.00430
V4 0.00243 0.05912 0.05317
Fe1 0.00271 -0.00178 0.00430
Fe2 -0.00232 -0.00475 -0.00300
Fe3 -0.00071 -0.00133 0.00168
Fe4 0.00146 -0.00168 -0.00446
Fe5 -0.00021 -0.00071 -0.00141
Fe6 -0.00315 -0.00113 0.00302
Fe7 -0.00258 -0.00216 -0.01473
Fe8 0.00073 0.00100 -0.00086
Fe9 -0.00409 0.00218 -0.00623
Fe10 0.00016 -0.00128 -0.00180
Te1 0.00077 0.00448 -0.00026
Te2 -0.00087 0.00385 0.00127
Te3 -0.00044 -0.00349 0.00069
Te4 -0.00009 -0.00463 -0.00153

S2 moved by 0.00001 -0.01500 -0.00001
S1 -0.00141 -0.00449 0.00493
S2 0.00154 0.12866 0.01036
S3 -0.00371 0.00088 -0.00097
S4 0.00311 -0.00500 0.00902
S5 -0.00423 -0.00326 -0.00066
S6 -0.00125 0.00194 -0.00199
S7 -0.00709 0.00577 -0.00061
S8 -0.00546 -0.00280 -0.00490
S9 0.00182 0.00040 0.00279
S10 -0.00161 -0.01765 -0.00231
S11 0.00261 0.00316 -0.00054
S12 0.00378 0.00163 0.00062
S13 0.00600 -0.00412 -0.00081
S14 -0.00428 0.00288 0.00044
S15 0.00662 0.00588 0.00119
S16 0.00582 -0.00416 -0.00253
V1 0.00023 0.00411 0.00325
V2 0.00160 -0.03971 0.02010
V3 0.00054 0.00040 -0.00365
V4 0.00295 -0.06107 -0.01834
Fe1 0.00255 -0.00151 0.00572
Fe2 -0.00273 -0.00095 -0.00338
Fe3 -0.00052 -0.00142 0.00292
Fe4 0.00142 -0.00124 -0.00342
Fe5 0.00000 -0.00058 -0.00012
Fe6 -0.00295 -0.00120 0.00417
Fe7 -0.00133 -0.00558 -0.01396
Fe8 0.00055 0.00094 0.00042
Fe9 -0.00391 0.00138 -0.00481
Fe10 -0.00002 -0.00127 -0.00054
Te1 0.00069 0.00364 -0.00151
Te2 -0.00084 0.00636 0.00037
Te3 -0.00056 -0.00682 0.00006
Te4 0.00007 -0.00518 -0.00132

S2 moved by -0.00009 -0.00107 0.01496
S1 -0.00135 -0.00461 0.00566
S2 0.00254 -0.01107 -0.11984
S3 -0.00375 0.00102 -0.00038
S4 0.00350 -0.01261 0.01230
S5 -0.00422 -0.00325 0.00011
S6 -0.00176 0.00222 -0.00205
S7 -0.00709 0.00574 0.00020
S8 -0.00550 -0.00260 -0.00392
S9 0.00179 0.00063 0.00414
S10 -0.00164 0.00587 -0.00935
S11 0.00265 0.00321 0.00026
S12 0.00470 0.01373 0.01684
S13 0.00604 -0.00414 -0.00002
S14 -0.00404 0.00367 0.00263
S15 0.00663 0.00591 0.00200
S16 0.00580 -0.00434 -0.00179
V1 0.00021 0.00421 0.00253
V2 0.00149 -0.02563 0.02942
V3 0.00052 0.00022 -0.00440
V4 0.00112 0.03673 0.08168
Fe1 0.00264 -0.00151 0.00498
Fe2 -0.00239 -0.00424 -0.00244
Fe3 -0.00065 -0.00137 0.00212
Fe4 0.00158 -0.00187 -0.00393
Fe5 -0.00013 -0.00067 -0.00095
Fe6 -0.00308 -0.00130 0.00349
Fe7 -0.00190 -0.00473 -0.01202
Fe8 0.00066 0.00099 -0.00039
Fe9 -0.00404 0.00211 -0.00570
Fe10 0.00010 -0.00129 -0.00132
Te1 0.00081 0.00609 -0.00054
Te2 -0.00085 0.00492 0.00156
Te3 -0.00050 -0.00520 0.00110
Te4 0.00008 -0.00684 -0.00198

S2 moved by 0.00009 0.00107 -0.01496
S1 -0.00148 -0.00454 0.00428
S2 0.00142 0.00026 0.10691
S3 -0.00368 0.00050 -0.00024
S4 0.00324 0.00539 -0.00496
S5 -0.00423 -0.00326 -0.00022
S6 -0.00059 0.00081 -0.00202
S7 -0.00710 0.00577 -0.00014
S8 -0.00543 -0.00283 -0.00439
S9 0.00190 0.00099 0.00122
S10 -0.00137 -0.00400 0.00441
S11 0.00264 0.00311 -0.00041
S12 0.00329 0.00188 0.00015
S13 0.00595 -0.00406 -0.00033
S14 -0.00483 0.00267 0.00128
S15 0.00660 0.00589 0.00167
S16 0.00580 -0.00413 -0.00216
V1 0.00021 0.00410 0.00341
V2 0.00132 0.04017 -0.03666
V3 0.00057 0.00048 -0.00355
V4 0.00431 -0.03924 -0.04547
Fe1 0.00262 -0.00178 0.00505
Fe2 -0.00267 -0.00151 -0.00391
Fe3 -0.00059 -0.00137 0.00248
Fe4 0.00130 -0.00104 -0.00396
Fe5 -0.00008 -0.00062 -0.00059
Fe6 -0.00302 -0.00103 0.00370
Fe7 -0.00203 -0.00297 -0.01680
Fe8 0.00062 0.00095 -0.00006
Fe9 -0.00396 0.00143 -0.00534
Fe10 0.00005 -0.00126 -0.00102
Te1 0.00066 0.00205 -0.00125
Te2 -0.00085 0.00535 0.00015
Te3 -0.00050 -0.00513 -0.00035
Te4 -0.00010 -0.00302 -0.00087

S3 moved by 0.01500 0.00000 -0.00004
S1 0.00590 -0.00479 0.00515
S2 0.00198 -0.00526 -0.00690
S3 -0.09799 0.00227 -0.00270
S4 0.00338 -0.00364 0.00370
S5 0.00308 -0.00194 0.00045
S6 -0.00119 0.00153 -0.00210
S7 -0.00700 0.00563 -0.00011
S8 -0.00546 -0.00269 -0.00429
S9 0.00232 0.00113 0.00187
S10 -0.00150 0.00096 -0.00256
S11 0.01157 0.00227 0.00095
S12 0.00400 0.00784 0.00845
S13 0.00320 -0.00350 0.00047
S14 -0.00444 0.00318 0.00188
S15 0.00635 0.00591 0.00193
S16 0.00578 -0.00424 -0.00200
V1 0.03418 0.00292 0.00499
V2 0.00138 0.00655 -0.00332
V3 0.00934 0.00073 -0.00418
V4 0.00270 -0.00074 0.01819
Fe1 0.03095 -0.00130 0.00470
Fe2 -0.00254 -0.00288 -0.00307
Fe3 -0.00034 -0.00141 0.00266
Fe4 0.00143 -0.00149 -0.00387
Fe5 -0.00007 -0.00071 -0.00064
Fe6 -0.00023 -0.00288 0.00233
Fe7 -0.00194 -0.00385 -0.01431
Fe8 -0.00025 0.00073 -0.00014
Fe9 -0.00399 0.00180 -0.00543
Fe10 0.00004 -0.00121 -0.00115
Te1 0.00069 0.00424 -0.00079
Te2 -0.00082 0.00520 0.00080
Te3 -0.00046 -0.00521 0.00031
Te4 -0.00003 -0.00513 -0.00125

S3 moved by -0.01500 0.00000 0.00004
S1 -0.00871 -0.00434 0.00472
S2 0.00200 -0.00525 -0.00684
S3 0.09054 -0.00286 0.00242
S4 0.00336 -0.00368 0.00375
S5 -0.01150 -0.00464 -0.00051
S6 -0.00119 0.00153 -0.00204
S7 -0.00718 0.00588 0.00012
S8 -0.00547 -0.00274 -0.00408
S9 0.00131 0.00054 0.00361
S10 -0.00150 0.00096 -0.00237
S11 -0.00629 0.00406 -0.00115
S12 0.00400 0.00782 0.00853
S13 0.00875 -0.00472 -0.00093
S14 -0.00441 0.00321 0.00201
S15 0.00689 0.00589 0.00170
S16 0.00583 -0.00424 -0.00201
V1 -0.03370 0.00653 -0.00097
V2 0.00140 0.00655 -0.00338
V3 -0.00820 -0.00024 -0.00380
V4 0.00269 -0.00071 0.01809
Fe1 -0.02569 -0.00073 0.00705
Fe2 -0.00252 -0.00287 -0.00317
Fe3 -0.00088 -0.00135 0.00198
Fe4 0.00145 -0.00145 -0.00396
Fe5 -0.00013 -0.00058 -0.00085
Fe6 -0.00586 0.00051 0.00486
Fe7 -0.00194 -0.00386 -0.01434
Fe8 0.00153 0.00120 -0.00026
Fe9 -0.00400 0.00177 -0.00555
Fe10 0.00009 -0.00134 -0.00114
Te1 0.00078 0.00384 -0.00107
Te2 -0.00088 0.00505 0.00086
Te3 -0.00055 -0.00510 0.00039
Te4 0.00001 -0.00464 -0.00167

S3 moved by -0.00001 0.01500 0.00001
S1 -0.00064 -0.00337 0.01361
S2 0.00200 -0.00537 -0.00663
S3 -0.00109 -0.11569 0.00747
S4 0.00334 -0.00375 0.00318
S5 -0.00413 -0.00315 -0.01072
S6 -0.00123 0.00157 -0.00264
S7 -0.00712 0.00516 -0.00090
S8 -0.00545 -0.00263 -0.00474
S9 0.00102 0.00655 -0.00442
S10 -0.00151 0.00132 -0.00171
S11 0.00233 0.03921 -0.00171
S12 0.00399 0.00784 0.00810
S13 0.00752 0.00083 0.00787
S14 -0.00441 0.00328 0.00140
S15 0.00660 0.00652 0.00206
S16 0.00581 -0.00436 -0.00265
V1 -0.00061 0.03528 -0.01391
V2 0.00141 0.00649 -0.00388
V3 0.00035 0.00412 0.00403
V4 0.00268 -0.00081 0.01831
Fe1 0.00230 0.01715 0.02106
Fe2 -0.00259 -0.00305 -0.00236
Fe3 -0.00096 0.00070 0.00178
Fe4 0.00137 -0.00148 -0.00340
Fe5 -0.00006 -0.00081 -0.00019
Fe6 -0.00493 0.01461 -0.00761
Fe7 -0.00183 -0.00385 -0.01373
Fe8 0.00046 -0.00199 0.00084
Fe9 -0.00391 0.00173 -0.00494
Fe10 -0.00003 -0.00110 -0.00044
Te1 0.00072 0.00371 -0.00225
Te2 -0.00083 0.00482 0.00106
Te3 -0.00049 -0.00475 0.00024
Te4 -0.00007 -0.00472 -0.00218

S3 moved by 0.00001 -0.01500 -0.00001
S1 -0.00224 -0.00576 -0.00369
S2 0.00198 -0.00513 -0.00713
S3 -0.00638 0.11846 -0.00832
S4 0.00340 -0.00356 0.00434
S5 -0.00427 -0.00329 0.01070
S6 -0.00114 0.00149 -0.00144
S7 -0.00706 0.00636 0.00098
S8 -0.00548 -0.00280 -0.00356
S9 0.00268 -0.00503 0.00959
S10 -0.00149 0.00056 -0.00328
S11 0.00287 -0.03299 0.00150
S12 0.00402 0.00783 0.00892
S13 0.00452 -0.00903 -0.00814
S14 -0.00444 0.00310 0.00256
S15 0.00664 0.00529 0.00161
S16 0.00579 -0.00411 -0.00129
V1 0.00097 -0.02672 0.01928
V2 0.00136 0.00661 -0.00279
V3 0.00080 -0.00398 -0.01276
V4 0.00271 -0.00063 0.01795
Fe1 0.00303 -0.02029 -0.01046
Fe2 -0.00246 -0.00268 -0.00397
Fe3 -0.00028 -0.00346 0.00282
Fe4 0.00152 -0.00145 -0.00450
Fe5 -0.00016 -0.00048 -0.00136
Fe6 -0.00115 -0.01793 0.01585
Fe7 -0.00206 -0.00386 -0.01498
Fe8 0.00083 0.00395 -0.00128
Fe9 -0.00409 0.00184 -0.00611
Fe10 0.00017 -0.00146 -0.00192
Te1 0.00075 0.00442 0.00048
Te2 -0.00087 0.00545 0.00059
Te3 -0.00052 -0.00558 0.00046
Te4 0.00005 -0.00512 -0.00064

S3 moved by -0.00009 -0.00107 0.01496
S1 -0.00099 0.00070 0.01299
S2 0.00196 -0.00459 -0.00692
S3 -0.00609 0.01658 -0.11334
S4 0.00346 -0.00307 0.00830
S5 -0.00429 -0.01317 0.01733
S6 -0.00109 0.00116 0.00267
S7 -0.00706 0.00641 0.00457
S8 -0.00535 -0.00272 0.00051
S9 0.00134 -0.00529 0.01208
S10 -0.00143 -0.00107 -0.00363
S11 0.00169 0.00058 -0.01330
S12 0.00417 0.00771 0.01211
S13 0.00678 0.00445 0.00706
S14 -0.00441 0.00260 0.00682
S15 0.00667 0.00504 0.00694
S16 0.00582 -0.00425 0.00281
V1 0.00331 -0.01252 0.04044
V2 0.00125 0.00632 -0.00307
V3 0.00038 0.00158 0.01347
V4 0.00276 -0.00005 0.01551
Fe1 0.00152 0.01109 0.02866
Fe2 -0.00200 -0.00181 -0.00876
Fe3 -0.00116 -0.00182 -0.00181
Fe4 0.00201 -0.00116 -0.00873
Fe5 -0.00086 -0.00108 -0.00562
Fe6 -0.00272 -0.00945 0.01349
Fe7 -0.00270 -0.00395 -0.01887
Fe8 0.00159 0.00201 -0.00597
Fe9 -0.00465 0.00204 -0.01036
Fe10 0.00076 -0.00133 -0.00580
Te1 0.00074 0.00463 -0.00030
Te2 -0.00087 0.00499 0.00093
Te3 -0.00051 -0.00487 0.00059
Te4 -0.00002 -0.00570 -0.00078

S3 moved by 0.00009 0.00107 -0.01496
S1 -0.00185 -0.00988 -0.00321
S2 0.00202 -0.00592 -0.00683
S3 -0.00112 -0.01604 0.11328
S4 0.00328 -0.00423 -0.00081
S5 -0.00404 0.00654 -0.01714
S6 -0.00128 0.00189 -0.00677
S7 -0.00711 0.00511 -0.00450
S8 -0.00558 -0.00271 -0.00883
S9 0.00232 0.00711 -0.00713
S10 -0.00157 0.00296 -0.00134
S11 0.00357 0.00579 0.01329
S12 0.00383 0.00796 0.00489
S13 0.00514 -0.01241 -0.00740
S14 -0.00444 0.00378 -0.00289
S15 0.00655 0.00675 -0.00327
S16 0.00579 -0.00423 -0.00678
V1 -0.00288 0.02209 -0.03566
V2 0.00153 0.00678 -0.00361
V3 0.00073 -0.00144 -0.02143
V4 0.00264 -0.00139 0.02076
Fe1 0.00359 -0.01359 -0.01813
Fe2 -0.00306 -0.00392 0.00246
Fe3 -0.00005 -0.00096 0.00641
Fe4 0.00087 -0.00177 0.00085
Fe5 0.00065 -0.00021 0.00409
Fe6 -0.00347 0.00629 -0.00604
Fe7 -0.00119 -0.00376 -0.00982
Fe8 -0.00031 -0.00005 0.00550
Fe9 -0.00335 0.00153 -0.00067
Fe10 -0.00062 -0.00122 0.00347
Te1 0.00072 0.00350 -0.00150
Te2 -0.00083 0.00527 0.00072
Te3 -0.00049 -0.00545 0.00011
Te4 -0.00001 -0.00414 -0.00206

S4 moved by 0.01500 0.00000 -0.00004
S1 -0.00143 -0.00460 0.00491
S2 0.00928 -0.00494 -0.00667
S3 -0.00370 0.00072 -0.00021
S4 -0.09187 -0.00630 -0.00084
S5 -0.00423 -0.00324 0.00002
S6 0.00540 0.00014 -0.00140
S7 -0.00711 0.00576 0.00015
S8 -0.00573 -0.00276 -0.00399
S9 0.00185 0.00089 0.00247
S10 -0.00120 0.00072 -0.00371
S11 0.00265 0.00315 -0.00002
S12 0.01270 0.00914 0.00948
S13 0.00598 -0.00409 -0.00010
S14 -0.00742 0.00242 0.00246
S15 0.00660 0.00592 0.00191
S16 0.00594 -0.00432 -0.00193
V1 0.00020 0.00415 0.00306
V2 0.03596 0.00888 0.00121
V3 0.00056 0.00036 -0.00400
V4 0.01141 -0.00106 0.01821
Fe1 0.00264 -0.00168 0.00489
Fe2 0.02644 -0.00278 -0.00359
Fe3 -0.00063 -0.00135 0.00223
Fe4 0.00134 -0.00160 -0.00374
Fe5 -0.00010 -0.00068 -0.00086
Fe6 -0.00306 -0.00115 0.00350
Fe7 0.00077 -0.00231 -0.01569
Fe8 0.00065 0.00096 -0.00031
Fe9 -0.00334 0.00174 -0.00561
Fe10 0.00004 -0.00122 -0.00126
Te1 0.00076 0.00397 -0.00097
Te2 -0.00089 0.00483 0.00114
Te3 -0.00051 -0.00482 0.00077
Te4 0.00003 -0.00484 -0.00150

S4 moved by -0.01500 0.00000 0.00004
S1 -0.00141 -0.00457 0.00501
S2 -0.00533 -0.00554 -0.00701
S3 -0.00372 0.00078 -0.00036
S4 0.09876 -0.00313 0.00802
S5 -0.00422 -0.00326 -0.00008
S6 -0.00780 0.00275 -0.00273
S7 -0.00707 0.00575 -0.00003
S8 -0.00520 -0.00267 -0.00426
S9 0.00184 0.00076 0.00282
S10 -0.00174 0.00121 -0.00143
S11 0.00264 0.00317 -0.00009
S12 -0.00468 0.00655 0.00761
S13 0.00601 -0.00410 -0.00020
S14 -0.00141 0.00394 0.00160
S15 0.00663 0.00588 0.00182
S16 0.00566 -0.00416 -0.00197
V1 0.00023 0.00416 0.00292
V2 -0.03323 0.00536 -0.00595
V3 0.00054 0.00034 -0.00398
V4 -0.00607 -0.00060 0.01809
Fe1 0.00263 -0.00162 0.00507
Fe2 -0.03156 -0.00167 -0.00443
Fe3 -0.00062 -0.00139 0.00232
Fe4 0.00154 -0.00132 -0.00420
Fe5 -0.00012 -0.00061 -0.00074
Fe6 -0.00304 -0.00118 0.00363
Fe7 -0.00467 -0.00543 -0.01304
Fe8 0.00064 0.00098 -0.00019
Fe9 -0.00467 0.00186 -0.00549
Fe10 0.00011 -0.00133 -0.00114
Te1 0.00070 0.00413 -0.00083
Te2 -0.00081 0.00537 0.00059
Te3 -0.00049 -0.00545 0.00002
Te4 -0.00006 -0.00497 -0.00135

S4 moved by -0.00001 0.01500 0.00001
S1 -0.00145 -0.00471 0.00470
S2 0.00122 -0.00390 -0.01577
S3 -0.00369 0.00066 0.00026
S4 0.00184 -0.12019 -0.00442
S5 -0.00419 -0.00324 0.00049
S6 -0.00054 -0.00098 0.00853
S7 -0.00703 0.00587 0.00065
S8 -0.00525 -0.00375 -0.00382
S9 0.00188 0.00122 0.00186
S10 -0.00068 0.00668 0.00425
S11 0.00268 0.00317 0.00037
S12 0.00410 0.04449 0.01044
S13 0.00598 -0.00405 0.00048
S14 -0.00631 0.00722 -0.00659
S15 0.00664 0.00580 0.00246
S16 0.00590 -0.00304 -0.00105
V1 0.00019 0.00408 0.00355
V2 0.00241 0.03756 0.01399
V3 0.00057 0.00028 -0.00421
V4 0.00292 0.00349 0.01113
Fe1 0.00271 -0.00185 0.00419
Fe2 -0.00299 0.01581 -0.01866
Fe3 -0.00072 -0.00133 0.00165
Fe4 0.00147 0.00082 -0.00509
Fe5 -0.00019 -0.00065 -0.00145
Fe6 -0.00315 -0.00112 0.00299
Fe7 -0.00083 0.01258 -0.00384
Fe8 0.00072 0.00098 -0.00079
Fe9 -0.00377 0.00039 -0.00552
Fe10 0.00017 -0.00134 -0.00171
Te1 0.00072 0.00373 -0.00115
Te2 -0.00084 0.00471 0.00224
Te3 -0.00048 -0.00490 0.00117
Te4 -0.00002 -0.00448 -0.00133

S4 moved by 0.00001 -0.01500 -0.00001
S1 -0.00139 -0.00444 0.00524
S2 0.00279 -0.00658 0.00207
S3 -0.00374 0.00086 -0.00090
S4 0.00495 0.11420 0.01213
S5 -0.00426 -0.00326 -0.00062
S6 -0.00186 0.00415 -0.01264
S7 -0.00715 0.00564 -0.00061
S8 -0.00568 -0.00167 -0.00452
S9 0.00181 0.00039 0.00350
S10 -0.00232 -0.00489 -0.00904
S11 0.00261 0.00316 -0.00053
S12 0.00397 -0.02895 0.00659
S13 0.00601 -0.00415 -0.00085
S14 -0.00257 -0.00084 0.01046
S15 0.00659 0.00600 0.00120
S16 0.00569 -0.00544 -0.00292
V1 0.00024 0.00423 0.00240
V2 0.00045 -0.02421 -0.02008
V3 0.00052 0.00043 -0.00373
V4 0.00241 -0.00550 0.02582
Fe1 0.00255 -0.00143 0.00586
Fe2 -0.00217 -0.02138 0.01177
Fe3 -0.00052 -0.00142 0.00297
Fe4 0.00141 -0.00377 -0.00278
Fe5 -0.00001 -0.00064 -0.00007
Fe6 -0.00295 -0.00121 0.00421
Fe7 -0.00306 -0.02135 -0.02587
Fe8 0.00056 0.00095 0.00036
Fe9 -0.00423 0.00318 -0.00553
Fe10 -0.00002 -0.00121 -0.00062
Te1 0.00075 0.00440 -0.00064
Te2 -0.00086 0.00556 -0.00062
Te3 -0.00052 -0.00545 -0.00050
Te4 0.00000 -0.00535 -0.00151

S4 moved by -0.00009 -0.00107 0.01496
S1 -0.00148 -0.00524 0.00490
S2 0.00251 -0.01063 0.00211
S3 -0.00372 0.00019 0.00417
S4 -0.00074 -0.00397 -0.10862
S5 -0.00417 -0.00320 0.00451
S6 0.00007 0.00888 0.01643
S7 -0.00707 0.00592 0.00485
S8 -0.00519 -0.00321 -0.00051
S9 0.00196 0.00288 0.00155
S10 -0.00210 0.00638 0.00558
S11 0.00287 0.00330 0.00355
S12 0.00257 0.00581 -0.00530
S13 0.00595 -0.00391 0.00464
S14 -0.00328 -0.00561 0.00955
S15 0.00660 0.00581 0.00680
S16 0.00586 -0.00355 0.00352
V1 0.00010 0.00431 0.00318
V2 0.00473 0.01902 0.03266
V3 0.00062 -0.00027 -0.00667
V4 0.00265 -0.00185 0.03913
Fe1 0.00326 -0.00266 -0.00058
Fe2 -0.00192 -0.01759 0.02172
Fe3 -0.00136 -0.00103 -0.00242
Fe4 0.00215 0.00185 -0.00929
Fe5 -0.00083 -0.00061 -0.00553
Fe6 -0.00379 -0.00106 -0.00078
Fe7 -0.00283 0.00267 -0.00890
Fe8 0.00133 0.00115 -0.00502
Fe9 -0.00486 -0.00112 -0.00945
Fe10 0.00078 -0.00185 -0.00629
Te1 0.00072 0.00416 -0.00080
Te2 -0.00084 0.00444 0.00145
Te3 -0.00049 -0.00420 0.00117
Te4 -0.00005 -0.00518 -0.00129

S4 moved by 0.00009 0.00107 -0.01496
S1 -0.00136 -0.00391 0.00503
S2 0.00148 0.00006 -0.01568
S3 -0.00370 0.00133 -0.00478
S4 0.00735 -0.00439 0.11602
S5 -0.00428 -0.00331 -0.00461
S6 -0.00252 -0.00589 -0.02088
S7 -0.00712 0.00558 -0.00479
S8 -0.00576 -0.00220 -0.00777
S9 0.00173 -0.00125 0.00380
S10 -0.00085 -0.00439 -0.01021
S11 0.00242 0.00302 -0.00370
S12 0.00552 0.01007 0.02235
S13 0.00604 -0.00429 -0.00499
S14 -0.00560 0.01223 -0.00571
S15 0.00663 0.00599 -0.00313
S16 0.00574 -0.00494 -0.00748
V1 0.00033 0.00401 0.00278
V2 -0.00196 -0.00486 -0.03853
V3 0.00047 0.00097 -0.00128
V4 0.00274 -0.00037 -0.00234
Fe1 0.00200 -0.00062 0.01060
Fe2 -0.00304 0.01277 -0.02887
Fe3 0.00012 -0.00171 0.00702
Fe4 0.00073 -0.00481 0.00138
Fe5 0.00062 -0.00069 0.00400
Fe6 -0.00231 -0.00128 0.00797
Fe7 -0.00102 -0.01092 -0.02025
Fe8 -0.00004 0.00079 0.00457
Fe9 -0.00317 0.00469 -0.00162
Fe10 -0.00064 -0.00069 0.00395
Te1 0.00075 0.00396 -0.00099
Te2 -0.00086 0.00584 0.00020
Te3 -0.00051 -0.00615 -0.00048
Te4 0.00002 -0.00464 -0.00156

S5 moved by 0.01500 0.00000 -0.00004
S1 -0.00140 -0.00457 0.00461
S2 0.00199 -0.00526 -0.00687
S3 0.00359 0.00094 -0.00049
S4 0.00337 -0.00362 0.00380
S5 -0.08110 -0.00898 -0.00401
S6 -0.00126 0.00151 -0.00190
S7 -0.00093 0.00396 0.00003
S8 -0.00532 -0.00251 -0.00457
S9 0.00223 0.00091 0.00278
S10 -0.00150 0.00095 -0.00247
S11 0.00185 0.00251 0.00022
S12 0.00400 0.00781 0.00852
S13 0.01594 -0.00287 0.00049
S14 -0.00446 0.00311 0.00187
S15 0.00405 0.00544 0.00411
S16 0.00545 -0.00435 -0.00166
V1 -0.00095 0.00372 0.00294
V2 0.00139 0.00654 -0.00338
V3 0.00091 0.00095 -0.00274
V4 0.00270 -0.00072 0.01813
Fe1 0.00564 -0.00151 0.00569
Fe2 -0.00255 -0.00291 -0.00315
Fe3 0.00271 -0.00030 0.00108
Fe4 0.00139 -0.00161 -0.00412
Fe5 0.00010 -0.00128 -0.00033
Fe6 0.02329 0.00205 0.00644
Fe7 -0.00195 -0.00380 -0.01440
Fe8 0.02616 0.00341 -0.00293
Fe9 -0.00398 0.00194 -0.00545
Fe10 -0.00073 -0.00057 -0.00105
Te1 0.00074 0.00400 -0.00092
Te2 -0.00085 0.00515 0.00084
Te3 -0.00050 -0.00517 0.00037
Te4 -0.00001 -0.00486 -0.00148

S5 moved by -0.01500 0.00000 0.00004
S1 -0.00144 -0.00459 0.00533
S2 0.00199 -0.00525 -0.00688
S3 -0.01100 0.00072 -0.00023
S4 0.00337 -0.00368 0.00371
S5 0.07292 0.00441 0.00384
S6 -0.00112 0.00155 -0.00218
S7 -0.01322 0.00744 0.00006
S8 -0.00561 -0.00291 -0.00376
S9 0.00146 0.00074 0.00256
S10 -0.00150 0.00094 -0.00249
S11 0.00340 0.00394 -0.00027
S12 0.00400 0.00785 0.00849
S13 -0.00387 -0.00527 -0.00077
S14 -0.00440 0.00327 0.00208
S15 0.00891 0.00628 -0.00041
S16 0.00614 -0.00415 -0.00227
V1 0.00136 0.00457 0.00301
V2 0.00139 0.00655 -0.00332
V3 0.00017 -0.00021 -0.00526
V4 0.00269 -0.00072 0.01813
Fe1 -0.00036 -0.00182 0.00429
Fe2 -0.00251 -0.00282 -0.00316
Fe3 -0.00390 -0.00236 0.00353
Fe4 0.00149 -0.00132 -0.00377
Fe5 -0.00031 -0.00006 -0.00123
Fe6 -0.02954 -0.00556 -0.00090
Fe7 -0.00193 -0.00391 -0.01429
Fe8 -0.02484 -0.00251 0.00413
Fe9 -0.00402 0.00164 -0.00559
Fe10 0.00087 -0.00187 -0.00127
Te1 0.00073 0.00412 -0.00088
Te2 -0.00085 0.00512 0.00082
Te3 -0.00050 -0.00516 0.00033
Te4 -0.00001 -0.00496 -0.00138

S5 moved by -0.00001 0.01500 0.00001
S1 -0.00158 -0.00486 0.00449
S2 0.00199 -0.00525 -0.00687
S3 -0.00235 0.00076 -0.01011
S4 0.00338 -0.00364 0.00382
S5 -0.01080 -0.11223 -0.00062
S6 -0.00115 0.00137 -0.00202
S7 -0.00615 0.00695 0.00984
S8 -0.00534 -0.00321 -0.00363
S9 0.00208 0.00157 0.00269
S10 -0.00150 0.00093 -0.00250
S11 0.00310 0.00743 0.00959
S12 0.00401 0.00785 0.00857
S13 0.00421 0.03621 -0.00114
S14 -0.00439 0.00326 0.00206
S15 0.00619 0.01097 -0.00669
S16 0.00571 -0.00351 -0.00281
V1 -0.00011 0.00083 0.00385
V2 0.00139 0.00654 -0.00337
V3 0.00097 0.00282 -0.00386
V4 0.00270 -0.00072 0.01811
Fe1 0.00413 0.01109 -0.00499
Fe2 -0.00252 -0.00282 -0.00322
Fe3 0.00120 0.01124 0.01306
Fe4 0.00144 -0.00130 -0.00409
Fe5 0.00024 0.00150 0.00017
Fe6 -0.00193 0.01566 0.01898
Fe7 -0.00195 -0.00387 -0.01439
Fe8 0.00156 0.01828 -0.01646
Fe9 -0.00394 0.00152 -0.00562
Fe10 0.00003 -0.00443 -0.00168
Te1 0.00074 0.00400 -0.00092
Te2 -0.00086 0.00518 0.00084
Te3 -0.00050 -0.00520 0.00031
Te4 -0.00001 -0.00489 -0.00136

S5 moved by 0.00001 -0.01500 -0.00001
S1 -0.00126 -0.00430 0.00542
S2 0.00199 -0.00526 -0.00688
S3 -0.00498 0.00063 0.00959
S4 0.00336 -0.00366 0.00369
S5 0.00249 0.10431 0.00055
S6 -0.00122 0.00168 -0.00207
S7 -0.00790 0.00454 -0.00971
S8 -0.00559 -0.00222 -0.00466
S9 0.00162 0.00005 0.00260
S10 -0.00150 0.00097 -0.00248
S11 0.00221 -0.00115 -0.00973
S12 0.00400 0.00782 0.00844
S13 0.00740 -0.04424 0.00068
S14 -0.00446 0.00313 0.00189
S15 0.00711 0.00081 0.01038
S16 0.00589 -0.00497 -0.00116
V1 0.00053 0.00754 0.00210
V2 0.00139 0.00655 -0.00333
V3 0.00015 -0.00219 -0.00390
V4 0.00269 -0.00072 0.01815
Fe1 0.00122 -0.01349 0.01420
Fe2 -0.00254 -0.00290 -0.00309
Fe3 -0.00236 -0.01314 -0.00766
Fe4 0.00144 -0.00162 -0.00380
Fe5 -0.00045 -0.00275 -0.00169
Fe6 -0.00434 -0.01815 -0.01248
Fe7 -0.00194 -0.00384 -0.01431
Fe8 -0.00036 -0.01640 0.01646
Fe9 -0.00406 0.00204 -0.00542
Fe10 0.00011 0.00182 -0.00064
Te1 0.00073 0.00413 -0.00087
Te2 -0.00084 0.00509 0.00082
Te3 -0.00050 -0.00513 0.00039
Te4 -0.00001 -0.00495 -0.00147

S5 moved by -0.00009 -0.00107 0.01496
S1 -0.00143 -0.00460 0.00571
S2 0.00196 -0.00465 -0.00667
S3 -0.00333 -0.00988 0.01666
S4 0.00344 -0.00310 0.00834
S5 -0.00710 0.00433 -0.10664
S6 -0.00105 0.00128 0.00278
S7 -0.00750 0.01564 0.01496
S8 -0.00545 -0.00322 0.00060
S9 0.00188 0.00171 0.00252
S10 -0.00142 -0.00087 -0.00305
S11 0.00256 0.01265 0.00621
S12 0.00419 0.00767 0.01216
S13 0.00575 -0.00737 -0.01669
S14 -0.00434 0.00275 0.00700
S15 0.00849 -0.00330 0.00997
S16 0.00596 -0.00354 0.00326
V1 -0.00001 0.00473 0.00082
V2 0.00125 0.00625 -0.00359
V3 0.00056 -0.00015 -0.00904
V4 0.00274 -0.00006 0.01526
Fe1 0.00238 -0.00848 0.01880
Fe2 -0.00196 -0.00184 -0.00877
Fe3 -0.00069 0.00342 0.01489
Fe4 0.00208 -0.00135 -0.00862
Fe5 -0.00079 -0.00062 -0.00568
Fe6 0.00413 0.01114 0.03426
Fe7 -0.00268 -0.00400 -0.01882
Fe8 -0.00527 -0.01408 0.03044
Fe9 -0.00470 0.00218 -0.01062
Fe10 0.00102 -0.00173 -0.00637
Te1 0.00071 0.00440 -0.00063
Te2 -0.00085 0.00492 0.00095
Te3 -0.00050 -0.00486 0.00065
Te4 -0.00004 -0.00534 -0.00102

S5 moved by 0.00009 0.00107 -0.01496
S1 -0.00141 -0.00457 0.00429
S2 0.00202 -0.00586 -0.00708
S3 -0.00412 0.01152 -0.01769
S4 0.00330 -0.00420 -0.00085
S5 -0.00055 -0.01021 0.10662
S6 -0.00133 0.00179 -0.00687
S7 -0.00667 -0.00404 -0.01475
S8 -0.00548 -0.00220 -0.00889
S9 0.00181 -0.00008 0.00283
S10 -0.00158 0.00277 -0.00190
S11 0.00268 -0.00642 -0.00663
S12 0.00381 0.00799 0.00485
S13 0.00638 -0.00086 0.01645
S14 -0.00451 0.00364 -0.00304
S15 0.00464 0.01487 -0.00617
S16 0.00564 -0.00495 -0.00719
V1 0.00042 0.00357 0.00519
V2 0.00154 0.00685 -0.00312
V3 0.00050 0.00086 0.00076
V4 0.00265 -0.00139 0.02099
Fe1 0.00288 0.00592 -0.00924
Fe2 -0.00309 -0.00389 0.00246
Fe3 -0.00059 -0.00568 -0.01000
Fe4 0.00080 -0.00158 0.00074
Fe5 0.00060 -0.00073 0.00406
Fe6 -0.01057 -0.01421 -0.02736
Fe7 -0.00120 -0.00372 -0.00987
Fe8 0.00618 0.01508 -0.02995
Fe9 -0.00330 0.00139 -0.00042
Fe10 -0.00088 -0.00077 0.00404
Te1 0.00076 0.00372 -0.00117
Te2 -0.00085 0.00534 0.00071
Te3 -0.00050 -0.00548 0.00005
Te4 0.00001 -0.00449 -0.00183

S6 moved by 0.01500 0.00000 -0.00004
S1 -0.00142 -0.00458 0.00494
S2 0.00200 -0.00519 -0.00746
S3 -0.00371 0.00072 -0.00023
S4 0.00997 -0.00302 0.00511
S5 -0.00429 -0.00322 0.00007
S6 -0.06167 0.00039 -0.00364
S7 -0.00741 0.00562 0.00047
S8 -0.00861 -0.00361 -0.00181
S9 0.00185 0.00084 0.00259
S10 -0.00124 0.00096 -0.00298
S11 0.00265 0.00316 -0.00007
S12 0.00239 0.01019 0.00864
S13 0.00596 -0.00418 -0.00023
S14 0.00517 0.00311 0.00241
S15 0.00669 0.00612 0.00144
S16 0.01054 -0.00577 -0.00238
V1 0.00021 0.00416 0.00298
V2 0.00055 0.00559 -0.00328
V3 0.00055 0.00037 -0.00400
V4 0.00318 0.00033 0.02138
Fe1 0.00263 -0.00162 0.00495
Fe2 -0.00203 -0.00325 -0.00379
Fe3 -0.00059 -0.00119 0.00235
Fe4 0.02417 0.00408 -0.01069
Fe5 0.00003 -0.00146 -0.00046
Fe6 -0.00305 -0.00119 0.00358
Fe7 0.01935 -0.00912 -0.01095
Fe8 0.00063 0.00080 -0.00036
Fe9 -0.00314 0.00214 -0.00649
Fe10 -0.00073 -0.00030 -0.00107
Te1 0.00073 0.00402 -0.00091
Te2 -0.00085 0.00509 0.00091
Te3 -0.00050 -0.00508 0.00046
Te4 -0.00001 -0.00489 -0.00146

S6 moved by -0.01500 0.00000 0.00004
S1 -0.00142 -0.00457 0.00500
S2 0.00197 -0.00532 -0.00630
S3 -0.00371 0.00080 -0.00039
S4 -0.00324 -0.00428 0.00245
S5 -0.00416 -0.00329 -0.00018
S6 0.05863 0.00275 -0.00049
S7 -0.00677 0.00589 -0.00043
S8 -0.00209 -0.00183 -0.00640
S9 0.00184 0.00078 0.00274
S10 -0.00174 0.00093 -0.00197
S11 0.00264 0.00316 -0.00008
S12 0.00580 0.00564 0.00828
S13 0.00603 -0.00402 -0.00012
S14 -0.01406 0.00326 0.00155
S15 0.00654 0.00568 0.00224
S16 0.00105 -0.00268 -0.00166
V1 0.00021 0.00415 0.00299
V2 0.00223 0.00758 -0.00339
V3 0.00055 0.00033 -0.00395
V4 0.00223 -0.00189 0.01488
Fe1 0.00263 -0.00167 0.00508
Fe2 -0.00299 -0.00274 -0.00256
Fe3 -0.00064 -0.00156 0.00225
Fe4 -0.02117 -0.00587 0.00101
Fe5 -0.00025 0.00018 -0.00105
Fe6 -0.00305 -0.00114 0.00360
Fe7 -0.02303 0.00017 -0.01600
Fe8 0.00066 0.00114 -0.00009
Fe9 -0.00493 0.00162 -0.00446
Fe10 0.00087 -0.00231 -0.00128
Te1 0.00074 0.00410 -0.00089
Te2 -0.00085 0.00519 0.00075
Te3 -0.00051 -0.00526 0.00024
Te4 -0.00001 -0.00493 -0.00138

S6 moved by -0.00001 0.01500 0.00001
S1 -0.00141 -0.00453 0.00498
S2 0.00210 -0.00567 -0.00619
S3 -0.00372 0.00080 -0.00067
S4 0.00205 -0.00633 0.01090
S5 -0.00425 -0.00340 -0.00032
S6 -0.00248 -0.08348 0.01477
S7 -0.00719 0.00615 -0.00119
S8 -0.00644 0.00243 -0.01106
S9 0.00184 0.00066 0.00278
S10 -0.00161 0.00157 -0.00211
S11 0.00263 0.00316 -0.00035
S12 0.00359 0.01162 -0.00026
S13 0.00603 -0.00405 -0.00049
S14 -0.00326 0.04966 -0.00107
S15 0.00676 0.00545 0.00186
S16 0.00737 -0.00507 0.00599
V1 0.00022 0.00415 0.00300
V2 0.00163 0.00404 -0.00426
V3 0.00054 0.00038 -0.00381
V4 0.00241 0.00099 0.01739
Fe1 0.00259 -0.00154 0.00548
Fe2 -0.00369 0.00630 0.00565
Fe3 -0.00053 -0.00161 0.00261
Fe4 0.00538 0.00787 -0.02096
Fe5 0.00032 0.00105 0.00080
Fe6 -0.00300 -0.00119 0.00394
Fe7 -0.00420 0.00449 -0.02761
Fe8 0.00058 0.00111 -0.00005
Fe9 -0.00360 0.01036 0.00297
Fe10 -0.00005 -0.00441 -0.00132
Te1 0.00075 0.00414 -0.00089
Te2 -0.00085 0.00521 0.00072
Te3 -0.00050 -0.00532 0.00011
Te4 -0.00002 -0.00497 -0.00135

S6 moved by 0.00001 -0.01500 -0.00001
S1 -0.00143 -0.00462 0.00496
S2 0.00188 -0.00485 -0.00754
S3 -0.00371 0.00072 0.00005
S4 0.00462 -0.00122 -0.00354
S5 -0.00420 -0.00309 0.00021
S6 -0.00028 0.08649 -0.01902
S7 -0.00699 0.00536 0.00131
S8 -0.00449 -0.00767 0.00267
S9 0.00185 0.00097 0.00257
S10 -0.00138 0.00030 -0.00279
S11 0.00266 0.00316 0.00021
S12 0.00451 0.00398 0.01741
S13 0.00596 -0.00415 0.00013
S14 -0.00525 -0.04318 0.00517
S15 0.00644 0.00638 0.00180
S16 0.00397 -0.00332 -0.01001
V1 0.00021 0.00417 0.00297
V2 0.00117 0.00917 -0.00238
V3 0.00056 0.00033 -0.00414
V4 0.00299 -0.00254 0.01878
Fe1 0.00267 -0.00174 0.00454
Fe2 -0.00147 -0.01080 -0.01108
Fe3 -0.00071 -0.00112 0.00200
Fe4 -0.00233 -0.01080 0.01263
Fe5 -0.00053 -0.00241 -0.00236
Fe6 -0.00310 -0.00114 0.00324
Fe7 0.00057 -0.01234 -0.00049
Fe8 0.00070 0.00081 -0.00040
Fe9 -0.00444 -0.00792 -0.01489
Fe10 0.00021 0.00194 -0.00105
Te1 0.00072 0.00399 -0.00091
Te2 -0.00085 0.00507 0.00092
Te3 -0.00050 -0.00504 0.00057
Te4 -0.00001 -0.00486 -0.00149

S6 moved by -0.00009 -0.00107 0.01496
S1 -0.00147 -0.00520 0.00511
S2 0.00194 -0.00529 -0.00693
S3 -0.00373 0.00015 0.00439
S4 0.00414 0.00716 0.02275
S5 -0.00407 -0.00322 0.00479
S6 -0.00315 0.02452 -0.11225
S7 -0.00678 0.00665 0.00516
S8 -0.00291 -0.01225 0.00361
S9 0.00196 0.00275 0.00203
S10 -0.00158 -0.00012 -0.00299
S11 0.00287 0.00334 0.00378
S12 0.00360 -0.00146 0.01697
S13 0.00604 -0.00387 0.00497
S14 -0.00566 -0.00581 -0.01788
S15 0.00668 0.00514 0.00688
S16 0.00588 0.00614 0.01468
V1 0.00008 0.00439 0.00268
V2 0.00134 0.00567 -0.00570
V3 0.00061 -0.00029 -0.00689
V4 0.00296 0.00057 0.01724
Fe1 0.00329 -0.00271 -0.00072
Fe2 -0.00278 0.00406 0.01106
Fe3 -0.00143 -0.00098 -0.00301
Fe4 -0.00587 -0.01454 0.02481
Fe5 -0.00094 -0.00009 -0.00546
Fe6 -0.00384 -0.00102 -0.00103
Fe7 0.00517 -0.01839 0.01503
Fe8 0.00135 0.00108 -0.00510
Fe9 -0.00416 0.00681 0.00850
Fe10 0.00110 -0.00230 -0.00658
Te1 0.00072 0.00422 -0.00076
Te2 -0.00086 0.00476 0.00115
Te3 -0.00050 -0.00465 0.00088
Te4 -0.00004 -0.00519 -0.00117

S6 moved by 0.00009 0.00107 -0.01496
S1 -0.00137 -0.00396 0.00482
S2 0.00204 -0.00524 -0.00680
S3 -0.00369 0.00137 -0.00501
S4 0.00261 -0.01430 -0.01504
S5 -0.00438 -0.00328 -0.00490
S6 -0.00025 -0.02154 0.10814
S7 -0.00739 0.00487 -0.00511
S8 -0.00787 0.00708 -0.01216
S9 0.00173 -0.00112 0.00331
S10 -0.00141 0.00203 -0.00194
S11 0.00241 0.00299 -0.00392
S12 0.00445 0.01685 0.00023
S13 0.00595 -0.00433 -0.00532
S14 -0.00321 0.01213 0.02184
S15 0.00654 0.00667 -0.00319
S16 0.00567 -0.01469 -0.01884
V1 0.00034 0.00393 0.00330
V2 0.00143 0.00751 -0.00101
V3 0.00048 0.00099 -0.00106
V4 0.00243 -0.00211 0.01892
Fe1 0.00197 -0.00057 0.01074
Fe2 -0.00227 -0.00934 -0.01699
Fe3 0.00019 -0.00178 0.00761
Fe4 0.00919 0.01264 -0.03378
Fe5 0.00071 -0.00112 0.00397
Fe6 -0.00226 -0.00132 0.00821
Fe7 -0.00864 0.00969 -0.04259
Fe8 -0.00007 0.00086 0.00465
Fe9 -0.00380 -0.00367 -0.01989
Fe10 -0.00096 -0.00032 0.00420
Te1 0.00075 0.00391 -0.00104
Te2 -0.00084 0.00551 0.00050
Te3 -0.00050 -0.00569 -0.00019
Te4 0.00001 -0.00464 -0.00168

S7 moved by 0.01500 0.00000 -0.00004
S1 -0.00143 -0.00458 0.00501
S2 0.00199 -0.00526 -0.00687
S3 -0.00362 0.00073 -0.00029
S4 0.00335 -0.00359 0.00376
S5 0.00190 -0.00241 -0.00045
S6 -0.00152 0.00144 -0.00175
S7 -0.08319 0.01213 0.00007
S8 0.00114 -0.00167 -0.00406
S9 0.00184 0.00080 0.00273
S10 -0.00150 0.00096 -0.00247
S11 0.00244 0.00317 -0.00018
S12 0.00399 0.00777 0.00850
S13 0.00471 -0.00410 -0.00119
S14 -0.00438 0.00300 0.00171
S15 0.01689 0.00483 0.00191
S16 0.00434 -0.00385 -0.00061
V1 0.00024 0.00414 0.00302
V2 0.00140 0.00655 -0.00337
V3 0.00055 0.00043 -0.00419
V4 0.00270 -0.00072 0.01814
Fe1 0.00277 -0.00153 0.00458
Fe2 -0.00261 -0.00298 -0.00308
Fe3 0.02519 -0.00442 0.00529
Fe4 0.00044 -0.00168 -0.00397
Fe5 0.00296 -0.00106 -0.00201
Fe6 -0.00379 -0.00128 0.00358
Fe7 -0.00195 -0.00374 -0.01440
Fe8 0.00393 0.00034 0.00117
Fe9 -0.00387 0.00204 -0.00513
Fe10 0.02572 -0.00455 -0.00427
Te1 0.00073 0.00405 -0.00092
Te2 -0.00085 0.00513 0.00083
Te3 -0.00050 -0.00516 0.00036
Te4 -0.00001 -0.00489 -0.00145

S7 moved by -0.01500 0.00000 0.00004
S1 -0.00141 -0.00457 0.00492
S2 0.00199 -0.00525 -0.00688
S3 -0.00381 0.00079 -0.00031
S4 0.00339 -0.00371 0.00374
S5 -0.01038 -0.00410 0.00028
S6 -0.00087 0.00163 -0.00231
S7 0.06935 -0.00256 -0.00001
S8 -0.01205 -0.00374 -0.00417
S9 0.00185 0.00083 0.00261
S10 -0.00149 0.00093 -0.00250
S11 0.00284 0.00317 0.00000
S12 0.00401 0.00790 0.00851
S13 0.00714 -0.00414 0.00085
S14 -0.00447 0.00339 0.00222
S15 -0.00356 0.00683 0.00175
S16 0.00711 -0.00461 -0.00333
V1 0.00019 0.00417 0.00295
V2 0.00138 0.00654 -0.00334
V3 0.00054 0.00027 -0.00377
V4 0.00270 -0.00072 0.01812
Fe1 0.00250 -0.00172 0.00543
Fe2 -0.00245 -0.00276 -0.00323
Fe3 -0.02652 0.00277 -0.00240
Fe4 0.00244 -0.00130 -0.00391
Fe5 -0.00315 -0.00023 0.00047
Fe6 -0.00230 -0.00111 0.00361
Fe7 -0.00194 -0.00396 -0.01430
Fe8 -0.00262 0.00157 -0.00161
Fe9 -0.00413 0.00156 -0.00590
Fe10 -0.02564 0.00304 0.00363
Te1 0.00073 0.00408 -0.00088
Te2 -0.00085 0.00514 0.00083
Te3 -0.00050 -0.00517 0.00034
Te4 -0.00001 -0.00493 -0.00140

S7 moved by -0.00001 0.01500 0.00001
S1 -0.00140 -0.00446 0.00502
S2 0.00200 -0.00528 -0.00690
S3 -0.00382 0.00017 0.00029
S4 0.00337 -0.00354 0.00396
S5 -0.00584 -0.00201 0.00988
S6 -0.00129 0.00188 -0.00113
S7 0.00029 -0.10357 0.00032
S8 -0.00583 -0.00161 -0.01376
S9 0.00181 0.00066 0.00268
S10 -0.00149 0.00094 -0.00251
S11 0.00277 0.00382 -0.00086
S12 0.00396 0.00776 0.00844
S13 0.00590 0.00087 -0.00952
S14 -0.00457 0.00254 0.00114
S15 0.00782 0.04541 0.00154
S16 0.00616 0.00140 0.00710
V1 0.00027 0.00435 0.00281
V2 0.00140 0.00649 -0.00338
V3 0.00055 0.00013 -0.00406
V4 0.00270 -0.00065 0.01826
Fe1 0.00236 0.00072 0.00593
Fe2 -0.00258 -0.00317 -0.00294
Fe3 -0.00200 0.01604 -0.01471
Fe4 0.00140 -0.00455 -0.00330
Fe5 -0.00181 0.01213 -0.01100
Fe6 -0.00292 -0.00430 0.00326
Fe7 -0.00203 -0.00338 -0.01458
Fe8 -0.00095 0.01299 0.01009
Fe9 -0.00438 0.00393 -0.00639
Fe10 -0.00128 0.01545 0.01557
Te1 0.00073 0.00409 -0.00088
Te2 -0.00085 0.00513 0.00083
Te3 -0.00050 -0.00516 0.00035
Te4 -0.00001 -0.00494 -0.00140

S7 moved by 0.00001 -0.01500 -0.00001
S1 -0.00144 -0.00469 0.00492
S2 0.00199 -0.00524 -0.00686
S3 -0.00358 0.00136 -0.00093
S4 0.00336 -0.00377 0.00357
S5 -0.00241 -0.00443 -0.01003
S6 -0.00105 0.00113 -0.00297
S7 -0.01448 0.11660 -0.00027
S8 -0.00503 -0.00375 0.00549
S9 0.00188 0.00099 0.00266
S10 -0.00149 0.00093 -0.00246
S11 0.00251 0.00249 0.00075
S12 0.00404 0.00791 0.00857
S13 0.00616 -0.00898 0.00917
S14 -0.00427 0.00385 0.00281
S15 0.00504 -0.03366 0.00220
S16 0.00547 -0.00991 -0.01106
V1 0.00016 0.00397 0.00317
V2 0.00138 0.00659 -0.00331
V3 0.00055 0.00058 -0.00387
V4 0.00269 -0.00079 0.01801
Fe1 0.00292 -0.00405 0.00408
Fe2 -0.00243 -0.00251 -0.00334
Fe3 0.00064 -0.01865 0.01881
Fe4 0.00145 0.00170 -0.00454
Fe5 0.00165 -0.01431 0.01027
Fe6 -0.00319 0.00205 0.00389
Fe7 -0.00189 -0.00432 -0.01410
Fe8 0.00228 -0.01194 -0.01133
Fe9 -0.00360 -0.00040 -0.00464
Fe10 0.00131 -0.01784 -0.01746
Te1 0.00074 0.00404 -0.00092
Te2 -0.00085 0.00514 0.00083
Te3 -0.00050 -0.00517 0.00035
Te4 -0.00001 -0.00489 -0.00144

S7 moved by -0.00009 -0.00107 0.01496
S1 -0.00149 -0.00517 0.00521
S2 0.00195 -0.00462 -0.00666
S3 -0.00381 -0.00014 0.00413
S4 0.00348 -0.00303 0.00861
S5 -0.00411 0.00636 0.01470
S6 -0.00073 0.00025 0.00295
S7 -0.00686 0.01362 -0.10522
S8 -0.00579 -0.01238 0.01230
S9 0.00190 0.00269 0.00238
S10 -0.00142 -0.00094 -0.00302
S11 0.00282 0.00409 0.00398
S12 0.00421 0.00768 0.01247
S13 0.00471 -0.01366 0.00832
S14 -0.00411 0.00328 0.00712
S15 0.00647 0.00305 -0.01417
S16 0.00660 0.00426 0.00474
V1 0.00017 0.00405 0.00251
V2 0.00124 0.00622 -0.00368
V3 0.00058 0.00000 -0.00712
V4 0.00275 -0.00005 0.01520
Fe1 0.00312 -0.00240 -0.00129
Fe2 -0.00191 -0.00170 -0.00908
Fe3 0.00560 -0.01496 0.03284
Fe4 0.00227 -0.00063 -0.00949
Fe5 0.00007 -0.00754 0.01355
Fe6 -0.00403 -0.00131 -0.00107
Fe7 -0.00269 -0.00404 -0.01905
Fe8 0.00064 0.00543 0.01277
Fe9 -0.00427 0.00144 -0.01077
Fe10 -0.00669 0.01105 0.02716
Te1 0.00072 0.00419 -0.00081
Te2 -0.00086 0.00490 0.00101
Te3 -0.00050 -0.00480 0.00071
Te4 -0.00004 -0.00516 -0.00122

S7 moved by 0.00009 0.00107 -0.01496
S1 -0.00135 -0.00398 0.00473
S2 0.00203 -0.00590 -0.00710
S3 -0.00361 0.00167 -0.00472
S4 0.00325 -0.00427 -0.00108
S5 -0.00433 -0.01292 -0.01498
S6 -0.00165 0.00276 -0.00701
S7 -0.00620 -0.00279 0.10534
S8 -0.00512 0.00694 -0.02043
S9 0.00178 -0.00105 0.00296
S10 -0.00157 0.00281 -0.00195
S11 0.00246 0.00224 -0.00413
S12 0.00378 0.00798 0.00453
S13 0.00709 0.00575 -0.00892
S14 -0.00472 0.00308 -0.00322
S15 0.00687 0.00858 0.01794
S16 0.00472 -0.01252 -0.00849
V1 0.00027 0.00428 0.00346
V2 0.00154 0.00687 -0.00303
V3 0.00053 0.00068 -0.00080
V4 0.00264 -0.00139 0.02108
Fe1 0.00216 -0.00079 0.01131
Fe2 -0.00311 -0.00399 0.00281
Fe3 -0.00723 0.01306 -0.02902
Fe4 0.00058 -0.00236 0.00165
Fe5 -0.00032 0.00561 -0.01456
Fe6 -0.00207 -0.00108 0.00819
Fe7 -0.00123 -0.00364 -0.00964
Fe8 0.00061 -0.00388 -0.01355
Fe9 -0.00371 0.00225 -0.00035
Fe10 0.00645 -0.01288 -0.02896
Te1 0.00075 0.00394 -0.00099
Te2 -0.00084 0.00536 0.00065
Te3 -0.00050 -0.00554 -0.00001
Te4 0.00001 -0.00467 -0.00163

S8 moved by 0.01500 0.00000 -0.00004
S1 -0.00142 -0.00458 0.00497
S2 0.00200 -0.00526 -0.00691
S3 -0.00371 0.00078 -0.00021
S4 0.00311 -0.00342 0.00405
S5 -0.00409 -0.00313 -0.00003
S6 -0.00460 0.00051 0.00034
S7 -0.00050 0.00543 -0.00038
S8 -0.08097 -0.00885 -0.00798
S9 0.00184 0.00083 0.00265
S10 -0.00153 0.00094 -0.00252
S11 0.00265 0.00315 -0.00006
S12 0.00422 0.00756 0.00872
S13 0.00574 -0.00394 -0.00021
S14 0.00020 0.00051 0.00103
S15 0.00559 0.00566 0.00159
S16 0.01642 -0.00153 -0.00109
V1 0.00021 0.00417 0.00298
V2 0.00143 0.00656 -0.00348
V3 0.00055 0.00033 -0.00398
V4 0.00266 -0.00063 0.01845
Fe1 0.00264 -0.00165 0.00482
Fe2 -0.00292 -0.00389 -0.00229
Fe3 -0.00154 -0.00149 0.00222
Fe4 0.02768 0.00112 -0.00541
Fe5 0.02603 0.00386 0.00286
Fe6 -0.00308 -0.00121 0.00355
Fe7 -0.00134 -0.00276 -0.01510
Fe8 0.00085 0.00103 -0.00052
Fe9 -0.00066 0.00267 -0.00666
Fe10 0.00314 -0.00187 -0.00027
Te1 0.00073 0.00406 -0.00090
Te2 -0.00085 0.00512 0.00084
Te3 -0.00050 -0.00515 0.00037
Te4 -0.00001 -0.00491 -0.00143

S8 moved by -0.01500 0.00000 0.00004
S1 -0.00142 -0.00457 0.00497
S2 0.00197 -0.00525 -0.00684
S3 -0.00372 0.00074 -0.00040
S4 0.00363 -0.00384 0.00347
S5 -0.00437 -0.00338 -0.00005
S6 0.00191 0.00241 -0.00438
S7 -0.01368 0.00615 0.00038
S8 0.07011 0.00543 -0.00035
S9 0.00185 0.00080 0.00268
S10 -0.00147 0.00096 -0.00244
S11 0.00263 0.00318 -0.00009
S12 0.00378 0.00806 0.00831
S13 0.00624 -0.00426 -0.00016
S14 -0.00899 0.00583 0.00288
S15 0.00757 0.00620 0.00217
S16 -0.00478 -0.00677 -0.00278
V1 0.00021 0.00414 0.00299
V2 0.00135 0.00654 -0.00323
V3 0.00055 0.00038 -0.00398
V4 0.00274 -0.00081 0.01784
Fe1 0.00262 -0.00163 0.00519
Fe2 -0.00213 -0.00196 -0.00401
Fe3 0.00030 -0.00124 0.00238
Fe4 -0.02452 -0.00499 -0.00090
Fe5 -0.02634 -0.00627 -0.00602
Fe6 -0.00301 -0.00114 0.00363
Fe7 -0.00256 -0.00488 -0.01367
Fe8 0.00044 0.00089 0.00006
Fe9 -0.00732 0.00094 -0.00437
Fe10 -0.00297 -0.00076 -0.00209
Te1 0.00074 0.00407 -0.00090
Te2 -0.00085 0.00514 0.00082
Te3 -0.00050 -0.00518 0.00033
Te4 -0.00001 -0.00491 -0.00142

S8 moved by -0.00001 0.01500 0.00001
S1 -0.00142 -0.00459 0.00497
S2 0.00201 -0.00517 -0.00675
S3 -0.00369 0.00084 -0.00031
S4 0.00333 -0.00471 0.00317
S5 -0.00401 -0.00375 -0.00061
S6 -0.00206 0.00657 -0.01139
S7 -0.00602 0.00678 -0.00957
S8 -0.01259 -0.11286 -0.00443
S9 0.00185 0.00084 0.00264
S10 -0.00144 0.00082 -0.00249
S11 0.00264 0.00304 -0.00002
S12 0.00409 0.00863 0.00854
S13 0.00597 -0.00329 0.00067
S14 -0.00315 0.00294 0.01203
S15 0.00645 0.01124 0.01106
S16 0.00379 0.03551 -0.00244
V1 0.00020 0.00418 0.00299
V2 0.00130 0.00660 -0.00312
V3 0.00055 0.00032 -0.00398
V4 0.00264 -0.00094 0.01737
Fe1 0.00266 -0.00191 0.00505
Fe2 -0.00230 -0.00048 -0.00374
Fe3 -0.00069 -0.00459 0.00268
Fe4 0.00226 0.01540 -0.01975
Fe5 0.00146 0.01618 0.01561
Fe6 -0.00304 -0.00097 0.00358
Fe7 -0.00122 -0.00566 -0.01271
Fe8 0.00098 0.00323 -0.00110
Fe9 -0.00178 0.01439 0.00555
Fe10 0.00184 0.01231 -0.01240
Te1 0.00074 0.00407 -0.00089
Te2 -0.00085 0.00514 0.00083
Te3 -0.00050 -0.00517 0.00034
Te4 -0.00001 -0.00492 -0.00141

S8 moved by 0.00001 -0.01500 -0.00001
S1 -0.00142 -0.00457 0.00496
S2 0.00196 -0.00534 -0.00699
S3 -0.00374 0.00068 -0.00031
S4 0.00342 -0.00262 0.00432
S5 -0.00442 -0.00276 0.00048
S6 -0.00023 -0.00354 0.00727
S7 -0.00803 0.00466 0.00960
S8 0.00160 0.10597 -0.00380
S9 0.00184 0.00079 0.00269
S10 -0.00156 0.00107 -0.00248
S11 0.00265 0.00329 -0.00012
S12 0.00392 0.00706 0.00846
S13 0.00603 -0.00490 -0.00100
S14 -0.00557 0.00337 -0.00799
S15 0.00683 0.00054 -0.00739
S16 0.00738 -0.04398 -0.00156
V1 0.00023 0.00413 0.00298
V2 0.00147 0.00649 -0.00358
V3 0.00054 0.00038 -0.00396
V4 0.00275 -0.00051 0.01887
Fe1 0.00260 -0.00138 0.00497
Fe2 -0.00275 -0.00518 -0.00259
Fe3 -0.00056 0.00181 0.00189
Fe4 0.00058 -0.01843 0.01233
Fe5 -0.00178 -0.01763 -0.01765
Fe6 -0.00306 -0.00136 0.00359
Fe7 -0.00265 -0.00209 -0.01592
Fe8 0.00030 -0.00125 0.00065
Fe9 -0.00612 -0.00993 -0.01581
Fe10 -0.00162 -0.01388 0.00926
Te1 0.00073 0.00405 -0.00091
Te2 -0.00085 0.00513 0.00083
Te3 -0.00050 -0.00516 0.00036
Te4 -0.00001 -0.00490 -0.00144

S8 moved by -0.00009 -0.00107 0.01496
S1 -0.00147 -0.00521 0.00523
S2 0.00195 -0.00452 -0.00660
S3 -0.00380 0.00016 0.00432
S4 0.00352 -0.00322 0.00744
S5 -0.00464 -0.00271 0.00480
S6 0.00119 -0.00583 0.00610
S7 -0.00711 -0.00391 0.01627
S8 -0.00821 0.00528 -0.10946
S9 0.00195 0.00271 0.00217
S10 -0.00139 -0.00109 -0.00298
S11 0.00287 0.00343 0.00367
S12 0.00429 0.00788 0.01302
S13 0.00590 -0.00501 0.00513
S14 -0.00437 0.01197 0.01920
S15 0.00588 0.01484 0.00887
S16 0.00549 -0.00827 -0.01905
V1 0.00008 0.00437 0.00265
V2 0.00119 0.00651 -0.00354
V3 0.00058 -0.00025 -0.00725
V4 0.00275 -0.00040 0.01452
Fe1 0.00328 -0.00265 -0.00091
Fe2 -0.00152 0.00038 -0.00952
Fe3 -0.00158 -0.00049 -0.00292
Fe4 -0.00335 -0.01622 0.02615
Fe5 0.00640 0.01024 0.02677
Fe6 -0.00377 -0.00103 -0.00058
Fe7 -0.00284 -0.00645 -0.01763
Fe8 0.00121 0.00076 -0.00554
Fe9 -0.00368 0.00626 0.00691
Fe10 -0.00015 -0.00663 0.01299
Te1 0.00072 0.00425 -0.00074
Te2 -0.00086 0.00494 0.00096
Te3 -0.00050 -0.00484 0.00066
Te4 -0.00004 -0.00524 -0.00113

S8 moved by 0.00009 0.00107 -0.01496
S1 -0.00137 -0.00395 0.00471
S2 0.00204 -0.00600 -0.00716
S3 -0.00361 0.00136 -0.00494
S4 0.00321 -0.00407 0.00007
S5 -0.00382 -0.00377 -0.00482
S6 -0.00359 0.00854 -0.01001
S7 -0.00710 0.01546 -0.01648
S8 -0.00193 -0.00998 0.10128
S9 0.00173 -0.00106 0.00316
S10 -0.00160 0.00295 -0.00199
S11 0.00242 0.00290 -0.00381
S12 0.00370 0.00778 0.00399
S13 0.00607 -0.00319 -0.00551
S14 -0.00446 -0.00556 -0.01506
S15 0.00718 -0.00322 -0.00547
S16 0.00613 -0.00016 0.01509
V1 0.00035 0.00396 0.00332
V2 0.00159 0.00658 -0.00317
V3 0.00052 0.00095 -0.00072
V4 0.00264 -0.00103 0.02178
Fe1 0.00200 -0.00061 0.01091
Fe2 -0.00349 -0.00609 0.00326
Fe3 0.00033 -0.00214 0.00748
Fe4 0.00595 0.01251 -0.03321
Fe5 -0.00696 -0.01223 -0.02883
Fe6 -0.00232 -0.00130 0.00778
Fe7 -0.00108 -0.00120 -0.01108
Fe8 0.00007 0.00108 0.00509
Fe9 -0.00434 -0.00225 -0.01762
Fe10 0.00028 0.00485 -0.01592
Te1 0.00075 0.00387 -0.00106
Te2 -0.00084 0.00533 0.00070
Te3 -0.00050 -0.00550 0.00004
Te4 0.00001 -0.00459 -0.00172

S9 moved by 0.01500 0.00000 -0.00004
S1 -0.00061 -0.00459 0.00483
S2 0.00195 -0.00524 -0.00692
S3 -0.00321 -0.00004 -0.00092
S4 0.00338 -0.00363 0.00384
S5 -0.00384 -0.00303 -0.00001
S6 -0.00118 0.00152 -0.00196
S7 -0.00709 0.00573 0.00006
S8 -0.00547 -0.00270 -0.00407
S9 -0.09247 0.00289 0.00144
S10 -0.00149 0.00087 -0.00270
S11 0.00963 0.00289 -0.00057
S12 0.00400 0.00784 0.00856
S13 0.00544 -0.00392 0.00021
S14 -0.00443 0.00318 0.00206
S15 0.00659 0.00593 0.00193
S16 0.00580 -0.00424 -0.00188
V1 0.07132 0.00228 0.00535
V2 0.00139 0.00655 -0.00328
V3 0.01528 0.00031 -0.00422
V4 0.00270 -0.00073 0.01810
Fe1 0.00320 -0.00137 0.00559
Fe2 -0.00253 -0.00283 -0.00327
Fe3 -0.00063 -0.00127 0.00221
Fe4 0.00145 -0.00146 -0.00403
Fe5 -0.00012 -0.00066 -0.00085
Fe6 -0.00280 -0.00087 0.00342
Fe7 -0.00196 -0.00387 -0.01444
Fe8 0.00062 0.00088 -0.00024
Fe9 -0.00401 0.00179 -0.00560
Fe10 0.00009 -0.00127 -0.00127
Te1 0.00093 0.00433 -0.00099
Te2 -0.00129 0.00518 0.00076
Te3 -0.00117 -0.00516 0.00017
Te4 0.00053 -0.00529 -0.00132

S9 moved by -0.01500 0.00000 0.00004
S1 -0.00222 -0.00448 0.00511
S2 0.00203 -0.00529 -0.00680
S3 -0.00423 0.00158 0.00024
S4 0.00336 -0.00369 0.00360
S5 -0.00461 -0.00349 -0.00012
S6 -0.00120 0.00154 -0.00219
S7 -0.00709 0.00579 -0.00005
S8 -0.00547 -0.00272 -0.00429
S9 0.09614 0.00144 0.00072
S10 -0.00151 0.00108 -0.00218
S11 -0.00436 0.00349 0.00037
S12 0.00400 0.00783 0.00842
S13 0.00657 -0.00427 -0.00061
S14 -0.00442 0.00322 0.00184
S15 0.00664 0.00587 0.00168
S16 0.00581 -0.00424 -0.00213
V1 -0.07085 0.00351 0.00384
V2 0.00139 0.00654 -0.00344
V3 -0.01420 0.00006 -0.00381
V4 0.00269 -0.00072 0.01817
Fe1 0.00204 -0.00196 0.00453
Fe2 -0.00254 -0.00292 -0.00297
Fe3 -0.00060 -0.00148 0.00244
Fe4 0.00142 -0.00147 -0.00380
Fe5 -0.00008 -0.00063 -0.00064
Fe6 -0.00328 -0.00145 0.00388
Fe7 -0.00192 -0.00384 -0.01420
Fe8 0.00065 0.00105 -0.00015
Fe9 -0.00398 0.00178 -0.00538
Fe10 0.00005 -0.00128 -0.00102
Te1 0.00053 0.00370 -0.00083
Te2 -0.00042 0.00505 0.00088
Te3 0.00016 -0.00517 0.00055
Te4 -0.00054 -0.00441 -0.00164

S9 moved by -0.00001 0.01500 0.00001
S1 -0.00201 0.01391 -0.00140
S2 0.00197 -0.00483 -0.00703
S3 -0.00344 0.00660 -0.00604
S4 0.00344 -0.00324 0.00587
S5 -0.00414 -0.00250 0.00092
S6 -0.00115 0.00137 -0.00009
S7 -0.00710 0.00558 0.00192
S8 -0.00544 -0.00269 -0.00224
S9 0.00261 -0.13489 0.00314
S10 -0.00146 -0.00061 -0.00367
S11 0.00331 0.00250 0.01127
S12 0.00407 0.00784 0.00985
S13 0.00584 -0.00464 0.00279
S14 -0.00445 0.00293 0.00393
S15 0.00658 0.00606 0.00378
S16 0.00578 -0.00426 -0.00002
V1 -0.00092 0.05588 -0.02634
V2 0.00133 0.00639 -0.00379
V3 0.00124 0.06238 0.02544
V4 0.00273 -0.00058 0.01727
Fe1 0.00266 0.00032 0.00357
Fe2 -0.00231 -0.00236 -0.00545
Fe3 -0.00094 -0.00103 0.00046
Fe4 0.00167 -0.00133 -0.00590
Fe5 -0.00041 -0.00075 -0.00265
Fe6 -0.00366 -0.00485 0.00070
Fe7 -0.00226 -0.00401 -0.01618
Fe8 0.00088 0.00086 -0.00215
Fe9 -0.00427 0.00189 -0.00746
Fe10 0.00036 -0.00139 -0.00313
Te1 0.00102 0.00347 -0.00153
Te2 -0.00107 0.00724 0.00395
Te3 -0.00039 -0.00476 -0.00132
Te4 -0.00009 -0.00649 0.00155

S9 moved by 0.00001 -0.01500 -0.00001
S1 -0.00085 -0.02287 0.01133
S2 0.00201 -0.00567 -0.00673
S3 -0.00399 -0.00499 0.00553
S4 0.00330 -0.00407 0.00166
S5 -0.00431 -0.00402 -0.00098
S6 -0.00122 0.00168 -0.00396
S7 -0.00708 0.00593 -0.00182
S8 -0.00549 -0.00273 -0.00603
S9 0.00104 0.13342 -0.00165
S10 -0.00154 0.00248 -0.00131
S11 0.00199 0.00379 -0.01144
S12 0.00393 0.00782 0.00720
S13 0.00617 -0.00356 -0.00310
S14 -0.00440 0.00345 0.00005
S15 0.00666 0.00574 -0.00008
S16 0.00582 -0.00422 -0.00389
V1 0.00136 -0.04819 0.03344
V2 0.00145 0.00671 -0.00287
V3 -0.00014 -0.05819 -0.03098
V4 0.00267 -0.00086 0.01897
Fe1 0.00261 -0.00358 0.00649
Fe2 -0.00274 -0.00337 -0.00091
Fe3 -0.00030 -0.00172 0.00410
Fe4 0.00122 -0.00159 -0.00202
Fe5 0.00019 -0.00054 0.00108
Fe6 -0.00244 0.00251 0.00652
Fe7 -0.00163 -0.00370 -0.01254
Fe8 0.00040 0.00108 0.00167
Fe9 -0.00374 0.00168 -0.00362
Fe10 -0.00021 -0.00117 0.00075
Te1 0.00045 0.00456 -0.00021
Te2 -0.00063 0.00306 -0.00233
Te3 -0.00061 -0.00560 0.00200
Te4 0.00006 -0.00328 -0.00429

S9 moved by -0.00009 -0.00107 0.01496
S1 -0.00157 -0.00523 -0.00151
S2 0.00203 -0.00540 -0.00544
S3 -0.00459 -0.00686 0.00942
S4 0.00318 -0.00453 0.00236
S5 -0.00412 -0.00327 -0.00029
S6 -0.00127 0.00165 -0.00286
S7 -0.00703 0.00578 -0.00042
S8 -0.00548 -0.00274 -0.00482
S9 0.00241 0.01307 -0.11675
S10 -0.00160 0.00208 0.00169
S11 0.00201 0.01032 0.01049
S12 0.00401 0.00773 0.00851
S13 0.00661 -0.00482 -0.00179
S14 -0.00430 0.00349 0.00128
S15 0.00667 0.00578 0.00094
S16 0.00582 -0.00422 -0.00276
V1 0.00062 -0.03953 0.06675
V2 0.00144 0.00672 -0.00377
V3 0.00067 0.03371 0.03024
V4 0.00266 -0.00057 0.01757
Fe1 0.00236 -0.00039 0.00788
Fe2 -0.00262 -0.00352 -0.00197
Fe3 -0.00052 -0.00175 0.00290
Fe4 0.00138 -0.00157 -0.00322
Fe5 0.00000 -0.00051 -0.00006
Fe6 -0.00282 -0.00215 0.00313
Fe7 -0.00176 -0.00350 -0.01346
Fe8 0.00050 0.00133 0.00043
Fe9 -0.00390 0.00178 -0.00481
Fe10 -0.00003 -0.00131 -0.00043
Te1 0.00087 -0.00403 -0.00175
Te2 -0.00106 0.00453 0.00236
Te3 -0.00074 -0.00537 0.00233
Te4 0.00016 0.00329 -0.00216

S9 moved by 0.00009 0.00107 -0.01496
S1 -0.00126 -0.00366 0.01163
S2 0.00194 -0.00509 -0.00837
S3 -0.00286 0.00796 -0.00963
S4 0.00355 -0.00283 0.00505
S5 -0.00433 -0.00325 0.00016
S6 -0.00111 0.00142 -0.00129
S7 -0.00715 0.00574 0.00044
S8 -0.00545 -0.00269 -0.00355
S9 0.00133 -0.01105 0.12226
S10 -0.00141 -0.00027 -0.00678
S11 0.00325 -0.00387 -0.01056
S12 0.00399 0.00793 0.00848
S13 0.00539 -0.00339 0.00131
S14 -0.00454 0.00290 0.00261
S15 0.00657 0.00601 0.00267
S16 0.00578 -0.00426 -0.00125
V1 -0.00022 0.04630 -0.06160
V2 0.00134 0.00645 -0.00268
V3 0.00043 -0.03188 -0.03796
V4 0.00273 -0.00084 0.01876
Fe1 0.00289 -0.00290 0.00237
Fe2 -0.00244 -0.00223 -0.00431
Fe3 -0.00070 -0.00102 0.00175
Fe4 0.00149 -0.00136 -0.00461
Fe5 -0.00020 -0.00077 -0.00142
Fe6 -0.00326 -0.00010 0.00411
Fe7 -0.00211 -0.00419 -0.01518
Fe8 0.00077 0.00062 -0.00082
Fe9 -0.00409 0.00179 -0.00618
Fe10 0.00017 -0.00124 -0.00186
Te1 0.00059 0.01208 -0.00027
Te2 -0.00063 0.00562 -0.00072
Te3 -0.00024 -0.00486 -0.00179
Te4 -0.00019 -0.01305 -0.00076

S10 moved by 0.01500 0.00000 -0.00004
S1 -0.00147 -0.00460 0.00494
S2 0.00284 -0.00509 -0.00698
S3 -0.00371 0.00074 -0.00021
S4 0.00365 -0.00284 0.00319
S5 -0.00422 -0.00325 0.00005
S6 -0.00093 0.00140 -0.00211
S7 -0.00710 0.00575 0.00015
S8 -0.00549 -0.00265 -0.00401
S9 0.00186 0.00089 0.00252
S10 -0.09585 0.00137 -0.00093
S11 0.00265 0.00316 0.00000
S12 0.01094 0.00807 0.00813
S13 0.00599 -0.00410 -0.00006
S14 -0.00485 0.00307 0.00240
S15 0.00662 0.00591 0.00195
S16 0.00582 -0.00432 -0.00187
V1 0.00021 0.00415 0.00303
V2 0.07288 0.00611 -0.00407
V3 0.00055 0.00035 -0.00403
V4 0.01738 -0.00114 0.01783
Fe1 0.00264 -0.00168 0.00487
Fe2 -0.00214 -0.00314 -0.00271
Fe3 -0.00063 -0.00136 0.00219
Fe4 0.00145 -0.00158 -0.00403
Fe5 -0.00012 -0.00066 -0.00088
Fe6 -0.00307 -0.00116 0.00348
Fe7 -0.00164 -0.00416 -0.01443
Fe8 0.00066 0.00097 -0.00034
Fe9 -0.00400 0.00192 -0.00565
Fe10 0.00008 -0.00128 -0.00129
Te1 0.00027 0.00401 -0.00092
Te2 -0.00064 0.00503 0.00081
Te3 0.00009 -0.00497 0.00048
Te4 -0.00072 -0.00490 -0.00150

S10 moved by -0.01500 0.00000 0.00004
S1 -0.00138 -0.00457 0.00496
S2 0.00113 -0.00532 -0.00678
S3 -0.00371 0.00076 -0.00035
S4 0.00310 -0.00444 0.00437
S5 -0.00422 -0.00325 -0.00011
S6 -0.00143 0.00163 -0.00193
S7 -0.00709 0.00576 -0.00002
S8 -0.00544 -0.00278 -0.00424
S9 0.00184 0.00080 0.00272
S10 0.09291 0.00322 -0.00088
S11 0.00264 0.00316 -0.00011
S12 -0.00293 0.00765 0.00894
S13 0.00600 -0.00410 -0.00023
S14 -0.00402 0.00330 0.00161
S15 0.00662 0.00589 0.00179
S16 0.00578 -0.00416 -0.00202
V1 0.00021 0.00416 0.00297
V2 -0.07014 0.00445 -0.00583
V3 0.00054 0.00034 -0.00394
V4 -0.01198 -0.00063 0.01851
Fe1 0.00263 -0.00163 0.00507
Fe2 -0.00291 -0.00262 -0.00370
Fe3 -0.00061 -0.00138 0.00235
Fe4 0.00143 -0.00134 -0.00392
Fe5 -0.00010 -0.00064 -0.00072
Fe6 -0.00304 -0.00117 0.00364
Fe7 -0.00228 -0.00353 -0.01441
Fe8 0.00063 0.00097 -0.00017
Fe9 -0.00401 0.00166 -0.00545
Fe10 0.00007 -0.00127 -0.00112
Te1 0.00119 0.00408 -0.00086
Te2 -0.00106 0.00514 0.00087
Te3 -0.00109 -0.00521 0.00035
Te4 0.00070 -0.00492 -0.00137

S10 moved by -0.00001 0.01500 0.00001
S1 -0.00140 -0.00416 0.00510
S2 0.00233 0.01335 -0.00061
S3 -0.00372 0.00114 -0.00231
S4 0.00314 0.00218 0.00953
S5 -0.00423 -0.00327 -0.00190
S6 -0.00117 0.00216 -0.00309
S7 -0.00708 0.00577 -0.00187
S8 -0.00548 -0.00284 -0.00622
S9 0.00174 -0.00074 0.00374
S10 -0.00235 -0.13443 -0.00329
S11 0.00255 0.00315 -0.00138
S12 0.00337 0.00725 -0.00250
S13 0.00603 -0.00417 -0.00210
S14 -0.00435 0.00290 -0.00112
S15 0.00662 0.00586 -0.00011
S16 0.00582 -0.00415 -0.00379
V1 0.00028 0.00405 0.00347
V2 0.00264 0.05795 0.02643
V3 0.00053 0.00050 -0.00308
V4 0.00205 0.06115 -0.01114
Fe1 0.00237 -0.00118 0.00723
Fe2 -0.00256 -0.00090 -0.00189
Fe3 -0.00033 -0.00151 0.00416
Fe4 0.00125 -0.00121 -0.00205
Fe5 0.00020 -0.00048 0.00116
Fe6 -0.00276 -0.00133 0.00529
Fe7 -0.00136 -0.00738 -0.01170
Fe8 0.00037 0.00089 0.00169
Fe9 -0.00369 0.00132 -0.00346
Fe10 -0.00021 -0.00121 0.00075
Te1 0.00083 0.00623 -0.00414
Te2 -0.00096 0.00446 0.00159
Te3 -0.00049 -0.00679 -0.00291
Te4 0.00001 -0.00455 0.00052

S10 moved by 0.00001 -0.01500 -0.00001
S1 -0.00144 -0.00498 0.00484
S2 0.00166 -0.02369 -0.01315
S3 -0.00370 0.00038 0.00168
S4 0.00360 -0.00939 -0.00210
S5 -0.00422 -0.00323 0.00176
S6 -0.00119 0.00088 -0.00102
S7 -0.00710 0.00574 0.00191
S8 -0.00545 -0.00259 -0.00212
S9 0.00195 0.00235 0.00161
S10 -0.00060 0.13325 0.00219
S11 0.00273 0.00317 0.00121
S12 0.00461 0.00838 0.01952
S13 0.00596 -0.00403 0.00172
S14 -0.00451 0.00347 0.00502
S15 0.00662 0.00593 0.00375
S16 0.00579 -0.00432 -0.00020
V1 0.00015 0.00427 0.00247
V2 0.00012 -0.04550 -0.03434
V3 0.00057 0.00021 -0.00485
V4 0.00333 -0.05909 0.04504
Fe1 0.00289 -0.00211 0.00283
Fe2 -0.00251 -0.00481 -0.00445
Fe3 -0.00091 -0.00124 0.00047
Fe4 0.00162 -0.00170 -0.00581
Fe5 -0.00041 -0.00080 -0.00267
Fe6 -0.00333 -0.00101 0.00192
Fe7 -0.00254 -0.00032 -0.01705
Fe8 0.00091 0.00104 -0.00211
Fe9 -0.00430 0.00224 -0.00755
Fe10 0.00035 -0.00134 -0.00306
Te1 0.00064 0.00193 0.00238
Te2 -0.00074 0.00571 0.00001
Te3 -0.00051 -0.00349 0.00350
Te4 -0.00004 -0.00530 -0.00334

S10 moved by -0.00009 -0.00107 0.01496
S1 -0.00129 -0.00446 0.00650
S2 0.00181 -0.00683 -0.01425
S3 -0.00381 0.00150 -0.00124
S4 0.00228 0.00239 0.01158
S5 -0.00422 -0.00326 -0.00050
S6 -0.00169 0.00182 -0.00247
S7 -0.00708 0.00574 -0.00037
S8 -0.00551 -0.00271 -0.00450
S9 0.00160 -0.00029 0.00681
S10 -0.00125 0.00757 -0.12215
S11 0.00261 0.00323 0.00011
S12 0.00377 0.00071 0.02044
S13 0.00610 -0.00421 -0.00067
S14 -0.00387 0.00469 0.00143
S15 0.00664 0.00590 0.00135
S16 0.00583 -0.00418 -0.00250
V1 0.00027 0.00417 0.00215
V2 0.00191 0.04160 0.05771
V3 0.00052 0.00022 -0.00458
V4 0.00290 -0.04120 0.05483
Fe1 0.00254 -0.00111 0.00589
Fe2 -0.00270 -0.00457 -0.00057
Fe3 -0.00056 -0.00142 0.00269
Fe4 0.00154 -0.00170 -0.00358
Fe5 -0.00003 -0.00066 -0.00034
Fe6 -0.00299 -0.00154 0.00405
Fe7 -0.00139 -0.00259 -0.01434
Fe8 0.00057 0.00097 0.00024
Fe9 -0.00395 0.00183 -0.00492
Fe10 0.00000 -0.00125 -0.00070
Te1 0.00068 0.00434 0.00126
Te2 -0.00082 0.01348 0.00002
Te3 -0.00048 -0.01340 -0.00022
Te4 0.00002 -0.00477 0.00086

S10 moved by 0.00009 0.00107 -0.01496
S1 -0.00155 -0.00466 0.00351
S2 0.00217 -0.00355 0.00043
S3 -0.00361 -0.00001 0.00067
S4 0.00448 -0.01002 -0.00432
S5 -0.00423 -0.00325 0.00041
S6 -0.00067 0.00123 -0.00161
S7 -0.00711 0.00577 0.00045
S8 -0.00543 -0.00272 -0.00379
S9 0.00209 0.00184 -0.00132
S10 -0.00179 -0.00627 0.11732
S11 0.00268 0.00309 -0.00025
S12 0.00426 0.01514 -0.00361
S13 0.00589 -0.00399 0.00033
S14 -0.00500 0.00166 0.00255
S15 0.00660 0.00590 0.00234
S16 0.00577 -0.00430 -0.00144
V1 0.00016 0.00420 0.00358
V2 0.00090 -0.02976 -0.06376
V3 0.00057 0.00051 -0.00341
V4 0.00248 0.04165 -0.01905
Fe1 0.00273 -0.00218 0.00415
Fe2 -0.00234 -0.00118 -0.00586
Fe3 -0.00068 -0.00133 0.00190
Fe4 0.00133 -0.00122 -0.00432
Fe5 -0.00018 -0.00063 -0.00121
Fe6 -0.00311 -0.00078 0.00312
Fe7 -0.00252 -0.00508 -0.01444
Fe8 0.00071 0.00097 -0.00070
Fe9 -0.00406 0.00174 -0.00615
Fe10 0.00014 -0.00130 -0.00166
Te1 0.00079 0.00368 -0.00300
Te2 -0.00088 -0.00323 0.00177
Te3 -0.00052 0.00309 0.00099
Te4 -0.00006 -0.00498 -0.00360

S11 moved by 0.01500 0.00000 -0.00004
S1 0.00034 -0.00449 0.00567
S2 0.00198 -0.00522 -0.00687
S3 0.00518 0.00054 -0.00120
S4 0.00338 -0.00362 0.00397
S5 -0.00499 -0.00288 -0.00009
S6 -0.00118 0.00151 -0.00183
S7 -0.00728 0.00589 0.00021
S8 -0.00545 -0.00272 -0.00394
S9 0.00882 0.00141 0.00197
S10 -0.00149 0.00086 -0.00252
S11 -0.07949 -0.00047 0.00065
S12 0.00401 0.00783 0.00867
S13 0.01264 -0.00480 -0.00027
S14 -0.00443 0.00317 0.00219
S15 0.00678 0.00604 0.00190
S16 0.00580 -0.00423 -0.00174
V1 0.00843 0.00365 0.00331
V2 0.00138 0.00652 -0.00337
V3 0.01875 0.00176 -0.00821
V4 0.00270 -0.00070 0.01801
Fe1 0.00611 0.00000 0.00694
Fe2 -0.00250 -0.00282 -0.00340
Fe3 -0.00152 -0.00151 0.00199
Fe4 0.00147 -0.00145 -0.00416
Fe5 -0.00016 -0.00065 -0.00096
Fe6 0.02642 -0.00058 0.00663
Fe7 -0.00198 -0.00386 -0.01456
Fe8 0.00081 0.00124 -0.00067
Fe9 -0.00404 0.00180 -0.00573
Fe10 0.00011 -0.00133 -0.00145
Te1 0.00079 0.00409 -0.00093
Te2 -0.00089 0.00511 0.00084
Te3 -0.00054 -0.00513 0.00035
Te4 0.00005 -0.00494 -0.00140

S11 moved by -0.01500 0.00000 0.00004
S1 -0.00315 -0.00443 0.00444
S2 0.00199 -0.00529 -0.00688
S3 -0.01266 0.00105 0.00053
S4 0.00337 -0.00369 0.00353
S5 -0.00344 -0.00372 0.00000
S6 -0.00120 0.00154 -0.00226
S7 -0.00689 0.00562 -0.00014
S8 -0.00548 -0.00271 -0.00437
S9 -0.00516 0.00015 0.00309
S10 -0.00150 0.00103 -0.00245
S11 0.08460 0.00507 -0.00116
S12 0.00399 0.00783 0.00834
S13 -0.00059 -0.00349 0.00000
S14 -0.00442 0.00322 0.00176
S15 0.00647 0.00576 0.00174
S16 0.00581 -0.00425 -0.00222
V1 -0.00804 0.00453 0.00271
V2 0.00140 0.00657 -0.00333
V3 -0.01764 -0.00049 -0.00144
V4 0.00269 -0.00075 0.01825
Fe1 -0.00085 -0.00341 0.00306
Fe2 -0.00255 -0.00291 -0.00290
Fe3 0.00028 -0.00125 0.00261
Fe4 0.00141 -0.00147 -0.00372
Fe5 -0.00005 -0.00062 -0.00058
Fe6 -0.03238 -0.00039 0.00258
Fe7 -0.00190 -0.00385 -0.01413
Fe8 0.00047 0.00070 0.00027
Fe9 -0.00397 0.00177 -0.00530
Fe10 0.00004 -0.00123 -0.00089
Te1 0.00068 0.00408 -0.00086
Te2 -0.00081 0.00515 0.00082
Te3 -0.00047 -0.00520 0.00034
Te4 -0.00007 -0.00492 -0.00142

S11 moved by -0.00001 0.01500 0.00001
S1 -0.00095 0.00144 -0.00135
S2 0.00199 -0.00526 -0.00682
S3 -0.00456 0.03678 -0.00034
S4 0.00336 -0.00365 0.00390
S5 -0.00489 0.00104 0.00985
S6 -0.00119 0.00153 -0.00186
S7 -0.00709 0.00644 0.00101
S8 -0.00548 -0.00284 -0.00390
S9 0.00156 0.00022 0.00977
S10 -0.00150 0.00093 -0.00241
S11 -0.00010 -0.11521 -0.00476
S12 0.00401 0.00781 0.00865
S13 0.00747 -0.00377 -0.00963
S14 -0.00440 0.00321 0.00220
S15 0.00690 0.00535 0.00124
S16 0.00584 -0.00413 -0.00183
V1 -0.00024 0.01615 0.01245
V2 0.00139 0.00655 -0.00340
V3 0.00044 0.02928 -0.01861
V4 0.00269 -0.00069 0.01797
Fe1 0.00477 0.01138 -0.00614
Fe2 -0.00250 -0.00283 -0.00336
Fe3 -0.00078 -0.00421 0.00249
Fe4 0.00148 -0.00145 -0.00412
Fe5 -0.00013 -0.00038 -0.00096
Fe6 -0.00264 0.01777 0.02357
Fe7 -0.00196 -0.00387 -0.01448
Fe8 0.00098 0.00320 -0.00096
Fe9 -0.00403 0.00179 -0.00574
Fe10 0.00013 -0.00155 -0.00133
Te1 0.00079 0.00362 -0.00088
Te2 -0.00085 0.00530 0.00088
Te3 -0.00050 -0.00533 0.00046
Te4 -0.00001 -0.00459 -0.00155

S11 moved by 0.00001 -0.01500 -0.00001
S1 -0.00191 -0.01075 0.01118
S2 0.00199 -0.00525 -0.00692
S3 -0.00275 -0.03542 -0.00027
S4 0.00338 -0.00365 0.00361
S5 -0.00351 -0.00755 -0.00987
S6 -0.00119 0.00153 -0.00222
S7 -0.00709 0.00510 -0.00093
S8 -0.00545 -0.00259 -0.00441
S9 0.00213 0.00150 -0.00437
S10 -0.00150 0.00096 -0.00255
S11 0.00535 0.12297 0.00476
S12 0.00399 0.00786 0.00837
S13 0.00441 -0.00430 0.00923
S14 -0.00445 0.00317 0.00176
S15 0.00633 0.00645 0.00244
S16 0.00576 -0.00435 -0.00212
V1 0.00063 -0.00865 -0.00737
V2 0.00139 0.00654 -0.00330
V3 0.00066 -0.02838 0.00990
V4 0.00270 -0.00075 0.01828
Fe1 0.00049 -0.01553 0.01715
Fe2 -0.00256 -0.00290 -0.00296
Fe3 -0.00044 0.00144 0.00212
Fe4 0.00141 -0.00148 -0.00378
Fe5 -0.00008 -0.00092 -0.00058
Fe6 -0.00344 -0.01999 -0.01588
Fe7 -0.00193 -0.00384 -0.01422
Fe8 0.00031 -0.00124 0.00048
Fe9 -0.00397 0.00178 -0.00530
Fe10 0.00001 -0.00100 -0.00102
Te1 0.00068 0.00449 -0.00093
Te2 -0.00085 0.00496 0.00078
Te3 -0.00050 -0.00499 0.00024
Te4 -0.00001 -0.00522 -0.00132

S11 moved by -0.00009 -0.00107 0.01496
S1 -0.00167 -0.01271 0.01406
S2 0.00196 -0.00479 -0.00651
S3 -0.00274 -0.00345 -0.01370
S4 0.00342 -0.00320 0.00740
S5 -0.00383 0.00612 0.00651
S6 -0.00117 0.00125 0.00177
S7 -0.00716 0.00491 0.00397
S8 -0.00544 -0.00266 -0.00041
S9 0.00138 0.01203 0.01342
S10 -0.00144 -0.00035 -0.00239
S11 0.00366 0.00672 -0.11150
S12 0.00415 0.00771 0.01144
S13 0.00556 -0.01363 0.01619
S14 -0.00441 0.00279 0.00581
S15 0.00625 0.00650 0.00558
S16 0.00569 -0.00429 0.00190
V1 -0.00036 0.01087 0.01854
V2 0.00128 0.00624 -0.00393
V3 -0.00103 -0.01279 0.03123
V4 0.00274 -0.00025 0.01581
Fe1 0.00226 -0.00944 0.02122
Fe2 -0.00212 -0.00214 -0.00747
Fe3 -0.00133 -0.00095 -0.00158
Fe4 0.00191 -0.00127 -0.00786
Fe5 -0.00067 -0.00082 -0.00439
Fe6 -0.00085 0.01065 0.02461
Fe7 -0.00253 -0.00392 -0.01790
Fe8 0.00103 0.00119 -0.00442
Fe9 -0.00452 0.00204 -0.00931
Fe10 0.00062 -0.00152 -0.00521
Te1 0.00077 0.00286 -0.00237
Te2 -0.00089 0.00491 0.00127
Te3 -0.00049 -0.00469 0.00075
Te4 -0.00002 -0.00393 -0.00253

S11 moved by 0.00009 0.00107 -0.01496
S1 -0.00113 0.00379 -0.00445
S2 0.00201 -0.00572 -0.00723
S3 -0.00477 0.00489 0.01311
S4 0.00332 -0.00410 0.00010
S5 -0.00446 -0.01252 -0.00629
S6 -0.00120 0.00181 -0.00586
S7 -0.00699 0.00664 -0.00389
S8 -0.00549 -0.00277 -0.00787
S9 0.00230 -0.01071 -0.00826
S10 -0.00156 0.00224 -0.00257
S11 0.00112 -0.00101 0.11122
S12 0.00386 0.00796 0.00558
S13 0.00649 0.00533 -0.01623
S14 -0.00444 0.00360 -0.00185
S15 0.00702 0.00530 -0.00199
S16 0.00592 -0.00419 -0.00585
V1 0.00080 -0.00301 -0.01285
V2 0.00150 0.00685 -0.00277
V3 0.00217 0.01473 -0.04041
V4 0.00266 -0.00119 0.02044
Fe1 0.00303 0.00527 -0.01062
Fe2 -0.00294 -0.00359 0.00116
Fe3 0.00008 -0.00183 0.00616
Fe4 0.00098 -0.00166 -0.00003
Fe5 0.00046 -0.00044 0.00283
Fe6 -0.00504 -0.01222 -0.01658
Fe7 -0.00135 -0.00380 -0.01080
Fe8 0.00025 0.00082 0.00404
Fe9 -0.00348 0.00152 -0.00173
Fe10 -0.00048 -0.00106 0.00286
Te1 0.00070 0.00529 0.00060
Te2 -0.00081 0.00535 0.00038
Te3 -0.00051 -0.00565 -0.00005
Te4 -0.00001 -0.00591 -0.00030

S12 moved by 0.01500 0.00000 -0.00004
S1 -0.00142 -0.00460 0.00499
S2 0.00378 -0.00493 -0.00625
S3 -0.00372 0.00074 -0.00015
S4 0.01208 -0.00353 0.00243
S5 -0.00423 -0.00325 0.00012
S6 -0.00286 0.00102 -0.00250
S7 -0.00710 0.00572 0.00023
S8 -0.00525 -0.00264 -0.00387
S9 0.00185 0.00088 0.00268
S10 0.00544 0.00033 -0.00264
S11 0.00265 0.00317 0.00007
S12 -0.08009 0.00900 0.00869
S13 0.00599 -0.00410 0.00000
S14 0.00129 0.00365 0.00217
S15 0.00660 0.00591 0.00200
S16 0.00558 -0.00432 -0.00192
V1 0.00021 0.00417 0.00296
V2 0.00965 0.00716 -0.00279
V3 0.00055 0.00033 -0.00409
V4 0.02085 -0.00221 0.01493
Fe1 0.00266 -0.00167 0.00481
Fe2 0.00112 -0.00430 -0.00134
Fe3 -0.00065 -0.00135 0.00213
Fe4 0.00220 -0.00148 -0.00417
Fe5 -0.00017 -0.00071 -0.00098
Fe6 -0.00308 -0.00117 0.00343
Fe7 0.02972 -0.00284 -0.01207
Fe8 0.00067 0.00097 -0.00042
Fe9 -0.00388 0.00219 -0.00586
Fe10 0.00013 -0.00122 -0.00134
Te1 0.00070 0.00409 -0.00088
Te2 -0.00080 0.00521 0.00076
Te3 -0.00044 -0.00524 0.00029
Te4 -0.00005 -0.00496 -0.00140

S12 moved by -0.01500 0.00000 0.00004
S1 -0.00142 -0.00455 0.00494
S2 0.00019 -0.00533 -0.00768
S3 -0.00371 0.00077 -0.00047
S4 -0.00529 -0.00366 0.00518
S5 -0.00422 -0.00326 -0.00023
S6 0.00054 0.00190 -0.00152
S7 -0.00708 0.00579 -0.00016
S8 -0.00568 -0.00280 -0.00444
S9 0.00184 0.00075 0.00265
S10 -0.00842 0.00151 -0.00209
S11 0.00264 0.00315 -0.00021
S12 0.08814 0.00491 0.00869
S13 0.00600 -0.00410 -0.00035
S14 -0.01017 0.00250 0.00165
S15 0.00663 0.00589 0.00168
S16 0.00602 -0.00416 -0.00204
V1 0.00022 0.00414 0.00301
V2 -0.00682 0.00576 -0.00395
V3 0.00055 0.00038 -0.00386
V4 -0.01548 0.00137 0.02313
Fe1 0.00261 -0.00161 0.00521
Fe2 -0.00618 -0.00154 -0.00497
Fe3 -0.00059 -0.00139 0.00247
Fe4 0.00066 -0.00138 -0.00374
Fe5 -0.00004 -0.00058 -0.00056
Fe6 -0.00302 -0.00117 0.00375
Fe7 -0.03376 -0.00339 -0.01879
Fe8 0.00061 0.00096 -0.00004
Fe9 -0.00412 0.00136 -0.00521
Fe10 0.00002 -0.00133 -0.00101
Te1 0.00077 0.00403 -0.00091
Te2 -0.00090 0.00509 0.00089
Te3 -0.00056 -0.00511 0.00040
Te4 0.00003 -0.00487 -0.00144

S12 moved by -0.00001 0.01500 0.00001
S1 -0.00142 -0.00459 0.00491
S2 0.00155 0.00092 -0.00045
S3 -0.00370 0.00076 -0.00043
S4 0.00461 0.03301 0.00431
S5 -0.00425 -0.00324 -0.00022
S6 0.00106 0.00535 -0.01096
S7 -0.00716 0.00568 -0.00013
S8 -0.00572 -0.00193 -0.00405
S9 0.00185 0.00083 0.00256
S10 -0.00131 0.00043 -0.00981
S11 0.00264 0.00313 -0.00020
S12 0.00612 -0.11002 0.01242
S13 0.00597 -0.00411 -0.00037
S14 -0.00533 0.00082 0.01069
S15 0.00658 0.00600 0.00165
S16 0.00576 -0.00511 -0.00241
V1 0.00021 0.00415 0.00307
V2 0.00186 0.01782 -0.01271
V3 0.00055 0.00039 -0.00386
V4 0.00289 0.02917 0.03303
Fe1 0.00261 -0.00161 0.00516
Fe2 -0.00499 0.01012 0.00809
Fe3 -0.00058 -0.00137 0.00252
Fe4 0.00077 -0.00217 -0.00314
Fe5 -0.00008 -0.00068 -0.00051
Fe6 -0.00302 -0.00117 0.00374
Fe7 -0.00333 0.01535 -0.03466
Fe8 0.00062 0.00094 -0.00010
Fe9 -0.00414 0.00335 -0.00593
Fe10 0.00001 -0.00121 -0.00109
Te1 0.00073 0.00423 -0.00097
Te2 -0.00087 0.00460 0.00086
Te3 -0.00050 -0.00476 0.00054
Te4 -0.00001 -0.00507 -0.00156

S12 moved by 0.00001 -0.01500 -0.00001
S1 -0.00142 -0.00457 0.00502
S2 0.00243 -0.01158 -0.01323
S3 -0.00372 0.00075 -0.00019
S4 0.00204 -0.04043 0.00330
S5 -0.00420 -0.00326 0.00010
S6 -0.00344 -0.00229 0.00681
S7 -0.00703 0.00583 0.00018
S8 -0.00522 -0.00349 -0.00426
S9 0.00184 0.00080 0.00276
S10 -0.00169 0.00156 0.00472
S11 0.00265 0.00319 0.00005
S12 0.00191 0.12722 0.00448
S13 0.00602 -0.00409 0.00001
S14 -0.00350 0.00570 -0.00673
S15 0.00665 0.00580 0.00202
S16 0.00584 -0.00336 -0.00156
V1 0.00021 0.00416 0.00290
V2 0.00098 -0.00562 0.00690
V3 0.00054 0.00032 -0.00408
V4 0.00253 -0.03031 0.00419
Fe1 0.00265 -0.00167 0.00486
Fe2 -0.00004 -0.01676 -0.01543
Fe3 -0.00065 -0.00138 0.00208
Fe4 0.00213 -0.00078 -0.00476
Fe5 -0.00012 -0.00062 -0.00102
Fe6 -0.00307 -0.00116 0.00345
Fe7 -0.00062 -0.02301 0.00525
Fe8 0.00066 0.00099 -0.00034
Fe9 -0.00388 0.00019 -0.00511
Fe10 0.00013 -0.00134 -0.00124
Te1 0.00073 0.00389 -0.00083
Te2 -0.00083 0.00564 0.00081
Te3 -0.00050 -0.00555 0.00019
Te4 -0.00001 -0.00475 -0.00129

S12 moved by -0.00009 -0.00107 0.01496
S1 -0.00144 -0.00503 0.00533
S2 0.00193 0.00219 0.00171
S3 -0.00374 0.00035 0.00328
S4 0.00415 -0.00434 -0.00993
S5 -0.00420 -0.00319 0.00362
S6 -0.00111 -0.00751 0.00627
S7 -0.00708 0.00569 0.00400
S8 -0.00523 -0.00274 0.00035
S9 0.00191 0.00213 0.00278
S10 -0.00193 -0.01014 0.00937
S11 0.00282 0.00330 0.00288
S12 0.00423 0.02006 -0.10465
S13 0.00599 -0.00400 0.00367
S14 -0.00443 0.00980 0.01768
S15 0.00661 0.00604 0.00576
S16 0.00571 -0.00402 0.00077
V1 0.00012 0.00439 0.00237
V2 0.00067 -0.00308 0.01361
V3 0.00059 -0.00011 -0.00631
V4 0.00121 0.00988 0.05216
Fe1 0.00313 -0.00237 0.00068
Fe2 -0.00281 0.00274 0.01135
Fe3 -0.00122 -0.00110 -0.00149
Fe4 0.00180 -0.00255 -0.00698
Fe5 -0.00074 -0.00114 -0.00485
Fe6 -0.00364 -0.00110 0.00013
Fe7 0.00015 -0.01669 0.00790
Fe8 0.00119 0.00112 -0.00406
Fe9 -0.00461 0.00353 -0.00950
Fe10 0.00060 -0.00119 -0.00506
Te1 0.00071 0.00424 -0.00045
Te2 -0.00085 0.00639 -0.00062
Te3 -0.00050 -0.00618 -0.00075
Te4 -0.00001 -0.00534 -0.00102

S12 moved by 0.00009 0.00107 -0.01496
S1 -0.00140 -0.00413 0.00460
S2 0.00201 -0.01251 -0.01518
S3 -0.00368 0.00117 -0.00389
S4 0.00266 -0.00293 0.01748
S5 -0.00425 -0.00331 -0.00373
S6 -0.00121 0.01068 -0.01049
S7 -0.00710 0.00582 -0.00394
S8 -0.00570 -0.00270 -0.00866
S9 0.00178 -0.00050 0.00254
S10 -0.00107 0.01175 -0.01415
S11 0.00247 0.00302 -0.00302
S12 0.00417 -0.00496 0.12190
S13 0.00600 -0.00420 -0.00402
S14 -0.00447 -0.00362 -0.01406
S15 0.00662 0.00576 -0.00209
S16 0.00590 -0.00445 -0.00470
V1 0.00031 0.00392 0.00360
V2 0.00209 0.01532 -0.01987
V3 0.00051 0.00082 -0.00164
V4 0.00415 -0.01017 -0.01499
Fe1 0.00213 -0.00092 0.00934
Fe2 -0.00228 -0.00906 -0.01808
Fe3 -0.00002 -0.00164 0.00608
Fe4 0.00106 -0.00031 -0.00094
Fe5 0.00053 -0.00014 0.00331
Fe6 -0.00246 -0.00123 0.00705
Fe7 -0.00437 0.00998 -0.03772
Fe8 0.00009 0.00081 0.00361
Fe9 -0.00341 -0.00002 -0.00157
Fe10 -0.00045 -0.00136 0.00271
Te1 0.00076 0.00388 -0.00134
Te2 -0.00085 0.00389 0.00226
Te3 -0.00050 -0.00416 0.00144
Te4 -0.00001 -0.00448 -0.00182

S13 moved by 0.01500 0.00000 -0.00004
S1 -0.00128 -0.00444 0.00540
S2 0.00199 -0.00527 -0.00683
S3 -0.00646 0.00222 0.00065
S4 0.00336 -0.00367 0.00369
S5 0.00566 -0.00479 -0.00033
S6 -0.00122 0.00156 -0.00202
S7 -0.00823 0.00569 -0.00117
S8 -0.00571 -0.00275 -0.00425
S9 0.00128 0.00065 0.00326
S10 -0.00150 0.00098 -0.00237
S11 0.00921 0.00476 -0.00049
S12 0.00400 0.00781 0.00849
S13 -0.07055 0.00261 -0.00017
S14 -0.00443 0.00322 0.00188
S15 0.01297 0.00677 0.00137
S16 0.00591 -0.00436 -0.00185
V1 0.00158 0.00382 0.00209
V2 0.00139 0.00656 -0.00337
V3 -0.00074 0.00030 -0.00504
V4 0.00269 -0.00072 0.01811
Fe1 0.02847 -0.00500 0.00109
Fe2 -0.00254 -0.00291 -0.00309
Fe3 0.02585 -0.00527 0.00716
Fe4 0.00145 -0.00152 -0.00399
Fe5 -0.00094 -0.00066 -0.00086
Fe6 0.00020 -0.00189 0.00407
Fe7 -0.00194 -0.00383 -0.01431
Fe8 0.00391 0.00029 0.00125
Fe9 -0.00404 0.00187 -0.00541
Fe10 0.00025 -0.00115 -0.00158
Te1 0.00073 0.00398 -0.00102
Te2 -0.00084 0.00510 0.00084
Te3 -0.00050 -0.00515 0.00039
Te4 -0.00001 -0.00479 -0.00159

S13 moved by -0.01500 0.00000 0.00004
S1 -0.00156 -0.00472 0.00453
S2 0.00199 -0.00524 -0.00692
S3 -0.00092 -0.00073 -0.00114
S4 0.00338 -0.00363 0.00382
S5 -0.01414 -0.00162 0.00032
S6 -0.00116 0.00149 -0.00208
S7 -0.00580 0.00587 0.00130
S8 -0.00521 -0.00269 -0.00404
S9 0.00240 0.00099 0.00206
S10 -0.00150 0.00091 -0.00260
S11 -0.00401 0.00163 0.00023
S12 0.00400 0.00786 0.00853
S13 0.08243 -0.00886 -0.00040
S14 -0.00442 0.00316 0.00207
S15 0.00030 0.00500 0.00235
S16 0.00570 -0.00411 -0.00215
V1 -0.00113 0.00452 0.00383
V2 0.00139 0.00653 -0.00332
V3 0.00183 0.00039 -0.00293
V4 0.00270 -0.00073 0.01815
Fe1 -0.02324 0.00073 0.00727
Fe2 -0.00252 -0.00282 -0.00321
Fe3 -0.02702 0.00136 -0.00082
Fe4 0.00142 -0.00139 -0.00389
Fe5 0.00072 -0.00055 -0.00067
Fe6 -0.00636 -0.00051 0.00312
Fe7 -0.00195 -0.00388 -0.01438
Fe8 -0.00266 0.00174 -0.00172
Fe9 -0.00395 0.00168 -0.00563
Fe10 -0.00012 -0.00146 -0.00075
Te1 0.00074 0.00415 -0.00077
Te2 -0.00086 0.00517 0.00081
Te3 -0.00050 -0.00519 0.00031
Te4 -0.00002 -0.00504 -0.00125

S13 moved by -0.00001 0.01500 0.00001
S1 -0.00148 -0.00396 0.00482
S2 0.00199 -0.00524 -0.00691
S3 -0.00306 0.00569 0.00850
S4 0.00338 -0.00360 0.00395
S5 -0.00283 0.03706 -0.00044
S6 -0.00127 0.00158 -0.00181
S7 -0.00715 0.01063 -0.00936
S8 -0.00531 -0.00190 -0.00499
S9 0.00202 0.00028 0.00189
S10 -0.00150 0.00087 -0.00260
S11 0.00194 0.00335 -0.00951
S12 0.00400 0.00783 0.00861
S13 0.01173 -0.11460 0.00070
S14 -0.00446 0.00298 0.00204
S15 0.00467 0.00696 0.01242
S16 0.00559 -0.00477 -0.00111
V1 0.00017 0.00664 0.00267
V2 0.00139 0.00653 -0.00334
V3 0.00082 -0.00366 -0.00166
V4 0.00270 -0.00070 0.01808
Fe1 0.00170 0.01476 0.02024
Fe2 -0.00254 -0.00287 -0.00332
Fe3 -0.00169 0.01587 -0.01421
Fe4 0.00141 -0.00173 -0.00419
Fe5 -0.00002 -0.00423 -0.00134
Fe6 -0.00427 0.01329 -0.00812
Fe7 -0.00197 -0.00380 -0.01454
Fe8 -0.00106 0.01432 0.01048
Fe9 -0.00403 0.00202 -0.00571
Fe10 -0.00022 0.00132 -0.00043
Te1 0.00073 0.00425 -0.00073
Te2 -0.00085 0.00514 0.00080
Te3 -0.00050 -0.00517 0.00033
Te4 -0.00002 -0.00513 -0.00123

S13 moved by 0.00001 -0.01500 -0.00001
S1 -0.00137 -0.00519 0.00509
S2 0.00199 -0.00527 -0.00684
S3 -0.00433 -0.00416 -0.00912
S4 0.00336 -0.00370 0.00356
S5 -0.00522 -0.04340 0.00032
S6 -0.00111 0.00148 -0.00227
S7 -0.00712 0.00082 0.00935
S8 -0.00562 -0.00352 -0.00334
S9 0.00168 0.00135 0.00341
S10 -0.00150 0.00102 -0.00237
S11 0.00331 0.00283 0.00943
S12 0.00400 0.00784 0.00841
S13 0.00017 0.10493 -0.00104
S14 -0.00439 0.00340 0.00190
S15 0.00833 0.00478 -0.00867
S16 0.00600 -0.00372 -0.00280
V1 0.00026 0.00173 0.00328
V2 0.00139 0.00656 -0.00336
V3 0.00030 0.00428 -0.00612
V4 0.00269 -0.00074 0.01818
Fe1 0.00359 -0.01819 -0.01074
Fe2 -0.00252 -0.00287 -0.00300
Fe3 0.00059 -0.01875 0.01931
Fe4 0.00147 -0.00121 -0.00370
Fe5 -0.00017 0.00285 -0.00019
Fe6 -0.00192 -0.01466 0.01438
Fe7 -0.00192 -0.00391 -0.01416
Fe8 0.00229 -0.01148 -0.01019
Fe9 -0.00398 0.00156 -0.00532
Fe10 0.00036 -0.00379 -0.00192
Te1 0.00074 0.00387 -0.00107
Te2 -0.00085 0.00513 0.00085
Te3 -0.00050 -0.00516 0.00037
Te4 -0.00001 -0.00471 -0.00161

S13 moved by -0.00009 -0.00107 0.01496
S1 -0.00146 -0.00614 0.00549
S2 0.00196 -0.00464 -0.00668
S3 -0.00301 0.00827 0.00685
S4 0.00343 -0.00300 0.00862
S5 -0.00382 -0.00696 -0.01662
S6 -0.00119 0.00117 0.00306
S7 -0.00801 -0.00404 0.00875
S8 -0.00550 -0.00193 0.00129
S9 0.00223 0.00381 0.00141
S10 -0.00141 -0.00098 -0.00311
S11 0.00256 -0.00621 0.01602
S12 0.00418 0.00764 0.01233
S13 0.00546 0.00502 -0.10738
S14 -0.00446 0.00269 0.00712
S15 0.00693 0.01549 0.01707
S16 0.00564 -0.00478 0.00300
V1 -0.00053 0.00462 0.00395
V2 0.00125 0.00621 -0.00369
V3 0.00075 -0.00020 -0.00917
V4 0.00275 -0.00007 0.01517
Fe1 -0.00232 0.00907 0.03246
Fe2 -0.00193 -0.00178 -0.00896
Fe3 0.00572 -0.01640 0.03270
Fe4 0.00205 -0.00102 -0.00929
Fe5 -0.00114 -0.00082 -0.00596
Fe6 -0.00325 -0.00676 0.01799
Fe7 -0.00277 -0.00396 -0.01908
Fe8 0.00062 0.00640 0.01360
Fe9 -0.00475 0.00195 -0.01044
Fe10 0.00070 -0.00156 -0.00644
Te1 0.00072 0.00440 -0.00061
Te2 -0.00086 0.00497 0.00096
Te3 -0.00050 -0.00485 0.00065
Te4 -0.00004 -0.00541 -0.00092

S13 moved by 0.00009 0.00107 -0.01496
S1 -0.00137 -0.00299 0.00445
S2 0.00202 -0.00589 -0.00708
S3 -0.00440 -0.00698 -0.00750
S4 0.00330 -0.00430 -0.00110
S5 -0.00470 0.00054 0.01658
S6 -0.00116 0.00184 -0.00716
S7 -0.00603 0.01532 -0.00845
S8 -0.00544 -0.00349 -0.00959
S9 0.00145 -0.00217 0.00395
S10 -0.00158 0.00285 -0.00186
S11 0.00272 0.01269 -0.01642
S12 0.00381 0.00802 0.00467
S13 0.00572 -0.01253 0.10684
S14 -0.00438 0.00370 -0.00318
S15 0.00633 -0.00363 -0.01316
S16 0.00592 -0.00372 -0.00702
V1 0.00096 0.00372 0.00199
V2 0.00153 0.00688 -0.00301
V3 0.00037 0.00088 0.00130
V4 0.00264 -0.00137 0.02110
Fe1 0.00791 -0.01311 -0.02314
Fe2 -0.00307 -0.00391 0.00268
Fe3 -0.00662 0.01276 -0.02720
Fe4 0.00080 -0.00187 0.00142
Fe5 0.00090 -0.00036 0.00446
Fe6 -0.00281 0.00514 -0.01139
Fe7 -0.00114 -0.00374 -0.00959
Fe8 0.00069 -0.00395 -0.01371
Fe9 -0.00323 0.00160 -0.00060
Fe10 -0.00058 -0.00103 0.00407
Te1 0.00075 0.00373 -0.00119
Te2 -0.00084 0.00529 0.00070
Te3 -0.00050 -0.00548 0.00006
Te4 0.00002 -0.00442 -0.00193

S14 moved by 0.01500 0.00000 -0.00004
S1 -0.00142 -0.00457 0.00501
S2 0.00210 -0.00540 -0.00649
S3 -0.00372 0.00078 -0.00031
S4 0.00035 -0.00544 0.00467
S5 -0.00426 -0.00321 0.00002
S6 0.00847 0.00251 -0.00311
S7 -0.00705 0.00560 0.00034
S8 -0.00092 -0.00152 -0.00408
S9 0.00184 0.00078 0.00278
S10 -0.00191 0.00104 -0.00192
S11 0.00264 0.00319 -0.00007
S12 0.00974 0.00695 0.00853
S13 0.00599 -0.00414 -0.00024
S14 -0.06561 0.00622 0.00173
S15 0.00640 0.00597 0.00161
S16 0.00366 -0.00401 -0.00374
V1 0.00022 0.00416 0.00293
V2 0.00245 0.00687 -0.00380
V3 0.00054 0.00034 -0.00400
V4 0.00168 -0.00059 0.01742
Fe1 0.00263 -0.00160 0.00499
Fe2 0.01976 -0.00011 -0.00729
Fe3 -0.00064 -0.00125 0.00237
Fe4 0.00225 -0.00275 -0.00316
Fe5 -0.00087 -0.00127 -0.00085
Fe6 -0.00305 -0.00121 0.00360
Fe7 -0.00086 -0.00401 -0.01375
Fe8 0.00066 0.00087 -0.00031
Fe9 0.01942 -0.00243 0.00023
Fe10 0.00014 -0.00084 -0.00166
Te1 0.00074 0.00411 -0.00087
Te2 -0.00085 0.00526 0.00068
Te3 -0.00050 -0.00532 0.00014
Te4 -0.00001 -0.00495 -0.00138

S14 moved by -0.01500 0.00000 0.00004
S1 -0.00142 -0.00459 0.00492
S2 0.00188 -0.00510 -0.00726
S3 -0.00370 0.00074 -0.00031
S4 0.00636 -0.00176 0.00270
S5 -0.00420 -0.00329 -0.00012
S6 -0.01075 0.00048 -0.00104
S7 -0.00714 0.00590 -0.00024
S8 -0.01010 -0.00388 -0.00431
S9 0.00185 0.00085 0.00255
S10 -0.00108 0.00086 -0.00306
S11 0.00265 0.00314 -0.00008
S12 -0.00172 0.00882 0.00864
S13 0.00600 -0.00406 -0.00012
S14 0.05730 0.00007 0.00237
S15 0.00682 0.00584 0.00205
S16 0.00777 -0.00459 -0.00015
V1 0.00021 0.00415 0.00304
V2 0.00031 0.00621 -0.00286
V3 0.00055 0.00037 -0.00395
V4 0.00372 -0.00084 0.01895
Fe1 0.00263 -0.00168 0.00503
Fe2 -0.02496 -0.00678 0.00268
Fe3 -0.00059 -0.00149 0.00223
Fe4 0.00063 -0.00003 -0.00462
Fe5 0.00067 -0.00008 -0.00070
Fe6 -0.00305 -0.00113 0.00359
Fe7 -0.00304 -0.00390 -0.01512
Fe8 0.00063 0.00106 -0.00014
Fe9 -0.02761 0.00725 -0.01312
Fe10 0.00001 -0.00167 -0.00068
Te1 0.00073 0.00402 -0.00093
Te2 -0.00085 0.00501 0.00098
Te3 -0.00050 -0.00501 0.00056
Te4 -0.00001 -0.00488 -0.00147

S14 moved by -0.00001 0.01500 0.00001
S1 -0.00141 -0.00451 0.00505
S2 0.00198 -0.00497 -0.00635
S3 -0.00373 0.00085 -0.00089
S4 0.00256 0.00031 -0.00490
S5 -0.00430 -0.00319 -0.00050
S6 -0.00151 0.04795 -0.00770
S7 -0.00728 0.00511 0.00007
S8 -0.00797 -0.00284 0.00457
S9 0.00182 0.00055 0.00295
S10 -0.00161 0.00065 -0.00096
S11 0.00262 0.00318 -0.00048
S12 0.00466 0.00530 0.01503
S13 0.00602 -0.00431 -0.00070
S14 -0.00108 -0.08200 0.02130
S15 0.00674 0.00650 0.00030
S16 0.00595 -0.00014 -0.01018
V1 0.00022 0.00412 0.00297
V2 0.00151 0.00982 -0.00271
V3 0.00053 0.00040 -0.00377
V4 0.00248 -0.00559 0.01322
Fe1 0.00256 -0.00150 0.00568
Fe2 0.00047 0.00628 -0.01828
Fe3 -0.00052 -0.00122 0.00273
Fe4 0.00106 0.00623 0.00472
Fe5 0.00010 -0.00450 -0.00096
Fe6 -0.00296 -0.00121 0.00417
Fe7 -0.00047 0.00524 -0.00118
Fe8 0.00054 0.00073 0.00026
Fe9 -0.00801 0.01244 -0.02241
Fe10 -0.00034 0.00121 0.00082
Te1 0.00074 0.00413 -0.00085
Te2 -0.00085 0.00549 0.00046
Te3 -0.00050 -0.00560 -0.00013
Te4 -0.00001 -0.00495 -0.00135

S14 moved by 0.00001 -0.01500 -0.00001
S1 -0.00143 -0.00465 0.00489
S2 0.00201 -0.00556 -0.00739
S3 -0.00370 0.00067 0.00027
S4 0.00412 -0.00775 0.01242
S5 -0.00414 -0.00332 0.00039
S6 -0.00131 -0.04488 0.00365
S7 -0.00689 0.00643 -0.00004
S8 -0.00267 -0.00240 -0.01296
S9 0.00187 0.00107 0.00239
S10 -0.00138 0.00123 -0.00395
S11 0.00267 0.00314 0.00033
S12 0.00346 0.01016 0.00188
S13 0.00597 -0.00389 0.00035
S14 -0.00743 0.08839 -0.01729
S15 0.00648 0.00530 0.00340
S16 0.00565 -0.00816 0.00621
V1 0.00020 0.00419 0.00300
V2 0.00129 0.00342 -0.00397
V3 0.00056 0.00030 -0.00418
V4 0.00291 0.00397 0.02290
Fe1 0.00270 -0.00179 0.00434
Fe2 -0.00570 -0.01215 0.01252
Fe3 -0.00071 -0.00154 0.00187
Fe4 0.00189 -0.01034 -0.01346
Fe5 -0.00032 0.00331 -0.00055
Fe6 -0.00314 -0.00113 0.00302
Fe7 -0.00335 -0.01171 -0.02654
Fe8 0.00074 0.00122 -0.00071
Fe9 -0.00022 -0.00880 0.01090
Fe10 0.00048 -0.00389 -0.00320
Te1 0.00073 0.00400 -0.00094
Te2 -0.00085 0.00478 0.00118
Te3 -0.00050 -0.00475 0.00081
Te4 -0.00002 -0.00488 -0.00149

S14 moved by -0.00009 -0.00107 0.01496
S1 -0.00147 -0.00521 0.00519
S2 0.00200 -0.00375 -0.00612
S3 -0.00376 0.00017 0.00455
S4 0.00388 -0.01256 0.01144
S5 -0.00431 -0.00318 0.00501
S6 -0.00088 -0.00492 -0.02175
S7 -0.00732 0.00497 0.00515
S8 -0.00616 0.00725 0.01293
S9 0.00196 0.00277 0.00213
S10 -0.00109 -0.00210 -0.00336
S11 0.00287 0.00338 0.00380
S12 0.00426 0.01675 0.02468
S13 0.00592 -0.00402 0.00502
S14 -0.00444 0.02860 -0.10763
S15 0.00650 0.00682 0.00726
S16 0.00420 -0.01458 0.00631
V1 0.00009 0.00441 0.00260
V2 0.00074 0.00647 -0.00229
V3 0.00060 -0.00033 -0.00706
V4 0.00280 -0.00067 0.01192
Fe1 0.00331 -0.00264 -0.00098
Fe2 -0.00854 -0.01596 0.02561
Fe3 -0.00139 -0.00110 -0.00262
Fe4 0.00160 0.00368 0.01080
Fe5 -0.00117 -0.00162 -0.00624
Fe6 -0.00383 -0.00111 -0.00103
Fe7 -0.00171 0.00099 0.00223
Fe8 0.00139 0.00127 -0.00579
Fe9 0.00384 -0.01205 0.02447
Fe10 0.00081 -0.00087 -0.00613
Te1 0.00072 0.00424 -0.00075
Te2 -0.00086 0.00489 0.00100
Te3 -0.00051 -0.00476 0.00075
Te4 -0.00004 -0.00525 -0.00112

S14 moved by 0.00009 0.00107 -0.01496
S1 -0.00137 -0.00395 0.00475
S2 0.00197 -0.00675 -0.00761
S3 -0.00366 0.00135 -0.00516
S4 0.00284 0.00501 -0.00383
S5 -0.00414 -0.00332 -0.00510
S6 -0.00152 0.00794 0.01759
S7 -0.00686 0.00654 -0.00505
S8 -0.00474 -0.01272 -0.02149
S9 0.00174 -0.00114 0.00320
S10 -0.00190 0.00399 -0.00159
S11 0.00242 0.00295 -0.00395
S12 0.00379 -0.00097 -0.00738
S13 0.00607 -0.00419 -0.00537
S14 -0.00348 -0.02223 0.11168
S15 0.00671 0.00499 -0.00358
S16 0.00724 0.00632 -0.01049
V1 0.00034 0.00390 0.00337
V2 0.00206 0.00667 -0.00441
V3 0.00049 0.00103 -0.00090
V4 0.00260 -0.00081 0.02426
Fe1 0.00195 -0.00065 0.01098
Fe2 0.00308 0.00925 -0.03083
Fe3 0.00016 -0.00164 0.00722
Fe4 0.00127 -0.00712 -0.01905
Fe5 0.00096 0.00029 0.00469
Fe6 -0.00227 -0.00123 0.00820
Fe7 -0.00220 -0.00830 -0.03048
Fe8 -0.00010 0.00065 0.00534
Fe9 -0.01221 0.01667 -0.03661
Fe10 -0.00064 -0.00163 0.00378
Te1 0.00075 0.00389 -0.00105
Te2 -0.00084 0.00538 0.00065
Te3 -0.00049 -0.00558 -0.00006
Te4 0.00002 -0.00458 -0.00172

S15 moved by 0.01500 0.00000 -0.00004
S1 -0.00141 -0.00457 0.00511
S2 0.00199 -0.00526 -0.00686
S3 -0.00398 0.00075 -0.00028
S4 0.00336 -0.00363 0.00372
S5 -0.00654 -0.00366 0.00180
S6 -0.00111 0.00169 -0.00199
S7 0.00310 0.00707 0.00004
S8 -0.00641 -0.00295 -0.00487
S9 0.00182 0.00077 0.00272
S10 -0.00150 0.00095 -0.00246
S11 0.00279 0.00345 -0.00044
S12 0.00399 0.00781 0.00849
S13 0.01232 -0.00591 -0.00004
S14 -0.00463 0.00332 0.00188
S15 -0.06988 -0.00242 0.00038
S16 0.01238 -0.00484 -0.00215
V1 0.00025 0.00418 0.00298
V2 0.00139 0.00655 -0.00335
V3 0.00049 0.00029 -0.00453
V4 0.00270 -0.00073 0.01810
Fe1 0.00167 -0.00115 0.00518
Fe2 -0.00252 -0.00289 -0.00315
Fe3 0.00256 -0.00058 0.00095
Fe4 0.00162 -0.00149 -0.00420
Fe5 0.02606 0.00409 0.00427
Fe6 -0.00272 -0.00163 0.00447
Fe7 -0.00198 -0.00384 -0.01437
Fe8 0.02666 0.00493 -0.00469
Fe9 -0.00503 0.00178 -0.00556
Fe10 0.00316 -0.00117 0.00005
Te1 0.00073 0.00406 -0.00092
Te2 -0.00085 0.00512 0.00083
Te3 -0.00050 -0.00516 0.00035
Te4 -0.00001 -0.00490 -0.00144

S15 moved by -0.01500 0.00000 0.00004
S1 -0.00143 -0.00458 0.00483
S2 0.00199 -0.00525 -0.00688
S3 -0.00344 0.00079 -0.00036
S4 0.00338 -0.00368 0.00378
S5 -0.00168 -0.00278 -0.00192
S6 -0.00126 0.00137 -0.00212
S7 -0.01735 0.00430 0.00001
S8 -0.00443 -0.00251 -0.00350
S9 0.00187 0.00086 0.00261
S10 -0.00150 0.00094 -0.00250
S11 0.00249 0.00288 0.00031
S12 0.00402 0.00787 0.00853
S13 -0.00036 -0.00221 -0.00036
S14 -0.00421 0.00306 0.00210
S15 0.08284 0.01225 0.00335
S16 -0.00079 -0.00370 -0.00174
V1 0.00017 0.00413 0.00300
V2 0.00139 0.00654 -0.00335
V3 0.00060 0.00042 -0.00342
V4 0.00270 -0.00071 0.01816
Fe1 0.00359 -0.00222 0.00481
Fe2 -0.00254 -0.00283 -0.00316
Fe3 -0.00384 -0.00222 0.00366
Fe4 0.00125 -0.00142 -0.00369
Fe5 -0.02616 -0.00428 -0.00411
Fe6 -0.00338 -0.00066 0.00273
Fe7 -0.00190 -0.00388 -0.01432
Fe8 -0.02539 -0.00195 0.00257
Fe9 -0.00296 0.00176 -0.00549
Fe10 -0.00304 -0.00136 -0.00239
Te1 0.00074 0.00407 -0.00088
Te2 -0.00085 0.00514 0.00083
Te3 -0.00050 -0.00517 0.00035
Te4 -0.00001 -0.00492 -0.00141

S15 moved by -0.00001 0.01500 0.00001
S1 -0.00141 -0.00470 0.00500
S2 0.00199 -0.00523 -0.00686
S3 -0.00370 0.00138 -0.00111
S4 0.00339 -0.00375 0.00366
S5 -0.00470 0.00183 -0.00881
S6 -0.00098 0.00106 -0.00283
S7 -0.00791 0.04526 0.00008
S8 -0.00574 0.00265 0.00528
S9 0.00187 0.00097 0.00257
S10 -0.00149 0.00091 -0.00249
S11 0.00278 0.00261 0.00049
S12 0.00401 0.00793 0.00865
S13 0.00684 -0.00299 0.00948
S14 -0.00436 0.00379 0.00292
S15 -0.00068 -0.10388 0.00097
S16 0.00656 -0.00321 -0.01189
V1 0.00012 0.00402 0.00318
V2 0.00138 0.00657 -0.00332
V3 0.00053 0.00050 -0.00429
V4 0.00269 -0.00076 0.01803
Fe1 0.00253 -0.00469 0.00458
Fe2 -0.00247 -0.00244 -0.00332
Fe3 0.00102 0.01126 0.01286
Fe4 0.00179 0.00084 -0.00478
Fe5 0.00145 0.01639 0.01619
Fe6 -0.00269 0.00095 0.00466
Fe7 -0.00187 -0.00420 -0.01413
Fe8 0.00192 0.01817 -0.01706
Fe9 -0.00391 -0.00151 -0.00503
Fe10 0.00164 0.01116 -0.01157
Te1 0.00073 0.00408 -0.00089
Te2 -0.00085 0.00514 0.00082
Te3 -0.00050 -0.00517 0.00034
Te4 -0.00001 -0.00493 -0.00140

S15 moved by 0.00001 -0.01500 -0.00001
S1 -0.00143 -0.00445 0.00494
S2 0.00200 -0.00528 -0.00689
S3 -0.00371 0.00015 0.00050
S4 0.00334 -0.00355 0.00387
S5 -0.00380 -0.00831 0.00869
S6 -0.00138 0.00195 -0.00123
S7 -0.00590 -0.03382 -0.00005
S8 -0.00528 -0.00803 -0.01360
S9 0.00181 0.00067 0.00278
S10 -0.00149 0.00096 -0.00249
S11 0.00250 0.00371 -0.00064
S12 0.00398 0.00773 0.00835
S13 0.00503 -0.00514 -0.00988
S14 -0.00448 0.00259 0.00099
S15 0.01389 0.11720 0.00275
S16 0.00484 -0.00524 0.00799
V1 0.00031 0.00431 0.00279
V2 0.00140 0.00651 -0.00338
V3 0.00057 0.00019 -0.00366
V4 0.00270 -0.00068 0.01824
Fe1 0.00276 0.00146 0.00540
Fe2 -0.00255 -0.00325 -0.00295
Fe3 -0.00234 -0.01492 -0.00912
Fe4 0.00107 -0.00378 -0.00310
Fe5 -0.00158 -0.01753 -0.01723
Fe6 -0.00340 -0.00330 0.00250
Fe7 -0.00206 -0.00349 -0.01456
Fe8 -0.00057 -0.01613 0.01618
Fe9 -0.00408 0.00513 -0.00598
Fe10 -0.00157 -0.01459 0.01002
Te1 0.00074 0.00405 -0.00091
Te2 -0.00085 0.00512 0.00083
Te3 -0.00050 -0.00516 0.00036
Te4 -0.00001 -0.00489 -0.00145

S15 moved by -0.00009 -0.00107 0.01496
S1 -0.00145 -0.00514 0.00499
S2 0.00196 -0.00462 -0.00667
S3 -0.00357 0.00094 0.00486
S4 0.00342 -0.00303 0.00878
S5 -0.00184 -0.01198 0.00800
S6 -0.00155 0.00156 0.00302
S7 -0.00711 0.00251 -0.01607
S8 -0.00566 0.00621 0.00319
S9 0.00196 0.00275 0.00196
S10 -0.00140 -0.00100 -0.00312
S11 0.00271 0.00260 0.00363
S12 0.00417 0.00764 0.01240
S13 0.00544 0.00631 0.01490
S14 -0.00461 0.00162 0.00723
S15 0.00536 0.01272 -0.10390
S16 0.00594 -0.01365 0.01461
V1 0.00010 0.00471 0.00263
V2 0.00124 0.00618 -0.00367
V3 0.00071 -0.00072 -0.00592
V4 0.00275 -0.00003 0.01513
Fe1 0.00358 -0.00301 -0.00130
Fe2 -0.00200 -0.00182 -0.00905
Fe3 -0.00060 0.00325 0.01501
Fe4 0.00177 -0.00140 -0.00937
Fe5 0.00655 0.01155 0.02747
Fe6 -0.00387 -0.00060 -0.00172
Fe7 -0.00273 -0.00383 -0.01923
Fe8 -0.00560 -0.01304 0.02985
Fe9 -0.00492 0.00248 -0.01106
Fe10 -0.00008 -0.00807 0.01352
Te1 0.00072 0.00428 -0.00070
Te2 -0.00086 0.00493 0.00100
Te3 -0.00050 -0.00481 0.00070
Te4 -0.00004 -0.00528 -0.00108

S15 moved by 0.00009 0.00107 -0.01496
S1 -0.00138 -0.00402 0.00497
S2 0.00202 -0.00590 -0.00708
S3 -0.00384 0.00058 -0.00551
S4 0.00331 -0.00429 -0.00128
S5 -0.00650 0.00575 -0.00819
S6 -0.00078 0.00148 -0.00717
S7 -0.00718 0.00887 0.01607
S8 -0.00514 -0.01143 -0.01118
S9 0.00173 -0.00110 0.00338
S10 -0.00158 0.00287 -0.00185
S11 0.00256 0.00374 -0.00379
S12 0.00383 0.00803 0.00460
S13 0.00653 -0.01462 -0.01539
S14 -0.00420 0.00481 -0.00324
S15 0.00693 -0.00158 0.10741
S16 0.00564 0.00508 -0.01836
V1 0.00032 0.00361 0.00336
V2 0.00154 0.00690 -0.00304
V3 0.00039 0.00142 -0.00213
V4 0.00264 -0.00142 0.02114
Fe1 0.00170 -0.00032 0.01129
Fe2 -0.00299 -0.00384 0.00276
Fe3 -0.00061 -0.00637 -0.01077
Fe4 0.00110 -0.00139 0.00151
Fe5 -0.00646 -0.01209 -0.02850
Fe6 -0.00225 -0.00166 0.00906
Fe7 -0.00118 -0.00389 -0.00943
Fe8 0.00728 0.01583 -0.03114
Fe9 -0.00306 0.00100 0.00004
Fe10 0.00021 0.00485 -0.01536
Te1 0.00074 0.00385 -0.00110
Te2 -0.00084 0.00534 0.00066
Te3 -0.00050 -0.00552 0.00001
Te4 0.00001 -0.00455 -0.00177

S16 moved by 0.01500 0.00000 -0.00004
S1 -0.00142 -0.00457 0.00499
S2 0.00196 -0.00527 -0.00687
S3 -0.00374 0.00077 -0.00031
S4 0.00352 -0.00357 0.00380
S5 -0.00457 -0.00334 0.00008
S6 0.00358 0.00315 -0.00189
S7 -0.00842 0.00609 0.00099
S8 0.00507 -0.00437 -0.00443
S9 0.00184 0.00079 0.00269
S10 -0.00148 0.00097 -0.00245
S11 0.00264 0.00321 -0.00019
S12 0.00378 0.00782 0.00840
S13 0.00610 -0.00431 -0.00032
S14 -0.00632 0.00333 0.00049
S15 0.01319 0.00680 0.00201
S16 -0.07018 0.00394 0.00005
V1 0.00023 0.00416 0.00298
V2 0.00138 0.00658 -0.00340
V3 0.00054 0.00035 -0.00403
V4 0.00272 -0.00074 0.01822
Fe1 0.00261 -0.00153 0.00500
Fe2 -0.00189 -0.00332 -0.00307
Fe3 -0.00040 -0.00128 0.00271
Fe4 0.00496 -0.00224 -0.00281
Fe5 0.00288 -0.00076 -0.00187
Fe6 -0.00302 -0.00125 0.00377
Fe7 -0.00215 -0.00353 -0.01524
Fe8 -0.00027 0.00090 -0.00020
Fe9 0.02148 -0.00173 -0.00214
Fe10 0.02599 -0.00614 -0.00577
Te1 0.00074 0.00407 -0.00090
Te2 -0.00085 0.00514 0.00082
Te3 -0.00050 -0.00518 0.00033
Te4 -0.00001 -0.00491 -0.00142

S16 moved by -0.01500 0.00000 0.00004
S1 -0.00142 -0.00459 0.00495
S2 0.00202 -0.00523 -0.00687
S3 -0.00369 0.00075 -0.00031
S4 0.00324 -0.00378 0.00369
S5 -0.00387 -0.00316 -0.00020
S6 -0.00591 -0.00019 -0.00229
S7 -0.00565 0.00542 -0.00085
S8 -0.01611 -0.00082 -0.00374
S9 0.00185 0.00085 0.00264
S10 -0.00151 0.00092 -0.00252
S11 0.00265 0.00312 0.00005
S12 0.00423 0.00789 0.00862
S13 0.00589 -0.00389 -0.00001
S14 -0.00221 0.00298 0.00358
S15 0.00001 0.00505 0.00157
S16 0.08139 -0.01054 -0.00415
V1 0.00020 0.00415 0.00299
V2 0.00139 0.00650 -0.00328
V3 0.00056 0.00035 -0.00393
V4 0.00267 -0.00069 0.01802
Fe1 0.00265 -0.00177 0.00501
Fe2 -0.00316 -0.00229 -0.00328
Fe3 -0.00084 -0.00148 0.00188
Fe4 -0.00211 -0.00061 -0.00508
Fe5 -0.00312 -0.00064 0.00030
Fe6 -0.00308 -0.00108 0.00341
Fe7 -0.00171 -0.00431 -0.01337
Fe8 0.00155 0.00106 -0.00025
Fe9 -0.02950 0.00430 -0.00725
Fe10 -0.02578 0.00261 0.00177
Te1 0.00073 0.00406 -0.00090
Te2 -0.00085 0.00512 0.00084
Te3 -0.00050 -0.00515 0.00037
Te4 -0.00001 -0.00491 -0.00143

S16 moved by -0.00001 0.01500 0.00001
S1 -0.00142 -0.00457 0.00498
S2 0.00197 -0.00534 -0.00698
S3 -0.00371 0.00063 -0.00033
S4 0.00329 -0.00244 0.00454
S5 -0.00433 -0.00253 0.00071
S6 -0.00283 0.00058 0.00840
S7 -0.00671 0.01144 0.00883
S8 -0.00260 0.03707 -0.00542
S9 0.00184 0.00080 0.00268
S10 -0.00158 0.00103 -0.00242
S11 0.00265 0.00327 -0.00011
S12 0.00392 0.00695 0.00867
S13 0.00587 -0.00463 -0.00073
S14 -0.00421 0.00714 -0.00825
S15 0.00598 0.00687 -0.00745
S16 0.01312 -0.11365 -0.00151
V1 0.00022 0.00413 0.00296
V2 0.00153 0.00654 -0.00365
V3 0.00054 0.00038 -0.00406
V4 0.00271 -0.00065 0.01877
Fe1 0.00262 -0.00146 0.00511
Fe2 -0.00309 -0.00496 -0.00220
Fe3 -0.00100 0.00074 0.00139
Fe4 -0.00086 0.01129 0.00723
Fe5 -0.00194 0.01342 -0.01159
Fe6 -0.00305 -0.00142 0.00368
Fe7 -0.00249 -0.00105 -0.01608
Fe8 0.00073 -0.00215 0.00039
Fe9 -0.00527 0.01863 -0.02132
Fe10 -0.00127 0.01481 0.01493
Te1 0.00073 0.00406 -0.00090
Te2 -0.00085 0.00514 0.00083
Te3 -0.00050 -0.00517 0.00034
Te4 -0.00001 -0.00491 -0.00143

S16 moved by 0.00001 -0.01500 -0.00001
S1 -0.00142 -0.00458 0.00495
S2 0.00201 -0.00517 -0.00677
S3 -0.00371 0.00089 -0.00029
S4 0.00344 -0.00484 0.00297
S5 -0.00412 -0.00398 -0.00081
S6 0.00022 0.00233 -0.01236
S7 -0.00753 0.00010 -0.00880
S8 -0.00784 -0.04243 -0.00297
S9 0.00185 0.00083 0.00265
S10 -0.00142 0.00086 -0.00254
S11 0.00263 0.00306 -0.00003
S12 0.00408 0.00869 0.00836
S13 0.00611 -0.00357 0.00037
S14 -0.00473 -0.00087 0.01212
S15 0.00717 0.00487 0.01113
S16 -0.00146 0.10381 -0.00231
V1 0.00021 0.00418 0.00301
V2 0.00126 0.00656 -0.00306
V3 0.00055 0.00032 -0.00388
V4 0.00268 -0.00080 0.01751
Fe1 0.00265 -0.00182 0.00490
Fe2 -0.00200 -0.00084 -0.00404
Fe3 -0.00023 -0.00347 0.00320
Fe4 0.00367 -0.01334 -0.01435
Fe5 0.00165 -0.01369 0.00930
Fe6 -0.00305 -0.00092 0.00349
Fe7 -0.00141 -0.00657 -0.01271
Fe8 0.00056 0.00406 -0.00087
Fe9 -0.00268 -0.01517 0.01075
Fe10 0.00150 -0.01759 -0.01778
Te1 0.00074 0.00406 -0.00090
Te2 -0.00085 0.00513 0.00083
Te3 -0.00050 -0.00516 0.00036
Te4 -0.00001 -0.00492 -0.00142

S16 moved by -0.00009 -0.00107 0.01496
S1 -0.00147 -0.00521 0.00512
S2 0.00196 -0.00470 -0.00664
S3 -0.00369 0.00009 0.00444
S4 0.00341 -0.00282 0.00925
S5 -0.00388 -0.00414 0.00505
S6 -0.00141 0.00953 0.01463
S7 -0.00561 0.01430 0.00654
S8 -0.00496 -0.00591 -0.02119
S9 0.00197 0.00275 0.00206
S10 -0.00142 -0.00085 -0.00314
S11 0.00289 0.00330 0.00382
S12 0.00408 0.00748 0.01119
S13 0.00616 -0.00322 0.00497
S14 -0.00614 -0.00543 0.01063
S15 0.00645 -0.00410 0.01819
S16 0.00703 0.00432 -0.10687
V1 0.00006 0.00443 0.00264
V2 0.00123 0.00596 -0.00386
V3 0.00062 -0.00031 -0.00690
V4 0.00277 0.00022 0.01516
Fe1 0.00333 -0.00260 -0.00047
Fe2 -0.00199 -0.00397 -0.00790
Fe3 -0.00124 -0.00171 -0.00303
Fe4 0.00107 0.00334 0.00914
Fe5 0.00010 -0.00596 0.01288
Fe6 -0.00387 -0.00106 -0.00124
Fe7 -0.00295 -0.00214 -0.01953
Fe8 0.00154 0.00185 -0.00569
Fe9 0.00081 -0.01232 0.02445
Fe10 -0.00618 0.00976 0.02636
Te1 0.00072 0.00427 -0.00072
Te2 -0.00086 0.00488 0.00103
Te3 -0.00050 -0.00478 0.00073
Te4 -0.00004 -0.00525 -0.00110

S16 moved by 0.00009 0.00107 -0.01496
S1 -0.00137 -0.00395 0.00481
S2 0.00202 -0.00581 -0.00711
S3 -0.00373 0.00143 -0.00505
S4 0.00334 -0.00450 -0.00177
S5 -0.00454 -0.00239 -0.00518
S6 -0.00096 -0.00650 -0.01853
S7 -0.00832 -0.00301 -0.00671
S8 -0.00604 0.00061 0.01285
S9 0.00172 -0.00112 0.00327
S10 -0.00158 0.00274 -0.00183
S11 0.00240 0.00303 -0.00396
S12 0.00393 0.00821 0.00580
S13 0.00581 -0.00497 -0.00528
S14 -0.00259 0.01150 -0.00647
S15 0.00677 0.01593 -0.01471
S16 0.00356 -0.01208 0.10294
V1 0.00037 0.00389 0.00334
V2 0.00155 0.00713 -0.00285
V3 0.00048 0.00102 -0.00105
V4 0.00263 -0.00166 0.02108
Fe1 0.00193 -0.00069 0.01048
Fe2 -0.00309 -0.00169 0.00159
Fe3 -0.00002 -0.00115 0.00767
Fe4 0.00183 -0.00583 -0.01664
Fe5 -0.00030 0.00537 -0.01498
Fe6 -0.00223 -0.00126 0.00841
Fe7 -0.00092 -0.00562 -0.00911
Fe8 -0.00025 0.00018 0.00521
Fe9 -0.00853 0.01513 -0.03476
Fe10 0.00670 -0.01302 -0.02924
Te1 0.00075 0.00386 -0.00108
Te2 -0.00084 0.00538 0.00064
Te3 -0.00050 -0.00556 -0.00003
Te4 0.00001 -0.00458 -0.00175

V1 moved by 0.01500 0.00000 -0.00004
S1 0.01563 -0.00428 0.00515
S2 0.00200 -0.00527 -0.00685
S3 0.03021 -0.00035 0.00369
S4 0.00335 -0.00370 0.00355
S5 -0.00537 -0.00359 -0.00037
S6 -0.00119 0.00154 -0.00225
S7 -0.00707 0.00581 -0.00007
S8 -0.00547 -0.00273 -0.00435
S9 0.07290 0.00098 0.00207
S10 -0.00150 0.00105 -0.00235
S11 0.01088 0.00268 -0.00076
S12 0.00399 0.00783 0.00837
S13 0.00738 -0.00414 -0.00102
S14 -0.00442 0.00321 0.00178
S15 0.00666 0.00580 0.00165
S16 0.00582 -0.00424 -0.00221
V1 -0.11957 0.00621 0.00003
V2 0.00142 0.00656 -0.00334
V3 -0.00399 0.00063 -0.00280
V4 0.00269 -0.00074 0.01823
Fe1 -0.00062 -0.00197 0.00510
Fe2 -0.00255 -0.00291 -0.00293
Fe3 -0.00066 -0.00157 0.00248
Fe4 0.00142 -0.00147 -0.00375
Fe5 -0.00008 -0.00062 -0.00058
Fe6 -0.00610 -0.00164 0.00375
Fe7 -0.00191 -0.00384 -0.01415
Fe8 0.00070 0.00115 -0.00024
Fe9 -0.00397 0.00177 -0.00533
Fe10 0.00004 -0.00128 -0.00094
Te1 0.00098 0.00390 -0.00100
Te2 -0.00092 0.00502 0.00084
Te3 -0.00052 -0.00507 0.00040
Te4 -0.00016 -0.00469 -0.00180

V1 moved by -0.01500 0.00000 0.00004
S1 -0.01848 -0.00442 0.00499
S2 0.00198 -0.00525 -0.00685
S3 -0.03767 0.00109 -0.00259
S4 0.00338 -0.00365 0.00379
S5 -0.00306 -0.00294 0.00011
S6 -0.00119 0.00153 -0.00199
S7 -0.00711 0.00570 0.00001
S8 -0.00547 -0.00270 -0.00409
S9 -0.06926 0.00300 0.00088
S10 -0.00150 0.00092 -0.00248
S11 -0.00559 0.00360 0.00046
S12 0.00400 0.00783 0.00856
S13 0.00467 -0.00406 0.00047
S14 -0.00443 0.00319 0.00203
S15 0.00658 0.00599 0.00188
S16 0.00579 -0.00424 -0.00189
V1 0.11998 0.00031 0.00658
V2 0.00137 0.00655 -0.00335
V3 0.00510 0.00003 -0.00506
V4 0.00270 -0.00072 0.01808
Fe1 0.00583 -0.00129 0.00518
Fe2 -0.00253 -0.00286 -0.00321
Fe3 -0.00055 -0.00119 0.00224
Fe4 0.00145 -0.00147 -0.00400
Fe5 -0.00011 -0.00066 -0.00082
Fe6 0.00005 -0.00084 0.00363
Fe7 -0.00195 -0.00385 -0.01441
Fe8 0.00055 0.00079 -0.00006
Fe9 -0.00401 0.00179 -0.00557
Fe10 0.00009 -0.00127 -0.00126
Te1 0.00050 0.00395 -0.00106
Te2 -0.00078 0.00518 0.00084
Te3 -0.00048 -0.00522 0.00031
Te4 0.00015 -0.00482 -0.00135

V1 moved by -0.00001 0.01500 0.00001
S1 -0.00223 0.04143 0.03383
S2 0.00200 -0.00520 -0.00682
S3 -0.00558 0.03163 -0.01505
S4 0.00337 -0.00373 0.00392
S5 -0.00463 -0.00660 0.00030
S6 -0.00118 0.00152 -0.00179
S7 -0.00711 0.00594 -0.00004
S8 -0.00545 -0.00269 -0.00392
S9 0.00105 0.05302 -0.03721
S10 -0.00150 0.00082 -0.00253
S11 0.00225 0.01610 0.00842
S12 0.00401 0.00783 0.00876
S13 0.00564 -0.00165 0.00041
S14 -0.00442 0.00315 0.00225
S15 0.00664 0.00575 0.00240
S16 0.00581 -0.00426 -0.00168
V1 0.00331 -0.16815 0.02901
V2 0.00138 0.00663 -0.00303
V3 0.00032 0.03530 -0.01445
V4 0.00269 -0.00066 0.01793
Fe1 0.00395 -0.01012 0.00237
Fe2 -0.00250 -0.00283 -0.00350
Fe3 -0.00059 -0.00095 0.00202
Fe4 0.00147 -0.00145 -0.00420
Fe5 -0.00015 -0.00080 -0.00111
Fe6 -0.00308 0.00344 0.00748
Fe7 -0.00199 -0.00381 -0.01462
Fe8 0.00079 0.00053 -0.00037
Fe9 -0.00404 0.00180 -0.00580
Fe10 0.00010 -0.00117 -0.00138
Te1 0.00087 0.00140 -0.00136
Te2 -0.00089 0.00560 0.00109
Te3 -0.00058 -0.00578 0.00057
Te4 0.00026 -0.00203 -0.00190

V1 moved by 0.00001 -0.01500 -0.00001
S1 -0.00065 -0.05362 -0.02609
S2 0.00198 -0.00530 -0.00694
S3 -0.00185 -0.03037 0.01517
S4 0.00337 -0.00357 0.00363
S5 -0.00379 0.00010 -0.00037
S6 -0.00120 0.00154 -0.00225
S7 -0.00708 0.00558 0.00015
S8 -0.00548 -0.00274 -0.00435
S9 0.00260 -0.05106 0.04133
S10 -0.00149 0.00104 -0.00248
S11 0.00309 -0.00870 -0.00732
S12 0.00399 0.00784 0.00829
S13 0.00634 -0.00655 -0.00083
S14 -0.00443 0.00322 0.00174
S15 0.00659 0.00603 0.00133
S16 0.00579 -0.00422 -0.00222
V1 -0.00289 0.17847 -0.02127
V2 0.00139 0.00647 -0.00362
V3 0.00081 -0.03480 0.00648
V4 0.00270 -0.00077 0.01831
Fe1 0.00137 0.00682 0.00758
Fe2 -0.00255 -0.00289 -0.00287
Fe3 -0.00064 -0.00183 0.00254
Fe4 0.00141 -0.00148 -0.00373
Fe5 -0.00007 -0.00050 -0.00047
Fe6 -0.00308 -0.00566 -0.00055
Fe7 -0.00191 -0.00390 -0.01413
Fe8 0.00050 0.00144 -0.00017
Fe9 -0.00397 0.00177 -0.00529
Fe10 0.00005 -0.00138 -0.00100
Te1 0.00060 0.00673 -0.00040
Te2 -0.00081 0.00467 0.00056
Te3 -0.00043 -0.00455 0.00011
Te4 -0.00028 -0.00782 -0.00085

V1 moved by -0.00009 -0.00107 0.01496
S1 -0.00192 0.01586 0.03414
S2 0.00195 -0.00550 -0.00737
S3 -0.00071 -0.01872 0.03830
S4 0.00343 -0.00315 0.00387
S5 -0.00423 -0.00215 -0.00221
S6 -0.00120 0.00155 -0.00242
S7 -0.00706 0.00557 -0.00050
S8 -0.00547 -0.00271 -0.00455
S9 0.00244 -0.03233 0.06809
S10 -0.00148 0.00140 -0.00321
S11 0.00297 0.01234 0.01568
S12 0.00397 0.00791 0.00787
S13 0.00516 -0.00458 0.00065
S14 -0.00448 0.00319 0.00152
S15 0.00661 0.00610 0.00139
S16 0.00580 -0.00426 -0.00240
V1 -0.00300 0.04171 -0.14487
V2 0.00141 0.00627 -0.00430
V3 0.00124 -0.01162 -0.03497
V4 0.00271 -0.00105 0.01876
Fe1 0.00263 0.00071 0.02503
Fe2 -0.00257 -0.00275 -0.00264
Fe3 -0.00052 -0.00083 0.00226
Fe4 0.00138 -0.00146 -0.00351
Fe5 -0.00004 -0.00059 -0.00034
Fe6 -0.00301 -0.00716 0.00765
Fe7 -0.00189 -0.00409 -0.01397
Fe8 0.00054 0.00041 0.00059
Fe9 -0.00394 0.00174 -0.00507
Fe10 0.00000 -0.00128 -0.00075
Te1 0.00074 0.00711 0.00444
Te2 -0.00082 0.00597 0.00035
Te3 -0.00048 -0.00590 0.00138
Te4 -0.00017 -0.00769 0.00111

V1 moved by 0.00009 0.00107 -0.01496
S1 -0.00093 -0.02492 -0.02394
S2 0.00202 -0.00496 -0.00643
S3 -0.00673 0.01884 -0.03756
S4 0.00328 -0.00432 0.00335
S5 -0.00423 -0.00439 0.00205
S6 -0.00119 0.00153 -0.00183
S7 -0.00712 0.00596 0.00042
S8 -0.00546 -0.00272 -0.00390
S9 0.00133 0.03469 -0.06147
S10 -0.00154 0.00041 -0.00179
S11 0.00230 -0.00564 -0.01606
S12 0.00402 0.00773 0.00909
S13 0.00687 -0.00363 -0.00123
S14 -0.00436 0.00323 0.00228
S15 0.00664 0.00569 0.00211
S16 0.00581 -0.00422 -0.00171
V1 0.00335 -0.03341 0.14681
V2 0.00137 0.00699 -0.00190
V3 -0.00014 0.01254 0.02737
V4 0.00269 -0.00031 0.01758
Fe1 0.00256 -0.00401 -0.01387
Fe2 -0.00251 -0.00304 -0.00354
Fe3 -0.00070 -0.00194 0.00245
Fe4 0.00149 -0.00148 -0.00422
Fe5 -0.00015 -0.00068 -0.00106
Fe6 -0.00302 0.00494 -0.00013
Fe7 -0.00197 -0.00356 -0.01458
Fe8 0.00072 0.00153 -0.00085
Fe9 -0.00404 0.00182 -0.00582
Fe10 0.00012 -0.00127 -0.00144
Te1 0.00073 0.00058 -0.00671
Te2 -0.00087 0.00410 0.00141
Te3 -0.00050 -0.00435 -0.00081
Te4 0.00014 -0.00169 -0.00409

V2 moved by 0.01500 0.00000 -0.00004
S1 -0.00140 -0.00458 0.00493
S2 0.01896 -0.00516 -0.00691
S3 -0.00372 0.00076 -0.00037
S4 0.03799 -0.00308 0.00643
S5 -0.00422 -0.00325 -0.00013
S6 -0.00201 0.00172 -0.00197
S7 -0.00708 0.00577 -0.00005
S8 -0.00543 -0.00280 -0.00429
S9 0.00185 0.00080 0.00264
S10 0.07003 0.00334 -0.00044
S11 0.00264 0.00316 -0.00013
S12 0.01222 0.00830 0.00790
S13 0.00599 -0.00410 -0.00025
S14 -0.00338 0.00326 0.00140
S15 0.00661 0.00589 0.00177
S16 0.00579 -0.00410 -0.00205
V1 0.00024 0.00416 0.00301
V2 -0.11969 0.00215 -0.00752
V3 0.00054 0.00036 -0.00391
V4 -0.00171 -0.00075 0.01932
Fe1 0.00262 -0.00164 0.00508
Fe2 -0.00534 -0.00256 -0.00339
Fe3 -0.00061 -0.00138 0.00237
Fe4 0.00148 -0.00124 -0.00397
Fe5 -0.00009 -0.00064 -0.00070
Fe6 -0.00304 -0.00116 0.00366
Fe7 -0.00527 -0.00356 -0.01464
Fe8 0.00063 0.00097 -0.00015
Fe9 -0.00404 0.00155 -0.00548
Fe10 0.00007 -0.00127 -0.00110
Te1 0.00066 0.00409 -0.00088
Te2 -0.00060 0.00501 0.00089
Te3 -0.00066 -0.00506 0.00034
Te4 -0.00005 -0.00494 -0.00142

V2 moved by -0.01500 0.00000 0.00004
S1 -0.00144 -0.00459 0.00496
S2 -0.01497 -0.00491 -0.00707
S3 -0.00370 0.00071 -0.00009
S4 -0.03120 -0.00498 -0.00063
S5 -0.00423 -0.00325 0.00016
S6 -0.00033 0.00125 -0.00192
S7 -0.00710 0.00574 0.00026
S8 -0.00550 -0.00263 -0.00387
S9 0.00185 0.00092 0.00255
S10 -0.07298 0.00092 -0.00216
S11 0.00265 0.00316 0.00008
S12 -0.00425 0.00734 0.00926
S13 0.00599 -0.00410 0.00004
S14 -0.00552 0.00305 0.00270
S15 0.00662 0.00591 0.00206
S16 0.00581 -0.00437 -0.00175
V1 0.00019 0.00417 0.00295
V2 0.12249 0.00910 0.00019
V3 0.00056 0.00034 -0.00409
V4 0.00710 -0.00070 0.01693
Fe1 0.00266 -0.00169 0.00476
Fe2 0.00032 -0.00314 -0.00317
Fe3 -0.00065 -0.00135 0.00209
Fe4 0.00140 -0.00165 -0.00407
Fe5 -0.00014 -0.00066 -0.00099
Fe6 -0.00308 -0.00115 0.00338
Fe7 0.00129 -0.00427 -0.01435
Fe8 0.00067 0.00098 -0.00045
Fe9 -0.00398 0.00201 -0.00571
Fe10 0.00010 -0.00128 -0.00139
Te1 0.00081 0.00396 -0.00095
Te2 -0.00110 0.00496 0.00105
Te3 -0.00034 -0.00494 0.00069
Te4 0.00002 -0.00484 -0.00146

V2 moved by -0.00001 0.01500 0.00001
S1 -0.00142 -0.00449 0.00494
S2 0.00259 0.04090 -0.03534
S3 -0.00371 0.00070 -0.00056
S4 0.00515 0.02709 0.01757
S5 -0.00423 -0.00326 -0.00038
S6 -0.00225 -0.00099 -0.00325
S7 -0.00709 0.00571 -0.00033
S8 -0.00547 -0.00264 -0.00421
S9 0.00185 0.00063 0.00281
S10 -0.00057 0.05282 0.03767
S11 0.00262 0.00317 -0.00040
S12 0.00468 0.02009 -0.00049
S13 0.00601 -0.00412 -0.00053
S14 -0.00410 0.00645 0.00217
S15 0.00662 0.00593 0.00146
S16 0.00584 -0.00427 -0.00259
V1 0.00022 0.00424 0.00261
V2 -0.00208 -0.16513 -0.02935
V3 0.00054 0.00040 -0.00372
V4 0.00302 0.03337 0.02682
Fe1 0.00259 -0.00158 0.00548
Fe2 -0.00380 -0.01135 -0.00022
Fe3 -0.00057 -0.00141 0.00265
Fe4 0.00155 -0.00242 -0.00356
Fe5 -0.00005 -0.00073 -0.00046
Fe6 -0.00299 -0.00113 0.00394
Fe7 -0.00091 0.00040 -0.01625
Fe8 0.00059 0.00096 0.00014
Fe9 -0.00393 0.00263 -0.00508
Fe10 0.00001 -0.00118 -0.00073
Te1 0.00075 0.00456 -0.00118
Te2 -0.00090 0.00256 0.00121
Te3 -0.00060 -0.00236 0.00083
Te4 0.00000 -0.00555 -0.00167

V2 moved by 0.00001 -0.01500 -0.00001
S1 -0.00142 -0.00465 0.00501
S2 0.00141 -0.05447 0.02378
S3 -0.00371 0.00082 -0.00010
S4 0.00159 -0.03468 -0.01085
S5 -0.00422 -0.00325 0.00023
S6 -0.00025 0.00414 -0.00102
S7 -0.00710 0.00579 0.00034
S8 -0.00549 -0.00275 -0.00413
S9 0.00184 0.00096 0.00257
S10 -0.00238 -0.05061 -0.04139
S11 0.00267 0.00316 0.00021
S12 0.00334 -0.00335 0.01625
S13 0.00598 -0.00408 0.00013
S14 -0.00475 0.00004 0.00190
S15 0.00661 0.00587 0.00217
S16 0.00576 -0.00425 -0.00142
V1 0.00021 0.00408 0.00331
V2 0.00487 0.18033 0.02092
V3 0.00055 0.00031 -0.00421
V4 0.00235 -0.03510 0.00939
Fe1 0.00267 -0.00169 0.00461
Fe2 -0.00131 0.00561 -0.00602
Fe3 -0.00066 -0.00134 0.00200
Fe4 0.00134 -0.00062 -0.00424
Fe5 -0.00015 -0.00056 -0.00102
Fe6 -0.00310 -0.00121 0.00329
Fe7 -0.00287 -0.00812 -0.01208
Fe8 0.00069 0.00097 -0.00054
Fe9 -0.00408 0.00101 -0.00593
Fe10 0.00012 -0.00137 -0.00156
Te1 0.00072 0.00357 -0.00061
Te2 -0.00081 0.00772 0.00039
Te3 -0.00041 -0.00800 -0.00023
Te4 -0.00003 -0.00428 -0.00115

V2 moved by -0.00009 -0.00107 0.01496
S1 -0.00148 -0.00425 0.00455
S2 0.00158 -0.03332 0.02663
S3 -0.00368 0.00016 0.00004
S4 0.00671 0.01056 0.03913
S5 -0.00426 -0.00327 -0.00022
S6 -0.00102 0.00073 -0.00431
S7 -0.00711 0.00572 -0.00023
S8 -0.00559 -0.00250 -0.00427
S9 0.00194 0.00032 0.00211
S10 -0.00099 0.02774 0.05700
S11 0.00263 0.00310 -0.00063
S12 0.00451 -0.00241 0.02512
S13 0.00596 -0.00409 -0.00045
S14 -0.00493 0.00353 0.00311
S15 0.00661 0.00593 0.00160
S16 0.00574 -0.00453 -0.00242
V1 0.00021 0.00451 0.00160
V2 -0.00186 -0.00589 -0.14525
V3 0.00054 0.00067 -0.00347
V4 0.00316 0.00619 -0.01433
Fe1 0.00262 -0.00176 0.00539
Fe2 -0.00277 -0.00385 0.01518
Fe3 -0.00058 -0.00140 0.00257
Fe4 0.00131 -0.00223 -0.00342
Fe5 -0.00007 -0.00069 -0.00055
Fe6 -0.00300 -0.00089 0.00382
Fe7 -0.00226 0.00087 -0.00956
Fe8 0.00061 0.00097 0.00002
Fe9 -0.00393 0.00260 -0.00565
Fe10 0.00003 -0.00118 -0.00088
Te1 0.00073 0.00298 -0.00152
Te2 -0.00082 0.00208 0.00658
Te3 -0.00050 -0.00243 0.00303
Te4 -0.00007 -0.00397 -0.00034

V2 moved by 0.00009 0.00107 -0.01496
S1 -0.00136 -0.00485 0.00544
S2 0.00243 0.02204 -0.04012
S3 -0.00374 0.00124 -0.00049
S4 0.00003 -0.01894 -0.03246
S5 -0.00420 -0.00323 0.00018
S6 -0.00127 0.00224 0.00032
S7 -0.00708 0.00579 0.00035
S8 -0.00533 -0.00295 -0.00398
S9 0.00178 0.00121 0.00332
S10 -0.00209 -0.02529 -0.06305
S11 0.00267 0.00320 0.00048
S12 0.00346 0.01885 -0.00820
S13 0.00602 -0.00411 0.00016
S14 -0.00393 0.00275 0.00089
S15 0.00662 0.00587 0.00215
S16 0.00587 -0.00393 -0.00148
V1 0.00021 0.00393 0.00393
V2 0.00470 0.01932 0.14154
V3 0.00054 0.00009 -0.00453
V4 0.00222 -0.00735 0.05042
Fe1 0.00265 -0.00155 0.00461
Fe2 -0.00222 -0.00195 -0.02243
Fe3 -0.00067 -0.00134 0.00196
Fe4 0.00156 -0.00064 -0.00454
Fe5 -0.00015 -0.00060 -0.00105
Fe6 -0.00311 -0.00139 0.00331
Fe7 -0.00172 -0.00843 -0.01956
Fe8 0.00068 0.00097 -0.00053
Fe9 -0.00408 0.00093 -0.00545
Fe10 0.00012 -0.00137 -0.00153
Te1 0.00073 0.00498 -0.00039
Te2 -0.00088 0.00785 -0.00456
Te3 -0.00048 -0.00756 -0.00225
Te4 0.00003 -0.00578 -0.00243

V3 moved by 0.01500 0.00000 -0.00004
S1 0.08243 -0.00309 0.00221
S2 0.00199 -0.00525 -0.00689
S3 0.00504 0.00052 -0.00054
S4 0.00338 -0.00363 0.00383
S5 -0.00386 -0.00285 0.00006
S6 -0.00119 0.00152 -0.00197
S7 -0.00708 0.00576 0.00007
S8 -0.00546 -0.00271 -0.00411
S9 0.01658 0.00138 0.00277
S10 -0.00149 0.00092 -0.00251
S11 0.02086 0.00280 -0.00115
S12 0.00400 0.00784 0.00855
S13 0.00471 -0.00383 0.00001
S14 -0.00443 0.00318 0.00204
S15 0.00657 0.00588 0.00198
S16 0.00579 -0.00424 -0.00190
V1 -0.00435 0.00390 0.00371
V2 0.00138 0.00654 -0.00335
V3 -0.11405 -0.00178 0.00074
V4 0.00270 -0.00071 0.01811
Fe1 -0.00086 -0.00120 0.00449
Fe2 -0.00252 -0.00285 -0.00323
Fe3 -0.00050 -0.00139 0.00234
Fe4 0.00145 -0.00146 -0.00401
Fe5 -0.00011 -0.00068 -0.00082
Fe6 -0.00503 -0.00116 0.00228
Fe7 -0.00196 -0.00386 -0.01442
Fe8 0.00059 0.00088 -0.00033
Fe9 -0.00401 0.00179 -0.00559
Fe10 0.00008 -0.00126 -0.00124
Te1 0.00115 0.00398 -0.00068
Te2 -0.00102 0.00515 0.00073
Te3 -0.00051 -0.00518 0.00040
Te4 -0.00026 -0.00488 -0.00158

V3 moved by -0.01500 0.00000 0.00004
S1 -0.08513 -0.00330 0.00468
S2 0.00199 -0.00526 -0.00685
S3 -0.01251 0.00100 -0.00016
S4 0.00336 -0.00368 0.00366
S5 -0.00460 -0.00367 -0.00010
S6 -0.00119 0.00154 -0.00212
S7 -0.00710 0.00577 -0.00001
S8 -0.00547 -0.00272 -0.00420
S9 -0.01290 0.00014 0.00245
S10 -0.00150 0.00097 -0.00245
S11 -0.01553 0.00292 0.00206
S12 0.00400 0.00783 0.00846
S13 0.00728 -0.00434 -0.00041
S14 -0.00442 0.00321 0.00191
S15 0.00667 0.00591 0.00167
S16 0.00581 -0.00423 -0.00206
V1 0.00472 0.00434 0.00223
V2 0.00140 0.00655 -0.00334
V3 0.11495 0.00049 -0.00665
V4 0.00269 -0.00073 0.01815
Fe1 0.00613 -0.00220 0.00558
Fe2 -0.00254 -0.00288 -0.00307
Fe3 -0.00073 -0.00137 0.00227
Fe4 0.00143 -0.00147 -0.00386
Fe5 -0.00010 -0.00061 -0.00071
Fe6 -0.00096 -0.00108 0.00495
Fe7 -0.00193 -0.00386 -0.01426
Fe8 0.00070 0.00107 -0.00010
Fe9 -0.00399 0.00178 -0.00544
Fe10 0.00006 -0.00129 -0.00110
Te1 0.00031 0.00430 -0.00110
Te2 -0.00067 0.00506 0.00090
Te3 -0.00048 -0.00512 0.00027
Te4 0.00022 -0.00506 -0.00122

V3 moved by -0.00001 0.01500 0.00001
S1 -0.00104 0.05611 -0.03876
S2 0.00199 -0.00530 -0.00701
S3 -0.00320 0.00514 0.00193
S4 0.00338 -0.00371 0.00317
S5 -0.00362 -0.00069 -0.00043
S6 -0.00117 0.00155 -0.00265
S7 -0.00702 0.00552 -0.00029
S8 -0.00549 -0.00274 -0.00473
S9 0.00209 0.05943 0.03879
S10 -0.00149 0.00108 -0.00262
S11 0.00375 0.03173 -0.01115
S12 0.00397 0.00787 0.00807
S13 0.00590 -0.00807 -0.00094
S14 -0.00444 0.00324 0.00133
S15 0.00654 0.00606 0.00083
S16 0.00579 -0.00421 -0.00260
V1 0.00046 0.03921 -0.00654
V2 0.00140 0.00659 -0.00306
V3 -0.00038 -0.17849 0.02088
V4 0.00269 -0.00075 0.01856
Fe1 0.00174 0.00157 0.00987
Fe2 -0.00260 -0.00298 -0.00250
Fe3 -0.00054 -0.00162 0.00292
Fe4 0.00136 -0.00149 -0.00332
Fe5 0.00001 -0.00044 -0.00009
Fe6 -0.00368 -0.01206 0.00002
Fe7 -0.00187 -0.00381 -0.01385
Fe8 0.00039 0.00149 0.00031
Fe9 -0.00392 0.00174 -0.00488
Fe10 -0.00002 -0.00137 -0.00065
Te1 0.00047 0.00841 0.00031
Te2 -0.00078 0.00408 -0.00012
Te3 -0.00046 -0.00432 -0.00053
Te4 -0.00023 -0.00875 -0.00025

V3 moved by 0.00001 -0.01500 -0.00001
S1 -0.00192 -0.06484 0.04692
S2 0.00198 -0.00520 -0.00674
S3 -0.00417 -0.00296 -0.00170
S4 0.00337 -0.00357 0.00442
S5 -0.00477 -0.00570 0.00022
S6 -0.00120 0.00150 -0.00136
S7 -0.00717 0.00597 0.00043
S8 -0.00544 -0.00268 -0.00351
S9 0.00163 -0.06112 -0.03572
S10 -0.00150 0.00079 -0.00235
S11 0.00160 -0.02591 0.01221
S12 0.00403 0.00780 0.00901
S13 0.00599 -0.00013 0.00071
S14 -0.00441 0.00313 0.00270
S15 0.00668 0.00575 0.00295
S16 0.00580 -0.00428 -0.00127
V1 -0.00007 -0.03088 0.01267
V2 0.00138 0.00650 -0.00365
V3 0.00159 0.18192 -0.02634
V4 0.00270 -0.00069 0.01766
Fe1 0.00354 -0.00455 0.00012
Fe2 -0.00245 -0.00274 -0.00391
Fe3 -0.00069 -0.00112 0.00160
Fe4 0.00153 -0.00143 -0.00465
Fe5 -0.00023 -0.00086 -0.00152
Fe6 -0.00250 0.00931 0.00659
Fe7 -0.00203 -0.00390 -0.01494
Fe8 0.00089 0.00044 -0.00089
Fe9 -0.00409 0.00183 -0.00624
Fe10 0.00018 -0.00118 -0.00177
Te1 0.00102 -0.00046 -0.00203
Te2 -0.00093 0.00623 0.00175
Te3 -0.00054 -0.00605 0.00127
Te4 0.00021 -0.00092 -0.00265

V3 moved by -0.00009 -0.00107 0.01496
S1 -0.00098 -0.04357 0.07400
S2 0.00200 -0.00557 -0.00731
S3 -0.00393 0.00875 0.01773
S4 0.00335 -0.00389 0.00108
S5 -0.00275 -0.00336 -0.00461
S6 -0.00122 0.00169 -0.00491
S7 -0.00729 0.00574 -0.00310
S8 -0.00547 -0.00272 -0.00736
S9 0.00160 0.02413 0.03603
S10 -0.00155 0.00182 -0.00301
S11 -0.00116 -0.01348 0.03594
S12 0.00388 0.00795 0.00621
S13 0.00493 -0.00140 -0.00527
S14 -0.00446 0.00340 -0.00105
S15 0.00610 0.00556 -0.00010
S16 0.00575 -0.00432 -0.00486
V1 0.00127 -0.00872 -0.02824
V2 0.00148 0.00679 -0.00280
V3 0.00474 0.03673 -0.14166
V4 0.00268 -0.00114 0.02003
Fe1 0.00230 -0.00811 0.00401
Fe2 -0.00286 -0.00339 0.00012
Fe3 0.00015 -0.00208 0.00570
Fe4 0.00105 -0.00167 -0.00104
Fe5 0.00035 -0.00092 0.00226
Fe6 -0.00405 0.00475 0.01816
Fe7 -0.00151 -0.00382 -0.01169
Fe8 0.00012 0.00091 0.00067
Fe9 -0.00356 0.00166 -0.00261
Fe10 -0.00034 -0.00072 0.00185
Te1 0.00076 0.00420 0.00129
Te2 -0.00083 0.00617 0.00094
Te3 -0.00051 -0.00627 0.00035
Te4 -0.00004 -0.00510 0.00326

V3 moved by 0.00009 0.00107 -0.01496
S1 -0.00191 0.03614 -0.06500
S2 0.00198 -0.00494 -0.00645
S3 -0.00347 -0.00738 -0.01807
S4 0.00339 -0.00342 0.00642
S5 -0.00511 -0.00301 0.00509
S6 -0.00115 0.00137 0.00081
S7 -0.00685 0.00591 0.00318
S8 -0.00546 -0.00271 -0.00093
S9 0.00201 -0.02343 -0.03089
S10 -0.00145 0.00007 -0.00199
S11 0.00575 0.01911 -0.03525
S12 0.00412 0.00773 0.01080
S13 0.00701 -0.00638 0.00475
S14 -0.00439 0.00299 0.00499
S15 0.00720 0.00621 0.00361
S16 0.00586 -0.00414 0.00090
V1 -0.00080 0.01715 0.03418
V2 0.00130 0.00631 -0.00387
V3 -0.00338 -0.03645 0.13357
V4 0.00271 -0.00031 0.01624
Fe1 0.00294 0.00477 0.00599
Fe2 -0.00220 -0.00233 -0.00643
Fe3 -0.00138 -0.00090 -0.00103
Fe4 0.00183 -0.00125 -0.00683
Fe5 -0.00056 -0.00034 -0.00383
Fe6 -0.00221 -0.00737 -0.01120
Fe7 -0.00238 -0.00390 -0.01701
Fe8 0.00117 0.00126 -0.00106
Fe9 -0.00444 0.00190 -0.00842
Fe10 0.00047 -0.00189 -0.00419
Te1 0.00071 0.00394 -0.00301
Te2 -0.00087 0.00409 0.00070
Te3 -0.00050 -0.00404 0.00031
Te4 0.00001 -0.00474 -0.00610

V4 moved by 0.01500 0.00000 -0.00004
S1 -0.00142 -0.00458 0.00495
S2 0.08514 -0.00421 -0.00666
S3 -0.00371 0.00074 -0.00023
S4 0.01213 -0.00336 0.00377
S5 -0.00422 -0.00325 0.00001
S6 -0.00071 0.00123 -0.00180
S7 -0.00709 0.00576 0.00010
S8 -0.00551 -0.00276 -0.00409
S9 0.00185 0.00085 0.00263
S10 0.01319 0.00036 -0.00229
S11 0.00265 0.00316 -0.00003
S12 0.02214 0.00768 0.00652
S13 0.00599 -0.00410 -0.00011
S14 -0.00545 0.00297 0.00209
S15 0.00662 0.00590 0.00191
S16 0.00583 -0.00422 -0.00189
V1 0.00021 0.00415 0.00299
V2 -0.00299 0.00681 -0.00278
V3 0.00055 0.00035 -0.00400
V4 -0.11141 -0.00043 0.02086
Fe1 0.00264 -0.00166 0.00493
Fe2 -0.00609 -0.00351 -0.00374
Fe3 -0.00063 -0.00137 0.00223
Fe4 0.00134 -0.00142 -0.00394
Fe5 -0.00011 -0.00065 -0.00083
Fe6 -0.00306 -0.00116 0.00352
Fe7 -0.00399 -0.00381 -0.01589
Fe8 0.00065 0.00097 -0.00029
Fe9 -0.00398 0.00171 -0.00562
Fe10 0.00007 -0.00128 -0.00124
Te1 0.00055 0.00399 -0.00092
Te2 -0.00041 0.00532 0.00094
Te3 -0.00075 -0.00528 0.00029
Te4 -0.00003 -0.00487 -0.00139

V4 moved by -0.01500 0.00000 0.00004
S1 -0.00142 -0.00457 0.00498
S2 -0.08127 -0.00357 -0.00407
S3 -0.00372 0.00077 -0.00037
S4 -0.00535 -0.00393 0.00384
S5 -0.00423 -0.00325 -0.00011
S6 -0.00164 0.00180 -0.00230
S7 -0.00709 0.00575 -0.00003
S8 -0.00542 -0.00266 -0.00421
S9 0.00184 0.00078 0.00269
S10 -0.01616 0.00145 -0.00259
S11 0.00264 0.00317 -0.00012
S12 -0.01420 0.00738 0.00941
S13 0.00600 -0.00410 -0.00023
S14 -0.00341 0.00338 0.00190
S15 0.00662 0.00590 0.00178
S16 0.00577 -0.00426 -0.00205
V1 0.00022 0.00416 0.00297
V2 0.00580 0.00619 -0.00390
V3 0.00055 0.00036 -0.00395
V4 0.11698 -0.00294 0.01343
Fe1 0.00262 -0.00163 0.00508
Fe2 0.00102 -0.00233 -0.00263
Fe3 -0.00061 -0.00138 0.00236
Fe4 0.00153 -0.00150 -0.00396
Fe5 -0.00010 -0.00065 -0.00072
Fe6 -0.00304 -0.00117 0.00365
Fe7 -0.00003 -0.00378 -0.01292
Fe8 0.00063 0.00097 -0.00017
Fe9 -0.00402 0.00186 -0.00544
Fe10 0.00007 -0.00127 -0.00111
Te1 0.00091 0.00408 -0.00085
Te2 -0.00129 0.00509 0.00070
Te3 -0.00025 -0.00517 0.00036
Te4 0.00000 -0.00491 -0.00143

V4 moved by -0.00001 0.01500 0.00001
S1 -0.00142 -0.00461 0.00509
S2 0.00156 0.05503 0.03646
S3 -0.00373 0.00067 0.00031
S4 0.00312 0.00114 0.00289
S5 -0.00422 -0.00325 0.00057
S6 -0.00017 0.00340 -0.00060
S7 -0.00709 0.00582 0.00067
S8 -0.00538 -0.00291 -0.00390
S9 0.00184 0.00094 0.00282
S10 -0.00188 0.05942 -0.03856
S11 0.00267 0.00320 0.00036
S12 0.00228 0.03734 0.02010
S13 0.00601 -0.00408 0.00044
S14 -0.00428 -0.00151 0.00167
S15 0.00661 0.00586 0.00248
S16 0.00578 -0.00417 -0.00106
V1 0.00020 0.00421 0.00262
V2 0.00141 0.04082 0.00581
V3 0.00055 0.00032 -0.00437
V4 0.00389 -0.17815 -0.00438
Fe1 0.00271 -0.00175 0.00435
Fe2 -0.00171 0.00028 -0.00843
Fe3 -0.00072 -0.00133 0.00168
Fe4 0.00141 -0.00026 -0.00469
Fe5 -0.00021 -0.00054 -0.00134
Fe6 -0.00314 -0.00114 0.00305
Fe7 -0.00233 -0.01438 -0.01334
Fe8 0.00073 0.00099 -0.00084
Fe9 -0.00417 0.00063 -0.00624
Fe10 0.00017 -0.00141 -0.00191
Te1 0.00071 0.00300 0.00010
Te2 -0.00075 0.00952 -0.00043
Te3 -0.00042 -0.00902 -0.00089
Te4 -0.00002 -0.00405 -0.00051

V4 moved by 0.00001 -0.01500 -0.00001
S1 -0.00141 -0.00453 0.00484
S2 0.00250 -0.06513 -0.04843
S3 -0.00370 0.00086 -0.00102
S4 0.00359 -0.00783 0.00369
S5 -0.00423 -0.00325 -0.00076
S6 -0.00240 -0.00014 -0.00355
S7 -0.00710 0.00569 -0.00069
S8 -0.00557 -0.00248 -0.00450
S9 0.00185 0.00066 0.00252
S10 -0.00112 -0.06083 0.03588
S11 0.00262 0.00313 -0.00058
S12 0.00582 -0.02212 -0.00424
S13 0.00599 -0.00412 -0.00087
S14 -0.00453 0.00807 0.00222
S15 0.00662 0.00594 0.00110
S16 0.00582 -0.00433 -0.00296
V1 0.00022 0.00410 0.00335
V2 0.00140 -0.02764 -0.01261
V3 0.00054 0.00038 -0.00353
V4 0.00136 0.17932 0.03812
Fe1 0.00254 -0.00152 0.00577
Fe2 -0.00334 -0.00573 0.00216
Fe3 -0.00051 -0.00142 0.00300
Fe4 0.00150 -0.00275 -0.00309
Fe5 0.00002 -0.00075 -0.00011
Fe6 -0.00294 -0.00120 0.00421
Fe7 -0.00142 0.00608 -0.01470
Fe8 0.00054 0.00094 0.00048
Fe9 -0.00383 0.00297 -0.00472
Fe10 -0.00004 -0.00114 -0.00035
Te1 0.00076 0.00518 -0.00187
Te2 -0.00096 0.00058 0.00199
Te3 -0.00058 -0.00116 0.00162
Te4 0.00000 -0.00581 -0.00237

V4 moved by -0.00009 -0.00107 0.01496
S1 -0.00142 -0.00427 0.00446
S2 0.00231 0.02668 0.05632
S3 -0.00367 0.00094 -0.00295
S4 0.00352 -0.01131 0.02415
S5 -0.00424 -0.00327 -0.00296
S6 0.00197 0.00061 -0.00311
S7 -0.00709 0.00588 -0.00293
S8 -0.00518 -0.00345 -0.00786
S9 0.00181 -0.00004 0.00199
S10 -0.00177 -0.03221 0.03532
S11 0.00252 0.00300 -0.00242
S12 0.00044 0.02028 0.04231
S13 0.00596 -0.00415 -0.00319
S14 -0.00539 -0.00135 -0.00454
S15 0.00658 0.00581 -0.00122
S16 0.00590 -0.00360 -0.00498
V1 0.00029 0.00396 0.00358
V2 0.00254 0.01269 -0.03587
V3 0.00053 0.00081 -0.00202
V4 0.00659 -0.00874 -0.11239
Fe1 0.00224 -0.00116 0.00830
Fe2 -0.00296 0.00283 -0.00447
Fe3 -0.00015 -0.00155 0.00526
Fe4 0.00054 0.00097 -0.00154
Fe5 0.00035 -0.00023 0.00233
Fe6 -0.00259 -0.00114 0.00624
Fe7 -0.00520 -0.00605 -0.00617
Fe8 0.00022 0.00080 0.00282
Fe9 -0.00368 -0.00076 -0.00256
Fe10 -0.00039 -0.00122 0.00169
Te1 0.00075 0.00311 -0.00098
Te2 -0.00085 0.00410 0.00340
Te3 -0.00051 -0.00411 0.00563
Te4 -0.00001 -0.00386 -0.00162

V4 moved by 0.00009 0.00107 -0.01496
S1 -0.00142 -0.00488 0.00547
S2 0.00176 -0.03595 -0.06986
S3 -0.00376 0.00057 0.00237
S4 0.00335 0.00412 -0.01637
S5 -0.00421 -0.00323 0.00287
S6 -0.00431 0.00223 -0.00109
S7 -0.00710 0.00564 0.00303
S8 -0.00575 -0.00201 -0.00046
S9 0.00188 0.00167 0.00333
S10 -0.00117 0.03245 -0.03987
S11 0.00277 0.00332 0.00229
S12 0.00826 -0.00432 -0.02525
S13 0.00603 -0.00405 0.00286
S14 -0.00378 0.00759 0.00843
S15 0.00665 0.00599 0.00491
S16 0.00570 -0.00484 0.00099
V1 0.00014 0.00436 0.00237
V2 0.00029 0.00014 0.02896
V3 0.00056 -0.00010 -0.00593
V4 -0.00129 0.00798 0.15054
Fe1 0.00302 -0.00214 0.00169
Fe2 -0.00203 -0.00873 -0.00210
Fe3 -0.00108 -0.00119 -0.00068
Fe4 0.00226 -0.00375 -0.00645
Fe5 -0.00057 -0.00105 -0.00389
Fe6 -0.00351 -0.00119 0.00092
Fe7 0.00078 -0.00156 -0.02440
Fe8 0.00106 0.00113 -0.00329
Fe9 -0.00444 0.00413 -0.00862
Fe10 0.00053 -0.00133 -0.00408
Te1 0.00071 0.00499 -0.00081
Te2 -0.00085 0.00614 -0.00179
Te3 -0.00049 -0.00617 -0.00486
Te4 -0.00001 -0.00594 -0.00121

Fe1 moved by 0.01500 0.00000 -0.00004
S1 -0.00167 -0.00479 0.00510
S2 0.00198 -0.00517 -0.00686
S3 0.02462 -0.00015 -0.00211
S4 0.00338 -0.00357 0.00440
S5 -0.00123 -0.00171 -0.00024
S6 -0.00118 0.00149 -0.00137
S7 -0.00695 0.00548 0.00053
S8 -0.00545 -0.00269 -0.00349
S9 0.00241 0.00086 0.00242
S10 -0.00149 0.00068 -0.00259
S11 0.00609 0.00526 -0.00030
S12 0.00403 0.00781 0.00901
S13 0.03182 -0.00460 -0.00447
S14 -0.00443 0.00312 0.00266
S15 0.00566 0.00578 0.00276
S16 0.00578 -0.00425 -0.00127
V1 -0.00298 0.00541 0.00313
V2 0.00137 0.00650 -0.00337
V3 -0.00296 -0.00057 -0.00442
V4 0.00270 -0.00063 0.01774
Fe1 -0.04678 -0.00328 0.01042
Fe2 -0.00245 -0.00272 -0.00394
Fe3 -0.00266 -0.00114 0.00217
Fe4 0.00152 -0.00143 -0.00462
Fe5 -0.00017 -0.00072 -0.00138
Fe6 -0.00298 -0.00080 0.00512
Fe7 -0.00205 -0.00387 -0.01498
Fe8 -0.00133 0.00001 -0.00101
Fe9 -0.00410 0.00182 -0.00620
Fe10 0.00011 -0.00122 -0.00187
Te1 0.00073 0.00417 -0.00084
Te2 -0.00085 0.00511 0.00085
Te3 -0.00051 -0.00512 0.00037
Te4 -0.00001 -0.00504 -0.00132

Fe1 moved by -0.01500 0.00000 0.00004
S1 -0.00116 -0.00437 0.00482
S2 0.00199 -0.00534 -0.00689
S3 -0.03202 0.00064 -0.00019
S4 0.00336 -0.00374 0.00309
S5 -0.00722 -0.00468 0.00009
S6 -0.00119 0.00157 -0.00273
S7 -0.00723 0.00605 -0.00045
S8 -0.00548 -0.00274 -0.00483
S9 0.00126 0.00079 0.00295
S10 -0.00151 0.00122 -0.00237
S11 -0.00086 0.00090 0.00022
S12 0.00397 0.00786 0.00799
S13 -0.01988 -0.00264 0.00579
S14 -0.00443 0.00327 0.00127
S15 0.00757 0.00600 0.00089
S16 0.00582 -0.00422 -0.00270
V1 0.00347 0.00282 0.00303
V2 0.00141 0.00659 -0.00333
V3 0.00404 0.00126 -0.00361
V4 0.00269 -0.00081 0.01852
Fe1 0.05208 0.00014 -0.00037
Fe2 -0.00261 -0.00301 -0.00236
Fe3 0.00142 -0.00160 0.00224
Fe4 0.00136 -0.00150 -0.00325
Fe5 -0.00004 -0.00056 -0.00015
Fe6 -0.00311 -0.00152 0.00209
Fe7 -0.00184 -0.00384 -0.01371
Fe8 0.00261 0.00196 0.00057
Fe9 -0.00390 0.00174 -0.00483
Fe10 0.00003 -0.00134 -0.00045
Te1 0.00074 0.00395 -0.00097
Te2 -0.00085 0.00516 0.00081
Te3 -0.00050 -0.00521 0.00033
Te4 -0.00001 -0.00478 -0.00153

Fe1 moved by -0.00001 0.01500 0.00001
S1 -0.00178 -0.00652 0.00642
S2 0.00200 -0.00539 -0.00675
S3 -0.00397 0.01942 0.01306
S4 0.00334 -0.00386 0.00272
S5 -0.00412 0.00855 -0.00592
S6 -0.00117 0.00163 -0.00310
S7 -0.00698 0.00813 -0.00059
S8 -0.00547 -0.00298 -0.00518
S9 0.00216 0.00276 0.00404
S10 -0.00152 0.00141 -0.00192
S11 0.00435 0.01716 -0.00703
S12 0.00397 0.00786 0.00779
S13 0.00313 0.01240 0.01244
S14 -0.00439 0.00334 0.00100
S15 0.00713 0.00283 0.00029
S16 0.00592 -0.00406 -0.00292
V1 -0.00015 -0.00433 0.00485
V2 0.00142 0.00660 -0.00344
V3 0.00103 0.00347 -0.01021
V4 0.00268 -0.00084 0.01861
Fe1 0.00093 -0.06659 -0.00994
Fe2 -0.00263 -0.00311 -0.00195
Fe3 -0.00042 -0.01148 0.00667
Fe4 0.00133 -0.00156 -0.00278
Fe5 0.00003 -0.00055 0.00006
Fe6 -0.00212 0.01410 0.00812
Fe7 -0.00177 -0.00383 -0.01335
Fe8 0.00155 0.00573 -0.00338
Fe9 -0.00386 0.00175 -0.00460
Fe10 -0.00002 -0.00117 -0.00004
Te1 0.00075 0.00322 -0.00187
Te2 -0.00086 0.00498 0.00095
Te3 -0.00050 -0.00502 0.00032
Te4 0.00000 -0.00404 -0.00237

Fe1 moved by 0.00001 -0.01500 -0.00001
S1 -0.00107 -0.00264 0.00349
S2 0.00199 -0.00513 -0.00701
S3 -0.00344 -0.01802 -0.01440
S4 0.00339 -0.00344 0.00483
S5 -0.00437 -0.01600 0.00678
S6 -0.00118 0.00138 -0.00097
S7 -0.00717 0.00334 0.00066
S8 -0.00548 -0.00243 -0.00309
S9 0.00155 -0.00112 0.00125
S10 -0.00147 0.00045 -0.00307
S11 0.00099 -0.00977 0.00578
S12 0.00403 0.00780 0.00924
S13 0.00883 -0.02052 -0.01216
S14 -0.00445 0.00305 0.00297
S15 0.00608 0.00897 0.00348
S16 0.00565 -0.00445 -0.00104
V1 0.00052 0.01263 0.00129
V2 0.00136 0.00648 -0.00325
V3 0.00008 -0.00266 0.00226
V4 0.00271 -0.00060 0.01765
Fe1 0.00435 0.06324 0.02013
Fe2 -0.00238 -0.00257 -0.00436
Fe3 -0.00085 0.00882 -0.00224
Fe4 0.00153 -0.00133 -0.00512
Fe5 -0.00027 -0.00071 -0.00162
Fe6 -0.00395 -0.01639 -0.00089
Fe7 -0.00215 -0.00387 -0.01535
Fe8 -0.00026 -0.00390 0.00295
Fe9 -0.00413 0.00181 -0.00646
Fe10 0.00015 -0.00135 -0.00233
Te1 0.00072 0.00492 0.00010
Te2 -0.00084 0.00529 0.00070
Te3 -0.00051 -0.00532 0.00038
Te4 -0.00002 -0.00581 -0.00045

Fe1 moved by -0.00009 -0.00107 0.01496
S1 -0.00128 -0.00455 0.00548
S2 0.00204 -0.00597 -0.00698
S3 -0.00491 0.01479 0.02301
S4 0.00326 -0.00447 -0.00181
S5 -0.00351 -0.01407 0.01394
S6 -0.00125 0.00196 -0.00766
S7 -0.00754 0.00650 -0.00624
S8 -0.00570 -0.00263 -0.01000
S9 0.00233 -0.00079 0.00524
S10 -0.00158 0.00308 -0.00151
S11 0.00449 -0.00905 0.01534
S12 0.00378 0.00798 0.00423
S13 0.00292 0.01060 0.02819
S14 -0.00445 0.00386 -0.00390
S15 0.00675 0.00571 -0.00432
S16 0.00573 -0.00417 -0.00739
V1 0.00028 0.00210 0.02186
V2 0.00155 0.00697 -0.00290
V3 0.00000 0.00504 -0.00411
V4 0.00263 -0.00141 0.02136
Fe1 0.00825 -0.01205 -0.09888
Fe2 -0.00312 -0.00410 0.00349
Fe3 -0.00065 -0.00395 0.02749
Fe4 0.00074 -0.00193 0.00189
Fe5 0.00075 -0.00041 0.00497
Fe6 -0.00562 0.00061 -0.01832
Fe7 -0.00109 -0.00364 -0.00899
Fe8 -0.00023 0.00423 0.00598
Fe9 -0.00324 0.00159 0.00029
Fe10 -0.00082 -0.00077 0.00402
Te1 0.00075 0.00323 -0.00181
Te2 -0.00085 0.00518 0.00073
Te3 -0.00049 -0.00540 -0.00002
Te4 0.00003 -0.00388 -0.00253

Fe1 moved by 0.00009 0.00107 -0.01496
S1 -0.00156 -0.00457 0.00442
S2 0.00195 -0.00456 -0.00678
S3 -0.00240 -0.01396 -0.02405
S4 0.00347 -0.00284 0.00933
S5 -0.00494 0.00684 -0.01365
S6 -0.00110 0.00106 0.00358
S7 -0.00663 0.00498 0.00620
S8 -0.00527 -0.00277 0.00169
S9 0.00132 0.00238 0.00017
S10 -0.00140 -0.00121 -0.00346
S11 0.00082 0.01616 -0.01579
S12 0.00421 0.00768 0.01278
S13 0.00882 -0.01796 -0.02789
S14 -0.00439 0.00253 0.00784
S15 0.00646 0.00608 0.00805
S16 0.00583 -0.00434 0.00344
V1 0.00015 0.00611 -0.01652
V2 0.00123 0.00612 -0.00380
V3 0.00110 -0.00425 -0.00371
V4 0.00276 -0.00002 0.01491
Fe1 -0.00274 0.00853 0.10874
Fe2 -0.00189 -0.00159 -0.00978
Fe3 -0.00062 0.00133 -0.02233
Fe4 0.00212 -0.00097 -0.00976
Fe5 -0.00098 -0.00084 -0.00650
Fe6 -0.00050 -0.00291 0.02539
Fe7 -0.00282 -0.00405 -0.01969
Fe8 0.00150 -0.00232 -0.00646
Fe9 -0.00475 0.00198 -0.01133
Fe10 0.00095 -0.00173 -0.00640
Te1 0.00072 0.00490 0.00002
Te2 -0.00085 0.00509 0.00093
Te3 -0.00052 -0.00494 0.00073
Te4 -0.00005 -0.00595 -0.00030

Fe2 moved by 0.01500 0.00000 -0.00004
S1 -0.00143 -0.00465 0.00499
S2 0.00167 -0.00505 -0.00672
S3 -0.00372 0.00069 0.00024
S4 0.03241 -0.00450 0.00525
S5 -0.00424 -0.00324 0.00054
S6 -0.00069 0.00040 -0.00240
S7 -0.00717 0.00565 0.00068
S8 -0.00586 -0.00248 -0.00310
S9 0.00185 0.00104 0.00258
S10 -0.00110 0.00092 -0.00270
S11 0.00267 0.00319 0.00036
S12 0.00768 0.00526 0.00802
S13 0.00599 -0.00411 0.00040
S14 0.01798 0.00689 -0.00442
S15 0.00663 0.00596 0.00234
S16 0.00644 -0.00480 -0.00143
V1 0.00020 0.00418 0.00295
V2 -0.00148 0.00524 -0.00389
V3 0.00055 0.00028 -0.00433
V4 -0.00084 0.00010 0.01773
Fe1 0.00271 -0.00175 0.00433
Fe2 -0.05569 -0.00027 0.00102
Fe3 -0.00070 -0.00129 0.00174
Fe4 0.00244 -0.00234 -0.00374
Fe5 -0.00013 -0.00088 -0.00137
Fe6 -0.00314 -0.00117 0.00308
Fe7 -0.00159 -0.00407 -0.01266
Fe8 0.00072 0.00096 -0.00086
Fe9 -0.00166 0.00187 -0.00594
Fe10 0.00014 -0.00114 -0.00169
Te1 0.00073 0.00409 -0.00088
Te2 -0.00085 0.00504 0.00087
Te3 -0.00049 -0.00505 0.00042
Te4 -0.00002 -0.00496 -0.00140

Fe2 moved by -0.01500 0.00000 0.00004
S1 -0.00141 -0.00451 0.00494
S2 0.00230 -0.00546 -0.00703
S3 -0.00370 0.00083 -0.00084
S4 -0.02559 -0.00381 0.00397
S5 -0.00421 -0.00326 -0.00063
S6 -0.00166 0.00266 -0.00165
S7 -0.00701 0.00586 -0.00060
S8 -0.00508 -0.00293 -0.00519
S9 0.00184 0.00060 0.00274
S10 -0.00187 0.00098 -0.00233
S11 0.00262 0.00314 -0.00049
S12 0.00038 0.01028 0.00895
S13 0.00600 -0.00409 -0.00073
S14 -0.02674 0.00060 0.00666
S15 0.00660 0.00584 0.00136
S16 0.00516 -0.00370 -0.00249
V1 0.00022 0.00413 0.00302
V2 0.00419 0.00775 -0.00300
V3 0.00054 0.00043 -0.00363
V4 0.00626 -0.00156 0.01860
Fe1 0.00256 -0.00154 0.00566
Fe2 0.05050 -0.00532 -0.00724
Fe3 -0.00054 -0.00145 0.00284
Fe4 0.00042 -0.00061 -0.00413
Fe5 -0.00008 -0.00041 -0.00019
Fe6 -0.00296 -0.00117 0.00409
Fe7 -0.00230 -0.00362 -0.01608
Fe8 0.00056 0.00097 0.00039
Fe9 -0.00636 0.00171 -0.00504
Fe10 0.00001 -0.00141 -0.00068
Te1 0.00073 0.00403 -0.00092
Te2 -0.00085 0.00521 0.00081
Te3 -0.00051 -0.00526 0.00030
Te4 0.00000 -0.00487 -0.00145

Fe2 moved by -0.00001 0.01500 0.00001
S1 -0.00145 -0.00472 0.00483
S2 0.00233 -0.00715 -0.00836
S3 -0.00371 0.00057 0.00072
S4 0.00275 0.01488 -0.00978
S5 -0.00427 -0.00321 0.00096
S6 -0.00138 0.00947 0.00482
S7 -0.00720 0.00540 0.00117
S8 -0.00640 -0.00036 -0.00075
S9 0.00189 0.00131 0.00207
S10 -0.00178 0.00290 -0.00402
S11 0.00269 0.00319 0.00065
S12 0.00261 0.02186 0.01597
S13 0.00595 -0.00410 0.00085
S14 -0.00109 0.01235 -0.01029
S15 0.00659 0.00633 0.00284
S16 0.00524 -0.00627 -0.00331
V1 0.00019 0.00419 0.00312
V2 0.00171 -0.00195 -0.00500
V3 0.00056 0.00023 -0.00451
V4 0.00213 0.00235 0.02415
Fe1 0.00277 -0.00189 0.00373
Fe2 0.00002 -0.06952 0.00971
Fe3 -0.00077 -0.00129 0.00138
Fe4 0.00076 -0.00796 0.00008
Fe5 -0.00030 -0.00150 -0.00211
Fe6 -0.00320 -0.00113 0.00266
Fe7 -0.00321 0.01313 -0.01855
Fe8 0.00079 0.00101 -0.00138
Fe9 -0.00377 0.01313 -0.01046
Fe10 0.00017 -0.00041 -0.00202
Te1 0.00074 0.00387 -0.00105
Te2 -0.00085 0.00420 0.00190
Te3 -0.00050 -0.00419 0.00145
Te4 -0.00003 -0.00472 -0.00145

Fe2 moved by 0.00001 -0.01500 -0.00001
S1 -0.00139 -0.00443 0.00511
S2 0.00166 -0.00335 -0.00536
S3 -0.00371 0.00095 -0.00136
S4 0.00397 -0.02231 0.01797
S5 -0.00418 -0.00329 -0.00109
S6 -0.00092 -0.00763 -0.00987
S7 -0.00698 0.00611 -0.00111
S8 -0.00448 -0.00506 -0.00760
S9 0.00180 0.00030 0.00328
S10 -0.00125 -0.00102 -0.00091
S11 0.00259 0.00313 -0.00081
S12 0.00534 -0.00503 0.00219
S13 0.00604 -0.00410 -0.00123
S14 -0.00766 -0.00607 0.01356
S15 0.00664 0.00548 0.00081
S16 0.00629 -0.00215 -0.00071
V1 0.00024 0.00413 0.00284
V2 0.00113 0.01500 -0.00190
V3 0.00053 0.00047 -0.00343
V4 0.00327 -0.00364 0.01212
Fe1 0.00249 -0.00139 0.00631
Fe2 -0.00519 0.06376 -0.01601
Fe3 -0.00047 -0.00146 0.00324
Fe4 0.00212 0.00516 -0.00796
Fe5 0.00009 0.00020 0.00059
Fe6 -0.00289 -0.00121 0.00454
Fe7 -0.00071 -0.02080 -0.01019
Fe8 0.00049 0.00092 0.00095
Fe9 -0.00421 -0.00960 -0.00049
Fe10 -0.00003 -0.00212 -0.00031
Te1 0.00074 0.00426 -0.00074
Te2 -0.00085 0.00608 -0.00027
Te3 -0.00050 -0.00616 -0.00078
Te4 0.00000 -0.00511 -0.00140

Fe2 moved by -0.00009 -0.00107 0.01496
S1 -0.00135 -0.00387 0.00492
S2 0.00208 -0.00492 -0.00599
S3 -0.00368 0.00158 -0.00594
S4 0.00370 -0.02059 0.02932
S5 -0.00423 -0.00332 -0.00576
S6 -0.00173 0.00901 0.01196
S7 -0.00703 0.00596 -0.00597
S8 -0.00455 -0.00345 -0.01083
S9 0.00170 -0.00149 0.00371
S10 -0.00096 0.00207 0.00035
S11 0.00238 0.00297 -0.00446
S12 0.00592 0.01886 0.02364
S13 0.00604 -0.00426 -0.00610
S14 -0.00950 -0.01234 0.02950
S15 0.00661 0.00570 -0.00418
S16 0.00592 -0.00316 -0.00658
V1 0.00036 0.00385 0.00344
V2 0.00133 0.00998 0.01608
V3 0.00047 0.00106 -0.00061
V4 0.00220 -0.00618 0.01611
Fe1 0.00185 -0.00041 0.01181
Fe2 0.00125 0.01470 -0.10104
Fe3 0.00029 -0.00180 0.00809
Fe4 0.00136 0.00314 0.00617
Fe5 0.00079 0.00017 0.00533
Fe6 -0.00215 -0.00134 0.00893
Fe7 -0.00394 -0.00766 -0.03632
Fe8 -0.00020 0.00072 0.00580
Fe9 -0.00357 -0.00263 0.00798
Fe10 -0.00079 -0.00139 0.00471
Te1 0.00075 0.00409 -0.00094
Te2 -0.00085 0.00616 -0.00032
Te3 -0.00051 -0.00643 -0.00108
Te4 0.00005 -0.00476 -0.00171

Fe2 moved by 0.00009 0.00107 -0.01496
S1 -0.00149 -0.00529 0.00502
S2 0.00190 -0.00557 -0.00770
S3 -0.00374 -0.00006 0.00532
S4 0.00299 0.01246 -0.02107
S5 -0.00422 -0.00319 0.00564
S6 -0.00061 -0.00643 -0.01623
S7 -0.00716 0.00554 0.00603
S8 -0.00637 -0.00198 0.00250
S9 0.00200 0.00311 0.00163
S10 -0.00200 -0.00020 -0.00534
S11 0.00291 0.00336 0.00431
S12 0.00206 -0.00268 -0.00652
S13 0.00595 -0.00394 0.00575
S14 0.00104 0.01978 -0.02645
S15 0.00662 0.00610 0.00784
S16 0.00567 -0.00530 0.00261
V1 0.00007 0.00447 0.00254
V2 0.00144 0.00299 -0.02224
V3 0.00062 -0.00035 -0.00734
V4 0.00319 0.00482 0.02007
Fe1 0.00341 -0.00287 -0.00178
Fe2 -0.00670 -0.02062 0.09440
Fe3 -0.00152 -0.00094 -0.00348
Fe4 0.00152 -0.00609 -0.01408
Fe5 -0.00100 -0.00146 -0.00686
Fe6 -0.00395 -0.00100 -0.00174
Fe7 0.00007 -0.00007 0.00768
Fe8 0.00148 0.00122 -0.00625
Fe9 -0.00444 0.00620 -0.01894
Fe10 0.00094 -0.00116 -0.00704
Te1 0.00072 0.00404 -0.00085
Te2 -0.00085 0.00411 0.00196
Te3 -0.00049 -0.00392 0.00176
Te4 -0.00007 -0.00507 -0.00114

Fe3 moved by 0.01500 0.00000 -0.00004
S1 -0.00144 -0.00447 0.00486
S2 0.00199 -0.00535 -0.00691
S3 -0.00344 0.00043 -0.00088
S4 0.00336 -0.00375 0.00302
S5 -0.00090 -0.00141 0.00003
S6 -0.00117 0.00162 -0.00283
S7 0.01886 0.00398 0.00731
S8 -0.00638 -0.00278 -0.00512
S9 0.00183 0.00050 0.00273
S10 -0.00151 0.00123 -0.00240
S11 0.00174 0.00299 -0.00079
S12 0.00397 0.00787 0.00792
S13 0.03235 -0.00465 0.00511
S14 -0.00445 0.00328 0.00122
S15 0.00981 0.00746 0.00193
S16 0.00602 -0.00463 -0.00260
V1 0.00016 0.00418 0.00308
V2 0.00141 0.00659 -0.00330
V3 0.00066 0.00042 -0.00321
V4 0.00269 -0.00083 0.01858
Fe1 0.00059 -0.00143 0.00502
Fe2 -0.00260 -0.00302 -0.00228
Fe3 -0.04989 0.00091 -0.00760
Fe4 0.00140 -0.00152 -0.00318
Fe5 -0.00202 -0.00170 0.00004
Fe6 -0.00498 -0.00215 0.00399
Fe7 -0.00183 -0.00385 -0.01363
Fe8 0.00036 0.00027 -0.00270
Fe9 -0.00396 0.00181 -0.00472
Fe10 -0.00201 -0.00112 -0.00140
Te1 0.00074 0.00403 -0.00092
Te2 -0.00085 0.00517 0.00081
Te3 -0.00050 -0.00522 0.00030
Te4 -0.00001 -0.00486 -0.00147

Fe3 moved by -0.01500 0.00000 0.00004
S1 -0.00140 -0.00469 0.00507
S2 0.00198 -0.00516 -0.00684
S3 -0.00398 0.00110 0.00026
S4 0.00338 -0.00355 0.00449
S5 -0.00753 -0.00492 -0.00010
S6 -0.00121 0.00144 -0.00125
S7 -0.03286 0.00649 -0.00547
S8 -0.00454 -0.00264 -0.00320
S9 0.00186 0.00113 0.00260
S10 -0.00149 0.00066 -0.00256
S11 0.00354 0.00333 0.00064
S12 0.00403 0.00780 0.00910
S13 -0.02053 -0.00248 -0.00727
S14 -0.00440 0.00310 0.00273
S15 0.00341 0.00417 0.00170
S16 0.00558 -0.00386 -0.00135
V1 0.00027 0.00413 0.00289
V2 0.00137 0.00650 -0.00340
V3 0.00043 0.00028 -0.00474
V4 0.00270 -0.00062 0.01768
Fe1 0.00467 -0.00183 0.00518
Fe2 -0.00246 -0.00272 -0.00403
Fe3 0.04866 -0.00366 0.01225
Fe4 0.00148 -0.00141 -0.00471
Fe5 0.00180 0.00040 -0.00158
Fe6 -0.00111 -0.00017 0.00319
Fe7 -0.00206 -0.00386 -0.01507
Fe8 0.00093 0.00166 0.00225
Fe9 -0.00405 0.00175 -0.00632
Fe10 0.00217 -0.00146 -0.00113
Te1 0.00073 0.00410 -0.00088
Te2 -0.00085 0.00510 0.00085
Te3 -0.00050 -0.00511 0.00040
Te4 -0.00002 -0.00496 -0.00138

Fe3 moved by -0.00001 0.01500 0.00001
S1 -0.00141 -0.00488 0.00506
S2 0.00199 -0.00522 -0.00688
S3 -0.00372 0.00284 -0.00057
S4 0.00338 -0.00361 0.00412
S5 -0.00318 0.00847 0.00496
S6 -0.00098 0.00124 -0.00166
S7 -0.01073 0.02307 -0.01250
S8 -0.00561 -0.00589 -0.00352
S9 0.00194 0.00117 0.00233
S10 -0.00148 0.00079 -0.00255
S11 0.00251 0.00031 0.00017
S12 0.00402 0.00783 0.00877
S13 0.00262 0.01325 -0.01389
S14 -0.00430 0.00336 0.00225
S15 0.00748 0.01951 0.00813
S16 0.00584 -0.00216 -0.00212
V1 0.00003 0.00462 0.00356
V2 0.00138 0.00650 -0.00338
V3 0.00055 0.00009 -0.00455
V4 0.00270 -0.00067 0.01796
Fe1 0.00287 -0.01174 0.00168
Fe2 -0.00240 -0.00274 -0.00355
Fe3 0.00170 -0.06571 0.02081
Fe4 0.00151 -0.00148 -0.00413
Fe5 0.00088 0.00450 0.00292
Fe6 -0.00211 0.00356 0.00752
Fe7 -0.00203 -0.00386 -0.01465
Fe8 0.00086 0.01746 -0.00427
Fe9 -0.00390 0.00189 -0.00603
Fe10 0.00017 -0.01144 -0.00481
Te1 0.00073 0.00412 -0.00085
Te2 -0.00085 0.00513 0.00083
Te3 -0.00050 -0.00515 0.00037
Te4 -0.00002 -0.00499 -0.00135

Fe3 moved by 0.00001 -0.01500 -0.00001
S1 -0.00143 -0.00428 0.00487
S2 0.00199 -0.00530 -0.00688
S3 -0.00367 -0.00133 -0.00001
S4 0.00335 -0.00370 0.00341
S5 -0.00528 -0.01594 -0.00598
S6 -0.00138 0.00178 -0.00242
S7 -0.00343 -0.01156 0.01309
S8 -0.00534 0.00049 -0.00476
S9 0.00174 0.00047 0.00300
S10 -0.00151 0.00108 -0.00243
S11 0.00277 0.00598 -0.00030
S12 0.00398 0.00783 0.00824
S13 0.00934 -0.02140 0.01292
S14 -0.00454 0.00303 0.00169
S15 0.00580 -0.00671 -0.00344
S16 0.00568 -0.00634 -0.00183
V1 0.00040 0.00373 0.00240
V2 0.00140 0.00658 -0.00332
V3 0.00056 0.00059 -0.00333
V4 0.00269 -0.00077 0.01830
Fe1 0.00240 0.00851 0.00844
Fe2 -0.00261 -0.00295 -0.00274
Fe3 -0.00298 0.06293 -0.01617
Fe4 0.00135 -0.00142 -0.00374
Fe5 -0.00111 -0.00565 -0.00445
Fe6 -0.00400 -0.00596 -0.00038
Fe7 -0.00189 -0.00383 -0.01403
Fe8 0.00042 -0.01551 0.00382
Fe9 -0.00409 0.00168 -0.00501
Fe10 -0.00001 0.00889 0.00232
Te1 0.00074 0.00401 -0.00095
Te2 -0.00085 0.00513 0.00083
Te3 -0.00050 -0.00518 0.00033
Te4 -0.00001 -0.00484 -0.00149

Fe3 moved by -0.00009 -0.00107 0.01496
S1 -0.00136 -0.00396 0.00457
S2 0.00202 -0.00588 -0.00710
S3 -0.00338 0.00009 -0.00443
S4 0.00331 -0.00431 -0.00104
S5 -0.00553 0.00593 0.01270
S6 -0.00117 0.00186 -0.00736
S7 -0.00296 -0.01269 0.03102
S8 -0.00554 -0.00208 -0.00937
S9 0.00173 -0.00102 0.00312
S10 -0.00157 0.00280 -0.00196
S11 0.00234 0.00354 -0.00395
S12 0.00382 0.00805 0.00472
S13 0.01004 -0.02158 0.02918
S14 -0.00438 0.00362 -0.00293
S15 0.00525 0.01616 0.01516
S16 0.00618 -0.00529 -0.00740
V1 0.00034 0.00387 0.00286
V2 0.00153 0.00687 -0.00301
V3 0.00059 0.00102 -0.00051
V4 0.00264 -0.00138 0.02106
Fe1 0.00267 0.00350 0.03022
Fe2 -0.00307 -0.00380 0.00259
Fe3 -0.01073 0.02172 -0.10868
Fe4 0.00085 -0.00153 0.00123
Fe5 0.00064 -0.00473 0.00405
Fe6 -0.00242 -0.00552 0.00781
Fe7 -0.00113 -0.00383 -0.00959
Fe8 0.00271 -0.00460 -0.02430
Fe9 -0.00320 0.00124 -0.00082
Fe10 0.00033 0.00284 0.02408
Te1 0.00075 0.00393 -0.00098
Te2 -0.00084 0.00538 0.00066
Te3 -0.00050 -0.00555 -0.00001
Te4 0.00001 -0.00467 -0.00161

Fe3 moved by 0.00009 0.00107 -0.01496
S1 -0.00148 -0.00520 0.00536
S2 0.00196 -0.00464 -0.00665
S3 -0.00403 0.00142 0.00381
S4 0.00343 -0.00299 0.00854
S5 -0.00297 -0.01296 -0.01288
S6 -0.00121 0.00120 0.00326
S7 -0.01102 0.02324 -0.03023
S8 -0.00538 -0.00333 0.00107
S9 0.00197 0.00265 0.00220
S10 -0.00142 -0.00090 -0.00301
S11 0.00295 0.00277 0.00379
S12 0.00418 0.00762 0.01229
S13 0.00176 0.01435 -0.03022
S14 -0.00447 0.00277 0.00688
S15 0.00803 -0.00382 -0.01136
S16 0.00541 -0.00319 0.00341
V1 0.00008 0.00445 0.00313
V2 0.00125 0.00622 -0.00370
V3 0.00050 -0.00032 -0.00743
V4 0.00275 -0.00006 0.01519
Fe1 0.00260 -0.00679 -0.02073
Fe2 -0.00199 -0.00193 -0.00889
Fe3 0.00945 -0.02445 0.11322
Fe4 0.00203 -0.00140 -0.00912
Fe5 -0.00085 0.00344 -0.00564
Fe6 -0.00369 0.00318 -0.00060
Fe7 -0.00275 -0.00389 -0.01910
Fe8 -0.00142 0.00653 0.02385
Fe9 -0.00480 0.00233 -0.01023
Fe10 -0.00018 -0.00541 -0.02586
Te1 0.00072 0.00419 -0.00082
Te2 -0.00086 0.00489 0.00100
Te3 -0.00050 -0.00479 0.00071
Te4 -0.00004 -0.00517 -0.00123

Fe4 moved by 0.01500 0.00000 -0.00004
S1 -0.00143 -0.00466 0.00501
S2 0.00201 -0.00523 -0.00673
S3 -0.00372 0.00068 0.00027
S4 0.00328 -0.00363 0.00447
S5 -0.00428 -0.00325 0.00061
S6 0.02141 0.00488 -0.00845
S7 -0.00810 0.00571 0.00090
S8 0.02049 -0.00126 -0.00946
S9 0.00186 0.00105 0.00263
S10 -0.00149 0.00076 -0.00239
S11 0.00267 0.00320 0.00041
S12 0.00478 0.00717 0.00884
S13 0.00601 -0.00414 0.00047
S14 -0.00358 0.00280 0.00212
S15 0.00680 0.00627 0.00219
S16 0.00930 -0.00653 -0.00255
V1 0.00020 0.00419 0.00293
V2 0.00142 0.00665 -0.00347
V3 0.00055 0.00027 -0.00439
V4 0.00260 -0.00077 0.01725
Fe1 0.00271 -0.00175 0.00430
Fe2 -0.00149 -0.00352 -0.00335
Fe3 -0.00066 -0.00127 0.00170
Fe4 -0.05030 -0.00326 0.00554
Fe5 -0.00212 -0.00119 -0.00080
Fe6 -0.00314 -0.00117 0.00304
Fe7 0.00042 -0.00409 -0.01398
Fe8 0.00067 0.00090 -0.00096
Fe9 -0.00443 0.00210 -0.00323
Fe10 -0.00183 0.00002 -0.00183
Te1 0.00073 0.00410 -0.00087
Te2 -0.00085 0.00514 0.00081
Te3 -0.00050 -0.00516 0.00033
Te4 -0.00002 -0.00497 -0.00137

Fe4 moved by -0.01500 0.00000 0.00004
S1 -0.00141 -0.00450 0.00493
S2 0.00197 -0.00528 -0.00701
S3 -0.00370 0.00084 -0.00089
S4 0.00347 -0.00370 0.00302
S5 -0.00419 -0.00325 -0.00070
S6 -0.02390 -0.00296 0.00598
S7 -0.00611 0.00574 -0.00080
S8 -0.03167 -0.00307 -0.00040
S9 0.00183 0.00058 0.00270
S10 -0.00151 0.00114 -0.00257
S11 0.00261 0.00313 -0.00056
S12 0.00323 0.00853 0.00816
S13 0.00598 -0.00408 -0.00083
S14 -0.00520 0.00368 0.00193
S15 0.00643 0.00556 0.00141
S16 0.00224 -0.00195 -0.00143
V1 0.00023 0.00413 0.00304
V2 0.00135 0.00644 -0.00322
V3 0.00054 0.00043 -0.00357
V4 0.00280 -0.00068 0.01899
Fe1 0.00255 -0.00153 0.00572
Fe2 -0.00351 -0.00214 -0.00304
Fe3 -0.00057 -0.00145 0.00290
Fe4 0.05346 0.00033 -0.01360
Fe5 0.00192 -0.00022 -0.00053
Fe6 -0.00295 -0.00118 0.00415
Fe7 -0.00428 -0.00372 -0.01474
Fe8 0.00061 0.00102 0.00048
Fe9 -0.00357 0.00149 -0.00781
Fe10 0.00198 -0.00244 -0.00048
Te1 0.00074 0.00402 -0.00093
Te2 -0.00085 0.00513 0.00085
Te3 -0.00050 -0.00517 0.00037
Te4 -0.00001 -0.00486 -0.00148

Fe4 moved by -0.00001 0.01500 0.00001
S1 -0.00143 -0.00462 0.00496
S2 0.00198 -0.00548 -0.00731
S3 -0.00373 0.00074 -0.00001
S4 0.00322 -0.00136 0.00724
S5 -0.00437 -0.00309 0.00007
S6 0.00366 0.01088 -0.01462
S7 -0.00726 0.00262 0.00065
S8 -0.00240 0.01419 -0.01758
S9 0.00185 0.00094 0.00257
S10 -0.00162 0.00119 -0.00269
S11 0.00266 0.00318 0.00012
S12 0.00397 0.00711 0.00734
S13 0.00593 -0.00436 0.00022
S14 -0.00580 0.01206 0.00847
S15 0.00656 0.00822 0.00199
S16 0.00502 0.00758 0.00307
V1 0.00021 0.00417 0.00300
V2 0.00160 0.00567 -0.00421
V3 0.00055 0.00032 -0.00419
V4 0.00274 0.00049 0.02059
Fe1 0.00266 -0.00174 0.00451
Fe2 -0.00339 -0.00948 0.00102
Fe3 -0.00067 -0.00143 0.00223
Fe4 -0.00026 -0.06655 0.01303
Fe5 -0.00032 -0.01059 -0.00418
Fe6 -0.00307 -0.00112 0.00343
Fe7 -0.00254 0.00724 -0.02053
Fe8 0.00063 0.00117 -0.00072
Fe9 -0.00483 0.01910 -0.01013
Fe10 -0.00091 0.00383 0.00259
Te1 0.00073 0.00404 -0.00091
Te2 -0.00085 0.00505 0.00093
Te3 -0.00050 -0.00506 0.00047
Te4 -0.00002 -0.00490 -0.00143

Fe4 moved by 0.00001 -0.01500 -0.00001
S1 -0.00141 -0.00453 0.00498
S2 0.00201 -0.00504 -0.00645
S3 -0.00368 0.00079 -0.00062
S4 0.00348 -0.00595 0.00026
S5 -0.00407 -0.00340 -0.00016
S6 -0.00616 -0.00782 0.01118
S7 -0.00689 0.00888 -0.00068
S8 -0.00842 -0.01962 0.00869
S9 0.00183 0.00070 0.00277
S10 -0.00136 0.00067 -0.00226
S11 0.00263 0.00314 -0.00026
S12 0.00407 0.00849 0.00968
S13 0.00605 -0.00380 -0.00057
S14 -0.00310 -0.00451 -0.00357
S15 0.00666 0.00357 0.00174
S16 0.00658 -0.01709 -0.00793
V1 0.00022 0.00416 0.00297
V2 0.00119 0.00746 -0.00249
V3 0.00056 0.00037 -0.00376
V4 0.00265 -0.00199 0.01567
Fe1 0.00261 -0.00153 0.00550
Fe2 -0.00164 0.00369 -0.00727
Fe3 -0.00058 -0.00130 0.00234
Fe4 0.00319 0.06354 -0.02109
Fe5 0.00008 0.00943 0.00280
Fe6 -0.00302 -0.00119 0.00375
Fe7 -0.00138 -0.01486 -0.00823
Fe8 0.00065 0.00078 0.00028
Fe9 -0.00313 -0.01550 -0.00094
Fe10 0.00105 -0.00647 -0.00493
Te1 0.00074 0.00408 -0.00089
Te2 -0.00085 0.00522 0.00072
Te3 -0.00050 -0.00528 0.00022
Te4 -0.00001 -0.00493 -0.00141

Fe4 moved by -0.00009 -0.00107 0.01496
S1 -0.00137 -0.00395 0.00478
S2 0.00205 -0.00576 -0.00687
S3 -0.00368 0.00131 -0.00509
S4 0.00359 -0.00495 -0.00191
S5 -0.00440 -0.00341 -0.00476
S6 -0.00762 -0.01648 0.02743
S7 -0.00711 0.00659 -0.00555
S8 -0.00788 -0.01949 0.02492
S9 0.00174 -0.00113 0.00322
S10 -0.00154 0.00281 -0.00197
S11 0.00242 0.00299 -0.00402
S12 0.00378 0.00869 0.00564
S13 0.00594 -0.00432 -0.00559
S14 -0.00361 0.01190 0.01719
S15 0.00634 0.00491 -0.00366
S16 0.00704 0.00539 0.01124
V1 0.00034 0.00392 0.00335
V2 0.00143 0.00696 -0.00269
V3 0.00048 0.00101 -0.00101
V4 0.00271 -0.00161 0.02037
Fe1 0.00196 -0.00047 0.01095
Fe2 -0.00224 0.00162 0.00697
Fe3 0.00016 -0.00158 0.00747
Fe4 0.01120 0.02035 -0.10692
Fe5 -0.00028 0.00368 0.02389
Fe6 -0.00225 -0.00139 0.00830
Fe7 -0.00141 -0.00832 -0.00144
Fe8 -0.00012 0.00055 0.00453
Fe9 -0.00646 -0.00329 -0.03019
Fe10 -0.00064 -0.00562 0.00357
Te1 0.00075 0.00387 -0.00107
Te2 -0.00084 0.00534 0.00066
Te3 -0.00050 -0.00552 0.00002
Te4 0.00001 -0.00459 -0.00174

Fe4 moved by 0.00009 0.00107 -0.01496
S1 -0.00147 -0.00521 0.00515
S2 0.00192 -0.00475 -0.00688
S3 -0.00374 0.00021 0.00447
S4 0.00315 -0.00233 0.00943
S5 -0.00404 -0.00310 0.00465
S6 0.00486 0.01846 -0.03062
S7 -0.00706 0.00491 0.00559
S8 -0.00280 0.01499 -0.03408
S9 0.00196 0.00277 0.00211
S10 -0.00146 -0.00091 -0.00299
S11 0.00287 0.00333 0.00388
S12 0.00423 0.00697 0.01140
S13 0.00606 -0.00387 0.00524
S14 -0.00533 -0.00502 -0.01311
S15 0.00688 0.00689 0.00739
S16 0.00462 -0.01437 -0.01532
V1 0.00009 0.00439 0.00263
V2 0.00135 0.00615 -0.00402
V3 0.00061 -0.00031 -0.00693
V4 0.00268 0.00016 0.01591
Fe1 0.00330 -0.00283 -0.00093
Fe2 -0.00281 -0.00733 -0.01327
Fe3 -0.00140 -0.00117 -0.00287
Fe4 -0.00819 -0.02319 0.09948
Fe5 0.00008 -0.00491 -0.02601
Fe6 -0.00385 -0.00094 -0.00112
Fe7 -0.00248 0.00061 -0.02732
Fe8 0.00140 0.00140 -0.00497
Fe9 -0.00154 0.00686 0.01914
Fe10 0.00078 0.00304 -0.00588
Te1 0.00072 0.00425 -0.00073
Te2 -0.00086 0.00493 0.00100
Te3 -0.00050 -0.00482 0.00068
Te4 -0.00004 -0.00524 -0.00111

Fe5 moved by 0.01500 0.00000 -0.00004
S1 -0.00141 -0.00449 0.00493
S2 0.00199 -0.00536 -0.00690
S3 -0.00369 0.00081 -0.00105
S4 0.00338 -0.00374 0.00303
S5 -0.00403 -0.00291 -0.00071
S6 -0.00105 0.00196 -0.00283
S7 -0.00403 0.00398 0.00008
S8 0.02082 -0.00061 0.00364
S9 0.00183 0.00052 0.00274
S10 -0.00151 0.00125 -0.00239
S11 0.00259 0.00313 -0.00063
S12 0.00393 0.00785 0.00788
S13 0.00516 -0.00402 -0.00116
S14 -0.00520 0.00340 0.00094
S15 0.03264 0.00685 0.00765
S16 0.00881 -0.00591 -0.00194
V1 0.00023 0.00412 0.00305
V2 0.00141 0.00660 -0.00330
V3 0.00054 0.00047 -0.00352
V4 0.00269 -0.00084 0.01857
Fe1 0.00257 -0.00151 0.00589
Fe2 -0.00255 -0.00306 -0.00229
Fe3 -0.00252 -0.00038 0.00309
Fe4 -0.00057 -0.00165 -0.00430
Fe5 -0.04935 -0.00356 -0.01132
Fe6 -0.00298 -0.00123 0.00430
Fe7 -0.00185 -0.00379 -0.01358
Fe8 -0.00145 0.00083 -0.00039
Fe9 -0.00584 0.00278 -0.00469
Fe10 0.00006 -0.00059 -0.00350
Te1 0.00074 0.00404 -0.00092
Te2 -0.00085 0.00517 0.00080
Te3 -0.00050 -0.00523 0.00029
Te4 -0.00001 -0.00487 -0.00146

Fe5 moved by -0.01500 0.00000 0.00004
S1 -0.00143 -0.00467 0.00500
S2 0.00199 -0.00515 -0.00684
S3 -0.00374 0.00071 0.00043
S4 0.00336 -0.00356 0.00448
S5 -0.00443 -0.00360 0.00061
S6 -0.00133 0.00112 -0.00126
S7 -0.01015 0.00735 0.00001
S8 -0.03157 -0.00377 -0.01012
S9 0.00186 0.00111 0.00259
S10 -0.00149 0.00065 -0.00258
S11 0.00270 0.00319 0.00049
S12 0.00407 0.00781 0.00913
S13 0.00682 -0.00417 0.00082
S14 -0.00365 0.00299 0.00301
S15 -0.01960 0.00392 -0.00579
S16 0.00279 -0.00239 -0.00204
V1 0.00020 0.00419 0.00293
V2 0.00137 0.00649 -0.00340
V3 0.00055 0.00023 -0.00443
V4 0.00270 -0.00061 0.01768
Fe1 0.00270 -0.00178 0.00414
Fe2 -0.00251 -0.00267 -0.00402
Fe3 0.00130 -0.00238 0.00151
Fe4 0.00347 -0.00124 -0.00374
Fe5 0.04915 0.00227 0.00976
Fe6 -0.00312 -0.00111 0.00289
Fe7 -0.00203 -0.00393 -0.01512
Fe8 0.00272 0.00108 0.00010
Fe9 -0.00217 0.00080 -0.00636
Fe10 0.00009 -0.00196 0.00116
Te1 0.00073 0.00409 -0.00088
Te2 -0.00085 0.00510 0.00086
Te3 -0.00050 -0.00511 0.00041
Te4 -0.00002 -0.00496 -0.00138

Fe5 moved by -0.00001 0.01500 0.00001
S1 -0.00143 -0.00456 0.00504
S2 0.00200 -0.00532 -0.00690
S3 -0.00378 0.00059 -0.00076
S4 0.00334 -0.00366 0.00379
S5 -0.00481 -0.00112 0.00015
S6 -0.00203 0.00321 -0.00141
S7 -0.00754 0.01944 -0.00607
S8 -0.00036 0.01421 0.00868
S9 0.00183 0.00071 0.00279
S10 -0.00151 0.00111 -0.00248
S11 0.00263 0.00343 -0.00024
S12 0.00393 0.00781 0.00801
S13 0.00593 -0.00763 -0.00070
S14 -0.00500 -0.00075 0.00074
S15 0.01082 0.02290 0.01463
S16 0.00570 0.00882 -0.00621
V1 0.00024 0.00400 0.00302
V2 0.00141 0.00646 -0.00340
V3 0.00051 0.00056 -0.00425
V4 0.00270 -0.00061 0.01855
Fe1 0.00255 -0.00154 0.00520
Fe2 -0.00276 -0.00371 -0.00240
Fe3 -0.00167 0.00373 -0.00143
Fe4 0.00099 -0.01142 -0.00040
Fe5 -0.00304 -0.06399 -0.01923
Fe6 -0.00302 -0.00121 0.00426
Fe7 -0.00190 -0.00288 -0.01455
Fe8 0.00054 -0.00918 0.00337
Fe9 -0.00525 0.00702 -0.00941
Fe10 -0.00037 0.01449 0.00284
Te1 0.00073 0.00403 -0.00094
Te2 -0.00085 0.00512 0.00084
Te3 -0.00050 -0.00516 0.00036
Te4 -0.00001 -0.00486 -0.00148

Fe5 moved by 0.00001 -0.01500 -0.00001
S1 -0.00141 -0.00459 0.00490
S2 0.00199 -0.00520 -0.00685
S3 -0.00363 0.00094 0.00014
S4 0.00340 -0.00365 0.00374
S5 -0.00358 -0.00535 -0.00024
S6 -0.00036 -0.00029 -0.00269
S7 -0.00668 -0.00696 0.00516
S8 -0.01059 -0.01958 -0.01639
S9 0.00185 0.00094 0.00255
S10 -0.00147 0.00076 -0.00249
S11 0.00265 0.00289 0.00011
S12 0.00407 0.00786 0.00901
S13 0.00604 -0.00051 0.00032
S14 -0.00379 0.00707 0.00322
S15 0.00240 -0.01108 -0.01150
S16 0.00581 -0.01831 0.00318
V1 0.00020 0.00432 0.00295
V2 0.00137 0.00662 -0.00330
V3 0.00059 0.00014 -0.00369
V4 0.00269 -0.00082 0.01772
Fe1 0.00273 -0.00174 0.00479
Fe2 -0.00225 -0.00196 -0.00389
Fe3 0.00042 -0.00635 0.00602
Fe4 0.00191 0.00858 -0.00759
Fe5 0.00282 0.06266 0.01771
Fe6 -0.00308 -0.00110 0.00290
Fe7 -0.00201 -0.00482 -0.01412
Fe8 0.00072 0.01109 -0.00368
Fe9 -0.00271 -0.00355 -0.00163
Fe10 0.00051 -0.01699 -0.00520
Te1 0.00073 0.00410 -0.00086
Te2 -0.00085 0.00515 0.00082
Te3 -0.00050 -0.00517 0.00034
Te4 -0.00001 -0.00497 -0.00136

Fe5 moved by -0.00009 -0.00107 0.01496
S1 -0.00138 -0.00397 0.00473
S2 0.00202 -0.00590 -0.00710
S3 -0.00361 0.00136 -0.00508
S4 0.00330 -0.00433 -0.00106
S5 -0.00375 -0.00248 -0.00485
S6 -0.00085 0.00298 -0.00670
S7 -0.00830 -0.00540 0.01359
S8 -0.00140 0.01305 0.02413
S9 0.00174 -0.00103 0.00319
S10 -0.00158 0.00284 -0.00192
S11 0.00245 0.00296 -0.00368
S12 0.00379 0.00809 0.00449
S13 0.00589 -0.00441 -0.00540
S14 -0.00447 0.00327 -0.00340
S15 0.01034 0.02093 0.02984
S16 0.00477 -0.01601 0.01166
V1 0.00034 0.00385 0.00335
V2 0.00153 0.00683 -0.00307
V3 0.00051 0.00104 -0.00087
V4 0.00265 -0.00134 0.02116
Fe1 0.00204 -0.00081 0.01077
Fe2 -0.00309 -0.00415 0.00278
Fe3 0.00029 0.00193 0.00769
Fe4 0.00142 -0.00422 0.02078
Fe5 -0.01041 -0.01446 -0.10910
Fe6 -0.00228 -0.00116 0.00765
Fe7 -0.00120 -0.00360 -0.00971
Fe8 0.00078 -0.00177 0.02393
Fe9 -0.00316 0.00511 -0.00007
Fe10 0.00221 0.00173 -0.02564
Te1 0.00075 0.00387 -0.00106
Te2 -0.00084 0.00535 0.00067
Te3 -0.00050 -0.00552 0.00002
Te4 0.00001 -0.00459 -0.00172

Fe5 moved by 0.00009 0.00107 -0.01496
S1 -0.00146 -0.00518 0.00521
S2 0.00196 -0.00463 -0.00666
S3 -0.00380 0.00017 0.00447
S4 0.00343 -0.00297 0.00859
S5 -0.00468 -0.00401 0.00479
S6 -0.00150 0.00002 0.00259
S7 -0.00594 0.01769 -0.01381
S8 -0.00940 -0.01764 -0.03201
S9 0.00194 0.00268 0.00215
S10 -0.00141 -0.00098 -0.00306
S11 0.00284 0.00336 0.00355
S12 0.00421 0.00757 0.01252
S13 0.00609 -0.00373 0.00502
S14 -0.00436 0.00312 0.00736
S15 0.00275 -0.00994 -0.02656
S16 0.00684 0.00672 -0.01539
V1 0.00010 0.00448 0.00263
V2 0.00125 0.00625 -0.00364
V3 0.00060 -0.00035 -0.00708
V4 0.00274 -0.00010 0.01511
Fe1 0.00324 -0.00247 -0.00078
Fe2 -0.00192 -0.00153 -0.00906
Fe3 -0.00155 -0.00463 -0.00308
Fe4 0.00143 0.00136 -0.02809
Fe5 0.01021 0.01318 0.10758
Fe6 -0.00381 -0.00116 -0.00049
Fe7 -0.00271 -0.00410 -0.01898
Fe8 0.00050 0.00366 -0.02492
Fe9 -0.00481 -0.00156 -0.01099
Fe10 -0.00208 -0.00425 0.02328
Te1 0.00072 0.00426 -0.00074
Te2 -0.00086 0.00492 0.00099
Te3 -0.00050 -0.00481 0.00069
Te4 -0.00004 -0.00524 -0.00113

Fe6 moved by 0.01500 0.00000 -0.00004
S1 -0.00161 -0.00408 0.00483
S2 0.00199 -0.00535 -0.00691
S3 -0.00089 -0.00121 -0.00012
S4 0.00336 -0.00375 0.00301
S5 0.02228 -0.00161 0.00840
S6 -0.00119 0.00158 -0.00282
S7 -0.00783 0.00589 -0.00094
S8 -0.00550 -0.00271 -0.00486
S9 0.00209 0.00020 0.00286
S10 -0.00151 0.00123 -0.00240
S11 0.03195 0.00309 0.00113
S12 0.00397 0.00786 0.00792
S13 0.00935 -0.00521 -0.00050
S14 -0.00443 0.00328 0.00121
S15 0.00695 0.00626 0.00104
S16 0.00583 -0.00424 -0.00279
V1 -0.00288 0.00413 0.00297
V2 0.00141 0.00660 -0.00329
V3 -0.00153 -0.00023 -0.00519
V4 0.00269 -0.00082 0.01857
Fe1 0.00267 -0.00075 0.00261
Fe2 -0.00261 -0.00302 -0.00227
Fe3 -0.00257 -0.00041 0.00296
Fe4 0.00135 -0.00149 -0.00316
Fe5 -0.00003 -0.00060 -0.00001
Fe6 -0.05557 -0.00118 -0.00174
Fe7 -0.00182 -0.00384 -0.01362
Fe8 -0.00138 0.00087 -0.00047
Fe9 -0.00390 0.00172 -0.00475
Fe10 -0.00002 -0.00130 -0.00043
Te1 0.00073 0.00408 -0.00089
Te2 -0.00085 0.00515 0.00080
Te3 -0.00050 -0.00522 0.00031
Te4 -0.00002 -0.00489 -0.00146

Fe6 moved by -0.01500 0.00000 0.00004
S1 -0.00123 -0.00506 0.00523
S2 0.00198 -0.00516 -0.00683
S3 -0.00653 0.00250 -0.00059
S4 0.00338 -0.00356 0.00448
S5 -0.03057 -0.00397 -0.00665
S6 -0.00119 0.00148 -0.00128
S7 -0.00633 0.00561 0.00099
S8 -0.00543 -0.00272 -0.00344
S9 0.00160 0.00140 0.00250
S10 -0.00149 0.00067 -0.00255
S11 -0.02685 0.00237 -0.00337
S12 0.00403 0.00781 0.00908
S13 0.00279 -0.00294 0.00016
S14 -0.00442 0.00311 0.00274
S15 0.00630 0.00555 0.00258
S16 0.00577 -0.00424 -0.00117
V1 0.00327 0.00414 0.00301
V2 0.00137 0.00650 -0.00341
V3 0.00254 0.00094 -0.00314
V4 0.00271 -0.00062 0.01768
Fe1 0.00257 -0.00255 0.00749
Fe2 -0.00245 -0.00272 -0.00403
Fe3 0.00130 -0.00227 0.00160
Fe4 0.00153 -0.00144 -0.00472
Fe5 -0.00018 -0.00066 -0.00153
Fe6 0.04950 -0.00108 0.00953
Fe7 -0.00206 -0.00387 -0.01506
Fe8 0.00266 0.00110 -0.00005
Fe9 -0.00411 0.00185 -0.00628
Fe10 0.00016 -0.00127 -0.00190
Te1 0.00073 0.00406 -0.00092
Te2 -0.00085 0.00511 0.00086
Te3 -0.00050 -0.00511 0.00039
Te4 -0.00001 -0.00493 -0.00139

Fe6 moved by -0.00001 0.01500 0.00001
S1 -0.00112 -0.00280 0.00541
S2 0.00199 -0.00522 -0.00701
S3 -0.00541 0.01754 -0.00761
S4 0.00338 -0.00361 0.00387
S5 -0.00039 0.01365 0.01422
S6 -0.00121 0.00150 -0.00190
S7 -0.00716 0.00257 -0.00029
S8 -0.00550 -0.00252 -0.00400
S9 0.00215 -0.00288 0.00137
S10 -0.00149 0.00079 -0.00287
S11 0.00258 0.02204 0.01243
S12 0.00400 0.00783 0.00857
S13 0.00531 0.00939 -0.00469
S14 -0.00447 0.00315 0.00203
S15 0.00611 0.00802 0.00252
S16 0.00571 -0.00449 -0.00189
V1 -0.00021 0.00877 -0.00271
V2 0.00138 0.00659 -0.00310
V3 0.00054 -0.01037 0.00133
V4 0.00270 -0.00069 0.01816
Fe1 0.00297 0.01360 0.00786
Fe2 -0.00253 -0.00283 -0.00332
Fe3 -0.00162 0.00332 -0.00172
Fe4 0.00145 -0.00142 -0.00416
Fe5 -0.00016 -0.00070 -0.00076
Fe6 -0.00314 -0.06798 -0.01304
Fe7 -0.00197 -0.00384 -0.01450
Fe8 0.00074 -0.00903 0.00272
Fe9 -0.00402 0.00178 -0.00551
Fe10 0.00007 -0.00123 -0.00139
Te1 0.00070 0.00490 -0.00028
Te2 -0.00084 0.00515 0.00073
Te3 -0.00050 -0.00526 0.00018
Te4 -0.00002 -0.00570 -0.00062

Fe6 moved by 0.00001 -0.01500 -0.00001
S1 -0.00176 -0.00637 0.00454
S2 0.00199 -0.00529 -0.00674
S3 -0.00198 -0.01499 0.00586
S4 0.00336 -0.00369 0.00364
S5 -0.00807 -0.02017 -0.01369
S6 -0.00116 0.00155 -0.00219
S7 -0.00699 0.00894 0.00038
S8 -0.00543 -0.00291 -0.00431
S9 0.00157 0.00448 0.00396
S10 -0.00150 0.00110 -0.00209
S11 0.00273 -0.01573 -0.01323
S12 0.00400 0.00784 0.00845
S13 0.00672 -0.01856 0.00525
S14 -0.00439 0.00323 0.00192
S15 0.00708 0.00375 0.00117
S16 0.00588 -0.00399 -0.00206
V1 0.00063 -0.00033 0.00875
V2 0.00139 0.00650 -0.00360
V3 0.00059 0.01100 -0.00931
V4 0.00269 -0.00075 0.01810
Fe1 0.00224 -0.01690 0.00219
Fe2 -0.00253 -0.00290 -0.00299
Fe3 0.00038 -0.00619 0.00632
Fe4 0.00144 -0.00151 -0.00373
Fe5 -0.00005 -0.00060 -0.00078
Fe6 -0.00299 0.06572 0.02047
Fe7 -0.00191 -0.00387 -0.01420
Fe8 0.00057 0.01102 -0.00329
Fe9 -0.00398 0.00179 -0.00553
Fe10 0.00007 -0.00132 -0.00095
Te1 0.00077 0.00323 -0.00153
Te2 -0.00086 0.00511 0.00092
Te3 -0.00050 -0.00507 0.00052
Te4 0.00000 -0.00412 -0.00223

Fe6 moved by -0.00009 -0.00107 0.01496
S1 -0.00227 -0.00438 0.00643
S2 0.00202 -0.00583 -0.00702
S3 -0.00489 -0.01180 0.00928
S4 0.00329 -0.00425 -0.00066
S5 -0.00048 0.01163 0.03137
S6 -0.00120 0.00189 -0.00665
S7 -0.00707 0.00577 -0.00457
S8 -0.00551 -0.00274 -0.00832
S9 0.00156 -0.00183 0.00198
S10 -0.00158 0.00264 -0.00189
S11 0.00426 0.02107 0.02092
S12 0.00383 0.00798 0.00505
S13 0.00655 -0.01652 0.01419
S14 -0.00443 0.00377 -0.00259
S15 0.00755 0.00680 -0.00364
S16 0.00598 -0.00411 -0.00680
V1 0.00039 0.00799 0.00751
V2 0.00153 0.00686 -0.00308
V3 -0.00067 -0.00234 0.01048
V4 0.00264 -0.00131 0.02075
Fe1 0.00408 0.00183 -0.01674
Fe2 -0.00302 -0.00380 0.00211
Fe3 -0.00011 0.00210 0.00707
Fe4 0.00090 -0.00163 0.00077
Fe5 0.00062 0.00006 0.00331
Fe6 -0.00900 -0.01334 -0.09534
Fe7 -0.00123 -0.00378 -0.01004
Fe8 0.00083 -0.00176 0.02556
Fe9 -0.00339 0.00139 -0.00091
Fe10 -0.00057 -0.00148 0.00345
Te1 0.00072 0.00422 -0.00103
Te2 -0.00082 0.00526 0.00065
Te3 -0.00051 -0.00546 0.00002
Te4 0.00000 -0.00487 -0.00162

Fe6 moved by 0.00009 0.00107 -0.01496
S1 -0.00047 -0.00476 0.00329
S2 0.00196 -0.00468 -0.00674
S3 -0.00265 0.01388 -0.00954
S4 0.00345 -0.00304 0.00818
S5 -0.00710 -0.01731 -0.03041
S6 -0.00116 0.00118 0.00256
S7 -0.00703 0.00592 0.00469
S8 -0.00542 -0.00270 0.00007
S9 0.00206 0.00343 0.00321
S10 -0.00142 -0.00075 -0.00311
S11 0.00043 -0.01552 -0.02128
S12 0.00417 0.00769 0.01196
S13 0.00547 0.00791 -0.01431
S14 -0.00442 0.00261 0.00655
S15 0.00579 0.00497 0.00705
S16 0.00564 -0.00434 0.00284
V1 0.00015 0.00064 -0.00172
V2 0.00125 0.00623 -0.00363
V3 0.00187 0.00270 -0.01759
V4 0.00275 -0.00014 0.01552
Fe1 0.00123 -0.00498 0.02669
Fe2 -0.00204 -0.00192 -0.00843
Fe3 -0.00110 -0.00509 -0.00249
Fe4 0.00198 -0.00128 -0.00864
Fe5 -0.00082 -0.00128 -0.00491
Fe6 0.00217 0.01044 0.10036
Fe7 -0.00266 -0.00394 -0.01866
Fe8 0.00048 0.00404 -0.02534
Fe9 -0.00461 0.00217 -0.01014
Fe10 0.00070 -0.00115 -0.00581
Te1 0.00075 0.00394 -0.00072
Te2 -0.00088 0.00503 0.00100
Te3 -0.00049 -0.00488 0.00068
Te4 -0.00002 -0.00499 -0.00117

Fe7 moved by 0.01500 0.00000 -0.00004
S1 -0.00141 -0.00448 0.00496
S2 0.00183 -0.00587 -0.00696
S3 -0.00371 0.00086 -0.00103
S4 0.00613 -0.00266 0.00305
S5 -0.00424 -0.00325 -0.00077
S6 0.02007 -0.00034 0.00397
S7 -0.00710 0.00571 -0.00070
S8 -0.00483 -0.00205 -0.00499
S9 0.00183 0.00051 0.00280
S10 -0.00118 0.00152 -0.00193
S11 0.00261 0.00315 -0.00065
S12 0.03591 0.00615 0.01194
S13 0.00600 -0.00412 -0.00095
S14 -0.00340 0.00446 0.00219
S15 0.00658 0.00598 0.00111
S16 0.00557 -0.00474 -0.00301
V1 0.00023 0.00412 0.00303
V2 -0.00188 0.00744 -0.00361
V3 0.00053 0.00044 -0.00354
V4 0.00078 -0.00109 0.01549
Fe1 0.00253 -0.00148 0.00587
Fe2 -0.00216 -0.00412 -0.00522
Fe3 -0.00051 -0.00142 0.00308
Fe4 0.00378 -0.00195 -0.00345
Fe5 -0.00002 -0.00060 -0.00005
Fe6 -0.00293 -0.00120 0.00428
Fe7 -0.05783 -0.00289 -0.01769
Fe8 0.00054 0.00094 0.00052
Fe9 -0.00313 0.00308 -0.00595
Fe10 0.00002 -0.00119 -0.00043
Te1 0.00074 0.00406 -0.00092
Te2 -0.00085 0.00520 0.00077
Te3 -0.00051 -0.00528 0.00021
Te4 0.00000 -0.00487 -0.00142

Fe7 moved by -0.01500 0.00000 0.00004
S1 -0.00143 -0.00468 0.00496
S2 0.00216 -0.00463 -0.00699
S3 -0.00371 0.00064 0.00044
S4 0.00068 -0.00485 0.00471
S5 -0.00421 -0.00325 0.00068
S6 -0.02232 0.00433 -0.00963
S7 -0.00708 0.00581 0.00078
S8 -0.00605 -0.00347 -0.00332
S9 0.00187 0.00113 0.00250
S10 -0.00183 0.00035 -0.00315
S11 0.00268 0.00317 0.00052
S12 -0.02754 0.00873 0.00735
S13 0.00599 -0.00407 0.00062
S14 -0.00559 0.00166 0.00158
S15 0.00665 0.00582 0.00259
S16 0.00602 -0.00367 -0.00093
V1 0.00019 0.00420 0.00294
V2 0.00468 0.00548 -0.00316
V3 0.00056 0.00027 -0.00441
V4 0.00476 -0.00018 0.02160
Fe1 0.00273 -0.00182 0.00412
Fe2 -0.00283 -0.00166 -0.00116
Fe3 -0.00073 -0.00132 0.00149
Fe4 -0.00092 -0.00081 -0.00440
Fe5 -0.00020 -0.00068 -0.00151
Fe6 -0.00317 -0.00113 0.00288
Fe7 0.05328 -0.00445 -0.01218
Fe8 0.00074 0.00100 -0.00099
Fe9 -0.00489 0.00032 -0.00513
Fe10 0.00013 -0.00136 -0.00195
Te1 0.00073 0.00405 -0.00088
Te2 -0.00085 0.00506 0.00091
Te3 -0.00049 -0.00503 0.00053
Te4 -0.00002 -0.00495 -0.00144

Fe7 moved by -0.00001 0.01500 0.00001
S1 -0.00141 -0.00454 0.00507
S2 0.00187 -0.00355 -0.00766
S3 -0.00371 0.00077 -0.00040
S4 0.00493 0.01386 0.01238
S5 -0.00417 -0.00327 -0.00019
S6 -0.00594 0.00991 -0.01585
S7 -0.00698 0.00622 -0.00013
S8 -0.00437 -0.00446 -0.00693
S9 0.00183 0.00066 0.00300
S10 -0.00181 -0.00261 -0.00148
S11 0.00264 0.00315 -0.00013
S12 0.00424 0.02706 -0.00318
S13 0.00602 -0.00405 -0.00029
S14 -0.00449 0.01106 0.00681
S15 0.00663 0.00555 0.00184
S16 0.00618 -0.00147 -0.00002
V1 0.00022 0.00420 0.00272
V2 0.00178 0.01086 0.00160
V3 0.00055 0.00039 -0.00393
V4 0.00267 -0.01099 0.01515
Fe1 0.00262 -0.00162 0.00521
Fe2 -0.00274 0.01405 -0.00575
Fe3 -0.00062 -0.00140 0.00233
Fe4 0.00123 0.00960 -0.00760
Fe5 -0.00004 0.00035 -0.00044
Fe6 -0.00304 -0.00115 0.00367
Fe7 -0.00107 -0.07209 -0.00137
Fe8 0.00063 0.00095 0.00002
Fe9 -0.00317 -0.00443 -0.00084
Fe10 0.00012 -0.00210 -0.00141
Te1 0.00073 0.00406 -0.00080
Te2 -0.00084 0.00593 0.00026
Te3 -0.00050 -0.00589 -0.00037
Te4 -0.00001 -0.00499 -0.00128

Fe7 moved by 0.00001 -0.01500 -0.00001
S1 -0.00143 -0.00462 0.00487
S2 0.00214 -0.00697 -0.00613
S3 -0.00371 0.00075 -0.00021
S4 0.00178 -0.02007 -0.00373
S5 -0.00428 -0.00324 0.00009
S6 0.00345 -0.00690 0.01112
S7 -0.00720 0.00530 0.00020
S8 -0.00649 -0.00090 -0.00143
S9 0.00186 0.00097 0.00233
S10 -0.00120 0.00445 -0.00347
S11 0.00265 0.00318 -0.00001
S12 0.00378 -0.01130 0.02078
S13 0.00597 -0.00415 -0.00005
S14 -0.00441 -0.00589 -0.00375
S15 0.00660 0.00625 0.00185
S16 0.00538 -0.00699 -0.00391
V1 0.00021 0.00411 0.00325
V2 0.00104 0.00235 -0.00833
V3 0.00055 0.00031 -0.00402
V4 0.00272 0.00944 0.02109
Fe1 0.00265 -0.00167 0.00480
Fe2 -0.00227 -0.01988 -0.00054
Fe3 -0.00062 -0.00135 0.00226
Fe4 0.00164 -0.01252 -0.00024
Fe5 -0.00017 -0.00161 -0.00110
Fe6 -0.00306 -0.00118 0.00351
Fe7 -0.00277 0.06441 -0.02748
Fe8 0.00066 0.00098 -0.00048
Fe9 -0.00483 0.00809 -0.01021
Fe10 0.00003 -0.00048 -0.00096
Te1 0.00074 0.00406 -0.00100
Te2 -0.00086 0.00434 0.00141
Te3 -0.00050 -0.00444 0.00107
Te4 -0.00002 -0.00483 -0.00157

Fe7 moved by -0.00009 -0.00107 0.01496
S1 -0.00137 -0.00399 0.00489
S2 0.00090 -0.00577 -0.00457
S3 -0.00371 0.00138 -0.00477
S4 0.00210 0.00617 0.00984
S5 -0.00430 -0.00329 -0.00452
S6 0.00141 -0.01215 0.02629
S7 -0.00717 0.00548 -0.00465
S8 -0.00624 -0.00101 -0.00714
S9 0.00173 -0.00098 0.00335
S10 -0.00145 0.00378 -0.00234
S11 0.00242 0.00303 -0.00363
S12 0.00759 -0.01341 0.03134
S13 0.00601 -0.00429 -0.00493
S14 -0.00392 0.01481 0.01874
S15 0.00657 0.00615 -0.00305
S16 0.00481 -0.00609 -0.00750
V1 0.00034 0.00391 0.00332
V2 0.00123 0.00414 0.00120
V3 0.00048 0.00089 -0.00128
V4 0.00132 0.00073 0.02827
Fe1 0.00201 -0.00065 0.01040
Fe2 -0.00083 -0.00827 -0.02549
Fe3 0.00011 -0.00169 0.00703
Fe4 0.00182 -0.00829 0.00884
Fe5 0.00067 -0.00092 0.00383
Fe6 -0.00232 -0.00132 0.00788
Fe7 -0.00479 0.01411 -0.10050
Fe8 -0.00003 0.00076 0.00441
Fe9 -0.00425 0.00824 0.00330
Fe10 -0.00056 -0.00051 0.00376
Te1 0.00077 0.00403 -0.00105
Te2 -0.00085 0.00510 0.00052
Te3 -0.00051 -0.00540 -0.00010
Te4 0.00000 -0.00468 -0.00169

Fe7 moved by 0.00009 0.00107 -0.01496
S1 -0.00147 -0.00517 0.00503
S2 0.00297 -0.00477 -0.00944
S3 -0.00371 0.00013 0.00417
S4 0.00498 -0.01347 -0.00190
S5 -0.00415 -0.00321 0.00440
S6 -0.00426 0.01613 -0.03130
S7 -0.00702 0.00604 0.00473
S8 -0.00463 -0.00445 -0.00124
S9 0.00197 0.00262 0.00196
S10 -0.00146 -0.00207 -0.00266
S11 0.00287 0.00329 0.00348
S12 0.00134 0.02930 -0.01299
S13 0.00597 -0.00391 0.00457
S14 -0.00545 -0.00919 -0.01499
S15 0.00665 0.00565 0.00671
S16 0.00676 -0.00236 0.00340
V1 0.00008 0.00441 0.00265
V2 0.00151 0.00898 -0.00783
V3 0.00062 -0.00018 -0.00666
V4 0.00423 -0.00213 0.00951
Fe1 0.00325 -0.00265 -0.00038
Fe2 -0.00414 0.00242 0.01863
Fe3 -0.00135 -0.00105 -0.00242
Fe4 0.00098 0.00553 -0.01667
Fe5 -0.00088 -0.00037 -0.00536
Fe6 -0.00377 -0.00101 -0.00070
Fe7 0.00065 -0.02187 0.07080
Fe8 0.00131 0.00116 -0.00485
Fe9 -0.00387 -0.00496 -0.01453
Fe10 0.00070 -0.00204 -0.00614
Te1 0.00069 0.00408 -0.00075
Te2 -0.00085 0.00520 0.00113
Te3 -0.00049 -0.00494 0.00081
Te4 -0.00002 -0.00514 -0.00117

Fe8 moved by 0.01500 0.00000 -0.00004
S1 -0.00144 -0.00464 0.00505
S2 0.00198 -0.00516 -0.00685
S3 -0.00460 0.00056 0.00063
S4 0.00338 -0.00357 0.00446
S5 0.02128 -0.00171 -0.00648
S6 -0.00120 0.00147 -0.00133
S7 -0.00381 0.00406 -0.00010
S8 -0.00526 -0.00238 -0.00353
S9 0.00183 0.00106 0.00255
S10 -0.00149 0.00067 -0.00257
S11 0.00282 0.00352 0.00033
S12 0.00403 0.00781 0.00907
S13 0.00926 -0.00575 -0.00033
S14 -0.00441 0.00309 0.00274
S15 0.03259 0.00668 -0.00362
S16 0.00490 -0.00415 -0.00107
V1 0.00029 0.00430 0.00290
V2 0.00137 0.00650 -0.00339
V3 0.00049 0.00010 -0.00456
V4 0.00270 -0.00062 0.01770
Fe1 0.00066 -0.00071 0.00419
Fe2 -0.00245 -0.00271 -0.00401
Fe3 -0.00089 -0.00113 0.00446
Fe4 0.00148 -0.00147 -0.00471
Fe5 -0.00219 -0.00074 -0.00083
Fe6 -0.00506 -0.00111 0.00382
Fe7 -0.00205 -0.00387 -0.01503
Fe8 -0.04767 -0.00069 0.00971
Fe9 -0.00404 0.00182 -0.00623
Fe10 -0.00187 -0.00033 -0.00197
Te1 0.00073 0.00411 -0.00087
Te2 -0.00085 0.00510 0.00085
Te3 -0.00050 -0.00511 0.00039
Te4 -0.00002 -0.00497 -0.00137

Fe8 moved by -0.01500 0.00000 0.00004
S1 -0.00140 -0.00451 0.00490
S2 0.00199 -0.00535 -0.00690
S3 -0.00283 0.00094 -0.00126
S4 0.00336 -0.00374 0.00304
S5 -0.02969 -0.00376 0.00472
S6 -0.00117 0.00159 -0.00277
S7 -0.01035 0.00734 0.00014
S8 -0.00567 -0.00306 -0.00475
S9 0.00186 0.00057 0.00279
S10 -0.00151 0.00122 -0.00239
S11 0.00248 0.00284 -0.00052
S12 0.00397 0.00786 0.00795
S13 0.00270 -0.00235 0.00002
S14 -0.00444 0.00330 0.00122
S15 -0.01943 0.00406 0.00896
S16 0.00671 -0.00432 -0.00289
V1 0.00013 0.00401 0.00307
V2 0.00141 0.00660 -0.00331
V3 0.00060 0.00061 -0.00346
V4 0.00269 -0.00082 0.01855
Fe1 0.00460 -0.00253 0.00585
Fe2 -0.00261 -0.00302 -0.00231
Fe3 -0.00035 -0.00161 0.00014
Fe4 0.00141 -0.00145 -0.00316
Fe5 0.00198 -0.00053 -0.00092
Fe6 -0.00103 -0.00125 0.00363
Fe7 -0.00184 -0.00384 -0.01366
Fe8 0.04897 0.00263 -0.01018
Fe9 -0.00396 0.00174 -0.00481
Fe10 0.00202 -0.00227 -0.00038
Te1 0.00074 0.00402 -0.00093
Te2 -0.00085 0.00517 0.00081
Te3 -0.00050 -0.00522 0.00031
Te4 -0.00001 -0.00485 -0.00148

Fe8 moved by -0.00001 0.01500 0.00001
S1 -0.00144 -0.00445 0.00491
S2 0.00199 -0.00523 -0.00685
S3 -0.00394 -0.00220 0.00048
S4 0.00336 -0.00364 0.00393
S5 -0.00130 0.01408 -0.01370
S6 -0.00136 0.00169 -0.00193
S7 -0.00771 0.01872 0.00607
S8 -0.00539 -0.00047 -0.00415
S9 0.00176 0.00071 0.00302
S10 -0.00150 0.00087 -0.00248
S11 0.00291 0.00538 0.00029
S12 0.00400 0.00781 0.00866
S13 0.00531 0.00828 0.00547
S14 -0.00452 0.00295 0.00226
S15 0.00997 0.02306 -0.01106
S16 0.00571 -0.00735 -0.00134
V1 0.00039 0.00369 0.00240
V2 0.00138 0.00654 -0.00335
V3 0.00045 0.00089 -0.00412
V4 0.00270 -0.00070 0.01797
Fe1 0.00167 0.00312 0.00864
Fe2 -0.00253 -0.00282 -0.00340
Fe3 -0.00133 0.01512 -0.00213
Fe4 0.00138 -0.00127 -0.00435
Fe5 -0.00024 -0.01080 -0.00427
Fe6 -0.00317 -0.01116 0.00004
Fe7 -0.00197 -0.00387 -0.01455
Fe8 -0.00093 -0.06361 0.01759
Fe9 -0.00411 0.00177 -0.00557
Fe10 -0.00093 0.00378 0.00272
Te1 0.00074 0.00402 -0.00094
Te2 -0.00085 0.00511 0.00085
Te3 -0.00050 -0.00514 0.00038
Te4 -0.00001 -0.00486 -0.00149

Fe8 moved by 0.00001 -0.01500 -0.00001
S1 -0.00140 -0.00471 0.00503
S2 0.00199 -0.00528 -0.00690
S3 -0.00348 0.00373 -0.00114
S4 0.00338 -0.00366 0.00358
S5 -0.00711 -0.02060 0.01297
S6 -0.00102 0.00138 -0.00216
S7 -0.00650 -0.00622 -0.00508
S8 -0.00552 -0.00495 -0.00416
S9 0.00193 0.00092 0.00231
S10 -0.00150 0.00102 -0.00248
S11 0.00237 0.00094 -0.00041
S12 0.00400 0.00786 0.00835
S13 0.00672 -0.01753 -0.00678
S14 -0.00433 0.00344 0.00169
S15 0.00321 -0.01124 0.01534
S16 0.00587 -0.00114 -0.00257
V1 0.00003 0.00460 0.00358
V2 0.00140 0.00655 -0.00335
V3 0.00064 -0.00017 -0.00386
V4 0.00269 -0.00074 0.01829
Fe1 0.00359 -0.00650 0.00139
Fe2 -0.00252 -0.00291 -0.00291
Fe3 0.00009 -0.01786 0.00671
Fe4 0.00150 -0.00166 -0.00353
Fe5 0.00002 0.00946 0.00260
Fe6 -0.00292 0.00888 0.00728
Fe7 -0.00191 -0.00384 -0.01415
Fe8 0.00222 0.06556 -0.01802
Fe9 -0.00389 0.00182 -0.00546
Fe10 0.00107 -0.00623 -0.00506
Te1 0.00073 0.00411 -0.00086
Te2 -0.00085 0.00516 0.00081
Te3 -0.00050 -0.00519 0.00032
Te4 -0.00001 -0.00497 -0.00136

Fe8 moved by -0.00009 -0.00107 0.01496
S1 -0.00136 -0.00411 0.00525
S2 0.00203 -0.00590 -0.00709
S3 -0.00363 0.00201 -0.00604
S4 0.00329 -0.00423 -0.00108
S5 -0.00790 -0.02044 0.02957
S6 -0.00130 0.00165 -0.00691
S7 -0.00567 0.01578 0.01362
S8 -0.00579 -0.00373 -0.00954
S9 0.00180 -0.00107 0.00312
S10 -0.00157 0.00282 -0.00189
S11 0.00213 0.00227 -0.00436
S12 0.00379 0.00795 0.00466
S13 0.00757 0.00508 0.01370
S14 -0.00451 0.00370 -0.00359
S15 0.00258 -0.01240 0.03253
S16 0.00578 -0.00340 -0.00744
V1 0.00011 0.00411 0.00377
V2 0.00154 0.00688 -0.00303
V3 0.00045 0.00090 -0.00307
V4 0.00264 -0.00138 0.02116
Fe1 0.00196 -0.00514 0.01075
Fe2 -0.00308 -0.00399 0.00284
Fe3 -0.00312 -0.00656 -0.02180
Fe4 0.00072 -0.00194 0.00082
Fe5 -0.00028 0.00363 0.02447
Fe6 -0.00315 0.00257 0.02922
Fe7 -0.00121 -0.00359 -0.00966
Fe8 0.01064 0.02341 -0.11105
Fe9 -0.00330 0.00163 -0.00026
Fe10 -0.00063 -0.00548 0.00350
Te1 0.00074 0.00391 -0.00106
Te2 -0.00084 0.00533 0.00066
Te3 -0.00050 -0.00551 0.00000
Te4 0.00001 -0.00462 -0.00171

Fe8 moved by 0.00009 0.00107 -0.01496
S1 -0.00148 -0.00506 0.00469
S2 0.00196 -0.00462 -0.00666
S3 -0.00377 -0.00054 0.00542
S4 0.00344 -0.00308 0.00861
S5 -0.00030 0.01491 -0.03042
S6 -0.00105 0.00136 0.00283
S7 -0.00857 -0.00376 -0.01345
S8 -0.00515 -0.00168 0.00120
S9 0.00188 0.00272 0.00220
S10 -0.00142 -0.00095 -0.00308
S11 0.00314 0.00403 0.00425
S12 0.00420 0.00771 0.01235
S13 0.00447 -0.01373 -0.01420
S14 -0.00433 0.00269 0.00753
S15 0.01042 0.02325 -0.02802
S16 0.00577 -0.00508 0.00349
V1 0.00032 0.00424 0.00221
V2 0.00124 0.00621 -0.00367
V3 0.00065 -0.00022 -0.00488
V4 0.00275 -0.00006 0.01511
Fe1 0.00332 0.00185 -0.00068
Fe2 -0.00192 -0.00170 -0.00912
Fe3 0.00187 0.00383 0.02637
Fe4 0.00214 -0.00097 -0.00870
Fe5 0.00003 -0.00490 -0.02542
Fe6 -0.00293 -0.00484 -0.02265
Fe7 -0.00271 -0.00410 -0.01903
Fe8 -0.00936 -0.02151 0.11059
Fe9 -0.00469 0.00193 -0.01078
Fe10 0.00076 0.00297 -0.00592
Te1 0.00073 0.00422 -0.00074
Te2 -0.00086 0.00494 0.00100
Te3 -0.00050 -0.00482 0.00070
Te4 -0.00003 -0.00522 -0.00113

Fe9 moved by 0.01500 0.00000 -0.00004
S1 -0.00141 -0.00449 0.00493
S2 0.00203 -0.00535 -0.00692
S3 -0.00371 0.00085 -0.00094
S4 0.00403 -0.00341 0.00293
S5 -0.00420 -0.00320 -0.00074
S6 -0.00033 0.00193 -0.00223
S7 -0.00696 0.00537 -0.00029
S8 -0.00208 -0.00051 -0.00366
S9 0.00183 0.00056 0.00274
S10 -0.00149 0.00125 -0.00240
S11 0.00261 0.00314 -0.00059
S12 0.00412 0.00770 0.00791
S13 0.00595 -0.00412 -0.00092
S14 0.01921 -0.00128 0.01067
S15 0.00558 0.00597 0.00093
S16 0.03132 -0.00492 0.00187
V1 0.00024 0.00412 0.00304
V2 0.00136 0.00663 -0.00327
V3 0.00054 0.00044 -0.00354
V4 0.00272 -0.00090 0.01850
Fe1 0.00254 -0.00151 0.00576
Fe2 -0.00019 -0.00265 -0.00276
Fe3 -0.00057 -0.00129 0.00308
Fe4 0.00099 -0.00227 -0.00640
Fe5 -0.00195 -0.00187 -0.00004
Fe6 -0.00295 -0.00118 0.00419
Fe7 -0.00108 -0.00303 -0.01454
Fe8 0.00060 0.00087 0.00044
Fe9 -0.05620 0.00478 -0.01532
Fe10 -0.00194 -0.00070 -0.00117
Te1 0.00074 0.00403 -0.00093
Te2 -0.00085 0.00515 0.00082
Te3 -0.00050 -0.00521 0.00031
Te4 -0.00001 -0.00486 -0.00147

Fe9 moved by -0.01500 0.00000 0.00004
S1 -0.00143 -0.00466 0.00500
S2 0.00195 -0.00516 -0.00683
S3 -0.00372 0.00067 0.00032
S4 0.00271 -0.00388 0.00456
S5 -0.00424 -0.00332 0.00063
S6 -0.00212 0.00113 -0.00186
S7 -0.00722 0.00616 0.00029
S8 -0.00876 -0.00478 -0.00460
S9 0.00186 0.00107 0.00259
S10 -0.00151 0.00065 -0.00256
S11 0.00268 0.00319 0.00044
S12 0.00388 0.00796 0.00910
S13 0.00605 -0.00407 0.00059
S14 -0.02780 0.00639 -0.00497
S15 0.00766 0.00579 0.00277
S16 -0.01964 -0.00245 -0.00745
V1 0.00019 0.00419 0.00294
V2 0.00142 0.00648 -0.00344
V3 0.00055 0.00027 -0.00441
V4 0.00267 -0.00056 0.01775
Fe1 0.00272 -0.00178 0.00427
Fe2 -0.00490 -0.00312 -0.00362
Fe3 -0.00066 -0.00148 0.00149
Fe4 0.00187 -0.00062 -0.00149
Fe5 0.00173 0.00062 -0.00148
Fe6 -0.00315 -0.00114 0.00300
Fe7 -0.00283 -0.00467 -0.01420
Fe8 0.00068 0.00109 -0.00089
Fe9 0.04790 -0.00116 0.00404
Fe10 0.00206 -0.00190 -0.00094
Te1 0.00073 0.00409 -0.00087
Te2 -0.00085 0.00511 0.00084
Te3 -0.00050 -0.00513 0.00039
Te4 -0.00002 -0.00496 -0.00138

Fe9 moved by -0.00001 0.01500 0.00001
S1 -0.00142 -0.00461 0.00498
S2 0.00204 -0.00485 -0.00650
S3 -0.00370 0.00071 -0.00006
S4 0.00329 -0.00508 0.00073
S5 -0.00407 -0.00351 0.00032
S6 -0.00089 0.01129 0.00433
S7 -0.00683 0.00792 -0.00024
S8 -0.00461 0.00897 0.00056
S9 0.00185 0.00092 0.00267
S10 -0.00137 0.00049 -0.00246
S11 0.00266 0.00316 0.00019
S12 0.00444 0.00942 0.01040
S13 0.00609 -0.00388 0.00003
S14 -0.00927 0.01387 -0.01133
S15 0.00663 0.00257 0.00233
S16 0.00270 0.01263 -0.01477
V1 0.00020 0.00417 0.00295
V2 0.00116 0.00736 -0.00245
V3 0.00056 0.00031 -0.00410
V4 0.00261 -0.00190 0.01559
Fe1 0.00267 -0.00167 0.00482
Fe2 -0.00246 0.00852 -0.00680
Fe3 -0.00059 -0.00127 0.00176
Fe4 0.00171 0.01581 -0.00780
Fe5 0.00090 0.00458 0.00297
Fe6 -0.00311 -0.00117 0.00320
Fe7 -0.00054 -0.01016 -0.00816
Fe8 0.00068 0.00095 -0.00038
Fe9 -0.00097 -0.06325 0.01285
Fe10 0.00026 -0.01137 -0.00443
Te1 0.00074 0.00409 -0.00088
Te2 -0.00085 0.00516 0.00078
Te3 -0.00051 -0.00520 0.00031
Te4 -0.00001 -0.00495 -0.00139

Fe9 moved by 0.00001 -0.01500 -0.00001
S1 -0.00142 -0.00454 0.00495
S2 0.00194 -0.00566 -0.00724
S3 -0.00373 0.00081 -0.00056
S4 0.00343 -0.00229 0.00676
S5 -0.00437 -0.00300 -0.00042
S6 -0.00144 -0.00701 -0.00752
S7 -0.00731 0.00358 0.00027
S8 -0.00637 -0.01536 -0.00976
S9 0.00184 0.00071 0.00266
S10 -0.00163 0.00140 -0.00249
S11 0.00263 0.00316 -0.00033
S12 0.00360 0.00626 0.00661
S13 0.00590 -0.00433 -0.00037
S14 0.00051 -0.00737 0.01596
S15 0.00659 0.00921 0.00132
S16 0.00882 -0.02117 0.01032
V1 0.00023 0.00414 0.00302
V2 0.00162 0.00575 -0.00424
V3 0.00054 0.00040 -0.00386
V4 0.00278 0.00044 0.02066
Fe1 0.00259 -0.00162 0.00521
Fe2 -0.00259 -0.01421 0.00041
Fe3 -0.00065 -0.00149 0.00283
Fe4 0.00113 -0.01878 -0.00008
Fe5 -0.00111 -0.00597 -0.00449
Fe6 -0.00299 -0.00116 0.00398
Fe7 -0.00333 0.00236 -0.02052
Fe8 0.00060 0.00099 -0.00009
Fe9 -0.00707 0.06675 -0.02409
Fe10 -0.00012 0.00887 0.00223
Te1 0.00073 0.00404 -0.00092
Te2 -0.00085 0.00510 0.00088
Te3 -0.00050 -0.00514 0.00038
Te4 -0.00001 -0.00488 -0.00146

Fe9 moved by -0.00009 -0.00107 0.01496
S1 -0.00137 -0.00396 0.00477
S2 0.00203 -0.00599 -0.00713
S3 -0.00367 0.00135 -0.00512
S4 0.00330 -0.00355 0.00006
S5 -0.00418 -0.00333 -0.00518
S6 -0.00215 0.01002 0.01243
S7 -0.00674 0.00474 -0.00520
S8 -0.00668 0.00679 0.00843
S9 0.00174 -0.00110 0.00320
S10 -0.00160 0.00302 -0.00172
S11 0.00242 0.00295 -0.00390
S12 0.00363 0.00732 0.00438
S13 0.00609 -0.00431 -0.00512
S14 0.00269 -0.01471 0.03272
S15 0.00657 0.00661 -0.00371
S16 0.00841 -0.02099 0.02698
V1 0.00033 0.00390 0.00337
V2 0.00152 0.00691 -0.00347
V3 0.00049 0.00103 -0.00101
V4 0.00262 -0.00140 0.02129
Fe1 0.00196 -0.00072 0.01089
Fe2 -0.00296 -0.00867 0.01018
Fe3 0.00019 -0.00189 0.00701
Fe4 0.00363 -0.00727 -0.02864
Fe5 0.00068 -0.00490 0.00416
Fe6 -0.00227 -0.00116 0.00824
Fe7 -0.00244 0.00126 -0.00554
Fe8 -0.00005 0.00091 0.00503
Fe9 -0.01393 0.02499 -0.10850
Fe10 0.00033 0.00306 0.02324
Te1 0.00075 0.00387 -0.00106
Te2 -0.00084 0.00535 0.00067
Te3 -0.00050 -0.00554 0.00001
Te4 0.00001 -0.00458 -0.00173

Fe9 moved by 0.00009 0.00107 -0.01496
S1 -0.00147 -0.00520 0.00516
S2 0.00195 -0.00452 -0.00662
S3 -0.00375 0.00017 0.00451
S4 0.00344 -0.00376 0.00744
S5 -0.00427 -0.00317 0.00508
S6 -0.00016 -0.00645 -0.01637
S7 -0.00744 0.00678 0.00531
S8 -0.00431 -0.01273 -0.01686
S9 0.00195 0.00274 0.00213
S10 -0.00139 -0.00113 -0.00324
S11 0.00287 0.00338 0.00375
S12 0.00437 0.00836 0.01264
S13 0.00590 -0.00389 0.00476
S14 -0.01121 0.02002 -0.02791
S15 0.00666 0.00518 0.00738
S16 0.00303 0.01344 -0.03171
V1 0.00009 0.00441 0.00261
V2 0.00126 0.00618 -0.00324
V3 0.00061 -0.00032 -0.00694
V4 0.00277 -0.00005 0.01495
Fe1 0.00330 -0.00257 -0.00088
Fe2 -0.00210 0.00293 -0.01653
Fe3 -0.00143 -0.00085 -0.00240
Fe4 -0.00075 0.00433 0.02074
Fe5 -0.00089 0.00360 -0.00567
Fe6 -0.00383 -0.00118 -0.00106
Fe7 -0.00146 -0.00895 -0.02312
Fe8 0.00134 0.00102 -0.00548
Fe9 0.00579 -0.02129 0.09789
Fe10 -0.00020 -0.00558 -0.02615
Te1 0.00072 0.00426 -0.00074
Te2 -0.00086 0.00491 0.00099
Te3 -0.00050 -0.00480 0.00070
Te4 -0.00004 -0.00525 -0.00112

Fe10 moved by 0.01500 0.00000 -0.00004
S1 -0.00143 -0.00467 0.00499
S2 0.00199 -0.00516 -0.00684
S3 -0.00374 0.00066 0.00039
S4 0.00334 -0.00356 0.00449
S5 -0.00502 -0.00328 0.00091
S6 -0.00198 0.00140 -0.00101
S7 0.01865 0.00392 -0.00746
S8 -0.00240 -0.00087 -0.00429
S9 0.00186 0.00110 0.00259
S10 -0.00149 0.00067 -0.00257
S11 0.00268 0.00322 0.00049
S12 0.00405 0.00777 0.00904
S13 0.00618 -0.00440 0.00047
S14 -0.00436 0.00278 0.00269
S15 0.00971 0.00745 0.00181
S16 0.03161 -0.00513 -0.00758
V1 0.00019 0.00418 0.00293
V2 0.00137 0.00649 -0.00340
V3 0.00056 0.00025 -0.00440
V4 0.00270 -0.00061 0.01767
Fe1 0.00267 -0.00174 0.00411
Fe2 -0.00247 -0.00276 -0.00403
Fe3 -0.00270 -0.00128 0.00257
Fe4 -0.00046 -0.00246 -0.00475
Fe5 -0.00011 -0.00110 0.00142
Fe6 -0.00314 -0.00117 0.00294
Fe7 -0.00200 -0.00382 -0.01499
Fe8 -0.00130 -0.00005 -0.00101
Fe9 -0.00600 0.00199 -0.00542
Fe10 -0.04832 0.00107 0.00927
Te1 0.00073 0.00409 -0.00088
Te2 -0.00085 0.00510 0.00086
Te3 -0.00050 -0.00511 0.00041
Te4 -0.00002 -0.00496 -0.00138

Fe10 moved by -0.01500 0.00000 0.00004
S1 -0.00141 -0.00449 0.00494
S2 0.00199 -0.00535 -0.00691
S3 -0.00369 0.00086 -0.00101
S4 0.00340 -0.00375 0.00302
S5 -0.00343 -0.00321 -0.00101
S6 -0.00039 0.00166 -0.00309
S7 -0.03269 0.00655 0.00577
S8 -0.00851 -0.00439 -0.00405
S9 0.00183 0.00053 0.00274
S10 -0.00150 0.00123 -0.00239
S11 0.00261 0.00311 -0.00064
S12 0.00395 0.00789 0.00797
S13 0.00580 -0.00382 -0.00082
S14 -0.00449 0.00361 0.00126
S15 0.00351 0.00419 0.00190
S16 -0.02015 -0.00230 0.00539
V1 0.00024 0.00413 0.00305
V2 0.00141 0.00660 -0.00330
V3 0.00054 0.00045 -0.00355
V4 0.00270 -0.00083 0.01859
Fe1 0.00259 -0.00154 0.00591
Fe2 -0.00259 -0.00297 -0.00228
Fe3 0.00148 -0.00149 0.00222
Fe4 0.00335 -0.00046 -0.00314
Fe5 -0.00010 -0.00019 -0.00296
Fe6 -0.00295 -0.00117 0.00424
Fe7 -0.00188 -0.00390 -0.01370
Fe8 0.00258 0.00197 0.00056
Fe9 -0.00201 0.00160 -0.00580
Fe10 0.04845 -0.00363 -0.01164
Te1 0.00074 0.00404 -0.00092
Te2 -0.00085 0.00517 0.00080
Te3 -0.00050 -0.00522 0.00030
Te4 -0.00001 -0.00487 -0.00147

Fe10 moved by -0.00001 0.01500 0.00001
S1 -0.00141 -0.00452 0.00487
S2 0.00199 -0.00526 -0.00689
S3 -0.00364 0.00095 -0.00035
S4 0.00342 -0.00371 0.00317
S5 -0.00355 -0.00638 -0.00078
S6 -0.00021 -0.00170 -0.00325
S7 -0.01084 0.02239 0.01293
S8 -0.00603 0.00989 -0.00848
S9 0.00185 0.00071 0.00263
S10 -0.00150 0.00102 -0.00245
S11 0.00259 0.00289 -0.00033
S12 0.00406 0.00790 0.00860
S13 0.00613 -0.00154 -0.00027
S14 -0.00398 0.00569 0.00253
S15 0.00669 0.01930 -0.00420
S16 0.00140 0.01199 0.01089
V1 0.00021 0.00426 0.00299
V2 0.00140 0.00664 -0.00325
V3 0.00056 0.00025 -0.00339
V4 0.00269 -0.00085 0.01819
Fe1 0.00269 -0.00154 0.00547
Fe2 -0.00240 -0.00201 -0.00320
Fe3 -0.00043 -0.01158 0.00578
Fe4 0.00266 0.00367 -0.00790
Fe5 0.00058 0.01511 0.00337
Fe6 -0.00307 -0.00111 0.00343
Fe7 -0.00185 -0.00465 -0.01364
Fe8 0.00160 0.00602 -0.00411
Fe9 -0.00339 -0.00832 -0.00195
Fe10 0.00240 -0.06460 -0.01923
Te1 0.00074 0.00407 -0.00088
Te2 -0.00085 0.00516 0.00081
Te3 -0.00050 -0.00520 0.00032
Te4 -0.00001 -0.00492 -0.00141

Fe10 moved by 0.00001 -0.01500 -0.00001
S1 -0.00143 -0.00463 0.00506
S2 0.00199 -0.00525 -0.00686
S3 -0.00378 0.00058 -0.00026
S4 0.00332 -0.00358 0.00435
S5 -0.00485 -0.00012 0.00063
S6 -0.00222 0.00465 -0.00081
S7 -0.00330 -0.01087 -0.01346
S8 -0.00487 -0.01629 0.00112
S9 0.00184 0.00092 0.00270
S10 -0.00150 0.00088 -0.00252
S11 0.00269 0.00344 0.00018
S12 0.00395 0.00777 0.00842
S13 0.00583 -0.00664 -0.00007
S14 -0.00481 0.00058 0.00140
S15 0.00654 -0.00648 0.00693
S16 0.01011 -0.02043 -0.01426
V1 0.00022 0.00405 0.00298
V2 0.00138 0.00645 -0.00345
V3 0.00053 0.00045 -0.00456
V4 0.00270 -0.00058 0.01809
Fe1 0.00257 -0.00176 0.00452
Fe2 -0.00267 -0.00372 -0.00310
Fe3 -0.00079 0.00879 -0.00106
Fe4 0.00022 -0.00667 0.00001
Fe5 -0.00080 -0.01640 -0.00491
Fe6 -0.00304 -0.00120 0.00375
Fe7 -0.00203 -0.00303 -0.01507
Fe8 -0.00032 -0.00399 0.00366
Fe9 -0.00462 0.01194 -0.00920
Fe10 -0.00225 0.06205 0.01688
Te1 0.00073 0.00406 -0.00092
Te2 -0.00085 0.00510 0.00085
Te3 -0.00050 -0.00513 0.00039
Te4 -0.00001 -0.00491 -0.00144

Fe10 moved by -0.00009 -0.00107 0.01496
S1 -0.00137 -0.00394 0.00478
S2 0.00202 -0.00589 -0.00707
S3 -0.00373 0.00149 -0.00489
S4 0.00329 -0.00418 -0.00137
S5 -0.00416 -0.00354 -0.00526
S6 -0.00118 0.00162 -0.00735
S7 -0.01073 0.02063 0.02808
S8 -0.00451 -0.01487 0.01000
S9 0.00173 -0.00112 0.00323
S10 -0.00158 0.00285 -0.00187
S11 0.00236 0.00303 -0.00410
S12 0.00382 0.00791 0.00461
S13 0.00555 -0.00353 -0.00535
S14 -0.00496 0.00501 -0.00291
S15 0.00787 -0.00541 0.01578
S16 0.00219 0.01131 0.02636
V1 0.00038 0.00396 0.00335
V2 0.00154 0.00696 -0.00299
V3 0.00049 0.00092 -0.00095
V4 0.00264 -0.00149 0.02096
Fe1 0.00193 -0.00053 0.01027
Fe2 -0.00302 -0.00379 0.00266
Fe3 -0.00068 -0.00424 0.02648
Fe4 0.00070 0.00191 0.00131
Fe5 -0.00255 0.00225 -0.02527
Fe6 -0.00230 -0.00139 0.00822
Fe7 -0.00118 -0.00402 -0.00946
Fe8 -0.00019 0.00450 0.00507
Fe9 -0.00408 -0.00080 0.01895
Fe10 0.01031 -0.01472 -0.10912
Te1 0.00075 0.00387 -0.00107
Te2 -0.00084 0.00535 0.00066
Te3 -0.00050 -0.00553 0.00000
Te4 0.00001 -0.00458 -0.00174

Fe10 moved by 0.00009 0.00107 -0.01496
S1 -0.00147 -0.00522 0.00515
S2 0.00196 -0.00463 -0.00668
S3 -0.00369 0.00003 0.00428
S4 0.00344 -0.00311 0.00888
S5 -0.00426 -0.00295 0.00513
S6 -0.00122 0.00143 0.00329
S7 -0.00324 -0.00993 -0.02852
S8 -0.00645 0.00863 -0.01804
S9 0.00197 0.00275 0.00209
S10 -0.00142 -0.00095 -0.00309
S11 0.00293 0.00330 0.00397
S12 0.00418 0.00776 0.01240
S13 0.00643 -0.00467 0.00504
S14 -0.00390 0.00136 0.00681
S15 0.00540 0.01802 -0.01238
S16 0.00924 -0.01897 -0.02981
V1 0.00005 0.00435 0.00263
V2 0.00125 0.00614 -0.00372
V3 0.00061 -0.00021 -0.00699
V4 0.00275 0.00005 0.01530
Fe1 0.00333 -0.00277 -0.00026
Fe2 -0.00203 -0.00195 -0.00898
Fe3 -0.00056 0.00143 -0.02246
Fe4 0.00217 -0.00485 -0.00924
Fe5 0.00234 -0.00353 0.02374
Fe6 -0.00380 -0.00094 -0.00105
Fe7 -0.00271 -0.00368 -0.01925
Fe8 0.00148 -0.00255 -0.00548
Fe9 -0.00393 0.00443 -0.02943
Fe10 -0.01018 0.01214 0.10679
Te1 0.00072 0.00426 -0.00073
Te2 -0.00086 0.00491 0.00100
Te3 -0.00050 -0.00480 0.00070
Te4 -0.00004 -0.00525 -0.00111

Te1 moved by 0.01500 0.00000 -0.00004
S1 -0.00195 -0.00451 0.00491
S2 0.00271 -0.00522 -0.00679
S3 -0.00376 0.00075 -0.00030
S4 0.00340 -0.00367 0.00374
S5 -0.00422 -0.00325 -0.00008
S6 -0.00120 0.00154 -0.00206
S7 -0.00709 0.00575 0.00002
S8 -0.00547 -0.00271 -0.00417
S9 0.00205 0.00113 0.00283
S10 -0.00196 0.00105 -0.00252
S11 0.00270 0.00322 -0.00003
S12 0.00396 0.00783 0.00849
S13 0.00599 -0.00410 -0.00019
S14 -0.00442 0.00320 0.00196
S15 0.00661 0.00590 0.00183
S16 0.00580 -0.00424 -0.00199
V1 0.00045 0.00430 0.00299
V2 0.00132 0.00656 -0.00336
V3 0.00097 0.00006 -0.00397
V4 0.00252 -0.00075 0.01814
Fe1 0.00263 -0.00163 0.00502
Fe2 -0.00253 -0.00287 -0.00314
Fe3 -0.00061 -0.00137 0.00231
Fe4 0.00144 -0.00147 -0.00393
Fe5 -0.00010 -0.00065 -0.00076
Fe6 -0.00305 -0.00121 0.00357
Fe7 -0.00194 -0.00386 -0.01431
Fe8 0.00064 0.00097 -0.00022
Fe9 -0.00400 0.00179 -0.00551
Fe10 0.00007 -0.00127 -0.00116
Te1 -0.01914 0.00310 -0.00093
Te2 0.00740 0.00509 0.00083
Te3 0.00120 -0.00501 0.00021
Te4 0.00957 -0.00443 -0.00143

Te1 moved by -0.01500 0.00000 0.00004
S1 -0.00089 -0.00463 0.00497
S2 0.00127 -0.00529 -0.00694
S3 -0.00366 0.00076 -0.00032
S4 0.00334 -0.00364 0.00377
S5 -0.00423 -0.00326 -0.00003
S6 -0.00118 0.00152 -0.00203
S7 -0.00709 0.00576 0.00004
S8 -0.00546 -0.00271 -0.00414
S9 0.00165 0.00056 0.00250
S10 -0.00104 0.00085 -0.00241
S11 0.00259 0.00311 -0.00011
S12 0.00404 0.00783 0.00854
S13 0.00600 -0.00410 -0.00016
S14 -0.00443 0.00318 0.00198
S15 0.00662 0.00590 0.00185
S16 0.00580 -0.00424 -0.00196
V1 -0.00003 0.00403 0.00300
V2 0.00146 0.00653 -0.00336
V3 0.00013 0.00061 -0.00397
V4 0.00287 -0.00069 0.01811
Fe1 0.00263 -0.00166 0.00499
Fe2 -0.00253 -0.00287 -0.00317
Fe3 -0.00062 -0.00137 0.00229
Fe4 0.00144 -0.00146 -0.00396
Fe5 -0.00011 -0.00065 -0.00078
Fe6 -0.00305 -0.00113 0.00361
Fe7 -0.00195 -0.00385 -0.01439
Fe8 0.00064 0.00097 -0.00023
Fe9 -0.00400 0.00178 -0.00553
Fe10 0.00007 -0.00128 -0.00118
Te1 0.02061 0.00496 -0.00115
Te2 -0.00910 0.00514 0.00110
Te3 -0.00220 -0.00528 0.00043
Te4 -0.00960 -0.00538 -0.00135

Te1 moved by -0.00001 0.01500 0.00001
S1 -0.00094 -0.00575 0.00563
S2 0.00203 -0.00476 -0.00514
S3 -0.00352 0.00051 0.00019
S4 0.00332 -0.00387 0.00392
S5 -0.00428 -0.00332 0.00028
S6 -0.00121 0.00159 -0.00186
S7 -0.00710 0.00578 0.00017
S8 -0.00547 -0.00271 -0.00396
S9 0.00213 0.00006 -0.00478
S10 -0.00153 0.00287 -0.00267
S11 0.00265 0.00272 -0.00123
S12 0.00402 0.00800 0.00861
S13 0.00592 -0.00393 0.00016
S14 -0.00440 0.00321 0.00216
S15 0.00662 0.00591 0.00205
S16 0.00580 -0.00424 -0.00177
V1 0.00020 0.00150 0.00554
V2 0.00144 0.00704 -0.00382
V3 0.00038 0.00478 -0.00376
V4 0.00266 -0.00179 0.01739
Fe1 0.00273 -0.00240 0.00421
Fe2 -0.00250 -0.00295 -0.00326
Fe3 -0.00065 -0.00132 0.00216
Fe4 0.00148 -0.00147 -0.00414
Fe5 -0.00013 -0.00068 -0.00097
Fe6 -0.00304 -0.00039 0.00379
Fe7 -0.00195 -0.00391 -0.01441
Fe8 0.00068 0.00093 -0.00038
Fe9 -0.00403 0.00180 -0.00572
Fe10 0.00010 -0.00127 -0.00137
Te1 -0.00019 -0.04396 -0.00191
Te2 -0.00045 0.02213 0.00876
Te3 -0.00026 -0.01471 0.00333
Te4 -0.00051 0.03460 -0.00719

Te1 moved by 0.00001 -0.01500 -0.00001
S1 -0.00187 -0.00325 0.00493
S2 0.00193 -0.00560 -0.00930
S3 -0.00393 0.00123 -0.00091
S4 0.00348 -0.00318 0.00378
S5 -0.00416 -0.00319 -0.00039
S6 -0.00114 0.00144 -0.00218
S7 -0.00707 0.00573 -0.00008
S8 -0.00546 -0.00272 -0.00435
S9 0.00155 0.00110 0.01153
S10 -0.00146 -0.00147 -0.00375
S11 0.00264 0.00359 0.00128
S12 0.00396 0.00766 0.00820
S13 0.00610 -0.00431 -0.00054
S14 -0.00449 0.00308 0.00179
S15 0.00662 0.00588 0.00162
S16 0.00580 -0.00424 -0.00217
V1 0.00023 0.00686 -0.00066
V2 0.00132 0.00606 -0.00182
V3 0.00070 -0.00408 -0.00469
V4 0.00275 0.00039 0.01947
Fe1 0.00252 -0.00069 0.00601
Fe2 -0.00255 -0.00255 -0.00329
Fe3 -0.00059 -0.00143 0.00241
Fe4 0.00139 -0.00143 -0.00375
Fe5 -0.00008 -0.00060 -0.00058
Fe6 -0.00306 -0.00206 0.00339
Fe7 -0.00196 -0.00391 -0.01437
Fe8 0.00060 0.00102 -0.00007
Fe9 -0.00397 0.00175 -0.00533
Fe10 0.00005 -0.00129 -0.00098
Te1 0.00163 0.04765 -0.00143
Te2 -0.00122 -0.01729 -0.00507
Te3 -0.00073 0.00998 -0.00126
Te4 0.00046 -0.04013 0.00256

Te1 moved by -0.00009 -0.00107 0.01496
S1 -0.00153 -0.00492 0.00586
S2 0.00206 -0.00463 -0.00680
S3 -0.00359 -0.00055 0.00014
S4 0.00332 -0.00382 0.00387
S5 -0.00424 -0.00328 0.00019
S6 -0.00119 0.00153 -0.00190
S7 -0.00711 0.00577 0.00012
S8 -0.00546 -0.00271 -0.00401
S9 0.00175 0.00007 0.00280
S10 -0.00152 -0.00255 -0.00106
S11 0.00261 0.00323 -0.00144
S12 0.00401 0.00775 0.00889
S13 0.00589 -0.00395 0.00009
S14 -0.00441 0.00321 0.00212
S15 0.00660 0.00591 0.00202
S16 0.00580 -0.00424 -0.00181
V1 0.00025 0.00390 0.00809
V2 0.00141 0.00627 -0.00357
V3 0.00078 0.00121 -0.00183
V4 0.00267 0.00033 0.01831
Fe1 0.00268 -0.00254 0.00412
Fe2 -0.00251 -0.00295 -0.00328
Fe3 -0.00064 -0.00133 0.00223
Fe4 0.00146 -0.00146 -0.00410
Fe5 -0.00013 -0.00068 -0.00092
Fe6 -0.00303 -0.00062 0.00346
Fe7 -0.00197 -0.00378 -0.01451
Fe8 0.00067 0.00094 -0.00038
Fe9 -0.00402 0.00180 -0.00567
Fe10 0.00009 -0.00126 -0.00133
Te1 0.00062 0.00870 -0.13539
Te2 -0.00070 -0.00169 0.11797
Te3 -0.00058 -0.00145 0.01458
Te4 -0.00006 -0.00219 -0.00685

Te1 moved by 0.00009 0.00107 -0.01496
S1 -0.00131 -0.00420 0.00439
S2 0.00190 -0.00582 -0.00729
S3 -0.00384 0.00211 -0.00078
S4 0.00345 -0.00336 0.00373
S5 -0.00421 -0.00323 -0.00029
S6 -0.00117 0.00152 -0.00216
S7 -0.00708 0.00574 -0.00004
S8 -0.00546 -0.00272 -0.00430
S9 0.00195 0.00132 0.00316
S10 -0.00147 0.00428 -0.00477
S11 0.00268 0.00311 0.00134
S12 0.00398 0.00792 0.00803
S13 0.00612 -0.00426 -0.00045
S14 -0.00446 0.00313 0.00183
S15 0.00663 0.00589 0.00166
S16 0.00580 -0.00424 -0.00213
V1 0.00017 0.00447 -0.00245
V2 0.00136 0.00690 -0.00257
V3 0.00032 -0.00049 -0.00623
V4 0.00273 -0.00179 0.01819
Fe1 0.00258 -0.00070 0.00596
Fe2 -0.00255 -0.00267 -0.00316
Fe3 -0.00060 -0.00142 0.00236
Fe4 0.00141 -0.00145 -0.00379
Fe5 -0.00009 -0.00060 -0.00062
Fe6 -0.00306 -0.00174 0.00372
Fe7 -0.00193 -0.00398 -0.01423
Fe8 0.00062 0.00100 -0.00008
Fe9 -0.00398 0.00176 -0.00537
Fe10 0.00005 -0.00129 -0.00102
Te1 0.00084 0.00269 0.13646
Te2 -0.00099 0.01486 -0.11907
Te3 -0.00038 -0.01189 -0.01204
Te4 -0.00002 -0.01080 0.00202

Te2 moved by 0.01500 0.00000 -0.00004
S1 -0.00073 -0.00469 0.00519
S2 0.00143 -0.00526 -0.00685
S3 -0.00368 0.00077 -0.00033
S4 0.00333 -0.00365 0.00376
S5 -0.00423 -0.00326 -0.00005
S6 -0.00119 0.00153 -0.00205
S7 -0.00709 0.00576 0.00002
S8 -0.00547 -0.00271 -0.00416
S9 0.00141 0.00059 0.00241
S10 -0.00129 0.00086 -0.00245
S11 0.00260 0.00316 -0.00012
S12 0.00405 0.00781 0.00851
S13 0.00600 -0.00410 -0.00018
S14 -0.00442 0.00319 0.00197
S15 0.00662 0.00590 0.00183
S16 0.00580 -0.00424 -0.00198
V1 0.00014 0.00412 0.00302
V2 0.00164 0.00651 -0.00335
V3 0.00037 0.00043 -0.00394
V4 0.00313 -0.00063 0.01812
Fe1 0.00263 -0.00165 0.00501
Fe2 -0.00252 -0.00287 -0.00315
Fe3 -0.00062 -0.00137 0.00231
Fe4 0.00144 -0.00146 -0.00394
Fe5 -0.00010 -0.00064 -0.00076
Fe6 -0.00305 -0.00115 0.00363
Fe7 -0.00194 -0.00384 -0.01435
Fe8 0.00064 0.00097 -0.00021
Fe9 -0.00400 0.00178 -0.00551
Fe10 0.00007 -0.00128 -0.00116
Te1 0.00898 0.00442 -0.00117
Te2 -0.02070 0.00541 0.00114
Te3 0.00904 -0.00531 0.00031
Te4 0.00169 -0.00506 -0.00148

Te2 moved by -0.01500 0.00000 0.00004
S1 -0.00212 -0.00447 0.00473
S2 0.00255 -0.00523 -0.00684
S3 -0.00375 0.00074 -0.00029
S4 0.00341 -0.00366 0.00374
S5 -0.00422 -0.00324 -0.00005
S6 -0.00119 0.00153 -0.00203
S7 -0.00709 0.00575 0.00004
S8 -0.00547 -0.00271 -0.00415
S9 0.00228 0.00104 0.00288
S10 -0.00171 0.00109 -0.00251
S11 0.00269 0.00317 -0.00004
S12 0.00395 0.00786 0.00850
S13 0.00599 -0.00410 -0.00017
S14 -0.00443 0.00319 0.00198
S15 0.00661 0.00590 0.00185
S16 0.00580 -0.00424 -0.00197
V1 0.00029 0.00419 0.00297
V2 0.00114 0.00660 -0.00337
V3 0.00072 0.00027 -0.00399
V4 0.00226 -0.00085 0.01812
Fe1 0.00263 -0.00164 0.00500
Fe2 -0.00253 -0.00286 -0.00316
Fe3 -0.00062 -0.00137 0.00229
Fe4 0.00144 -0.00147 -0.00395
Fe5 -0.00011 -0.00065 -0.00078
Fe6 -0.00305 -0.00118 0.00356
Fe7 -0.00194 -0.00387 -0.01434
Fe8 0.00064 0.00097 -0.00024
Fe9 -0.00400 0.00179 -0.00553
Fe10 0.00007 -0.00127 -0.00118
Te1 -0.00751 0.00367 -0.00090
Te2 0.01900 0.00479 0.00080
Te3 -0.01005 -0.00501 0.00033
Te4 -0.00172 -0.00472 -0.00131

Te2 moved by -0.00001 0.01500 0.00001
S1 -0.00149 -0.00407 0.00327
S2 0.00176 -0.00644 -0.00746
S3 -0.00365 0.00056 -0.00054
S4 0.00313 -0.00397 0.00309
S5 -0.00421 -0.00321 -0.00027
S6 -0.00123 0.00159 -0.00240
S7 -0.00710 0.00575 -0.00020
S8 -0.00548 -0.00271 -0.00435
S9 0.00190 0.00268 0.00294
S10 -0.00153 0.00011 0.00517
S11 0.00262 0.00333 -0.00018
S12 0.00406 0.00731 0.00963
S13 0.00598 -0.00411 -0.00036
S14 -0.00432 0.00351 0.00175
S15 0.00661 0.00591 0.00162
S16 0.00581 -0.00423 -0.00223
V1 0.00014 0.00463 0.00344
V2 0.00140 0.00398 -0.00590
V3 0.00059 -0.00070 -0.00326
V4 0.00281 0.00375 0.01770
Fe1 0.00260 -0.00170 0.00515
Fe2 -0.00261 -0.00370 -0.00230
Fe3 -0.00058 -0.00138 0.00254
Fe4 0.00144 -0.00154 -0.00374
Fe5 -0.00007 -0.00065 -0.00055
Fe6 -0.00303 -0.00121 0.00371
Fe7 -0.00188 -0.00311 -0.01436
Fe8 0.00061 0.00095 -0.00002
Fe9 -0.00398 0.00180 -0.00529
Fe10 0.00004 -0.00125 -0.00094
Te1 0.00067 0.02105 -0.00863
Te2 -0.00052 -0.04273 0.00159
Te3 -0.00027 0.03426 0.00601
Te4 -0.00023 -0.01443 -0.00461

Te2 moved by 0.00001 -0.01500 -0.00001
S1 -0.00130 -0.00492 0.00738
S2 0.00221 -0.00392 -0.00691
S3 -0.00380 0.00121 -0.00022
S4 0.00367 -0.00310 0.00457
S5 -0.00424 -0.00330 0.00015
S6 -0.00112 0.00144 -0.00166
S7 -0.00708 0.00576 0.00027
S8 -0.00545 -0.00272 -0.00397
S9 0.00176 -0.00155 0.00385
S10 -0.00146 0.00132 -0.01159
S11 0.00267 0.00298 0.00025
S12 0.00393 0.00835 0.00719
S13 0.00605 -0.00413 -0.00004
S14 -0.00457 0.00279 0.00219
S15 0.00663 0.00589 0.00203
S16 0.00579 -0.00424 -0.00173
V1 0.00030 0.00371 0.00143
V2 0.00137 0.00915 0.00029
V3 0.00049 0.00145 -0.00523
V4 0.00259 -0.00519 0.01913
Fe1 0.00265 -0.00137 0.00510
Fe2 -0.00244 -0.00182 -0.00423
Fe3 -0.00065 -0.00138 0.00205
Fe4 0.00143 -0.00136 -0.00414
Fe5 -0.00014 -0.00062 -0.00098
Fe6 -0.00307 -0.00126 0.00348
Fe7 -0.00202 -0.00470 -0.01440
Fe8 0.00067 0.00100 -0.00041
Fe9 -0.00402 0.00174 -0.00574
Fe10 0.00011 -0.00131 -0.00139
Te1 0.00077 -0.01838 0.00475
Te2 -0.00116 0.04841 0.00160
Te3 -0.00072 -0.04014 -0.00347
Te4 0.00017 0.01024 0.00040

Te2 moved by -0.00009 -0.00107 0.01496
S1 -0.00119 -0.00521 0.00564
S2 0.00198 -0.00471 -0.00624
S3 -0.00375 0.00106 -0.00020
S4 0.00367 -0.00219 0.00454
S5 -0.00421 -0.00325 0.00008
S6 -0.00110 0.00142 -0.00171
S7 -0.00709 0.00576 0.00023
S8 -0.00545 -0.00272 -0.00401
S9 0.00178 0.00374 0.00480
S10 -0.00152 0.00167 -0.00410
S11 0.00266 0.00320 0.00043
S12 0.00392 0.00790 0.00698
S13 0.00602 -0.00413 -0.00005
S14 -0.00459 0.00280 0.00214
S15 0.00662 0.00589 0.00201
S16 0.00579 -0.00424 -0.00177
V1 0.00021 0.00442 0.00219
V2 0.00132 0.00715 0.00253
V3 0.00045 -0.00051 -0.00407
V4 0.00281 -0.00222 0.02072
Fe1 0.00265 -0.00147 0.00496
Fe2 -0.00250 -0.00170 -0.00430
Fe3 -0.00064 -0.00137 0.00211
Fe4 0.00142 -0.00135 -0.00411
Fe5 -0.00014 -0.00063 -0.00094
Fe6 -0.00308 -0.00129 0.00341
Fe7 -0.00202 -0.00449 -0.01470
Fe8 0.00066 0.00099 -0.00040
Fe9 -0.00401 0.00173 -0.00569
Fe10 0.00010 -0.00130 -0.00136
Te1 0.00090 0.01104 0.12034
Te2 -0.00099 0.01011 -0.13679
Te3 -0.00054 -0.01622 -0.00411
Te4 -0.00015 -0.00987 0.01145

Te2 moved by 0.00009 0.00107 -0.01496
S1 -0.00163 -0.00390 0.00458
S2 0.00200 -0.00579 -0.00775
S3 -0.00368 0.00055 -0.00047
S4 0.00308 -0.00510 0.00297
S5 -0.00424 -0.00326 -0.00020
S6 -0.00127 0.00163 -0.00239
S7 -0.00709 0.00575 -0.00017
S8 -0.00548 -0.00271 -0.00431
S9 0.00191 -0.00223 0.00122
S10 -0.00147 0.00000 -0.00129
S11 0.00263 0.00312 -0.00050
S12 0.00407 0.00777 0.01002
S13 0.00599 -0.00408 -0.00032
S14 -0.00427 0.00357 0.00180
S15 0.00662 0.00591 0.00165
S16 0.00582 -0.00424 -0.00219
V1 0.00021 0.00396 0.00333
V2 0.00145 0.00598 -0.00905
V3 0.00063 0.00120 -0.00404
V4 0.00258 0.00084 0.01561
Fe1 0.00261 -0.00174 0.00515
Fe2 -0.00256 -0.00401 -0.00204
Fe3 -0.00059 -0.00138 0.00249
Fe4 0.00146 -0.00158 -0.00376
Fe5 -0.00007 -0.00066 -0.00059
Fe6 -0.00301 -0.00110 0.00379
Fe7 -0.00187 -0.00323 -0.01401
Fe8 0.00062 0.00095 -0.00003
Fe9 -0.00399 0.00183 -0.00534
Fe10 0.00004 -0.00125 -0.00098
Te1 0.00055 -0.00018 -0.11859
Te2 -0.00071 0.00310 0.13474
Te3 -0.00043 0.00299 0.00629
Te4 0.00009 -0.00271 -0.01562

Te3 moved by 0.01500 0.00000 -0.00004
S1 -0.00098 -0.00442 0.00514
S2 0.00185 -0.00521 -0.00685
S3 -0.00367 0.00077 -0.00031
S4 0.00335 -0.00364 0.00376
S5 -0.00422 -0.00325 -0.00005
S6 -0.00118 0.00153 -0.00204
S7 -0.00709 0.00576 0.00003
S8 -0.00546 -0.00271 -0.00416
S9 0.00118 0.00095 0.00238
S10 -0.00091 0.00097 -0.00245
S11 0.00261 0.00316 -0.00007
S12 0.00407 0.00784 0.00851
S13 0.00599 -0.00410 -0.00018
S14 -0.00442 0.00319 0.00197
S15 0.00662 0.00590 0.00184
S16 0.00580 -0.00424 -0.00198
V1 0.00019 0.00408 0.00300
V2 0.00123 0.00647 -0.00338
V3 0.00053 0.00040 -0.00397
V4 0.00244 -0.00065 0.01810
Fe1 0.00263 -0.00164 0.00502
Fe2 -0.00252 -0.00287 -0.00316
Fe3 -0.00062 -0.00137 0.00230
Fe4 0.00144 -0.00146 -0.00394
Fe5 -0.00010 -0.00065 -0.00077
Fe6 -0.00305 -0.00117 0.00358
Fe7 -0.00195 -0.00385 -0.01436
Fe8 0.00064 0.00097 -0.00022
Fe9 -0.00400 0.00178 -0.00552
Fe10 0.00007 -0.00128 -0.00117
Te1 0.00243 0.00426 -0.00098
Te2 0.00869 0.00534 0.00084
Te3 -0.02022 -0.00553 0.00068
Te4 0.00863 -0.00531 -0.00157

Te3 moved by -0.01500 0.00000 0.00004
S1 -0.00186 -0.00474 0.00477
S2 0.00212 -0.00533 -0.00685
S3 -0.00376 0.00074 -0.00030
S4 0.00338 -0.00368 0.00374
S5 -0.00423 -0.00326 -0.00005
S6 -0.00119 0.00153 -0.00204
S7 -0.00709 0.00575 0.00004
S8 -0.00547 -0.00271 -0.00415
S9 0.00252 0.00071 0.00289
S10 -0.00209 0.00094 -0.00251
S11 0.00268 0.00317 -0.00009
S12 0.00394 0.00783 0.00851
S13 0.00600 -0.00410 -0.00017
S14 -0.00443 0.00319 0.00198
S15 0.00662 0.00590 0.00184
S16 0.00580 -0.00424 -0.00197
V1 0.00024 0.00423 0.00299
V2 0.00155 0.00666 -0.00332
V3 0.00056 0.00031 -0.00397
V4 0.00295 -0.00082 0.01815
Fe1 0.00264 -0.00165 0.00499
Fe2 -0.00253 -0.00286 -0.00315
Fe3 -0.00062 -0.00137 0.00230
Fe4 0.00144 -0.00147 -0.00395
Fe5 -0.00011 -0.00065 -0.00077
Fe6 -0.00305 -0.00116 0.00360
Fe7 -0.00193 -0.00386 -0.01434
Fe8 0.00064 0.00097 -0.00023
Fe9 -0.00400 0.00179 -0.00552
Fe10 0.00007 -0.00128 -0.00118
Te1 -0.00096 0.00380 -0.00076
Te2 -0.01040 0.00490 0.00076
Te3 0.01922 -0.00474 0.00029
Te4 -0.00866 -0.00448 -0.00153

Te3 moved by -0.00001 0.01500 0.00001
S1 -0.00135 -0.00423 0.00721
S2 0.00214 -0.00352 -0.00713
S3 -0.00378 0.00131 -0.00006
S4 0.00372 -0.00326 0.00483
S5 -0.00423 -0.00329 0.00024
S6 -0.00108 0.00138 -0.00152
S7 -0.00708 0.00576 0.00041
S8 -0.00545 -0.00272 -0.00383
S9 0.00184 0.00094 0.00324
S10 -0.00140 -0.00096 -0.01165
S11 0.00269 0.00298 0.00051
S12 0.00392 0.00823 0.00742
S13 0.00603 -0.00413 0.00011
S14 -0.00460 0.00272 0.00235
S15 0.00662 0.00589 0.00218
S16 0.00579 -0.00424 -0.00159
V1 0.00029 0.00356 0.00158
V2 0.00133 0.00939 -0.00001
V3 0.00050 0.00124 -0.00532
V4 0.00265 -0.00465 0.01920
Fe1 0.00267 -0.00137 0.00491
Fe2 -0.00243 -0.00176 -0.00446
Fe3 -0.00067 -0.00136 0.00191
Fe4 0.00144 -0.00134 -0.00428
Fe5 -0.00016 -0.00063 -0.00112
Fe6 -0.00310 -0.00133 0.00330
Fe7 -0.00208 -0.00463 -0.01467
Fe8 0.00069 0.00100 -0.00056
Fe9 -0.00404 0.00174 -0.00589
Fe10 0.00013 -0.00131 -0.00153
Te1 0.00087 -0.01114 0.00284
Te2 -0.00101 0.04008 -0.00520
Te3 -0.00086 -0.04877 0.00433
Te4 0.00001 0.01847 0.00227

Te3 moved by 0.00001 -0.01500 -0.00001
S1 -0.00145 -0.00477 0.00344
S2 0.00183 -0.00686 -0.00724
S3 -0.00368 0.00047 -0.00070
S4 0.00308 -0.00381 0.00283
S5 -0.00422 -0.00322 -0.00037
S6 -0.00127 0.00165 -0.00254
S7 -0.00709 0.00575 -0.00034
S8 -0.00548 -0.00271 -0.00449
S9 0.00183 0.00015 0.00357
S10 -0.00159 0.00237 0.00521
S11 0.00261 0.00332 -0.00044
S12 0.00406 0.00744 0.00940
S13 0.00599 -0.00411 -0.00051
S14 -0.00429 0.00358 0.00159
S15 0.00661 0.00590 0.00147
S16 0.00581 -0.00424 -0.00237
V1 0.00015 0.00478 0.00330
V2 0.00144 0.00374 -0.00560
V3 0.00057 -0.00050 -0.00317
V4 0.00275 0.00320 0.01765
Fe1 0.00258 -0.00169 0.00534
Fe2 -0.00263 -0.00376 -0.00207
Fe3 -0.00056 -0.00140 0.00267
Fe4 0.00143 -0.00156 -0.00359
Fe5 -0.00005 -0.00064 -0.00041
Fe6 -0.00300 -0.00113 0.00390
Fe7 -0.00183 -0.00318 -0.01409
Fe8 0.00059 0.00095 0.00013
Fe9 -0.00396 0.00181 -0.00514
Fe10 0.00002 -0.00125 -0.00080
Te1 0.00057 0.01355 -0.00567
Te2 -0.00066 -0.03434 0.00835
Te3 -0.00013 0.04326 -0.00177
Te4 -0.00007 -0.02274 -0.00751

Te3 moved by -0.00009 -0.00107 0.01496
S1 -0.00142 -0.00446 0.00440
S2 0.00208 -0.00502 -0.00628
S3 -0.00375 0.00067 -0.00013
S4 0.00373 -0.00282 0.00458
S5 -0.00420 -0.00329 0.00021
S6 -0.00108 0.00131 -0.00157
S7 -0.00708 0.00576 0.00036
S8 -0.00544 -0.00272 -0.00388
S9 0.00167 -0.00106 0.00506
S10 -0.00145 -0.00218 -0.00297
S11 0.00265 0.00329 0.00033
S12 0.00394 0.00799 0.00747
S13 0.00604 -0.00413 0.00008
S14 -0.00462 0.00275 0.00231
S15 0.00662 0.00589 0.00214
S16 0.00578 -0.00425 -0.00164
V1 0.00025 0.00447 0.00390
V2 0.00123 0.00690 -0.00072
V3 0.00061 -0.00062 -0.00405
V4 0.00268 -0.00167 0.02325
Fe1 0.00264 -0.00163 0.00471
Fe2 -0.00248 -0.00181 -0.00443
Fe3 -0.00067 -0.00136 0.00197
Fe4 0.00142 -0.00134 -0.00423
Fe5 -0.00016 -0.00063 -0.00107
Fe6 -0.00308 -0.00136 0.00328
Fe7 -0.00210 -0.00453 -0.01484
Fe8 0.00068 0.00100 -0.00053
Fe9 -0.00403 0.00175 -0.00583
Fe10 0.00012 -0.00131 -0.00149
Te1 0.00063 0.00891 0.01133
Te2 -0.00091 0.00903 -0.00258
Te3 -0.00054 -0.00066 -0.13576
Te4 0.00024 -0.01285 0.11662

Te3 moved by 0.00009 0.00107 -0.01496
S1 -0.00140 -0.00459 0.00585
S2 0.00189 -0.00541 -0.00776
S3 -0.00368 0.00094 -0.00055
S4 0.00302 -0.00444 0.00294
S5 -0.00425 -0.00322 -0.00034
S6 -0.00129 0.00175 -0.00253
S7 -0.00710 0.00575 -0.00031
S8 -0.00549 -0.00271 -0.00445
S9 0.00202 0.00232 0.00115
S10 -0.00155 0.00398 -0.00252
S11 0.00264 0.00304 -0.00041
S12 0.00406 0.00769 0.00950
S13 0.00597 -0.00409 -0.00046
S14 -0.00424 0.00362 0.00162
S15 0.00662 0.00591 0.00151
S16 0.00582 -0.00423 -0.00234
V1 0.00016 0.00393 0.00156
V2 0.00155 0.00625 -0.00562
V3 0.00048 0.00131 -0.00410
V4 0.00271 0.00027 0.01305
Fe1 0.00261 -0.00156 0.00543
Fe2 -0.00257 -0.00389 -0.00192
Fe3 -0.00057 -0.00140 0.00263
Fe4 0.00146 -0.00158 -0.00363
Fe5 -0.00005 -0.00065 -0.00045
Fe6 -0.00301 -0.00104 0.00392
Fe7 -0.00179 -0.00319 -0.01386
Fe8 0.00060 0.00094 0.00011
Fe9 -0.00397 0.00182 -0.00519
Fe10 0.00002 -0.00125 -0.00083
Te1 0.00081 0.00226 -0.01491
Te2 -0.00077 0.00449 0.00617
Te3 -0.00042 -0.01315 0.13304
Te4 -0.00031 0.00012 -0.11629

Te4 moved by 0.01500 0.00000 -0.00004
S1 -0.00154 -0.00473 0.00493
S2 0.00244 -0.00534 -0.00678
S3 -0.00373 0.00069 -0.00032
S4 0.00341 -0.00366 0.00371
S5 -0.00422 -0.00325 -0.00008
S6 -0.00119 0.00153 -0.00207
S7 -0.00709 0.00575 0.00000
S8 -0.00547 -0.00271 -0.00418
S9 0.00238 0.00074 0.00284
S10 -0.00221 0.00098 -0.00242
S11 0.00270 0.00316 -0.00008
S12 0.00396 0.00783 0.00851
S13 0.00600 -0.00411 -0.00021
S14 -0.00443 0.00320 0.00194
S15 0.00662 0.00590 0.00181
S16 0.00580 -0.00424 -0.00200
V1 0.00006 0.00444 0.00284
V2 0.00136 0.00656 -0.00341
V3 0.00031 0.00012 -0.00402
V4 0.00268 -0.00074 0.01812
Fe1 0.00263 -0.00163 0.00505
Fe2 -0.00254 -0.00289 -0.00309
Fe3 -0.00061 -0.00138 0.00233
Fe4 0.00144 -0.00147 -0.00391
Fe5 -0.00010 -0.00064 -0.00074
Fe6 -0.00305 -0.00118 0.00360
Fe7 -0.00193 -0.00385 -0.01433
Fe8 0.00064 0.00097 -0.00020
Fe9 -0.00400 0.00179 -0.00549
Fe10 0.00007 -0.00127 -0.00114
Te1 0.01032 0.00359 -0.00085
Te2 0.00085 0.00491 0.00063
Te3 0.00814 -0.00512 0.00046
Te4 -0.01970 -0.00394 -0.00142

Te4 moved by -0.01500 0.00000 0.00004
S1 -0.00129 -0.00445 0.00496
S2 0.00153 -0.00518 -0.00695
S3 -0.00369 0.00081 -0.00030
S4 0.00333 -0.00364 0.00379
S5 -0.00423 -0.00325 -0.00003
S6 -0.00119 0.00153 -0.00202
S7 -0.00709 0.00575 0.00005
S8 -0.00547 -0.00271 -0.00413
S9 0.00131 0.00090 0.00249
S10 -0.00079 0.00094 -0.00248
S11 0.00258 0.00316 -0.00008
S12 0.00404 0.00783 0.00851
S13 0.00599 -0.00409 -0.00014
S14 -0.00442 0.00319 0.00200
S15 0.00662 0.00590 0.00186
S16 0.00580 -0.00424 -0.00195
V1 0.00037 0.00390 0.00314
V2 0.00142 0.00653 -0.00331
V3 0.00079 0.00056 -0.00391
V4 0.00271 -0.00070 0.01812
Fe1 0.00263 -0.00166 0.00497
Fe2 -0.00252 -0.00285 -0.00321
Fe3 -0.00062 -0.00137 0.00227
Fe4 0.00144 -0.00146 -0.00397
Fe5 -0.00011 -0.00065 -0.00079
Fe6 -0.00304 -0.00115 0.00358
Fe7 -0.00195 -0.00386 -0.01436
Fe8 0.00065 0.00097 -0.00025
Fe9 -0.00400 0.00178 -0.00554
Fe10 0.00008 -0.00128 -0.00120
Te1 -0.00885 0.00452 -0.00089
Te2 -0.00255 0.00530 0.00097
Te3 -0.00915 -0.00518 0.00050
Te4 0.01967 -0.00583 -0.00170

Te4 moved by -0.00001 0.01500 0.00001
S1 -0.00174 -0.00288 0.00514
S2 0.00195 -0.00490 -0.00914
S3 -0.00397 0.00107 -0.00113
S4 0.00347 -0.00307 0.00362
S5 -0.00417 -0.00323 -0.00048
S6 -0.00115 0.00146 -0.00230
S7 -0.00707 0.00573 -0.00021
S8 -0.00546 -0.00273 -0.00448
S9 0.00142 -0.00106 0.01150
S10 -0.00149 0.00104 -0.00314
S11 0.00264 0.00347 0.00104
S12 0.00394 0.00767 0.00796
S13 0.00614 -0.00433 -0.00070
S14 -0.00448 0.00311 0.00164
S15 0.00663 0.00588 0.00147
S16 0.00580 -0.00423 -0.00231
V1 0.00027 0.00709 -0.00037
V2 0.00133 0.00592 -0.00192
V3 0.00063 -0.00356 -0.00470
V4 0.00273 0.00018 0.01955
Fe1 0.00250 -0.00066 0.00622
Fe2 -0.00257 -0.00255 -0.00312
Fe3 -0.00057 -0.00145 0.00253
Fe4 0.00138 -0.00144 -0.00362
Fe5 -0.00006 -0.00059 -0.00044
Fe6 -0.00303 -0.00202 0.00360
Fe7 -0.00192 -0.00400 -0.01417
Fe8 0.00058 0.00103 0.00008
Fe9 -0.00395 0.00174 -0.00519
Fe10 0.00003 -0.00129 -0.00085
Te1 0.00121 0.03924 0.00521
Te2 -0.00102 -0.01002 -0.00295
Te3 -0.00092 0.01819 -0.00321
Te4 0.00091 -0.04880 -0.00513

Te4 moved by 0.00001 -0.01500 -0.00001
S1 -0.00106 -0.00614 0.00542
S2 0.00201 -0.00547 -0.00530
S3 -0.00348 0.00066 0.00041
S4 0.00334 -0.00397 0.00408
S5 -0.00428 -0.00328 0.00037
S6 -0.00120 0.00157 -0.00174
S7 -0.00711 0.00577 0.00029
S8 -0.00546 -0.00270 -0.00383
S9 0.00225 0.00220 -0.00474
S10 -0.00150 0.00034 -0.00330
S11 0.00265 0.00284 -0.00099
S12 0.00404 0.00799 0.00885
S13 0.00589 -0.00391 0.00032
S14 -0.00441 0.00319 0.00231
S15 0.00661 0.00592 0.00220
S16 0.00580 -0.00424 -0.00163
V1 0.00016 0.00128 0.00524
V2 0.00143 0.00718 -0.00372
V3 0.00045 0.00426 -0.00375
V4 0.00268 -0.00158 0.01731
Fe1 0.00275 -0.00244 0.00400
Fe2 -0.00248 -0.00295 -0.00344
Fe3 -0.00067 -0.00131 0.00204
Fe4 0.00149 -0.00146 -0.00428
Fe5 -0.00015 -0.00069 -0.00110
Fe6 -0.00307 -0.00043 0.00358
Fe7 -0.00199 -0.00382 -0.01461
Fe8 0.00070 0.00092 -0.00053
Fe9 -0.00405 0.00181 -0.00586
Fe10 0.00012 -0.00127 -0.00151
Te1 0.00023 -0.03547 -0.00852
Te2 -0.00066 0.01465 0.00561
Te3 -0.00006 -0.02303 0.00634
Te4 -0.00097 0.04361 0.00045

Te4 moved by -0.00009 -0.00107 0.01496
S1 -0.00115 -0.00494 0.00590
S2 0.00198 -0.00534 -0.00743
S3 -0.00347 -0.00002 0.00035
S4 0.00330 -0.00356 0.00395
S5 -0.00428 -0.00320 0.00040
S6 -0.00122 0.00160 -0.00175
S7 -0.00712 0.00578 0.00027
S8 -0.00547 -0.00270 -0.00382
S9 0.00204 0.00384 0.00177
S10 -0.00155 0.00269 -0.00049
S11 0.00265 0.00303 -0.00126
S12 0.00403 0.00772 0.00891
S13 0.00582 -0.00390 0.00039
S14 -0.00438 0.00324 0.00231
S15 0.00660 0.00593 0.00223
S16 0.00580 -0.00425 -0.00161
V1 -0.00002 0.00344 0.00558
V2 0.00141 0.00637 -0.00217
V3 0.00037 0.00186 0.00084
V4 0.00272 0.00014 0.01800
Fe1 0.00274 -0.00266 0.00374
Fe2 -0.00250 -0.00286 -0.00352
Fe3 -0.00067 -0.00130 0.00208
Fe4 0.00150 -0.00147 -0.00430
Fe5 -0.00015 -0.00071 -0.00111
Fe6 -0.00309 -0.00031 0.00342
Fe7 -0.00195 -0.00372 -0.01464
Fe8 0.00070 0.00090 -0.00056
Fe9 -0.00405 0.00182 -0.00586
Fe10 0.00012 -0.00126 -0.00152
Te1 0.00057 -0.00227 -0.00679
Te2 -0.00088 0.00464 0.01507
Te3 -0.00018 -0.00292 0.11551
Te4 -0.00025 -0.00561 -0.13389

Te4 moved by 0.00009 0.00107 -0.01496
S1 -0.00167 -0.00416 0.00425
S2 0.00199 -0.00508 -0.00658
S3 -0.00394 0.00155 -0.00094
S4 0.00346 -0.00367 0.00364
S5 -0.00417 -0.00330 -0.00048
S6 -0.00114 0.00145 -0.00230
S7 -0.00706 0.00573 -0.00018
S8 -0.00546 -0.00273 -0.00446
S9 0.00168 -0.00223 0.00390
S10 -0.00144 -0.00112 -0.00523
S11 0.00264 0.00330 0.00113
S12 0.00397 0.00796 0.00806
S13 0.00618 -0.00430 -0.00071
S14 -0.00448 0.00310 0.00166
S15 0.00663 0.00587 0.00148
S16 0.00580 -0.00423 -0.00231
V1 0.00042 0.00490 0.00013
V2 0.00136 0.00679 -0.00410
V3 0.00071 -0.00109 -0.00877
V4 0.00268 -0.00159 0.01844
Fe1 0.00252 -0.00062 0.00627
Fe2 -0.00255 -0.00278 -0.00292
Fe3 -0.00057 -0.00145 0.00249
Fe4 0.00138 -0.00145 -0.00362
Fe5 -0.00006 -0.00058 -0.00046
Fe6 -0.00302 -0.00202 0.00375
Fe7 -0.00195 -0.00403 -0.01411
Fe8 0.00058 0.00103 0.00008
Fe9 -0.00395 0.00174 -0.00521
Fe10 0.00003 -0.00129 -0.00085
Te1 0.00087 0.01323 0.00358
Te2 -0.00081 0.00834 -0.01217
Te3 -0.00079 -0.01007 -0.11878
Te4 0.00017 -0.00720 0.13532
```

### The modes' shifts

Each relaxed mode's eigenvector was applied to the two cells' dynamical matrices, which gives its frequency in each to first order and keeps the modes paired. The bulk modulus from the two cells is 1.4915/0.02400 = 62.1 GPa. For the highest mode the slope is (356.05 − 349.73)/1.4915 = 4.24 cm⁻¹ per GPa, and its Grüneisen parameter, the modulus times the slope over the frequency, is 62.1 × 4.24/353.0 = 0.75. An error bar is half the difference between the slopes from squeezing and from stretching, so it holds both the noise and the curvature.

| cm⁻¹ | Symmetry | Relaxed, in this build | Squeezed | Stretched | Slope (cm⁻¹ per GPa) | Grüneisen parameter | Kinetic energy and motion |
| --- | --- | --- | --- | --- | --- | --- | --- |
| 3.68 | A | 3.70 | 4.26 | 3.49 | 0.51 ± 0.22 | 8.60 | Te 71% |
| 13.02 | A | 13.09 | 14.85 | 11.45 | 2.28 ± 0.02 | 10.82 | Te 71% |
| 21.38 | A | 21.31 | 20.54 | 21.49 | -0.64 ± 0.38 | -1.86 | S 42%, Fe 29%, V 28% |
| 21.98 | A | 21.81 | 22.23 | 21.46 | 0.52 ± 0.03 | 1.47 | S 40%, V 27%, Fe 27% |
| 37.68 | A | 37.66 | 37.32 | 38.45 | -0.76 ± 0.33 | -1.26 | Te 90% |
| 39.58 | A | 39.52 | 42.14 | 38.45 | 2.47 ± 0.98 | 3.88 | Te 65%, Fe 20% |
| 45.09 | A | 45.17 | 44.02 | 45.43 | -0.95 ± 0.58 | -1.30 | S 37%, Fe 33%, V 24% |
| 46.76 | A | 46.34 | 47.19 | 45.30 | 1.27 ± 0.16 | 1.70 | S 39%, Fe 36%, V 25% |
| 53.69 | A | 53.67 | 53.47 | 53.70 | -0.15 ± 0.12 | -0.18 | Te 100% |
| 55.62 | A | 55.63 | 54.96 | 56.68 | -1.15 ± 0.28 | -1.29 | Te 100% |
| 59.63 | A | 59.49 | 61.88 | 58.77 | 2.09 ± 1.07 | 2.18 | S 42%, Fe 31%, V 27% |
| 63.27 | A | 62.74 | 65.60 | 62.59 | 2.01 ± 1.77 | 2.00 | Fe 44%, S 34%, V 19% |
| 67.23 | A | 67.40 | 64.87 | 67.22 | -1.58 ± 1.79 | -1.46 | Fe 43%, S 32%, V 20% |
| 69.01 | A | 68.98 | 70.41 | 67.56 | 1.91 ± 0.05 | 1.72 | Te 92% |
| 70.75 | A | 70.75 | 69.95 | 71.61 | -1.11 ± 0.08 | -0.98 | Te 100% |
| 81.96 | A | 81.73 | 84.66 | 81.60 | 2.05 ± 1.83 | 1.56 | Fe 64%, S 24% |
| 84.94 | A | 85.06 | 85.58 | 84.16 | 0.95 ± 0.28 | 0.69 | Fe 64%, S 24% |
| 87.89 | A | 88.08 | 87.93 | 88.20 | -0.18 ± 0.03 | -0.12 | Fe 84%, S 15% |
| 93.11 | A | 92.88 | 96.38 | 93.88 | 1.68 ± 2.98 | 1.12 | Fe 45%, S 33%, V 20% |
| 95.31 | A | 95.45 | 95.73 | 95.17 | 0.38 ± 0.02 | 0.25 | Fe 84% |
| 98.48 | A | 98.95 | 98.38 | 98.95 | -0.39 ± 0.38 | -0.24 | Fe 69%, S 22% |
| 100.63 | A | 100.86 | 103.27 | 98.40 | 3.27 ± 0.12 | 2.01 | Fe 82% |
| 102.32 | A | 102.44 | 104.68 | 100.90 | 2.54 ± 0.41 | 1.54 | Fe 80% |
| 106.30 | A | 106.56 | 107.61 | 105.62 | 1.34 ± 0.05 | 0.78 | Fe 83% |
| 111.02 | A | 111.00 | 113.96 | 108.88 | 3.41 ± 0.48 | 1.91 | Fe 78% |
| 113.31 | A | 113.44 | 115.13 | 109.58 | 3.72 ± 1.55 | 2.04 | Fe 55%, V 15% |
| 114.72 | A | 114.70 | 120.42 | 92.95 | 18.42 ± 11.23 | 9.98 | Te 75%, Fe 17% |
| 116.27 | A | 116.52 | 117.92 | 116.00 | 1.29 ± 0.55 | 0.69 | Fe 81% |
| 116.53 | A | 116.91 | 117.03 | 116.06 | 0.65 ± 0.50 | 0.35 | Fe 78% |
| 118.58 | A | 119.03 | 120.27 | 118.60 | 1.12 ± 0.52 | 0.59 | Fe 79% |
| 122.39 | A | 122.56 | 123.51 | 122.11 | 0.94 ± 0.32 | 0.48 | Fe 73% |
| 124.58 | A | 124.85 | 126.63 | 123.13 | 2.35 ± 0.03 | 1.17 | Fe 87% |
| 126.66 | A | 126.98 | 127.82 | 125.31 | 1.68 ± 0.60 | 0.82 | Fe 90% |
| 127.10 | A | 126.85 | 128.74 | 125.50 | 2.17 ± 0.30 | 1.06 | Fe 50%, V 26%, S 19% |
| 130.04 | A | 129.86 | 130.72 | 128.05 | 1.79 ± 0.68 | 0.86 | Te 85% |
| 131.28 | A | 131.67 | 132.37 | 131.22 | 0.77 ± 0.16 | 0.36 | Fe 63%, V 16% |
| 135.58 | A | 134.71 | 136.41 | 132.95 | 2.32 ± 0.11 | 1.07 | Fe 78% |
| 141.62 | A | 141.69 | 142.76 | 140.59 | 1.45 ± 0.05 | 0.64 | V 62%, S 33% |
| 142.17 | A | 142.23 | 143.22 | 141.17 | 1.37 ± 0.08 | 0.60 | V 59%, S 32% |
| 144.43 | A | 144.27 | 145.68 | 142.88 | 1.88 ± 0.03 | 0.81 | Fe 40%, S 34%, V 26% |
| 148.33 | A | 148.44 | 148.47 | 148.12 | 0.23 ± 0.20 | 0.10 | Fe 63%, S 29% |
| 150.47 | A | 150.29 | 151.94 | 149.48 | 1.65 ± 0.53 | 0.68 | Fe 84% |
| 166.65 | A | 164.95 | 169.94 | 160.93 | 6.04 ± 0.50 | 2.28 | S 74%, Fe 23%; stretches Fe–S |
| 171.37 | A | 171.12 | 172.10 | 169.84 | 1.52 ± 0.24 | 0.55 | Fe 52%, S 42% |
| 172.82 | A | 173.03 | 173.76 | 171.95 | 1.21 ± 0.26 | 0.44 | Fe 56%, S 31% |
| 180.44 | A | 180.20 | 181.66 | 178.44 | 2.16 ± 0.26 | 0.74 | S 46%, V 27%, Fe 22% |
| 181.92 | A | 182.42 | 184.75 | 180.14 | 3.09 ± 0.05 | 1.05 | S 46%, V 41% |
| 184.56 | A | 184.89 | 185.41 | 183.50 | 1.28 ± 0.61 | 0.43 | Te 90% |
| 186.48 | A | 186.30 | 188.99 | 183.74 | 3.52 ± 0.01 | 1.17 | S 61%, Fe 21%, V 18% |
| 195.59 | A | 195.10 | 195.75 | 193.18 | 1.72 ± 0.91 | 0.55 | S 49%, Fe 45%; stretches Fe–S |
| 198.22 | A | 197.77 | 189.79 | 195.67 | -3.94 ± 6.67 | -1.24 | Te 81% |
| 199.48 | A | 198.76 | 200.26 | 195.84 | 2.96 ± 1.03 | 0.93 | S 70%, Fe 20%; stretches Fe–S |
| 202.14 | A | 200.36 | 203.24 | 195.23 | 5.37 ± 1.65 | 1.67 | S 83%; stretches Fe–S |
| 204.80 | A | 204.27 | 206.14 | 201.85 | 2.87 ± 0.45 | 0.87 | Fe 56%, S 34% |
| 209.89 | A | 209.18 | 212.31 | 206.36 | 3.99 ± 0.12 | 1.19 | S 84%, Fe 15%; stretches Fe–S |
| 211.59 | A | 210.77 | 214.72 | 207.50 | 4.84 ± 0.34 | 1.43 | S 90%; stretches Fe–S |
| 214.97 | A | 214.39 | 217.73 | 211.40 | 4.25 ± 0.13 | 1.23 | S 73%, Fe 25%; stretches Fe–S |
| 215.61 | A | 215.74 | 218.96 | 212.67 | 4.22 ± 0.02 | 1.21 | S 76%, Fe 24%; stretches Fe–S |
| 217.92 | A | 217.74 | 221.41 | 214.28 | 4.78 ± 0.03 | 1.36 | S 58%, Fe 42%; stretches Fe–S |
| 221.38 | A | 220.90 | 224.38 | 217.22 | 4.80 ± 0.26 | 1.35 | S 86%; stretches Fe–S |
| 222.50 | A | 222.13 | 226.21 | 218.43 | 5.21 ± 0.13 | 1.46 | S 71%, Fe 26%; stretches Fe–S |
| 224.81 | A | 224.39 | 227.99 | 220.70 | 4.89 ± 0.19 | 1.35 | S 83%, Fe 17%; stretches Fe–S |
| 228.15 | A | 227.81 | 229.64 | 224.56 | 3.40 ± 1.04 | 0.93 | S 72%, Fe 25%; stretches Fe–S |
| 231.18 | A | 231.22 | 232.24 | 228.87 | 2.26 ± 0.95 | 0.61 | S 81%, Fe 18%; stretches Fe–S |
| 233.33 | A | 233.29 | 235.85 | 230.53 | 3.56 ± 0.23 | 0.95 | S 78%, Fe 21%; stretches Fe–S |
| 233.98 | A | 234.07 | 236.65 | 230.92 | 3.84 ± 0.48 | 1.02 | S 62%, Fe 37%; stretches Fe–S |
| 235.64 | A | 235.49 | 238.39 | 232.65 | 3.85 ± 0.07 | 1.01 | S 80%, Fe 19%; stretches Fe–S |
| 238.52 | A | 238.44 | 241.90 | 235.07 | 4.58 ± 0.07 | 1.19 | S 78%, Fe 20%; stretches Fe–S |
| 239.56 | A | 239.40 | 242.60 | 236.36 | 4.18 ± 0.01 | 1.09 | S 80%, Fe 18%; stretches Fe–S |
| 244.13 | A | 243.74 | 247.63 | 239.90 | 5.18 ± 0.10 | 1.32 | S 76%, Fe 23%; stretches Fe–S |
| 244.91 | A | 244.71 | 248.16 | 241.11 | 4.73 ± 0.23 | 1.20 | S 88%; stretches Fe–S |
| 251.06 | A | 250.88 | 254.21 | 247.44 | 4.54 ± 0.19 | 1.12 | S 84%; stretches Fe–S |
| 252.44 | A | 252.14 | 255.75 | 248.53 | 4.84 ± 0.13 | 1.19 | S 80%, Fe 17%; stretches Fe–S |
| 259.00 | A | 258.83 | 262.50 | 255.47 | 4.71 ± 0.09 | 1.13 | S 81%, Fe 15%; stretches Fe–S |
| 263.53 | A | 263.07 | 266.38 | 259.72 | 4.46 ± 0.14 | 1.05 | S 75%, Fe 23%; stretches Fe–S |
| 267.35 | A | 266.93 | 271.24 | 262.90 | 5.60 ± 0.05 | 1.30 | S 79%, Fe 20%; stretches Fe–S |
| 288.40 | A | 288.64 | 292.84 | 284.46 | 5.62 ± 0.13 | 1.21 | S 66%, V 33%; stretches V–S |
| 288.43 | A | 288.72 | 292.76 | 284.70 | 5.40 ± 0.13 | 1.16 | S 66%, V 33%; stretches V–S |
| 292.50 | A | 292.76 | 296.78 | 288.89 | 5.29 ± 0.04 | 1.12 | S 81%; stretches Fe–S |
| 297.39 | A | 297.61 | 302.23 | 294.51 | 5.18 ± 0.89 | 1.08 | S 84%; stretches Fe–S and V–S |
| 298.87 | A | 299.05 | 303.16 | 296.19 | 4.67 ± 0.72 | 0.97 | S 77% |
| 304.38 | A | 304.54 | 307.49 | 301.54 | 3.99 ± 0.14 | 0.81 | S 88%; stretches Fe–S |
| 307.03 | A | 307.77 | 309.56 | 305.11 | 2.98 ± 0.66 | 0.60 | S 77%, V 18%; stretches V–S |
| 310.21 | A | 310.10 | 313.73 | 306.48 | 4.86 ± 0.13 | 0.97 | S 91%; stretches Fe–S |
| 310.84 | A | 309.96 | 313.66 | 306.25 | 4.97 ± 0.13 | 1.00 | S 88%; stretches Fe–S |
| 311.23 | A | 311.38 | 314.25 | 308.42 | 3.90 ± 0.16 | 0.78 | S 60%, V 39%; stretches V–S |
| 311.37 | A | 311.46 | 314.20 | 308.72 | 3.68 ± 0.10 | 0.73 | S 62%, V 37%; stretches V–S |
| 312.72 | A | 312.72 | 316.55 | 309.00 | 5.06 ± 0.07 | 1.01 | S 88%; stretches Fe–S |
| 313.34 | A | 313.32 | 317.10 | 309.55 | 5.06 ± 0.12 | 1.00 | S 83%, Fe 15%; stretches Fe–S |
| 314.48 | A | 314.32 | 318.14 | 310.53 | 5.10 ± 0.12 | 1.01 | S 93%; stretches Fe–S |
| 315.43 | A | 315.39 | 318.91 | 311.85 | 4.73 ± 0.13 | 0.93 | S 79%, Fe 19%; stretches Fe–S |
| 317.02 | A | 316.94 | 320.38 | 313.33 | 4.72 ± 0.24 | 0.93 | S 95%; stretches Fe–S |
| 318.97 | A | 319.17 | 322.19 | 316.07 | 4.11 ± 0.17 | 0.80 | S 77%, Fe 22%; stretches Fe–S |
| 326.35 | A | 326.89 | 329.68 | 324.07 | 3.76 ± 0.12 | 0.71 | S 66%, V 32%; stretches V–S |
| 328.05 | A | 328.52 | 331.61 | 325.37 | 4.18 ± 0.15 | 0.79 | S 65%, V 35%; stretches V–S |
| 342.91 | A | 343.37 | 347.28 | 339.15 | 5.45 ± 0.35 | 0.99 | V 52%, S 47%; stretches V–S |
| 344.86 | A | 345.50 | 349.81 | 340.58 | 6.18 ± 0.57 | 1.11 | V 52%, S 48%; stretches V–S |
| 350.31 | A | 350.79 | 354.22 | 347.98 | 4.18 ± 0.31 | 0.74 | S 54%, V 46%; stretches V–S |
| 352.43 | A | 352.96 | 356.05 | 349.73 | 4.24 ± 0.22 | 0.75 | S 54%, V 46%; stretches V–S |

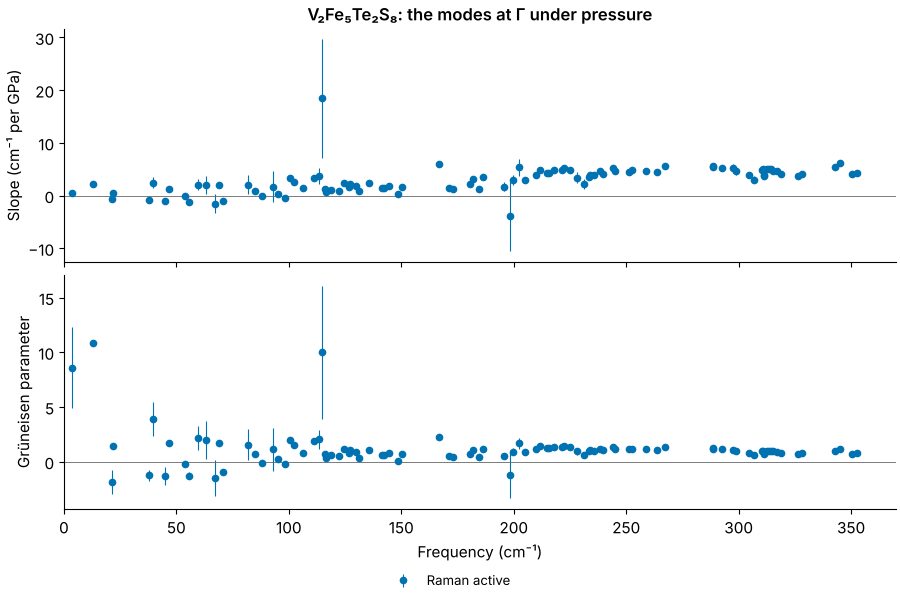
The slope with pressure (top) and the Grüneisen parameter (bottom) of each mode at Γ of polymorph S605 of V2Fe5Te2S8. An error bar is half the difference between the slopes from squeezing and from stretching.

The error bars are numerical, and rounded up. They leave out the functional's own error, which is usually the larger, and all effects of temperature.


```
Our DFT code, r²SCAN+rVV10+U with spin, the stress and forces of a strained cell: 34 atoms (P1 at rest), 11×6×2 k-points, 561 eV, 39 s (median of 12 runs) on one NVIDIA H100 GPU
Our DFT code, r²SCAN+rVV10+U with spin, the forces in the squeezed cell: 34 atoms (P1 at rest), 10×6×2 k-points, 561 eV, 41 s (median of 205 runs) on one NVIDIA H100 GPU
Our DFT code, r²SCAN+rVV10+U with spin, the forces in the stretched cell: 34 atoms (P1 at rest), 10×6×2 k-points, 561 eV, 31 s (median of 205 runs) on one NVIDIA H100 GPU
Our DFT code, r²SCAN+rVV10+U with spin, the forces in the relaxed cell: 34 atoms (P1 at rest), 10×6×2 k-points, 561 eV, 32 s (median of 205 runs) on one NVIDIA H100 GPU
```

## Thermal expansion and heat capacity of polymorph S605

The phonons here are calculated in the learned interatomic potential that was used for the structure search.

A harmonic crystal doesn't expand. A real one does because its frequencies change with strain, so that straining it can lower the phonons' free energy at the cost of some elastic energy. Two routes are taken. The first expands to first order about the static structure, which gives every direction. The second finds the least of the free energy over several volumes, which also gives the bulk modulus against temperature, but it keeps the static shape of the cell at each volume. Neither includes the change of frequency that the phonons' own amplitudes bring.

### Polymorph S605

The structure (P1, 34 atoms) was taken from DFT and relaxed again in the learned potential, since phonons need a structure at rest in the forces that are used. Its volume went from 17.880 to 17.821 Å³ per atom, a change of −0.3%, and the furthest that an atom moved within the cell was 0.126 Å. The conventional cell is then a = 3.476, b = 6.097 and c = 28.667 Å, with α = 85.9°, β = 90.0° and γ = 90.0°.

The force constants come from moving each of the 34 atoms of the primitive cell by ±0.02 Å along three axes, in a supercell of 2108 atoms whose shortest repeat is 36.3 Å. On a mesh of 20×10×2 wave vectors, which avoids Γ, the frequencies reach 10.10 THz and average 5.54 THz. As interpolated, the lowest is imaginary, at 1.45i THz, and the 0.22% of the modes that are imaginary or under 0.1 THz are left out of every sum.

The softest interpolated modes were calculated again in supercells that hold their wave vectors, which are given in the conventional cell's reciprocal axes.

| q | Atoms in the supercell | Lowest mode as interpolated (THz) | Calculated directly (THz) |
| --- | --- | --- | --- |
| (5/22, −3/11, −3/11) | 748 | 1.54i | 1.92i |
| (−1/4, 1/4, 0) | 136 | 1.42i | 1.85i |

The mesh's modes are spread as follows, per atom of the crystal. Each mode is divided among the elements by their shares of its kinetic energy.

| Frequency (THz) | All | S | V | Fe | Te |
| --- | --- | --- | --- | --- | --- |
| 0.00 to 0.34 | 0.0029 | 0.0001 | 0.0000 | 0.0001 | 0.0027 |
| 0.34 to 0.67 | 0.0165 | 0.0010 | 0.0004 | 0.0011 | 0.0139 |
| 0.67 to 1.01 | 0.0381 | 0.0020 | 0.0012 | 0.0019 | 0.0330 |
| 1.01 to 1.35 | 0.0428 | 0.0032 | 0.0017 | 0.0034 | 0.0344 |
| 1.35 to 1.68 | 0.0732 | 0.0070 | 0.0046 | 0.0073 | 0.0542 |
| 1.68 to 2.02 | 0.0540 | 0.0091 | 0.0062 | 0.0115 | 0.0272 |
| 2.02 to 2.36 | 0.1119 | 0.0226 | 0.0187 | 0.0472 | 0.0234 |
| 2.36 to 2.69 | 0.1862 | 0.0341 | 0.0306 | 0.0918 | 0.0297 |
| 2.69 to 3.03 | 0.1891 | 0.0323 | 0.0331 | 0.0914 | 0.0323 |
| 3.03 to 3.37 | 0.1626 | 0.0290 | 0.0369 | 0.0813 | 0.0154 |
| 3.37 to 3.70 | 0.1929 | 0.0306 | 0.0439 | 0.1065 | 0.0119 |
| 3.70 to 4.04 | 0.1600 | 0.0182 | 0.0297 | 0.1070 | 0.0050 |
| 4.04 to 4.38 | 0.1176 | 0.0166 | 0.0243 | 0.0747 | 0.0021 |
| 4.38 to 4.71 | 0.0656 | 0.0052 | 0.0045 | 0.0544 | 0.0015 |
| 4.71 to 5.05 | 0.0685 | 0.0055 | 0.0023 | 0.0591 | 0.0015 |
| 5.05 to 5.39 | 0.0647 | 0.0026 | 0.0007 | 0.0233 | 0.0381 |
| 5.39 to 5.73 | 0.0359 | 0.0052 | 0.0003 | 0.0105 | 0.0199 |
| 5.73 to 6.06 | 0.0618 | 0.0490 | 0.0009 | 0.0118 | 0.0000 |
| 6.06 to 6.40 | 0.0597 | 0.0499 | 0.0005 | 0.0092 | 0.0000 |
| 6.40 to 6.74 | 0.0579 | 0.0488 | 0.0009 | 0.0082 | 0.0000 |
| 6.74 to 7.07 | 0.0688 | 0.0591 | 0.0012 | 0.0085 | 0.0000 |
| 7.07 to 7.41 | 0.0846 | 0.0725 | 0.0018 | 0.0103 | 0.0000 |
| 7.41 to 7.75 | 0.1334 | 0.1159 | 0.0036 | 0.0138 | 0.0000 |
| 7.75 to 8.08 | 0.1185 | 0.1014 | 0.0049 | 0.0122 | 0.0000 |
| 8.08 to 8.42 | 0.1429 | 0.1190 | 0.0133 | 0.0106 | 0.0000 |
| 8.42 to 8.76 | 0.1872 | 0.1563 | 0.0215 | 0.0094 | 0.0000 |
| 8.76 to 9.09 | 0.1716 | 0.1470 | 0.0189 | 0.0057 | 0.0000 |
| 9.09 to 9.43 | 0.1428 | 0.1270 | 0.0104 | 0.0054 | 0.0000 |
| 9.43 to 9.77 | 0.1319 | 0.1097 | 0.0179 | 0.0043 | 0.0000 |
| 9.77 to 10.10 | 0.0500 | 0.0317 | 0.0181 | 0.0002 | 0.0000 |

#### Heat capacity and entropy

With x = hν/kT, a mode adds k·x²eˣ/(eˣ − 1)² to the heat capacity, k[x/(eˣ − 1) − ln(1 − e⁻ˣ)] to the entropy, and hν/2 + kT ln(1 − e⁻ˣ) to the free energy. These are averaged over the mesh, and given per atom. The mean square frequency is 38.17 THz², which corresponds to a Debye temperature of (h/k)·√(5⟨ν²⟩/3) = 383 K.

| T (K) | Free energy (meV) | Energy (meV) | Entropy (k) | Cv (k) | Cv (J/(g K)) |
| --- | --- | --- | --- | --- | --- |
| 0 | 34.35 | 34.35 | 0.0000 | 0.0000 | 0.0000 |
| 30 | 34.21 | 34.65 | 0.1698 | 0.3700 | 0.0586 |
| 40 | 34.01 | 35.07 | 0.3088 | 0.6076 | 0.0962 |
| 50 | 33.67 | 35.70 | 0.4693 | 0.8365 | 0.1324 |
| 75 | 32.20 | 38.06 | 0.9074 | 1.3425 | 0.2125 |
| 100 | 29.76 | 41.41 | 1.3513 | 1.7452 | 0.2763 |
| 125 | 26.39 | 45.51 | 1.7747 | 2.0446 | 0.3237 |
| 150 | 22.14 | 50.16 | 2.1676 | 2.2606 | 0.3579 |
| 200 | 11.26 | 60.54 | 2.8589 | 2.5301 | 0.4006 |
| 250 | −2.34 | 71.79 | 3.4410 | 2.6791 | 0.4241 |
| 300 | −18.27 | 83.54 | 3.9379 | 2.7678 | 0.4382 |
| 350 | −36.18 | 95.59 | 4.3691 | 2.8243 | 0.4471 |
| 400 | −55.84 | 107.85 | 4.7489 | 2.8622 | 0.4531 |
| 450 | −77.05 | 120.24 | 5.0876 | 2.8888 | 0.4574 |
| 500 | −99.64 | 132.73 | 5.3931 | 2.9081 | 0.4604 |
| 600 | −148.47 | 157.91 | 5.9257 | 2.9337 | 0.4645 |
| 700 | −201.54 | 183.27 | 6.3792 | 2.9493 | 0.4669 |
| 800 | −258.25 | 208.73 | 6.7738 | 2.9596 | 0.4686 |
| 900 | −318.15 | 234.26 | 7.1228 | 2.9666 | 0.4697 |
| 1000 | −380.90 | 259.85 | 7.4356 | 2.9717 | 0.4705 |

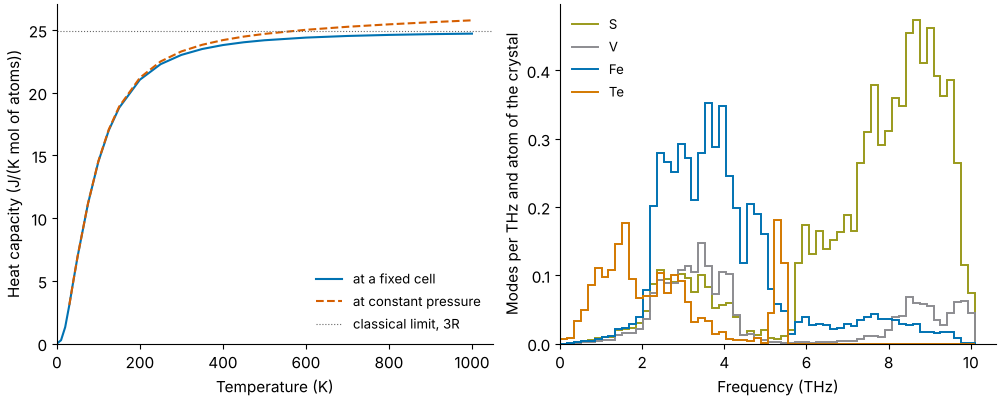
The lattice's heat capacity in S605 (left), and the density of the phonons from which it comes, divided among the elements by their shares of each mode's kinetic energy (right).

#### Stiffness

The cell was strained by ±0.6% in each of the six Voigt directions, with shears as engineering strains, and its atoms were relaxed each time. x, y and z are the Cartesian axes in which the conventional cell's unit vectors are a = (−1.000, −0.004, −0.007), b = (0.004, −1.000, 0.006), c = (−0.007, −0.065, 0.998). Stresses are in GPa, and positive in tension.

| Strain | xx | yy | zz | yz | xz | xy | Energy (meV/atom) | Largest shift (Å) |
| --- | --- | --- | --- | --- | --- | --- | --- | --- |
| +xx | 0.497 | 0.174 | 0.162 | −0.002 | 0.001 | 0.000 | 0.169 | 0.017 |
| −xx | −0.520 | −0.169 | −0.165 | 0.001 | −0.003 | 0.000 | 0.174 | 0.017 |
| +yy | 0.173 | 0.650 | 0.163 | −0.002 | −0.001 | −0.001 | 0.221 | 0.018 |
| −yy | −0.169 | −0.676 | −0.166 | 0.001 | −0.001 | 0.001 | 0.226 | 0.018 |
| +zz | 0.156 | 0.156 | 0.641 | 0.002 | −0.004 | 0.000 | 0.218 | 0.023 |
| −zz | −0.171 | −0.173 | −0.677 | −0.003 | 0.002 | 0.000 | 0.226 | 0.021 |
| +yz | −0.001 | −0.005 | −0.004 | 0.034 | −0.001 | 0.001 | 0.011 | 0.054 |
| −yz | 0.001 | −0.001 | −0.009 | −0.035 | −0.001 | −0.001 | 0.012 | 0.054 |
| +xz | 0.002 | −0.002 | −0.007 | −0.001 | 0.020 | −0.001 | 0.006 | 0.058 |
| −xz | −0.003 | −0.002 | 0.000 | −0.001 | −0.022 | 0.001 | 0.008 | 0.057 |
| +xy | −0.001 | −0.004 | 0.000 | 0.000 | −0.003 | 0.162 | 0.056 | 0.004 |
| −xy | −0.001 | −0.003 | 0.000 | −0.001 | 0.001 | −0.162 | 0.056 | 0.004 |

Each column of the stiffness is the difference between two such stresses over 0.012. So C₁₁ = (0.497 − (−0.520))/0.012 = 84.7 GPa. Making the matrix symmetric and giving it the relaxed structure's symmetry changes no entry by more than 0.1 GPa.

| C (GPa) | xx | yy | zz | yz | xz | xy |
| --- | --- | --- | --- | --- | --- | --- |
| xx | 84.7 | 28.5 | 27.2 | −0.2 | 0.4 | 0.0 |
| yy | 28.5 | 110.5 | 27.5 | −0.3 | 0.0 | −0.1 |
| zz | 27.2 | 27.5 | 109.8 | 0.4 | −0.5 | 0.0 |
| yz | −0.2 | −0.3 | 0.4 | 5.7 | 0.0 | 0.2 |
| xz | 0.4 | 0.0 | −0.5 | 0.0 | 3.5 | −0.3 |
| xy | 0.0 | −0.1 | 0.0 | 0.2 | −0.3 | 27.0 |

Its least eigenvalue is 3.5 GPa, so it resists every strain. Its inverse is the compliance S, and one over the sum of S's upper left nine entries is the static bulk modulus under even pressure, 51.7 GPa.

#### Grüneisen parameters

The force constants were calculated again in each of the twelve strained cells. A mode with eigenvector e and angular frequency ω then has γᵢ = −⟨e|∂D/∂εᵢ|e⟩/(2ω²) = −∂ln ω/∂εᵢ, where D is the dynamical matrix, and its volume parameter is the mean of γ along x, y and z. The optical modes at Γ are these. Modes within 0.005 THz share their mean. No separate long-range electric term is added to the phonons, so the splitting of longitudinal from transverse optical modes is missing at Γ and rough near it.

| Mode | THz | Mostly | γ xx | γ yy | γ zz | γ volume |
| --- | --- | --- | --- | --- | --- | --- |
| 4 | 0.20 | Te 71% | 7.68 | 18.12 | 18.50 | 14.77 |
| 5 | 0.45 | Te 71% | 1.98 | 8.62 | 14.12 | 8.24 |
| 6 | 0.75 | S 40% | 0.85 | 3.95 | 3.76 | 2.86 |
| 7 | 0.75 | S 43% | 2.83 | 1.96 | 3.21 | 2.67 |
| 8 | 1.08 | Te 100% | 3.38 | −10.20 | −0.22 | −2.35 |
| 9 | 1.15 | Te 93% | 0.11 | −0.91 | −3.36 | −1.39 |
| 10 | 1.28 | Te 65% | 2.52 | 2.27 | 7.93 | 4.24 |
| 11 | 1.46 | Te 100% | −0.86 | −0.48 | −0.15 | −0.50 |
| 12 | 1.55 | S 39% | 2.41 | 1.12 | 2.63 | 2.05 |
| 13 | 1.56 | S 39% | 1.00 | 2.57 | 2.92 | 2.16 |
| 14 | 1.73 | S 40% | 1.64 | 1.38 | 3.56 | 2.19 |
| 15 | 1.80 | Te 100% | 0.69 | −4.33 | −0.63 | −1.42 |
| 16 | 1.97 | Te 99% | −0.07 | 0.25 | 4.47 | 1.55 |
| 17 | 2.22 | Fe 71% | −3.30 | −4.74 | −1.37 | −3.14 |
| 18 | 2.25 | Fe 46% | 0.84 | 2.56 | 2.43 | 1.94 |
| 19 | 2.27 | Fe 71% | 0.59 | −1.99 | −0.02 | −0.47 |
| 20 | 2.29 | Fe 54% | 1.98 | 0.06 | 1.72 | 1.25 |
| 21 | 2.50 | Fe 48% | −2.73 | −3.55 | −0.22 | −2.17 |
| 22 | 2.58 | Fe 73% | 0.76 | −1.83 | −0.54 | −0.54 |
| 23 | 2.75 | Te 95% | 2.12 | 8.79 | −1.54 | 3.12 |
| 24 | 2.78 | S 36% | 0.98 | 0.95 | 2.08 | 1.34 |
| 25 | 2.84 | Fe 84% | −1.18 | 2.33 | −1.75 | −0.20 |
| 26 | 2.90 | Fe 61% | 0.82 | 0.52 | 1.06 | 0.80 |
| 27 | 2.90 | Fe 54% | 0.82 | 0.52 | 1.06 | 0.80 |
| 28 | 2.96 | Fe 62% | 2.58 | 0.88 | 2.35 | 1.94 |
| 29 | 3.01 | V 41% | −1.36 | −2.11 | 1.65 | −0.61 |
| 30 | 3.18 | V 39% | 1.27 | −1.06 | 0.03 | 0.08 |
| 31 | 3.42 | V 41% | −0.94 | −0.41 | 1.21 | −0.05 |
| 32 | 3.46 | Fe 68% | 1.01 | 3.26 | 0.22 | 1.50 |
| 33 | 3.48 | Fe 81% | 0.33 | 2.60 | 1.67 | 1.53 |
| 34 | 3.49 | Fe 44% | 1.61 | −0.40 | 0.76 | 0.66 |
| 35 | 3.58 | Fe 80% | 2.26 | 0.72 | 2.18 | 1.72 |
| 36 | 3.60 | Fe 93% | 0.69 | 3.96 | 0.47 | 1.71 |
| 37 | 3.65 | Fe 63% | 0.64 | 2.64 | 0.42 | 1.23 |
| 38 | 3.76 | Fe 53% | 0.82 | 1.26 | 0.84 | 0.97 |
| 39 | 3.77 | Fe 67% | 1.63 | 0.12 | 1.23 | 0.99 |
| 40 | 3.79 | Fe 81% | 0.23 | 2.11 | 1.56 | 1.30 |
| 41 | 3.89 | Fe 45% | 0.51 | 2.42 | 0.99 | 1.31 |
| 42 | 3.90 | Fe 94% | 2.17 | 0.42 | 1.93 | 1.51 |
| 43 | 3.94 | Fe 80% | 0.74 | 2.71 | 0.50 | 1.32 |
| 44 | 4.00 | Fe 51% | 0.77 | 2.70 | 1.49 | 1.66 |
| 45 | 4.05 | Fe 92% | 1.68 | 0.25 | 1.53 | 1.15 |
| 46 | 4.11 | Te 53% | 0.04 | 2.46 | −0.74 | 0.59 |
| 47 | 4.14 | Te 45% | −0.20 | 1.92 | −0.97 | 0.25 |
| 48 | 4.67 | Fe 68% | 1.05 | 1.25 | 0.15 | 0.82 |
| 49 | 4.89 | Fe 71% | −0.56 | −0.21 | 0.41 | −0.12 |
| 50 | 5.17 | Te 96% | −1.08 | −0.26 | 1.60 | 0.09 |
| 51 | 5.27 | Te 98% | −1.25 | −0.35 | 1.19 | −0.14 |
| 52 | 5.47 | Fe 52% | 0.34 | 2.25 | 1.35 | 1.31 |
| 53 | 5.51 | Fe 67% | 0.75 | 1.27 | 0.77 | 0.93 |
| 54 | 5.52 | Fe 73% | 0.11 | 0.59 | 0.94 | 0.54 |
| 55 | 5.65 | S 77% | 2.70 | 0.57 | 2.64 | 1.97 |
| 56 | 6.00 | S 83% | 1.70 | 1.11 | 2.72 | 1.84 |
| 57 | 6.14 | S 94% | 2.33 | 2.40 | 1.55 | 2.09 |
| 58 | 6.18 | Fe 92% | 0.89 | 1.39 | −0.21 | 0.69 |
| 59 | 6.43 | S 78% | 2.17 | 0.88 | 2.26 | 1.77 |
| 60 | 6.49 | S 66% | 2.27 | 1.73 | 1.17 | 1.72 |
| 61 | 6.72 | S 95% | 1.79 | 1.92 | 1.20 | 1.64 |
| 62 | 6.97 | S 86% | 1.37 | 1.30 | 1.84 | 1.50 |
| 63 | 6.98 | S 87% | 1.41 | 1.12 | 1.86 | 1.46 |
| 64 | 7.04 | S 91% | 1.39 | 0.82 | 1.86 | 1.36 |
| 65 | 7.17 | S 79% | 0.81 | 1.75 | 1.67 | 1.41 |
| 66 | 7.24 | S 80% | 1.66 | 0.86 | 1.66 | 1.39 |
| 67 | 7.28 | S 71% | 1.20 | 1.60 | 1.13 | 1.31 |
| 68 | 7.32 | S 70% | 1.48 | 1.35 | 1.23 | 1.35 |
| 69 | 7.36 | S 88% | 1.59 | 1.34 | 1.31 | 1.41 |
| 70 | 7.40 | S 73% | 1.95 | 1.03 | 1.49 | 1.49 |
| 71 | 7.47 | S 91% | 0.85 | 1.38 | 1.63 | 1.29 |
| 72 | 7.50 | S 86% | 1.27 | 1.10 | 1.35 | 1.24 |
| 73 | 7.51 | S 88% | 0.86 | 1.39 | 1.67 | 1.30 |
| 74 | 7.52 | S 92% | 1.34 | 0.58 | 1.57 | 1.16 |
| 75 | 7.55 | S 86% | 1.46 | 0.67 | 1.49 | 1.21 |
| 76 | 7.69 | S 89% | 1.25 | 1.09 | 1.25 | 1.20 |
| 77 | 7.72 | S 85% | 1.51 | 1.03 | 1.22 | 1.25 |
| 78 | 7.98 | S 84% | 1.34 | 0.83 | 1.36 | 1.18 |
| 79 | 7.99 | S 84% | 1.11 | 1.07 | 1.32 | 1.17 |
| 80 | 8.23 | S 81% | 1.14 | 0.97 | 0.75 | 0.96 |
| 81 | 8.42 | S 80% | 0.89 | 0.97 | 1.26 | 1.04 |
| 82 | 8.61 | S 69% | 0.58 | 0.62 | 0.74 | 0.65 |
| 83 | 8.68 | S 74% | 0.63 | 0.77 | 0.98 | 0.79 |
| 84 | 8.73 | S 89% | 0.70 | 0.77 | 0.51 | 0.66 |
| 85 | 8.77 | S 84% | 0.02 | 0.58 | −0.11 | 0.16 |
| 86 | 8.80 | S 80% | 0.05 | 0.38 | −0.09 | 0.11 |
| 87 | 8.88 | S 63% | −0.02 | 0.37 | 0.07 | 0.14 |
| 88 | 8.94 | S 70% | 0.10 | 0.87 | 0.41 | 0.46 |
| 89 | 9.12 | S 59% | 0.20 | 0.53 | 0.86 | 0.53 |
| 90 | 9.13 | S 89% | 0.35 | 1.33 | 0.76 | 0.82 |
| 91 | 9.15 | S 57% | 0.24 | 0.50 | 0.84 | 0.53 |
| 92 | 9.17 | S 95% | 0.81 | 0.87 | 0.81 | 0.83 |
| 93 | 9.31 | S 96% | 0.74 | 0.95 | 1.06 | 0.92 |
| 94 | 9.41 | S 93% | 0.60 | 1.38 | 0.63 | 0.87 |
| 95 | 9.47 | S 67% | 1.42 | 0.22 | 0.33 | 0.66 |
| 96 | 9.56 | S 93% | 0.75 | 1.55 | 0.82 | 1.04 |
| 97 | 9.58 | S 71% | 1.26 | 0.42 | 0.57 | 0.75 |
| 98 | 9.63 | S 94% | 0.65 | 1.43 | 0.87 | 0.98 |
| 99 | 9.65 | S 91% | 0.83 | 1.54 | 0.77 | 1.05 |
| 100 | 9.68 | S 86% | 0.80 | 1.24 | 0.70 | 0.91 |
| 101 | 9.83 | S 59% | 1.61 | 1.55 | 0.91 | 1.35 |
| 102 | 9.91 | S 59% | 1.75 | 1.74 | 0.83 | 1.44 |

Over the whole mesh, with the branches numbered by frequency at each wave vector:

| Branch | Range (THz) | Mean γ | Its standard deviation | Heat capacity at 300 K (k) | Mostly |
| --- | --- | --- | --- | --- | --- |
| 1 | 1.45i to 1.62 | 4.37 | 9.15 | 0.779 | Te 99% |
| 2 | 0.33 to 1.88 | 4.62 | 4.03 | 0.998 | Te 93% |
| 3 | 0.36 to 1.99 | 3.69 | 2.63 | 0.997 | Te 92% |
| 4 | 0.49 to 2.13 | 2.53 | 1.98 | 0.996 | Te 86% |
| 5 | 0.56 to 2.28 | 1.20 | 1.67 | 0.995 | Te 79% |
| 6 | 0.82 to 2.39 | 1.10 | 1.80 | 0.994 | Te 72% |
| 7 | 0.87 to 2.46 | −0.08 | 1.69 | 0.992 | Fe 38% |
| 8 | 1.06 to 2.49 | −0.55 | 1.40 | 0.991 | Fe 43% |
| 9 | 1.13 to 2.53 | −0.33 | 1.26 | 0.991 | Fe 41% |
| 10 | 1.21 to 2.56 | −0.18 | 1.31 | 0.990 | Fe 38% |
| 11 | 1.41 to 2.60 | −0.25 | 1.04 | 0.990 | Fe 40% |
| 12 | 1.50 to 2.69 | 0.07 | 1.31 | 0.989 | Fe 43% |
| 13 | 1.58 to 2.72 | 0.17 | 1.27 | 0.988 | Fe 44% |
| 14 | 1.72 to 2.73 | 0.10 | 1.33 | 0.988 | Fe 38% |
| 15 | 1.91 to 2.81 | −0.04 | 1.10 | 0.987 | Fe 42% |
| 16 | 1.98 to 2.85 | −0.05 | 1.22 | 0.986 | Fe 44% |
| 17 | 2.19 to 2.90 | −0.30 | 1.15 | 0.986 | Fe 50% |
| 18 | 2.23 to 2.92 | −0.15 | 1.04 | 0.985 | Fe 49% |
| 19 | 2.29 to 2.98 | 0.16 | 1.10 | 0.985 | Fe 49% |
| 20 | 2.30 to 3.02 | 0.17 | 0.87 | 0.984 | Fe 51% |
| 21 | 2.49 to 3.07 | 0.02 | 0.95 | 0.983 | Fe 51% |
| 22 | 2.51 to 3.10 | 0.21 | 0.74 | 0.983 | Fe 52% |
| 23 | 2.53 to 3.19 | 0.44 | 0.84 | 0.982 | Fe 48% |
| 24 | 2.72 to 3.24 | 0.26 | 0.57 | 0.981 | Fe 53% |
| 25 | 2.79 to 3.28 | 0.44 | 0.56 | 0.981 | Fe 50% |
| 26 | 2.84 to 3.37 | 0.58 | 0.52 | 0.980 | Fe 51% |
| 27 | 2.87 to 3.44 | 0.67 | 0.48 | 0.979 | Fe 50% |
| 28 | 2.90 to 3.52 | 0.89 | 0.52 | 0.978 | Fe 49% |
| 29 | 2.96 to 3.54 | 0.80 | 0.55 | 0.977 | Fe 50% |
| 30 | 3.03 to 3.57 | 0.90 | 0.48 | 0.977 | Fe 44% |
| 31 | 3.11 to 3.61 | 0.94 | 0.39 | 0.976 | Fe 47% |
| 32 | 3.14 to 3.64 | 1.06 | 0.35 | 0.975 | Fe 50% |
| 33 | 3.23 to 3.67 | 1.12 | 0.30 | 0.975 | Fe 51% |
| 34 | 3.33 to 3.76 | 1.18 | 0.36 | 0.974 | Fe 55% |
| 35 | 3.35 to 3.80 | 1.22 | 0.38 | 0.973 | Fe 60% |
| 36 | 3.38 to 3.89 | 1.24 | 0.32 | 0.972 | Fe 65% |
| 37 | 3.51 to 3.93 | 1.12 | 0.43 | 0.971 | Fe 66% |
| 38 | 3.61 to 4.03 | 1.12 | 0.35 | 0.970 | Fe 64% |
| 39 | 3.64 to 4.09 | 1.06 | 0.29 | 0.969 | Fe 65% |
| 40 | 3.74 to 4.16 | 1.03 | 0.34 | 0.968 | Fe 67% |
| 41 | 3.76 to 4.20 | 1.12 | 0.32 | 0.967 | Fe 64% |
| 42 | 3.88 to 4.24 | 0.94 | 0.43 | 0.966 | Fe 68% |
| 43 | 3.92 to 4.28 | 0.96 | 0.41 | 0.965 | Fe 61% |
| 44 | 3.97 to 4.35 | 0.82 | 0.40 | 0.964 | Fe 60% |
| 45 | 3.99 to 4.44 | 0.77 | 0.39 | 0.963 | Fe 67% |
| 46 | 4.04 to 4.52 | 0.75 | 0.33 | 0.962 | Fe 73% |
| 47 | 4.17 to 4.60 | 0.29 | 0.27 | 0.959 | Fe 78% |
| 48 | 4.21 to 4.72 | 0.60 | 0.38 | 0.956 | Fe 81% |
| 49 | 4.59 to 4.91 | 0.18 | 0.28 | 0.952 | Fe 87% |
| 50 | 4.61 to 5.20 | 0.23 | 0.29 | 0.950 | Fe 75% |
| 51 | 4.70 to 5.35 | 0.33 | 0.44 | 0.947 | Fe 76% |
| 52 | 4.79 to 5.46 | 0.37 | 0.36 | 0.945 | Fe 62% |
| 53 | 5.21 to 5.50 | 0.11 | 0.24 | 0.941 | Te 74% |
| 54 | 5.29 to 5.73 | 0.39 | 0.74 | 0.938 | Te 68% |
| 55 | 5.69 to 5.93 | 1.85 | 0.35 | 0.930 | S 76% |
| 56 | 5.89 to 6.06 | 2.07 | 0.13 | 0.927 | S 85% |
| 57 | 6.03 to 6.33 | 1.85 | 0.27 | 0.923 | S 78% |
| 58 | 6.13 to 6.38 | 1.91 | 0.09 | 0.920 | S 86% |
| 59 | 6.28 to 6.65 | 1.74 | 0.10 | 0.915 | S 83% |
| 60 | 6.44 to 6.76 | 1.79 | 0.15 | 0.912 | S 84% |
| 61 | 6.64 to 6.97 | 1.56 | 0.08 | 0.907 | S 87% |
| 62 | 6.75 to 7.14 | 1.55 | 0.13 | 0.903 | S 87% |
| 63 | 6.85 to 7.25 | 1.50 | 0.09 | 0.900 | S 85% |
| 64 | 7.01 to 7.32 | 1.48 | 0.16 | 0.896 | S 87% |
| 65 | 7.17 to 7.56 | 1.34 | 0.11 | 0.892 | S 86% |
| 66 | 7.22 to 7.61 | 1.31 | 0.15 | 0.890 | S 86% |
| 67 | 7.27 to 7.68 | 1.29 | 0.09 | 0.887 | S 86% |
| 68 | 7.34 to 7.77 | 1.31 | 0.08 | 0.885 | S 87% |
| 69 | 7.36 to 7.93 | 1.31 | 0.09 | 0.883 | S 88% |
| 70 | 7.44 to 8.07 | 1.23 | 0.10 | 0.881 | S 87% |
| 71 | 7.49 to 8.15 | 1.19 | 0.14 | 0.878 | S 86% |
| 72 | 7.51 to 8.18 | 1.14 | 0.18 | 0.876 | S 85% |
| 73 | 7.53 to 8.26 | 1.08 | 0.17 | 0.874 | S 84% |
| 74 | 7.54 to 8.29 | 1.05 | 0.19 | 0.873 | S 84% |
| 75 | 7.58 to 8.33 | 0.97 | 0.20 | 0.871 | S 84% |
| 76 | 7.68 to 8.41 | 1.00 | 0.17 | 0.869 | S 84% |
| 77 | 7.73 to 8.47 | 0.95 | 0.16 | 0.867 | S 84% |
| 78 | 7.93 to 8.52 | 0.88 | 0.20 | 0.865 | S 84% |
| 79 | 8.02 to 8.55 | 0.85 | 0.17 | 0.863 | S 83% |
| 80 | 8.19 to 8.65 | 0.86 | 0.10 | 0.861 | S 83% |
| 81 | 8.31 to 8.75 | 0.81 | 0.16 | 0.859 | S 83% |
| 82 | 8.36 to 8.82 | 0.77 | 0.15 | 0.857 | S 82% |
| 83 | 8.43 to 8.91 | 0.75 | 0.12 | 0.855 | S 83% |
| 84 | 8.49 to 8.95 | 0.71 | 0.11 | 0.853 | S 84% |
| 85 | 8.54 to 9.05 | 0.72 | 0.15 | 0.852 | S 85% |
| 86 | 8.59 to 9.08 | 0.66 | 0.16 | 0.850 | S 86% |
| 87 | 8.63 to 9.12 | 0.65 | 0.17 | 0.849 | S 84% |
| 88 | 8.65 to 9.22 | 0.71 | 0.14 | 0.847 | S 84% |
| 89 | 8.73 to 9.26 | 0.74 | 0.08 | 0.845 | S 85% |
| 90 | 8.75 to 9.42 | 0.76 | 0.08 | 0.842 | S 84% |
| 91 | 8.85 to 9.50 | 0.83 | 0.10 | 0.841 | S 86% |
| 92 | 8.89 to 9.53 | 0.84 | 0.08 | 0.839 | S 89% |
| 93 | 8.93 to 9.60 | 0.92 | 0.12 | 0.837 | S 90% |
| 94 | 8.95 to 9.63 | 0.95 | 0.11 | 0.836 | S 90% |
| 95 | 8.98 to 9.63 | 1.02 | 0.08 | 0.834 | S 89% |
| 96 | 9.01 to 9.66 | 1.02 | 0.05 | 0.832 | S 88% |
| 97 | 9.05 to 9.69 | 0.99 | 0.06 | 0.831 | S 89% |
| 98 | 9.11 to 9.71 | 1.01 | 0.04 | 0.829 | S 91% |
| 99 | 9.48 to 9.72 | 0.81 | 0.21 | 0.825 | S 79% |
| 100 | 9.51 to 9.85 | 0.82 | 0.18 | 0.823 | S 77% |
| 101 | 9.63 to 10.01 | 0.91 | 0.12 | 0.817 | S 66% |
| 102 | 9.63 to 10.10 | 0.91 | 0.14 | 0.814 | S 66% |

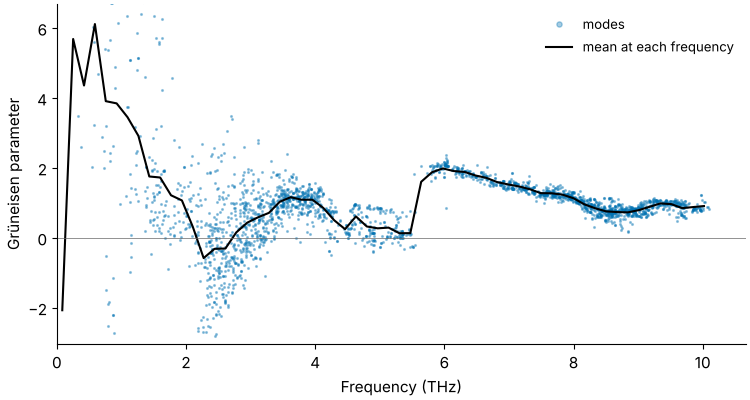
The volume Grüneisen parameters of 2,500 modes of S605 picked at random from the mesh, of which 26 lie outside the plot. A positive one softens as the crystal swells. Modes with a negative one hold 13.1% of the heat capacity at 300 K.

#### Expansion to first order

Warming at a fixed cell builds up a thermal pressure, positive in compression, whose slope with temperature is Σ c·γᵢ/V over the modes, where c is a mode's heat capacity. Letting the cell yield turns that into α = S·Σ c·γ/V. At 300 K, Cv = 2.7678 k per atom and V = 17.821 Å³ per atom, so Cv/V = 2.1443 MPa/K.

| Direction | γ, weighted by heat capacity | Thermal pressure's slope (MPa/K) | α (10⁻⁶/K) |
| --- | --- | --- | --- |
| xx | 1.157 | 2.481 | 24.34 |
| yy | 0.840 | 1.800 | 8.36 |
| zz | 0.760 | 1.629 | 6.68 |
| yz | 0.008 | 0.018 | 3.86 |
| xz | −0.003 | −0.006 | −3.44 |
| xy | −0.006 | −0.013 | −0.52 |

The first three add up to a volume coefficient of 39.4×10⁻⁶/K, and the shears are engineering strains. The tensor's principal values are 5.3, 9.5, 24.5×10⁻⁶/K. Zero-point motion alone swells the static cell by 0.56% in volume. The heat capacity at constant pressure adds T·V·α·C·α, which is 0.0335 k per atom at 300 K.

| T (K) | γ = αBV/Cv | α along a (10⁻⁶/K) | along b | along c | α volume | Volume over the static one (%) | Cp (J/(K mol of atoms)) |
| --- | --- | --- | --- | --- | --- | --- | --- |
| 30 | 1.527 | 11.52 | −1.90 | −1.39 | 8.47 | 0.568 | 3.079 |
| 40 | 1.187 | 13.02 | −1.20 | −1.25 | 10.81 | 0.578 | 5.058 |
| 50 | 1.054 | 14.08 | −0.30 | −0.81 | 13.22 | 0.590 | 6.964 |
| 75 | 0.963 | 16.39 | 1.92 | 0.81 | 19.38 | 0.631 | 11.183 |
| 100 | 0.949 | 18.46 | 3.75 | 2.36 | 24.84 | 0.686 | 14.551 |
| 125 | 0.947 | 20.11 | 5.11 | 3.56 | 29.04 | 0.754 | 17.067 |
| 150 | 0.947 | 21.33 | 6.08 | 4.43 | 32.11 | 0.831 | 18.891 |
| 200 | 0.948 | 22.90 | 7.29 | 5.51 | 35.96 | 1.002 | 21.193 |
| 250 | 0.949 | 23.78 | 7.95 | 6.11 | 38.10 | 1.187 | 22.493 |
| 300 | 0.949 | 24.31 | 8.34 | 6.46 | 39.38 | 1.381 | 23.291 |
| 350 | 0.949 | 24.65 | 8.59 | 6.68 | 40.19 | 1.580 | 23.820 |
| 400 | 0.949 | 24.87 | 8.76 | 6.83 | 40.73 | 1.783 | 24.193 |
| 450 | 0.949 | 25.03 | 8.87 | 6.94 | 41.12 | 1.987 | 24.471 |
| 500 | 0.949 | 25.15 | 8.96 | 7.02 | 41.39 | 2.194 | 24.688 |
| 600 | 0.949 | 25.30 | 9.07 | 7.12 | 41.76 | 2.610 | 25.013 |
| 700 | 0.950 | 25.40 | 9.14 | 7.18 | 41.99 | 3.028 | 25.254 |
| 800 | 0.950 | 25.46 | 9.18 | 7.22 | 42.13 | 3.449 | 25.449 |
| 900 | 0.950 | 25.50 | 9.22 | 7.25 | 42.24 | 3.871 | 25.617 |
| 1000 | 0.950 | 25.53 | 9.24 | 7.27 | 42.31 | 4.294 | 25.768 |

Under 30 K the mesh is too coarse for the few modes that count.

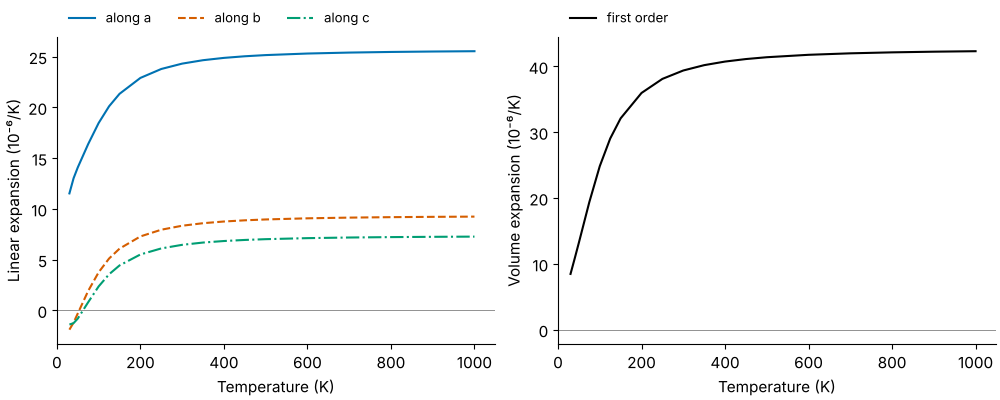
The coefficients of thermal expansion of S605, along the conventional cell's axes to first order (left) and of its volume (right).

#### The quasi-harmonic approximation over volume

At each of these volumes the cell's shape and the atoms were relaxed in the static potential, and the phonons were calculated again. Energies are in meV per atom, the static one being measured from the static minimum.

| Change (%) | Volume (Å³/atom) | Static energy | Static pressure (GPa) | Lowest mode (THz) | Mean (THz) | Phonons' free energy at 0 K | 300 K | 600 K | 900 K | In the fit |
| --- | --- | --- | --- | --- | --- | --- | --- | --- | --- | --- |
| −3.5 | 17.197 | 3.62 | 1.855 | 1.39i | 5.711 | 35.44 | −15.92 | −144.17 | −311.84 | no |
| −2.0 | 17.464 | 1.18 | 1.072 | 1.39i | 5.619 | 34.87 | −17.26 | −146.67 | −315.53 | no |
| −1.0 | 17.643 | 0.29 | 0.528 | 1.42i | 5.590 | 34.69 | −17.51 | −147.12 | −316.20 | no |
| 0.0 | 17.821 | 0.00 | 0.000 | 1.45i | 5.535 | 34.35 | −18.27 | −148.47 | −318.16 | no |
| 1.0 | 17.999 | 0.28 | −0.504 | 1.46i | 5.483 | 34.02 | −19.13 | −150.12 | −320.61 | no |
| 2.0 | 18.177 | 1.11 | −0.982 | 1.42i | 5.439 | 33.75 | −19.61 | −151.02 | −321.95 | no |
| 3.5 | 18.445 | 3.31 | −1.647 | 1.28i | 5.378 | 33.37 | −20.29 | −152.35 | −323.97 | no |
| 5.0 | 18.712 | 6.56 | −2.230 | 1.32i | 5.316 | 32.99 | −21.30 | −154.26 | −326.81 | no |
| 7.0 | 19.068 | 12.23 | −2.819 | 1.41i | 5.249 | 32.57 | −22.29 | −156.08 | −329.47 | no |
| 9.5 | 19.514 | 20.44 | −3.043 | 1.46i | 5.214 | 32.35 | −23.17 | −157.82 | −332.07 | no |

Modes that are imaginary or under 0.1 THz are left out of the sums, and take their entropy with them. So the fit uses the longest run of volumes round the static one in which a real lowest mode keeps a third of its frequency, the share that is left out changes by under 0.05%, the cell relaxed, and the results lie on smooth curves.

Fewer than five volumes remain, or the least free energy lies outside them even at 0 K, so this route gives no value.

#### Error bars

The first-order calculation was repeated with a supercell of 1088 atoms, a mesh of 14×8×2 and strains of ±1.0%. Its lowest mode is 1.50i THz. At 300 K the two runs give the following.

| Run | α along a (10⁻⁶/K) | along b | along c | α volume | γ = αBV/Cv | Static B (GPa) | Cp (J/(K mol of atoms)) | Entropy (J/(K mol of atoms)) |
| --- | --- | --- | --- | --- | --- | --- | --- | --- |
| Main | 24.31 | 8.34 | 6.46 | 39.38 | 0.95 | 51.67 | 23.29 | 32.74 |
| Repeated | 8.65 | 9.92 | 9.71 | 28.18 | 0.68 | 51.66 | 23.15 | 32.74 |

| Value | Source | Arithmetic | Change |
| --- | --- | --- | --- |
| Volume expansion, first order (10⁻⁶/K) | supercell, mesh and strain | 28.18 − 39.38 | −11.20 |
| Grüneisen parameter, αBV/Cv | supercell, mesh and strain | 0.68 − 0.95 | −0.27 |
| Cp (J/(K mol of atoms)) | supercell, mesh and strain | 23.15 − 23.29 | −0.14 |
| Cp (J/(K mol of atoms)) | the expansion's bar | 2 × 11.20/39.38 × 0.28, which is Cp − Cv | 0.16 |
| Vibrational entropy (J/(K mol of atoms)) | supercell, mesh and strain | 32.74 − 32.74 | 0.00 |
| Static bulk modulus (GPa) | supercell, mesh and strain | 51.66 − 51.67 | −0.01 |

A value's bar is the root of the sum of the squares of its changes, and at least one in the last place that is printed.

### The polymorph's values

| At 300 K | Value | Error bar | The bar covers |
| --- | --- | --- | --- |
| Volume expansion, first order (10⁻⁶/K) | 39.4 | ±11.2 | supercell, mesh and strain |
| Grüneisen parameter, αBV/Cv | 0.95 | ±0.27 | supercell, mesh and strain |
| Cp (J/(K mol of atoms)) | 23.29 | ±0.21 | supercell, mesh and strain; the expansion's bar |
| Vibrational entropy (J/(K mol of atoms)) | 32.74 | ±0.01 | supercell, mesh and strain |
| Static bulk modulus (GPa) | 51.7 | ±0.1 | supercell, mesh and strain |
| Cp (J/(g K)) | 0.443 | ±0.004 | supercell, mesh and strain; the expansion's bar |
| Debye temperature of the hot limit, from the mean square frequency (K) | 383 | not calculated | nothing |

The linear expansion of S605 at 300 K, to first order and in 10⁻⁶/K, is:

| Run | Along a | Along b | Along c | Least principal value | Middle | Greatest |
| --- | --- | --- | --- | --- | --- | --- |
| Main | 24.3 | 8.3 | 6.5 | 5.3 | 9.5 | 24.5 |
| Repeated with other settings | 8.6 | 9.9 | 9.7 | 8.6 | 9.1 | 10.4 |

As a test, six supercells were drawn from the harmonic phonons' own distribution of displacements, with zero-point motion. This is the rms force that the harmonic constants miss in them, as a share of the whole, at the first of 100, 300 and 600 K where it passes 40%. The test's supercell is smaller than the phonons', and has harmonic constants of its own. A large share need not shift an element's mean frequency much.

| T (K) | All atoms of S605 | S | V | Fe | Te |
| --- | --- | --- | --- | --- | --- |
| 300 | 32% | 28% | 32% | 35% | 42% |
| 600 | 44% | 40% | 44% | 49% | 56% |

No bar covers anharmonicity beyond the quasi-harmonic level or the functional's error. The two runs' linear values differ by over half of their range, so the anisotropy isn't resolved. For S605 the route over volume gave too little to compare with, so the expansion's bar lacks the two theories' difference, which may be its largest part. With the force constants interpolated between the supercell's own wave vectors, S605 has imaginary modes down to 1.54i THz, which are left out of any sum that meets them. At q = (5/22, −3/11, −3/11) in the conventional cell's reciprocal axes, interpolation gives 1.54i THz, and a supercell that holds that wave vector gives 1.92i THz. So the structure may distort when cold, and values that hang on the lowest modes are unsure. The potential has no spins, so magnetic order, its heat capacity and its coupling to the lattice are left out. In S605 44% of the rms force at 600 K isn't harmonic, so its values at that temperature and above are rough. For Te in S605 42% of the rms force isn't harmonic at 300 K, so that element's motion is rough from there. No separate long-range electric term is added to the phonons, so the splitting of longitudinal from transverse optical modes is missing at Γ and rough near it. Values above room temperature assume that the phase survives. The electrons' heat capacity is left out.

## Inelastic neutron scattering of polymorph S605

The phonons here are calculated in the learned interatomic potential that was used for the structure search.

A neutron that creates a phonon loses that phonon's energy, so the scattering at each momentum transfer Q maps the spectrum. For one mode of angular frequency ω and eigenvector e, the strength is |Σ b·exp(−Q·U·Q/2)·(Q·e)/√m|²·(n + 1)·ħ/(2ω). Σ runs over the primitive cell's N atoms, b is the natural element's coherent scattering length in pymatgen's table, U the atom's mean square displacement, m its mass and n the mode's occupation. The dynamical matrix is taken at Q with the atoms' positions in its phases, so e already holds the phase factor through which the atoms interfere. S(Q, E) is the sum of the strengths in an energy bin, averaged over the directions of Q, and divided by N and by the bin's width. Modes under 0.1 THz are left out.

### Polymorph S605

The phonons are the learned potential's, from a supercell of 2108 atoms. In each of 40 shells of Q, 0.25 1/Å thick, 100 vectors were drawn at random. The table gives S(Q, E) in thousandths of fm² per meV and atom, averaged over ranges of Q in 1/Å. Empty rows are skipped. Below the optical modes the scattering comes from few of the vectors, and is the least sure. Warming fills the low modes, but its thermal factor also weakens every one-phonon line, so the warm spectrum can lie under the cold one at high energies.

| Energy (meV) | 20 K, Q 0 to 2 | 20 K, Q 2 to 4 | 20 K, Q 4 to 6 | 20 K, Q 6 to 8 | 20 K, Q 8 to 10 | 300 K, Q 2 to 10 |
| --- | --- | --- | --- | --- | --- | --- |
| 0.0 to 1.1 | 1.3 | 12.5 | 52.3 | 104.3 | 60.5 | 217.1 |
| 1.1 to 2.2 | 1.1 | 13.6 | 37.9 | 81.8 | 98.1 | 207.2 |
| 2.2 to 3.3 | 1.4 | 13.9 | 48.3 | 74.8 | 104.6 | 184.2 |
| 3.3 to 4.3 | 2.0 | 19.8 | 55.9 | 107.1 | 134.8 | 186.0 |
| 4.3 to 5.4 | 1.6 | 16.6 | 40.9 | 64.2 | 94.0 | 126.4 |
| 5.4 to 6.5 | 1.8 | 22.6 | 63.8 | 93.3 | 148.0 | 170.8 |
| 6.5 to 7.6 | 1.6 | 19.4 | 44.3 | 96.1 | 126.5 | 144.6 |
| 7.6 to 8.7 | 2.3 | 18.4 | 61.5 | 82.1 | 128.7 | 148.7 |
| 8.7 to 9.8 | 5.3 | 53.8 | 137.0 | 236.3 | 353.1 | 382.5 |
| 9.8 to 10.9 | 8.1 | 75.6 | 192.6 | 297.3 | 487.5 | 478.0 |
| 10.9 to 11.9 | 7.3 | 63.5 | 156.8 | 293.9 | 428.5 | 392.9 |
| 11.9 to 13.0 | 6.9 | 63.4 | 161.4 | 289.4 | 422.1 | 369.8 |
| 13.0 to 14.1 | 4.3 | 45.0 | 114.8 | 214.4 | 309.0 | 253.1 |
| 14.1 to 15.2 | 5.1 | 60.2 | 160.5 | 301.1 | 421.2 | 330.6 |
| 15.2 to 16.3 | 4.9 | 53.5 | 137.7 | 265.7 | 378.3 | 279.6 |
| 16.3 to 17.4 | 5.2 | 42.7 | 107.8 | 190.2 | 290.4 | 203.2 |
| 17.4 to 18.5 | 3.9 | 25.7 | 61.4 | 105.4 | 174.0 | 112.5 |
| 18.5 to 19.6 | 3.4 | 25.0 | 58.8 | 109.3 | 164.0 | 105.0 |
| 19.6 to 20.6 | 4.3 | 25.5 | 59.9 | 113.5 | 168.5 | 104.1 |
| 20.6 to 21.7 | 1.9 | 10.7 | 23.4 | 46.8 | 82.3 | 42.8 |
| 21.7 to 22.8 | 1.9 | 9.8 | 21.4 | 42.9 | 85.6 | 36.2 |
| 22.8 to 23.9 | 0.2 | 2.8 | 7.1 | 11.5 | 18.6 | 10.4 |
| 23.9 to 25.0 | 0.9 | 7.5 | 16.2 | 30.4 | 45.6 | 27.0 |
| 25.0 to 26.1 | 0.9 | 4.7 | 13.6 | 26.5 | 39.7 | 22.1 |
| 26.1 to 27.2 | 0.7 | 4.4 | 12.0 | 22.9 | 32.4 | 18.6 |
| 27.2 to 28.2 | 0.8 | 3.4 | 10.8 | 18.3 | 27.7 | 15.5 |
| 28.2 to 29.3 | 0.9 | 3.8 | 11.9 | 22.4 | 35.4 | 18.2 |
| 29.3 to 30.4 | 1.0 | 4.3 | 14.5 | 24.6 | 40.3 | 20.5 |
| 30.4 to 31.5 | 1.5 | 5.3 | 17.4 | 35.6 | 52.5 | 26.7 |
| 31.5 to 32.6 | 1.7 | 5.9 | 18.5 | 34.6 | 51.6 | 26.2 |
| 32.6 to 33.7 | 1.8 | 5.1 | 17.1 | 30.5 | 45.9 | 23.0 |
| 33.7 to 34.8 | 1.5 | 4.9 | 15.3 | 29.2 | 46.5 | 21.9 |
| 34.8 to 35.8 | 1.7 | 6.1 | 17.3 | 34.6 | 57.0 | 26.0 |
| 35.8 to 36.9 | 1.4 | 5.7 | 13.2 | 27.5 | 42.7 | 20.1 |
| 36.9 to 38.0 | 1.2 | 5.1 | 12.8 | 24.9 | 41.3 | 19.1 |
| 38.0 to 39.1 | 1.2 | 4.0 | 10.9 | 22.1 | 32.0 | 15.7 |
| 39.1 to 40.2 | 1.2 | 3.6 | 11.6 | 21.0 | 30.3 | 14.9 |
| 40.2 to 41.3 | 0.2 | 1.2 | 3.1 | 5.7 | 9.9 | 4.2 |
| 41.3 to 42.4 | 0.0 | 0.3 | 0.7 | 1.2 | 1.8 | 0.8 |

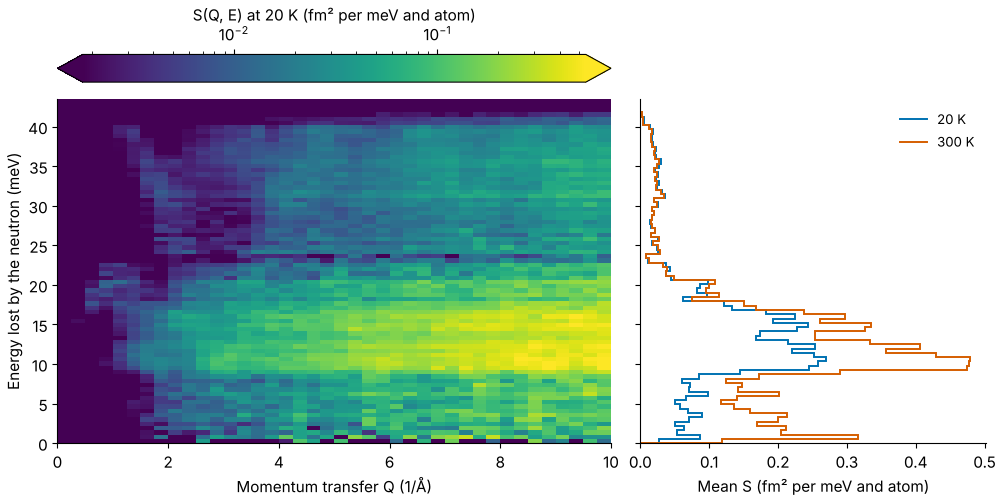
The coherent one-phonon scattering by a powder of S605 at 20 K (left, on a logarithmic scale), and its mean over Q from 2 to 10 1/Å at two temperatures (right). The speckle comes from sampling 100 vectors in each shell of Q.

These are the peaks of the mean spectrum at 20 K. A peak is a bin, 0.54 meV wide, that stands over three combined standard errors above the dip between it and any higher one. The search starts after the first bin that lies wholly above 0.1 THz, and at most the ten highest are listed.

| Energy (meV) | THz | S (fm² per meV and atom) | Standard error of S over ten batches of directions |
| --- | --- | --- | --- |
| 3.5 | 0.85 | 0.0898 | ±0.0054 |
| 6.2 | 1.51 | 0.0983 | ±0.0065 |
| 10.6 | 2.56 | 0.2692 | ±0.0049 |
| 12.2 | 2.95 | 0.2532 | ±0.0062 |
| 14.9 | 3.61 | 0.2436 | ±0.0064 |
| 16.0 | 3.87 | 0.2250 | ±0.0073 |
| 18.7 | 4.53 | 0.0965 | ±0.0022 |
| 20.4 | 4.92 | 0.0975 | ±0.0055 |
| 31.2 | 7.55 | 0.0359 | ±0.0008 |
| 35.6 | 8.60 | 0.0301 | ±0.0006 |

### Limits

As a test, six supercells were drawn from the harmonic phonons' own distribution of displacements, with zero-point motion. This is the rms force that the harmonic constants miss in them, as a share of the whole, at the first of 100, 300 and 600 K where it passes 40%. The test's supercell is smaller than the phonons', and has harmonic constants of its own. A large share need not shift an element's mean frequency much.

| T (K) | All atoms of S605 | S | V | Fe | Te |
| --- | --- | --- | --- | --- | --- |
| 300 | 32% | 28% | 32% | 35% | 42% |
| 600 | 44% | 40% | 44% | 49% | 56% |

The bars cover the sampling alone. Incoherent scattering, absorption, scattering by several phonons and the modes' widths are left out, as is which Q and E an instrument can reach. With the force constants interpolated between the supercell's own wave vectors, S605 has imaginary modes down to 1.54i THz, which are left out of any sum that meets them. At q = (5/22, −3/11, −3/11) in the conventional cell's reciprocal axes, interpolation gives 1.54i THz, and a supercell that holds that wave vector gives 1.92i THz. So the structure may distort when cold, and values that hang on the lowest modes are unsure. In S605 44% of the rms force at 600 K isn't harmonic, so its values at that temperature and above are rough. For Te in S605 42% of the rms force isn't harmonic at 300 K, so that element's motion is rough from there. No separate long-range electric term is added to the phonons, so the splitting of longitudinal from transverse optical modes is missing at Γ and rough near it. The potential has no spins, and magnetic scattering is left out.

## Local structure and the atoms' vibrations of polymorph S605

The phonons here are calculated in the learned interatomic potential that was used for the structure search.

Total scattering and X-ray absorption fine structure see distances between atoms, blurred by vibration. Neighbours tend to move together, so the blur is less than their separate motions would give. For two atoms joined by the unit vector d, the mean square relative displacement is σ² = d·U₁·d + d·U₂·d − 2⟨(d·u₁)(d·u₂)⟩, where U is an atom's own mean square displacement and the last term is summed over all the phonons with their phases.

### Polymorph S605

The phonons are the learned potential's, from a supercell of 2108 atoms and a mesh of 20×10×2 wave vectors. Distances are those of its static structure, with no thermal expansion.

#### Near contacts

Each row is a set of contacts that symmetry makes equal, in the first shell of its two elements. Two elements are listed if their shortest distance is within 1.25 times the larger of their nearest-neighbour distances. A shell ends at the widest gap in their distances that begins within 1.35 times the shortest. σ² is in Å². The last column is the share of the two atoms' separate motion at 300 K that their moving together removes.

| Pair | Length (Å) | In the primitive cell | σ² at 20 K | σ² at 100 K | σ² at 200 K | σ² at 300 K | σ² at 450 K | σ² at 600 K | Correlation |
| --- | --- | --- | --- | --- | --- | --- | --- | --- | --- |
| V–S | 2.370 | 1 | 0.0030 | 0.0033 | 0.0043 | 0.0056 | 0.0079 | 0.0103 | 75% |
| V–S | 2.370 | 1 | 0.0030 | 0.0033 | 0.0043 | 0.0056 | 0.0079 | 0.0102 | 75% |
| V–S | 2.376 | 2 | 0.0030 | 0.0032 | 0.0042 | 0.0055 | 0.0076 | 0.0099 | 76% |
| V–S | 2.377 | 2 | 0.0030 | 0.0032 | 0.0042 | 0.0055 | 0.0077 | 0.0100 | 76% |
| V–S | 2.383 | 2 | 0.0031 | 0.0034 | 0.0044 | 0.0059 | 0.0082 | 0.0107 | 74% |
| V–S | 2.383 | 2 | 0.0031 | 0.0034 | 0.0044 | 0.0058 | 0.0082 | 0.0107 | 74% |
| V–S | 2.406 | 1 | 0.0031 | 0.0034 | 0.0044 | 0.0059 | 0.0083 | 0.0107 | 74% |
| V–S | 2.407 | 1 | 0.0031 | 0.0034 | 0.0045 | 0.0059 | 0.0083 | 0.0108 | 74% |
| V–S | 2.498 | 1 | 0.0037 | 0.0044 | 0.0065 | 0.0089 | 0.0128 | 0.0168 | 55% |
| V–S | 2.501 | 1 | 0.0037 | 0.0044 | 0.0064 | 0.0088 | 0.0127 | 0.0166 | 54% |
| V–S | 2.510 | 2 | 0.0037 | 0.0045 | 0.0066 | 0.0091 | 0.0131 | 0.0172 | 54% |
| V–S | 2.511 | 2 | 0.0037 | 0.0045 | 0.0065 | 0.0090 | 0.0129 | 0.0169 | 54% |
| V–S | 2.528 | 2 | 0.0038 | 0.0047 | 0.0069 | 0.0095 | 0.0137 | 0.0180 | 52% |
| V–S | 2.528 | 2 | 0.0038 | 0.0046 | 0.0068 | 0.0093 | 0.0135 | 0.0177 | 52% |
| V–S | 2.563 | 1 | 0.0040 | 0.0048 | 0.0072 | 0.0100 | 0.0144 | 0.0189 | 49% |
| V–S | 2.564 | 1 | 0.0040 | 0.0049 | 0.0073 | 0.0101 | 0.0147 | 0.0193 | 49% |
| Fe–S | 2.469 | 2 | 0.0037 | 0.0044 | 0.0064 | 0.0088 | 0.0126 | 0.0166 | 54% |
| Fe–S | 2.476 | 2 | 0.0040 | 0.0047 | 0.0069 | 0.0096 | 0.0138 | 0.0182 | 53% |
| Fe–S | 2.479 | 1 | 0.0038 | 0.0045 | 0.0066 | 0.0092 | 0.0133 | 0.0174 | 53% |
| Fe–S | 2.480 | 2 | 0.0038 | 0.0045 | 0.0066 | 0.0091 | 0.0131 | 0.0172 | 52% |
| Fe–S | 2.480 | 2 | 0.0038 | 0.0046 | 0.0067 | 0.0093 | 0.0135 | 0.0177 | 52% |
| Fe–S | 2.481 | 2 | 0.0038 | 0.0045 | 0.0066 | 0.0092 | 0.0133 | 0.0174 | 52% |
| Fe–S | 2.482 | 2 | 0.0038 | 0.0045 | 0.0067 | 0.0093 | 0.0134 | 0.0175 | 52% |
| Fe–S | 2.482 | 2 | 0.0038 | 0.0046 | 0.0068 | 0.0095 | 0.0137 | 0.0180 | 51% |
| Fe–S | 2.484 | 2 | 0.0038 | 0.0045 | 0.0067 | 0.0092 | 0.0133 | 0.0175 | 51% |
| Fe–S | 2.484 | 2 | 0.0039 | 0.0046 | 0.0068 | 0.0095 | 0.0137 | 0.0180 | 51% |
| Fe–S | 2.485 | 2 | 0.0038 | 0.0045 | 0.0067 | 0.0093 | 0.0134 | 0.0176 | 51% |
| Fe–S | 2.486 | 1 | 0.0041 | 0.0048 | 0.0072 | 0.0100 | 0.0144 | 0.0190 | 52% |
| Fe–S | 2.486 | 2 | 0.0038 | 0.0046 | 0.0067 | 0.0093 | 0.0134 | 0.0176 | 51% |
| Fe–S | 2.486 | 2 | 0.0038 | 0.0045 | 0.0066 | 0.0092 | 0.0133 | 0.0174 | 51% |
| Fe–S | 2.488 | 2 | 0.0038 | 0.0046 | 0.0068 | 0.0094 | 0.0136 | 0.0179 | 50% |
| Fe–S | 2.488 | 2 | 0.0038 | 0.0047 | 0.0070 | 0.0097 | 0.0141 | 0.0185 | 50% |
| Fe–S | 2.488 | 2 | 0.0041 | 0.0048 | 0.0072 | 0.0101 | 0.0146 | 0.0192 | 51% |
| Fe–S | 2.488 | 2 | 0.0038 | 0.0046 | 0.0067 | 0.0093 | 0.0134 | 0.0176 | 51% |
| Fe–S | 2.489 | 2 | 0.0038 | 0.0046 | 0.0068 | 0.0094 | 0.0135 | 0.0178 | 51% |
| Fe–S | 2.489 | 2 | 0.0038 | 0.0046 | 0.0067 | 0.0093 | 0.0135 | 0.0177 | 51% |
| Fe–S | 2.491 | 1 | 0.0039 | 0.0048 | 0.0071 | 0.0099 | 0.0144 | 0.0189 | 50% |
| Fe–S | 2.493 | 1 | 0.0039 | 0.0047 | 0.0070 | 0.0097 | 0.0140 | 0.0184 | 50% |
| Fe–S | 2.494 | 1 | 0.0040 | 0.0048 | 0.0072 | 0.0100 | 0.0145 | 0.0191 | 51% |
| Fe–S | 2.496 | 1 | 0.0039 | 0.0048 | 0.0072 | 0.0101 | 0.0146 | 0.0192 | 49% |
| Fe–S | 2.496 | 1 | 0.0039 | 0.0047 | 0.0070 | 0.0098 | 0.0141 | 0.0186 | 49% |
| Fe–S | 2.496 | 1 | 0.0040 | 0.0048 | 0.0071 | 0.0099 | 0.0143 | 0.0189 | 50% |
| Fe–S | 2.497 | 1 | 0.0039 | 0.0047 | 0.0070 | 0.0097 | 0.0141 | 0.0185 | 50% |
| Fe–S | 2.497 | 2 | 0.0041 | 0.0049 | 0.0074 | 0.0103 | 0.0149 | 0.0196 | 49% |
| Fe–S | 2.497 | 1 | 0.0040 | 0.0049 | 0.0074 | 0.0103 | 0.0149 | 0.0196 | 49% |
| Fe–S | 2.497 | 1 | 0.0040 | 0.0049 | 0.0073 | 0.0102 | 0.0148 | 0.0195 | 49% |
| Fe–S | 2.498 | 1 | 0.0042 | 0.0051 | 0.0078 | 0.0109 | 0.0158 | 0.0208 | 50% |
| Fe–S | 2.498 | 2 | 0.0041 | 0.0049 | 0.0074 | 0.0103 | 0.0148 | 0.0195 | 49% |
| Fe–S | 2.498 | 1 | 0.0039 | 0.0047 | 0.0070 | 0.0098 | 0.0141 | 0.0186 | 49% |
| Fe–S | 2.499 | 1 | 0.0040 | 0.0050 | 0.0076 | 0.0107 | 0.0155 | 0.0204 | 48% |
| Fe–S | 2.499 | 1 | 0.0040 | 0.0048 | 0.0072 | 0.0100 | 0.0145 | 0.0191 | 49% |
| Fe–S | 2.500 | 1 | 0.0039 | 0.0048 | 0.0071 | 0.0099 | 0.0143 | 0.0188 | 49% |
| Fe–S | 2.501 | 1 | 0.0040 | 0.0048 | 0.0072 | 0.0100 | 0.0145 | 0.0191 | 49% |
| Fe–S | 2.503 | 1 | 0.0040 | 0.0049 | 0.0073 | 0.0102 | 0.0147 | 0.0193 | 49% |
| Fe–S | 2.509 | 1 | 0.0043 | 0.0052 | 0.0079 | 0.0111 | 0.0160 | 0.0211 | 48% |
| Fe–S | 2.510 | 1 | 0.0042 | 0.0051 | 0.0078 | 0.0109 | 0.0158 | 0.0209 | 48% |
| Te–S | 3.271 | 1 | 0.0045 | 0.0081 | 0.0143 | 0.0208 | 0.0307 | 0.0408 | 21% |
| Te–S | 3.271 | 1 | 0.0045 | 0.0080 | 0.0141 | 0.0206 | 0.0305 | 0.0404 | 20% |
| Te–S | 3.297 | 1 | 0.0046 | 0.0083 | 0.0147 | 0.0214 | 0.0316 | 0.0420 | 18% |
| Te–S | 3.297 | 1 | 0.0046 | 0.0083 | 0.0146 | 0.0212 | 0.0314 | 0.0417 | 18% |
| Te–S | 3.661 | 2 | 0.0055 | 0.0128 | 0.0236 | 0.0349 | 0.0519 | 0.0689 | 6% |
| Te–S | 3.664 | 2 | 0.0055 | 0.0126 | 0.0233 | 0.0344 | 0.0511 | 0.0680 | 6% |
| Te–S | 3.690 | 2 | 0.0055 | 0.0127 | 0.0235 | 0.0346 | 0.0515 | 0.0684 | 7% |
| Te–S | 3.693 | 2 | 0.0055 | 0.0127 | 0.0235 | 0.0346 | 0.0515 | 0.0685 | 6% |
| V–Fe | 2.962 | 1 | 0.0048 | 0.0071 | 0.0121 | 0.0176 | 0.0260 | 0.0344 | 18% |
| V–Fe | 2.963 | 1 | 0.0044 | 0.0062 | 0.0105 | 0.0151 | 0.0222 | 0.0294 | 24% |
| V–Fe | 2.972 | 1 | 0.0044 | 0.0062 | 0.0103 | 0.0149 | 0.0219 | 0.0290 | 25% |
| V–Fe | 2.976 | 1 | 0.0047 | 0.0070 | 0.0119 | 0.0173 | 0.0255 | 0.0338 | 19% |
| Fe–Fe | 2.898 | 1 | 0.0041 | 0.0055 | 0.0091 | 0.0131 | 0.0192 | 0.0254 | 34% |
| Fe–Fe | 2.901 | 1 | 0.0041 | 0.0055 | 0.0091 | 0.0131 | 0.0192 | 0.0255 | 34% |
| Fe–Fe | 2.903 | 1 | 0.0041 | 0.0056 | 0.0093 | 0.0133 | 0.0195 | 0.0259 | 33% |
| Fe–Fe | 2.906 | 1 | 0.0043 | 0.0061 | 0.0103 | 0.0149 | 0.0219 | 0.0290 | 29% |
| Fe–Fe | 2.908 | 1 | 0.0041 | 0.0056 | 0.0092 | 0.0132 | 0.0195 | 0.0258 | 33% |
| Fe–Fe | 2.911 | 1 | 0.0043 | 0.0061 | 0.0102 | 0.0147 | 0.0217 | 0.0287 | 29% |
| Fe–Fe | 3.476 | 1 | 0.0051 | 0.0080 | 0.0140 | 0.0205 | 0.0303 | 0.0402 | 17% |
| Fe–Fe | 3.476 | 1 | 0.0051 | 0.0081 | 0.0143 | 0.0208 | 0.0308 | 0.0409 | 16% |
| Fe–Fe | 3.476 | 1 | 0.0050 | 0.0077 | 0.0135 | 0.0196 | 0.0291 | 0.0386 | 18% |
| Fe–Fe | 3.476 | 1 | 0.0051 | 0.0079 | 0.0139 | 0.0202 | 0.0299 | 0.0397 | 17% |
| Fe–Fe | 3.476 | 1 | 0.0050 | 0.0077 | 0.0134 | 0.0195 | 0.0289 | 0.0383 | 18% |
| Fe–Fe | 3.476 | 1 | 0.0051 | 0.0079 | 0.0138 | 0.0201 | 0.0297 | 0.0394 | 18% |
| Fe–Fe | 3.476 | 1 | 0.0051 | 0.0079 | 0.0138 | 0.0201 | 0.0298 | 0.0396 | 18% |
| Fe–Fe | 3.476 | 1 | 0.0050 | 0.0078 | 0.0135 | 0.0197 | 0.0292 | 0.0387 | 18% |
| Fe–Fe | 3.476 | 1 | 0.0051 | 0.0079 | 0.0139 | 0.0202 | 0.0300 | 0.0397 | 16% |
| Fe–Fe | 3.476 | 1 | 0.0050 | 0.0077 | 0.0133 | 0.0194 | 0.0287 | 0.0381 | 18% |
| Fe–Fe | 3.480 | 2 | 0.0052 | 0.0082 | 0.0143 | 0.0209 | 0.0309 | 0.0411 | 17% |
| Fe–Fe | 3.483 | 2 | 0.0052 | 0.0082 | 0.0145 | 0.0211 | 0.0313 | 0.0415 | 16% |
| Fe–Fe | 3.498 | 2 | 0.0051 | 0.0081 | 0.0142 | 0.0207 | 0.0306 | 0.0406 | 16% |
| Fe–Fe | 3.501 | 2 | 0.0051 | 0.0079 | 0.0138 | 0.0201 | 0.0297 | 0.0394 | 18% |
| Fe–Fe | 3.508 | 2 | 0.0051 | 0.0078 | 0.0136 | 0.0198 | 0.0294 | 0.0390 | 17% |
| Fe–Fe | 3.510 | 2 | 0.0050 | 0.0078 | 0.0136 | 0.0198 | 0.0293 | 0.0389 | 18% |
| Fe–Fe | 3.516 | 2 | 0.0051 | 0.0079 | 0.0137 | 0.0200 | 0.0296 | 0.0392 | 18% |
| Fe–Fe | 3.519 | 2 | 0.0051 | 0.0080 | 0.0141 | 0.0205 | 0.0303 | 0.0403 | 17% |
| Fe–Fe | 3.535 | 2 | 0.0051 | 0.0081 | 0.0142 | 0.0207 | 0.0307 | 0.0407 | 17% |
| Fe–Fe | 3.537 | 2 | 0.0051 | 0.0080 | 0.0140 | 0.0204 | 0.0302 | 0.0401 | 19% |
| Fe–Fe | 3.548 | 2 | 0.0049 | 0.0074 | 0.0128 | 0.0187 | 0.0276 | 0.0366 | 21% |
| Fe–Fe | 3.549 | 2 | 0.0049 | 0.0074 | 0.0128 | 0.0186 | 0.0275 | 0.0365 | 21% |
| Fe–Fe | 3.558 | 1 | 0.0048 | 0.0071 | 0.0123 | 0.0179 | 0.0264 | 0.0350 | 21% |
| Fe–Fe | 3.573 | 1 | 0.0048 | 0.0071 | 0.0122 | 0.0178 | 0.0263 | 0.0348 | 22% |
| Te–Te | 2.726 | 1 | 0.0015 | 0.0019 | 0.0029 | 0.0041 | 0.0060 | 0.0079 | 85% |
| Te–Te | 2.729 | 1 | 0.0016 | 0.0019 | 0.0030 | 0.0043 | 0.0062 | 0.0082 | 84% |
| Te–Te | 2.985 | 1 | 0.0029 | 0.0060 | 0.0112 | 0.0165 | 0.0246 | 0.0327 | 50% |
| Te–Te | 2.986 | 1 | 0.0029 | 0.0061 | 0.0112 | 0.0166 | 0.0247 | 0.0329 | 49% |
| Te–Te | 3.111 | 1 | 0.0031 | 0.0066 | 0.0123 | 0.0182 | 0.0271 | 0.0361 | 44% |
| Te–Te | 3.111 | 1 | 0.0031 | 0.0066 | 0.0123 | 0.0182 | 0.0271 | 0.0360 | 44% |
| Te–Te | 3.476 | 1 | 0.0071 | 0.0240 | 0.0470 | 0.0703 | 0.1053 | 0.1403 | 54% |
| Te–Te | 3.476 | 1 | 0.0069 | 0.0229 | 0.0449 | 0.0670 | 0.1004 | 0.1337 | 54% |
| Te–Te | 3.476 | 1 | 0.0066 | 0.0213 | 0.0416 | 0.0621 | 0.0930 | 0.1240 | 59% |
| Te–Te | 3.476 | 1 | 0.0066 | 0.0215 | 0.0421 | 0.0629 | 0.0942 | 0.1255 | 59% |

Where a shell is narrow, a measurement sees its thermal σ² and the static variance of its lengths added together. By kind, and split at any gap of over 0.2 Å, these are:

| Pair | Contacts in the primitive cell | Mean length (Å) | Static variance (Å²) | Thermal σ² at 20 K (Å²) | At 300 K | Range of lengths (Å) | Range of σ² at 300 K |
| --- | --- | --- | --- | --- | --- | --- | --- |
| V–S | 24 | 2.453 | 0.0052 | 0.0034 | 0.0075 | 2.370 to 2.564 | 0.0055 to 0.0101 |
| Fe–S | 60 | 2.489 | 0.0001 | 0.0039 | 0.0097 | 2.469 to 2.510 | 0.0088 to 0.0111 |
| Te–S from 3.27 Å | 4 | 3.284 | 0.0002 | 0.0045 | 0.0210 | 3.271 to 3.297 | 0.0206 to 0.0214 |
| Te–S from 3.66 Å | 8 | 3.677 | 0.0002 | 0.0055 | 0.0346 | 3.661 to 3.693 | 0.0344 to 0.0349 |
| V–Fe | 4 | 2.968 | 0.0000 | 0.0046 | 0.0162 | 2.962 to 2.976 | 0.0149 to 0.0176 |
| Fe–Fe from 2.90 Å | 6 | 2.905 | 0.0000 | 0.0042 | 0.0137 | 2.898 to 2.911 | 0.0131 to 0.0149 |
| Fe–Fe from 3.48 Å | 36 | 3.507 | 0.0008 | 0.0051 | 0.0200 | 3.476 to 3.573 | 0.0178 to 0.0211 |
| Te–Te from 2.73 Å | 2 | 2.728 | 0.0000 | 0.0015 | 0.0042 | 2.726 to 2.729 | 0.0041 to 0.0043 |
| Te–Te from 2.98 Å | 4 | 3.048 | 0.0039 | 0.0030 | 0.0174 | 2.985 to 3.111 | 0.0165 to 0.0182 |
| Te–Te from 3.48 Å | 4 | 3.476 | 0.0000 | 0.0068 | 0.0656 | 3.476 to 3.476 | 0.0621 to 0.0703 |

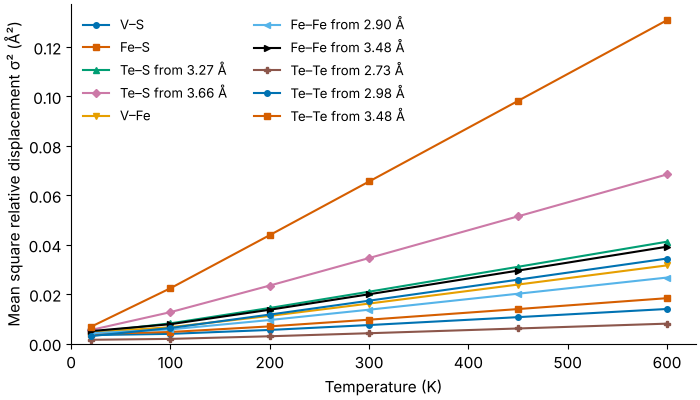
The mean σ² of each kind of near contact in S605. A stiff bond has a small value that rises slowly.

#### Pair distribution

Every pair within 13.5 Å adds a Gaussian of variance σ² at its distance. With ρᵢⱼ(r) the pairs of two elements per Å and per atom, each counted from both of its atoms, ρ the atoms per Å³ and w an element's weight, G(r) = Σ wᵢ·wⱼ·ρᵢⱼ(r)/(⟨w⟩²·r) − 4πr·ρ. Here ρ = 1/17.821. For X-rays w is taken as the atomic number, and for neutrons it is the natural element's scattering length in pymatgen's table. That length is negative for V, whose pairs with the other elements give negative peaks. At 300 K, in 1/Å²:

| r (Å) | X-rays | neutrons |
| --- | --- | --- |
| 1.20 | −0.85 | −0.85 |
| 1.30 | −0.92 | −0.92 |
| 1.40 | −0.99 | −0.99 |
| 1.50 | −1.06 | −1.06 |
| 1.60 | −1.13 | −1.13 |
| 1.70 | −1.20 | −1.20 |
| 1.80 | −1.27 | −1.27 |
| 1.90 | −1.34 | −1.34 |
| 2.00 | −1.41 | −1.41 |
| 2.10 | −1.48 | −1.48 |
| 2.20 | −1.42 | −1.45 |
| 2.30 | −0.28 | −0.49 |
| 2.40 | 2.48 | 2.93 |
| 2.50 | 3.34 | 4.91 |
| 2.60 | 1.01 | 1.70 |
| 2.70 | −0.02 | −0.51 |
| 2.80 | −0.55 | −0.51 |
| 2.90 | −0.60 | −0.21 |
| 3.00 | −0.42 | −0.65 |
| 3.10 | −0.63 | −1.27 |
| 3.20 | −0.69 | −0.99 |
| 3.30 | 0.09 | 0.92 |
| 3.40 | 1.97 | 4.36 |
| 3.50 | 3.20 | 6.41 |
| 3.60 | 1.83 | 4.34 |
| 3.70 | −0.43 | 0.65 |
| 3.80 | −1.68 | −1.60 |
| 3.90 | −1.94 | −2.32 |
| 4.00 | −1.57 | −2.25 |
| 4.10 | −0.73 | −1.49 |
| 4.20 | 0.36 | −0.05 |
| 4.30 | 1.13 | 1.38 |
| 4.40 | 1.41 | 2.62 |
| 4.50 | 1.67 | 3.67 |
| 4.60 | 1.51 | 3.23 |
| 4.70 | 0.79 | 1.51 |
| 4.80 | 0.17 | 0.27 |
| 4.90 | −0.34 | −0.39 |
| 5.00 | −1.19 | −1.30 |
| 5.10 | −2.06 | −2.43 |
| 5.20 | −2.30 | −3.01 |
| 5.30 | −1.63 | −2.46 |
| 5.40 | 0.02 | −0.49 |
| 5.50 | 1.63 | 1.72 |
| 5.60 | 1.44 | 1.77 |
| 5.70 | −0.02 | 0.20 |
| 5.80 | −0.59 | −0.12 |
| 5.90 | 0.37 | 1.56 |
| 6.00 | 1.60 | 3.41 |
| 6.10 | 1.29 | 3.10 |
| 6.20 | −0.61 | 0.53 |
| 6.30 | −2.37 | −2.09 |
| 6.40 | −3.01 | −3.19 |
| 6.50 | −2.51 | −2.44 |
| 6.60 | −1.02 | 0.03 |
| 6.70 | 0.96 | 3.22 |
| 6.80 | 2.40 | 5.13 |
| 6.90 | 2.44 | 4.63 |
| 7.00 | 1.20 | 2.38 |
| 7.10 | −0.30 | −0.14 |
| 7.20 | −0.76 | −1.33 |
| 7.30 | 0.31 | −0.24 |
| 7.40 | 1.87 | 2.03 |
| 7.50 | 2.27 | 2.97 |
| 7.60 | 1.21 | 1.73 |
| 7.70 | 0.04 | −0.04 |
| 7.80 | −0.50 | −0.97 |
| 7.90 | −0.94 | −1.54 |
| 8.00 | −1.36 | −2.01 |

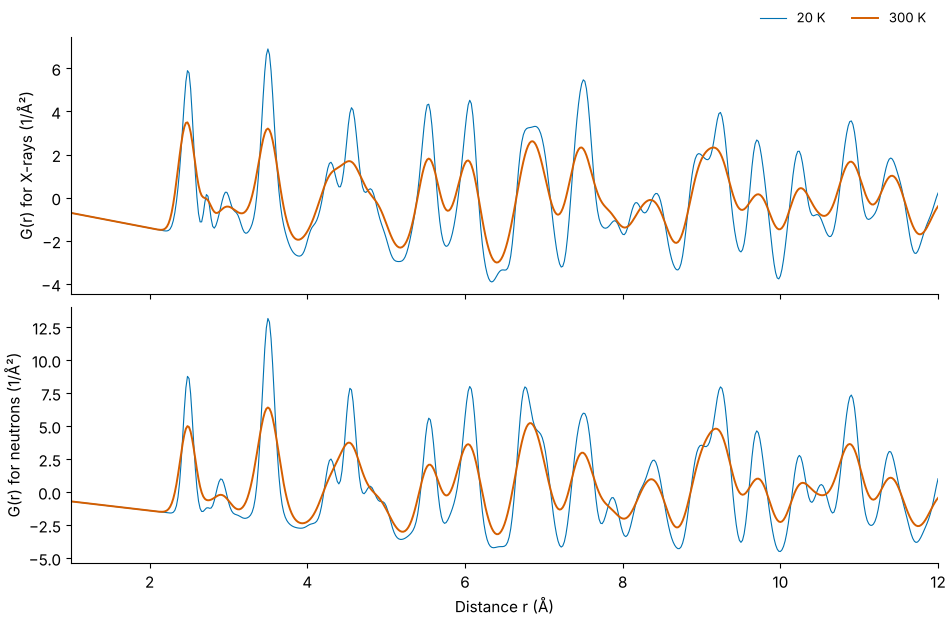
The reduced pair distribution function of S605 at 20 and 300 K, weighted for X-rays and for neutrons. The peaks' widths come from harmonic vibration alone, with no instrument's blur.

#### Kinetic energies and isotopes

An atom's kinetic energy K is half of its share of every mode's energy, and its mean force constant is its mass times its mean square angular frequency. K exceeds the classical 3kT/2 by an amount that, when hot, goes as the force constant over the mass, so among one element's sites the stiffest draws the heavy isotopes most. Modes too soft to count elsewhere are given their classical energy here. For a nominal isotope one unit heavier than the element's mean mass m, whether or not it has one, ln β = (K/kT − 3/2)/(m + 1), to first order in the mass. For the first site below at 300 K that is (43.607/25.852 − 1.5)/(32.06 + 1) = 5.65×10⁻³. Between two phases at equilibrium the difference of their 1000 ln β is the vibrational part of the fractionation, per thousand. In the heaviest elements the nucleus's size matters more.

| Element | Atoms | Nearest neighbour (Å) | K at 20 K (meV) | K at 300 K | K at 600 K | Force constant (N/m) | 1000 ln β at 300 K | At 600 K |
| --- | --- | --- | --- | --- | --- | --- | --- | --- |
| S | 1 | 2.370 | 22.720 | 43.607 | 80.028 | 127 | 5.65 | 1.45 |
| S | 1 | 2.370 | 22.737 | 43.614 | 80.032 | 127 | 5.66 | 1.45 |
| S | 1 | 2.488 | 24.261 | 43.982 | 80.217 | 136 | 6.09 | 1.56 |
| S | 1 | 2.488 | 24.311 | 44.003 | 80.229 | 137 | 6.11 | 1.56 |
| S | 1 | 2.481 | 22.795 | 43.423 | 79.928 | 121 | 5.44 | 1.39 |
| S | 1 | 2.488 | 20.916 | 42.727 | 79.567 | 103 | 4.62 | 1.18 |
| S | 1 | 2.480 | 22.839 | 43.445 | 79.939 | 122 | 5.46 | 1.39 |
| S | 1 | 2.484 | 22.778 | 43.420 | 79.926 | 121 | 5.43 | 1.39 |
| S | 1 | 2.377 | 22.806 | 43.640 | 80.045 | 128 | 5.69 | 1.46 |
| S | 1 | 2.376 | 22.852 | 43.658 | 80.055 | 128 | 5.71 | 1.46 |
| S | 1 | 2.482 | 23.675 | 43.734 | 80.088 | 130 | 5.80 | 1.48 |
| S | 1 | 2.482 | 23.768 | 43.774 | 80.109 | 131 | 5.85 | 1.49 |
| S | 1 | 2.469 | 23.027 | 43.522 | 79.979 | 124 | 5.55 | 1.42 |
| S | 1 | 2.476 | 21.113 | 42.805 | 79.608 | 105 | 4.71 | 1.20 |
| S | 1 | 2.485 | 22.737 | 43.402 | 79.917 | 121 | 5.41 | 1.38 |
| S | 1 | 2.480 | 22.893 | 43.469 | 79.951 | 123 | 5.49 | 1.40 |
| V | 1 | 2.370 | 15.726 | 41.483 | 78.937 | 112 | 2.01 | 0.51 |
| V | 1 | 2.370 | 15.778 | 41.498 | 78.945 | 113 | 2.03 | 0.52 |
| V | 1 | 2.383 | 15.452 | 41.365 | 78.876 | 107 | 1.93 | 0.49 |
| V | 1 | 2.383 | 15.499 | 41.379 | 78.883 | 108 | 1.94 | 0.49 |
| Fe | 1 | 2.469 | 12.525 | 40.322 | 78.337 | 69 | 1.05 | 0.27 |
| Fe | 1 | 2.476 | 12.107 | 40.220 | 78.284 | 65 | 0.98 | 0.25 |
| Fe | 1 | 2.480 | 12.704 | 40.365 | 78.358 | 71 | 1.08 | 0.27 |
| Fe | 1 | 2.484 | 12.309 | 40.263 | 78.306 | 67 | 1.01 | 0.26 |
| Fe | 1 | 2.486 | 12.714 | 40.366 | 78.359 | 71 | 1.08 | 0.27 |
| Fe | 1 | 2.479 | 12.635 | 40.346 | 78.349 | 70 | 1.07 | 0.27 |
| Fe | 1 | 2.482 | 12.244 | 40.249 | 78.299 | 66 | 1.00 | 0.25 |
| Fe | 1 | 2.485 | 12.714 | 40.366 | 78.359 | 71 | 1.08 | 0.27 |
| Fe | 1 | 2.480 | 12.288 | 40.261 | 78.305 | 67 | 1.01 | 0.25 |
| Fe | 1 | 2.484 | 12.692 | 40.362 | 78.357 | 71 | 1.08 | 0.27 |
| Te | 1 | 2.729 | 7.927 | 39.473 | 77.906 | 71 | 0.21 | 0.05 |
| Te | 1 | 2.729 | 7.937 | 39.474 | 77.906 | 71 | 0.21 | 0.05 |
| Te | 1 | 2.726 | 8.001 | 39.487 | 77.913 | 72 | 0.21 | 0.05 |
| Te | 1 | 2.726 | 7.998 | 39.486 | 77.912 | 72 | 0.21 | 0.05 |

### Limits

As a test, six supercells were drawn from the harmonic phonons' own distribution of displacements, with zero-point motion. This is the rms force that the harmonic constants miss in them, as a share of the whole, at the first of 100, 300 and 600 K where it passes 40%. The test's supercell is smaller than the phonons', and has harmonic constants of its own. A large share need not shift an element's mean frequency much.

| T (K) | All atoms of S605 | S | V | Fe | Te |
| --- | --- | --- | --- | --- | --- |
| 300 | 32% | 28% | 32% | 35% | 42% |
| 600 | 44% | 40% | 44% | 49% | 56% |

The motion is harmonic, so the peaks are symmetric. These values have no error bar of their own. With the force constants interpolated between the supercell's own wave vectors, S605 has imaginary modes down to 1.54i THz, which are left out of any sum that meets them. At q = (5/22, −3/11, −3/11) in the conventional cell's reciprocal axes, interpolation gives 1.54i THz, and a supercell that holds that wave vector gives 1.92i THz. So the structure may distort when cold, and values that hang on the lowest modes are unsure. The potential has no spins, so magnetic order, its heat capacity and its coupling to the lattice are left out. In S605 44% of the rms force at 600 K isn't harmonic, so its values at that temperature and above are rough. For Te in S605 42% of the rms force isn't harmonic at 300 K, so that element's motion is rough from there. No separate long-range electric term is added to the phonons, so the splitting of longitudinal from transverse optical modes is missing at Γ and rough near it. A shell ends at the widest gap in its distances that begins within 1.35 times the shortest. For loose contacts a small change of structure can move that end far, so their counts and means can't be compared between polymorphs. The Te–S contacts stop at 3.693 Å, and the next is at 4.773 Å.

## Molecular dynamics of V2Fe5Te2S8, polymorph S605

Classical molecular dynamics in a learned interatomic potential, by velocity Verlet with stochastic rescaling of the velocities and of the cell, which sample the constant-temperature, constant-pressure ensemble. It asks whether the structure survives heat, where it melts, and how its atoms move. The nuclei are classical, which overstates the heat capacity and the expansion of light or stiffly bound atoms near room temperature, and understates their motion. The potential has no explicit electrons or spins. The runs last tens of picoseconds in small boxes, so surviving them shows that nothing happens quickly, and says nothing of slow decomposition.

### The box

Relaxed again in the learned potential, the cell has 34 atoms, with a = 3.476, b = 6.097 and c = 28.664 Å, α = 86.0°, β = 89.9° and γ = 90.0°. Its volume is 17.822 Å³ per atom, 0.3% less than in r²SCAN+rVV10. This is the smallest cell with its shortest edges, and all directions below refer to it.

| Atom | Element | x | y | z |
| --- | --- | --- | --- | --- |
| 1 | S | 0.3041 | 0.4129 | 0.1524 |
| 2 | S | 0.2943 | 0.5186 | 0.8581 |
| 3 | S | 0.8029 | 0.2160 | 0.2513 |
| 4 | S | 0.7955 | 0.3862 | 0.7591 |
| 5 | S | 0.3013 | 0.3483 | 0.3518 |
| 6 | S | 0.2968 | 0.5839 | 0.6583 |
| 7 | S | 0.7999 | 0.1496 | 0.4539 |
| 8 | S | 0.2983 | 0.2828 | 0.5558 |
| 9 | S | 0.8044 | 0.9120 | 0.1553 |
| 10 | S | 0.7941 | 0.0199 | 0.8552 |
| 11 | S | 0.3028 | 0.7151 | 0.2504 |
| 12 | S | 0.2956 | 0.8848 | 0.7600 |
| 13 | S | 0.8013 | 0.8482 | 0.3522 |
| 14 | S | 0.7968 | 0.0839 | 0.6579 |
| 15 | S | 0.2997 | 0.6494 | 0.4538 |
| 16 | S | 0.7984 | 0.7825 | 0.5556 |
| 17 | V | 0.3038 | 0.0734 | 0.1979 |
| 18 | V | 0.2947 | 0.2085 | 0.8125 |
| 19 | V | 0.8035 | 0.5581 | 0.1981 |
| 20 | V | 0.7950 | 0.6939 | 0.8125 |
| 21 | Fe | 0.3021 | 0.0291 | 0.3019 |
| 22 | Fe | 0.2961 | 0.2325 | 0.7085 |
| 23 | Fe | 0.3006 | 0.9994 | 0.4032 |
| 24 | Fe | 0.7976 | 0.4344 | 0.6065 |
| 25 | Fe | 0.7990 | 0.4659 | 0.5047 |
| 26 | Fe | 0.8021 | 0.5345 | 0.3016 |
| 27 | Fe | 0.7963 | 0.7374 | 0.7089 |
| 28 | Fe | 0.8005 | 0.4980 | 0.4030 |
| 29 | Fe | 0.2976 | 0.9325 | 0.6063 |
| 30 | Fe | 0.2992 | 0.9662 | 0.5047 |
| 31 | Te | 0.7950 | 0.2037 | 0.0529 |
| 32 | Te | 0.7961 | 0.2326 | 0.9575 |
| 33 | Te | 0.7959 | 0.7429 | 0.9577 |
| 34 | Te | 0.7950 | 0.7139 | 0.0531 |

It was repeated 4×2×1 times, which gives 272 atoms and a box 12.2 Å wide at its narrowest. The time step was 3 fs, set by the lightest atom.

### Heating until it flows

Three independent runs began at 100 K and were heated at 20 K/ps at zero pressure, with the cell free to change size and shape. The first run's table has every element. Each row is a mean over 2 ps. An element's order is the projection of its 20 strongest Bragg amplitudes on those of the crystal at rest, Re Σ F(hkl) F₀(hkl)* / Σ |F₀(hkl)|². Vibration lowers it gently, and melting takes it to 0. Its move is the mean squared shift, in Å², of its atoms' mean positions since two rows before. The order counts as lost from where its mean over the atoms stays under 0.25, which sliding layers or turning groups can bring about too. The box flows from where every element's move stays over 1.5 Å².

| T (K) | Enthalpy (meV/atom) | V (Å³/atom) | S order | V order | Fe order | Te order | Mean order | S move | V move | Fe move | Te move |
| --- | --- | --- | --- | --- | --- | --- | --- | --- | --- | --- | --- |
| 120 | 0.0 | 17.896 | 0.99 | 0.99 | 0.98 | 0.97 | 0.98 | 0.00 | 0.00 | 0.00 | 0.00 |
| 160 | 10.3 | 17.950 | 0.97 | 0.98 | 0.97 | 0.95 | 0.97 | 0.00 | 0.01 | 0.00 | 0.01 |
| 199 | 21.0 | 18.002 | 0.97 | 0.97 | 0.97 | 0.93 | 0.96 | 0.01 | 0.02 | 0.00 | 0.03 |
| 239 | 29.7 | 18.015 | 0.96 | 0.96 | 0.96 | 0.92 | 0.95 | 0.00 | 0.01 | 0.00 | 0.03 |
| 279 | 42.4 | 18.059 | 0.96 | 0.97 | 0.96 | 0.82 | 0.94 | 0.00 | 0.00 | 0.00 | 0.26 |
| 319 | 52.5 | 17.945 | 0.96 | 0.97 | 0.96 | 0.86 | 0.95 | 0.02 | 0.03 | 0.01 | 0.05 |
| 358 | 62.8 | 18.028 | 0.96 | 0.97 | 0.95 | 0.80 | 0.94 | 0.01 | 0.02 | 0.00 | 0.46 |
| 398 | 72.5 | 18.101 | 0.94 | 0.97 | 0.95 | 0.81 | 0.93 | 0.00 | 0.01 | 0.00 | 0.03 |
| 438 | 85.4 | 18.217 | 0.90 | 0.94 | 0.92 | 0.64 | 0.88 | 0.02 | 0.03 | 0.01 | 0.94 |
| 478 | 93.3 | 18.087 | 0.87 | 0.92 | 0.91 | 0.38 | 0.83 | 0.01 | 0.02 | 0.01 | 1.48 |
| 518 | 104.4 | 18.118 | 0.90 | 0.95 | 0.90 | 0.33 | 0.84 | 0.00 | 0.00 | 0.00 | 3.62 |
| 557 | 122.3 | 18.215 | 0.86 | 0.90 | 0.89 | 0.41 | 0.82 | 0.04 | 0.07 | 0.02 | 8.27 |
| 597 | 127.7 | 18.207 | 0.78 | 0.82 | 0.86 | 0.62 | 0.79 | 0.12 | 0.21 | 0.05 | 2.37 |
| 637 | 139.2 | 18.212 | 0.77 | 0.80 | 0.85 | 0.30 | 0.74 | 0.03 | 0.04 | 0.01 | 1.81 |
| 677 | 150.4 | 18.409 | 0.80 | 0.83 | 0.86 | 0.43 | 0.78 | 0.01 | 0.02 | 0.01 | 4.05 |
| 716 | 163.7 | 18.232 | 0.75 | 0.79 | 0.83 | 0.42 | 0.74 | 0.01 | 0.01 | 0.01 | 5.68 |
| 756 | 177.8 | 18.383 | 0.74 | 0.76 | 0.82 | 0.29 | 0.71 | 0.00 | 0.01 | 0.00 | 3.41 |
| 796 | 193.9 | 18.455 | 0.76 | 0.80 | 0.83 | 0.25 | 0.73 | 0.01 | 0.01 | 0.01 | 0.90 |
| 836 | 194.6 | 18.328 | 0.73 | 0.76 | 0.81 | 0.35 | 0.71 | 0.02 | 0.04 | 0.01 | 0.97 |
| 876 | 204.4 | 18.415 | 0.51 | 0.50 | 0.72 | 0.23 | 0.54 | 0.19 | 0.34 | 0.08 | 2.72 |
| 915 | 210.2 | 18.614 | 0.55 | 0.55 | 0.73 | 0.22 | 0.56 | 0.07 | 0.12 | 0.03 | 3.04 |
| 955 | 227.1 | 18.633 | 0.54 | 0.51 | 0.72 | 0.23 | 0.55 | 0.02 | 0.04 | 0.01 | 2.68 |
| 995 | 234.0 | 18.680 | 0.42 | 0.36 | 0.66 | 0.25 | 0.46 | 0.05 | 0.09 | 0.02 | 2.07 |
| 1035 | 257.4 | 18.700 | 0.32 | 0.19 | 0.58 | 0.23 | 0.37 | 0.20 | 0.34 | 0.09 | 1.41 |
| 1074 | 262.6 | 18.686 | 0.29 | 0.07 | 0.51 | 0.28 | 0.33 | 0.11 | 0.19 | 0.06 | 6.11 |
| 1114 | 280.3 | 18.606 | 0.27 | 0.04 | 0.47 | 0.22 | 0.30 | 0.14 | 0.25 | 0.10 | 4.96 |
| 1154 | 285.6 | 18.814 | 0.30 | 0.02 | 0.49 | 0.23 | 0.31 | 0.07 | 0.11 | 0.04 | 13.10 |
| 1194 | 306.8 | 18.788 | 0.29 | 0.07 | 0.48 | 0.27 | 0.32 | 0.02 | 0.03 | 0.03 | 29.01 |
| 1234 | 312.6 | 18.840 | 0.27 | 0.03 | 0.45 | 0.23 | 0.29 | 0.01 | 0.01 | 0.02 | 30.04 |
| 1273 | 325.0 | 18.877 | 0.24 | -0.06 | 0.41 | 0.24 | 0.26 | 0.13 | 0.20 | 0.09 | 21.55 |
| 1313 | 343.2 | 18.937 | 0.25 | -0.11 | 0.38 | 0.30 | 0.25 | 0.11 | 0.21 | 0.06 | 5.64 |
| 1353 | 361.4 | 19.067 | 0.24 | -0.06 | 0.36 | 0.17 | 0.23 | 0.03 | 0.06 | 0.18 | 1.33 |
| 1393 | 391.3 | 19.465 | 0.22 | -0.06 | 0.31 | 0.16 | 0.20 | 0.02 | 0.05 | 0.75 | 3.94 |
| 1433 | 398.1 | 19.303 | 0.28 | -0.01 | 0.38 | 0.18 | 0.26 | 0.06 | 0.42 | 0.80 | 24.99 |
| 1472 | 409.4 | 19.861 | 0.25 | -0.01 | 0.35 | 0.10 | 0.23 | 0.14 | 0.45 | 0.33 | 26.12 |
| 1512 | 413.4 | 20.155 | 0.30 | 0.05 | 0.40 | 0.13 | 0.28 | 0.11 | 0.23 | 0.15 | 12.64 |
| 1552 | 452.6 | 20.352 | 0.28 | 0.14 | 0.41 | 0.10 | 0.28 | 0.38 | 0.70 | 0.85 | 19.27 |
| 1592 | 463.7 | 20.838 | 0.29 | 0.14 | 0.36 | 0.09 | 0.27 | 0.09 | 0.18 | 2.98 | 40.42 |
| 1631 | 460.8 | 20.872 | 0.32 | 0.21 | 0.40 | 0.05 | 0.30 | 0.13 | 0.45 | 1.55 | 43.34 |
| 1671 | 487.5 | 21.096 | 0.27 | 0.16 | 0.38 | 0.08 | 0.27 | 0.11 | 0.71 | 0.92 | 31.12 |
| 1711 | 520.0 | 20.990 | 0.29 | 0.21 | 0.36 | 0.10 | 0.28 | 0.13 | 2.46 | 1.26 | 26.47 |
| 1751 | 541.2 | 21.243 | 0.38 | 0.31 | 0.36 | 0.09 | 0.33 | 0.19 | 2.18 | 2.50 | 28.02 |
| 1791 | 561.7 | 20.948 | 0.43 | 0.41 | 0.34 | 0.12 | 0.36 | 0.35 | 1.30 | 4.02 | 28.11 |
| 1830 | 585.1 | 21.623 | 0.27 | 0.25 | 0.23 | 0.12 | 0.24 | 0.11 | 0.97 | 4.52 | 26.26 |
| 1870 | 618.3 | 22.045 | 0.11 | 0.05 | 0.08 | 0.12 | 0.10 | 2.38 | 5.13 | 11.29 | 30.06 |
| 1910 | 673.9 | 22.509 | 0.05 | 0.04 | 0.05 | 0.09 | 0.06 | 6.77 | 10.67 | 15.44 | 26.20 |
| 1950 | 736.3 | 22.868 | 0.02 | 0.05 | 0.05 | 0.08 | 0.04 | 8.47 | 9.79 | 16.56 | 30.10 |
| 1989 | 766.2 | 23.302 | 0.01 | 0.05 | 0.05 | 0.06 | 0.03 | 10.56 | 10.41 | 20.39 | 32.54 |
| 2029 | 761.0 | 22.973 | -0.01 | 0.03 | 0.01 | 0.08 | 0.01 | 16.21 | 13.08 | 22.73 | 21.88 |

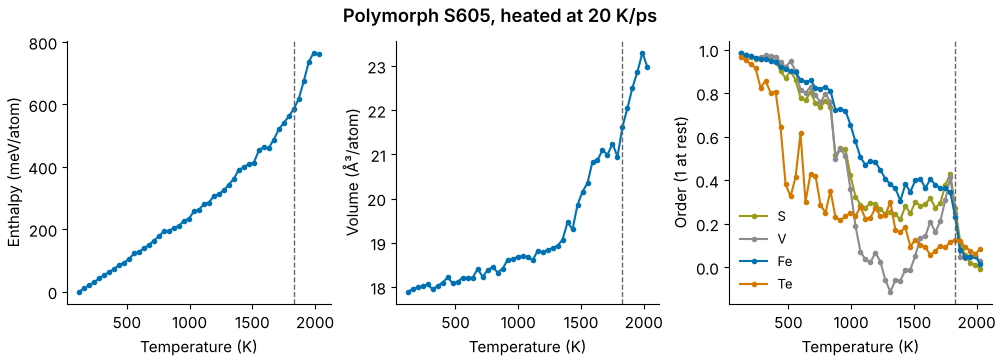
The enthalpy (from the first point), volume and each element's order as polymorph S605 is heated at 20 K/ps in the learned potential. The dashed line, at 1830 K, is where the order's mean over the atoms falls under 0.25 for good.

Heated at 20 K/ps, the crystal lost its order at about 1830 K, and all its atoms flowed from about 1870 K. A perfect crystal with no surface superheats at this rate, so it would melt below where it flowed.

Another run, with the order's mean over the atoms, and the least move among the elements:

| T (K) | Enthalpy (meV/atom) | V (Å³/atom) | Mean order | Move |
| --- | --- | --- | --- | --- |
| 120 | 0.0 | 17.894 | 0.98 | 0.00 |
| 160 | 10.4 | 17.896 | 0.97 | 0.00 |
| 199 | 19.8 | 17.940 | 0.97 | 0.00 |
| 239 | 27.9 | 17.973 | 0.97 | 0.00 |
| 279 | 40.6 | 17.982 | 0.96 | 0.00 |
| 319 | 53.5 | 17.979 | 0.95 | 0.00 |
| 358 | 63.0 | 18.127 | 0.95 | 0.00 |
| 398 | 71.9 | 18.068 | 0.91 | 0.00 |
| 438 | 81.5 | 18.094 | 0.88 | 0.02 |
| 478 | 97.0 | 18.187 | 0.82 | 0.01 |
| 518 | 110.4 | 18.372 | 0.81 | 0.00 |
| 557 | 117.2 | 18.251 | 0.75 | 0.01 |
| 597 | 131.2 | 18.296 | 0.72 | 0.01 |
| 637 | 139.7 | 18.313 | 0.77 | 0.00 |
| 677 | 153.8 | 18.282 | 0.71 | 0.00 |
| 716 | 163.4 | 18.369 | 0.69 | 0.01 |
| 756 | 174.5 | 18.445 | 0.77 | 0.02 |
| 796 | 179.6 | 18.256 | 0.65 | 0.00 |
| 836 | 196.1 | 18.448 | 0.59 | 0.04 |
| 876 | 207.5 | 18.518 | 0.46 | 0.06 |
| 915 | 222.2 | 18.793 | 0.38 | 0.08 |
| 955 | 236.5 | 18.684 | 0.39 | 0.02 |
| 995 | 248.3 | 18.799 | 0.30 | 0.03 |
| 1035 | 251.9 | 18.842 | 0.22 | 0.19 |
| 1074 | 266.5 | 18.959 | 0.25 | 0.02 |
| 1114 | 275.1 | 18.939 | 0.25 | 0.04 |
| 1154 | 291.2 | 18.926 | 0.23 | 0.06 |
| 1194 | 292.2 | 18.793 | 0.26 | 0.00 |
| 1234 | 318.4 | 19.073 | 0.26 | 0.03 |
| 1273 | 339.4 | 19.216 | 0.27 | 0.02 |
| 1313 | 335.8 | 19.118 | 0.34 | 0.09 |
| 1353 | 362.4 | 19.260 | 0.26 | 0.05 |
| 1393 | 377.4 | 19.391 | 0.22 | 0.11 |
| 1433 | 388.9 | 19.594 | 0.26 | 0.04 |
| 1472 | 400.1 | 19.650 | 0.24 | 0.05 |
| 1512 | 427.5 | 20.060 | 0.26 | 0.14 |
| 1552 | 451.8 | 20.848 | 0.19 | 0.16 |
| 1592 | 480.8 | 21.049 | 0.10 | 0.41 |
| 1631 | 495.4 | 20.779 | 0.11 | 0.17 |
| 1671 | 521.1 | 21.339 | 0.12 | 1.55 |
| 1711 | 533.7 | 21.126 | 0.09 | 3.28 |
| 1751 | 542.8 | 20.670 | 0.15 | 0.54 |
| 1791 | 559.9 | 21.250 | 0.08 | 0.29 |
| 1830 | 609.1 | 21.806 | 0.06 | 0.44 |
| 1870 | 615.7 | 22.134 | 0.07 | 1.49 |
| 1910 | 642.1 | 22.306 | 0.05 | 2.25 |
| 1950 | 688.9 | 22.389 | 0.07 | 2.30 |
| 1989 | 705.2 | 22.406 | 0.06 | 4.20 |
| 2029 | 716.5 | 22.383 | 0.02 | 4.57 |
| 2069 | 739.4 | 22.505 | 0.01 | 7.87 |

Another run, with the order's mean over the atoms, and the least move among the elements:

| T (K) | Enthalpy (meV/atom) | V (Å³/atom) | Mean order | Move |
| --- | --- | --- | --- | --- |
| 120 | 0.0 | 17.895 | 0.98 | 0.00 |
| 160 | 9.7 | 17.917 | 0.97 | 0.00 |
| 199 | 22.0 | 17.937 | 0.96 | 0.00 |
| 239 | 33.2 | 18.009 | 0.95 | 0.00 |
| 279 | 42.7 | 18.013 | 0.94 | 0.00 |
| 319 | 51.5 | 18.027 | 0.93 | 0.00 |
| 358 | 67.3 | 18.052 | 0.92 | 0.01 |
| 398 | 74.9 | 18.126 | 0.91 | 0.02 |
| 438 | 83.1 | 18.118 | 0.91 | 0.01 |
| 478 | 94.5 | 18.106 | 0.85 | 0.00 |
| 518 | 108.1 | 18.154 | 0.82 | 0.00 |
| 557 | 120.0 | 18.207 | 0.79 | 0.00 |
| 597 | 128.7 | 18.167 | 0.81 | 0.02 |
| 637 | 137.5 | 18.331 | 0.81 | 0.02 |
| 677 | 150.3 | 18.246 | 0.80 | 0.01 |
| 716 | 164.9 | 18.230 | 0.82 | 0.01 |
| 756 | 180.2 | 18.256 | 0.82 | 0.01 |
| 796 | 188.0 | 18.400 | 0.82 | 0.01 |
| 836 | 191.0 | 18.329 | 0.81 | 0.01 |
| 876 | 201.6 | 18.416 | 0.82 | 0.01 |
| 915 | 211.0 | 18.646 | 0.67 | 0.12 |
| 955 | 225.6 | 18.477 | 0.68 | 0.07 |
| 995 | 240.0 | 18.862 | 0.70 | 0.02 |
| 1035 | 252.6 | 18.791 | 0.69 | 0.02 |
| 1074 | 265.9 | 18.774 | 0.69 | 0.02 |
| 1114 | 275.1 | 18.710 | 0.70 | 0.04 |
| 1154 | 281.8 | 18.866 | 0.75 | 0.03 |
| 1194 | 300.5 | 18.768 | 0.77 | 0.05 |
| 1234 | 314.9 | 18.803 | 0.70 | 0.04 |
| 1273 | 327.8 | 18.908 | 0.70 | 0.02 |
| 1313 | 360.9 | 19.330 | 0.73 | 0.02 |
| 1353 | 364.5 | 19.458 | 0.63 | 0.02 |
| 1393 | 379.2 | 19.527 | 0.64 | 0.07 |
| 1433 | 402.1 | 19.847 | 0.62 | 0.12 |
| 1472 | 402.7 | 19.813 | 0.57 | 0.07 |
| 1512 | 430.5 | 20.253 | 0.59 | 0.03 |
| 1552 | 462.0 | 20.663 | 0.56 | 0.09 |
| 1592 | 460.8 | 20.928 | 0.52 | 0.08 |
| 1631 | 457.6 | 20.670 | 0.53 | 0.14 |
| 1671 | 475.6 | 20.228 | 0.56 | 0.07 |
| 1711 | 485.2 | 20.940 | 0.50 | 0.26 |
| 1751 | 504.5 | 21.298 | 0.48 | 0.05 |
| 1791 | 545.1 | 21.430 | 0.35 | 0.42 |
| 1830 | 562.3 | 21.594 | 0.34 | 0.42 |
| 1870 | 565.4 | 21.633 | 0.23 | 0.59 |
| 1910 | 618.5 | 22.029 | 0.20 | 2.50 |
| 1950 | 665.0 | 22.039 | 0.06 | 4.20 |
| 1989 | 703.5 | 22.395 | 0.04 | 4.35 |
| 2029 | 736.9 | 23.335 | 0.03 | 12.73 |
| 2069 | 774.2 | 23.589 | 0.03 | 14.16 |

Read in the same way, the runs give:

| Run | Order lost (K) | Flows (K) |
| --- | --- | --- |
| 1 | 1830 | 1870 |
| 2 | 1552 | 1910 |
| 3 | 1870 | 1910 |

Over 3 independent heating runs the order was lost at 1751 ± 100 K. That error is the runs' scatter, and leaves out the potential's own. It is the standard error of the mean, or half the step between rows if that is larger.

### The crystal beside its own melt

A second copy of the box was melted, and cooled to 1310 K. That melt and the crystal were each followed there for 8 ps at zero pressure. The enthalpy is from the crystal at rest. Errors are from five blocks, and are doubled, since blocks so short are correlated.

|  | Enthalpy (meV/atom) | V (Å³/atom) |
| --- | --- | --- |
| Crystal | 381.6 ± 13.5 | 19.395 ± 0.103 |
| Melt | 540.5 ± 7.3 | 21.533 ± 0.082 |

So the heat of melting at that temperature is 540.5 − 381.6 = 159 ± 15 meV per atom, and the volume changes by 21.533/19.395 − 1 = 11%. A melt that is thick at that temperature may not have had time to settle, which those errors leave out.

A surface takes away the barrier to melting, so such a melt was stacked on a slab of the crystal 58.1 Å thick, cut across the c axis where that leaves the least dipole. That gave 816 atoms, 92.7 Å long, with two interfaces of 177 Å². Copies settled for 4 ps at each temperature and then ran for 40 ps at zero pressure. Melting takes up heat and freezing gives it out, so the enthalpy shows which side grows. The table has it in meV per atom, from the mean of each run's first three values.

| Time (ps) | 650 K | 790 K | 920 K | 1050 K | 1180 K | 1310 K | 1440 K | 1570 K | 1700 K |
| --- | --- | --- | --- | --- | --- | --- | --- | --- | --- |
| 1 | 3.6 | -3.4 | 1.5 | -3.8 | 2.2 | -1.3 | -9.0 | -2.0 | -8.7 |
| 3 | -0.5 | 0.2 | -3.1 | 1.1 | -0.9 | -2.0 | 8.8 | -2.8 | 14.0 |
| 5 | -3.1 | 3.2 | 1.6 | 2.7 | -1.3 | 3.3 | 0.3 | 4.8 | -5.3 |
| 7 | -6.5 | -6.2 | 5.1 | 0.2 | 1.0 | 2.8 | 3.2 | 20.4 | 17.3 |
| 9 | -7.7 | -4.0 | -0.2 | -4.3 | 3.4 | 1.2 | 8.7 | 8.0 | 13.3 |
| 11 | -9.0 | -6.2 | -8.0 | 0.7 | -5.0 | 4.4 | 8.9 | 26.2 | -0.9 |
| 13 | -7.8 | -9.9 | -4.4 | 2.2 | -1.1 | -0.5 | 13.6 | 23.5 | -1.5 |
| 15 | -11.0 | -7.6 | -5.3 | 6.1 | -1.6 | 9.0 | 4.5 | 28.9 | 15.8 |
| 17 | -12.2 | -11.8 | -1.1 | 2.8 | 3.7 | -2.8 | 4.3 | 35.4 | -2.0 |
| 19 | -12.3 | -7.3 | -2.9 | -1.0 | 0.4 | 9.7 | 20.5 | 28.7 | 8.5 |
| 21 | -10.1 | -6.2 | -0.1 | -8.2 | -5.1 | 9.7 | 9.1 | 16.8 | 4.2 |
| 23 | -13.1 | -5.8 | -4.2 | 1.6 | -10.8 | 4.4 | -1.3 | 23.3 | 8.1 |
| 25 | -9.2 | -7.3 | -5.4 | 2.9 | -0.5 | -1.1 | 5.5 | 20.5 | 10.5 |
| 27 | -8.8 | -7.8 | -2.8 | -5.1 | 2.9 | -2.1 | 5.0 | 23.9 | 23.3 |
| 29 | -9.6 | -8.4 | -7.3 | -5.9 | 2.7 | 2.7 | 6.4 | 15.9 | 49.7 |
| 31 | -11.0 | -9.2 | -3.1 | -4.9 | -6.2 | 2.5 | -2.7 | 12.1 | 44.1 |
| 33 | -10.6 | -7.8 | -4.5 | -2.5 | -6.0 | 5.2 | 5.2 | 14.4 | 22.7 |
| 35 | -8.1 | -10.5 | -4.9 | 1.3 | -9.0 | 8.7 | -7.0 | 12.2 | 33.8 |
| 37 | -11.4 | -10.9 | -0.2 | -3.8 | -0.8 | 2.0 | 6.1 | 12.8 | 40.6 |
| 39 | -11.9 | -11.6 | -2.9 | -4.1 | -11.5 | 4.4 | 0.2 | 7.4 | 27.4 |

The mean of the last three values, over the heat of melting of 159 meV per atom, is the run's rise, which is about the share of the box that melted between those times. It misses what melted sooner, so it can be small in a hot run whose slab has gone. Its error is from the scatter between successive values, taken 1.6 times since they are correlated. The table also gives the share of each element's atoms in the slab that ended within 1.5 Å of where they began, and the share of the melt's atoms within 0.7 Å of the crystal's lattice, carried on beyond its faces, at the start and at the end. A run melts if its rise is over 6% and over twice its error. If instead no element kept 30% of its places, its slab counts as gone, by melting while it settled, provided that a colder run melted. Otherwise it has only left its places, as sliding would do too. It grows if half the melt ends on the lattice, or if the enthalpy fell by 6% and the share on the lattice rose by 10 points, since a cold melt also gives out heat by relaxing.

| T (K) | Rise (%) | S kept (%) | V kept (%) | Fe kept (%) | Te kept (%) | Melt on the lattice (%) | Verdict |
| --- | --- | --- | --- | --- | --- | --- | --- |
| 650 | -7 ± 1 | 19 | 25 | 20 | 0 | 2 to 3 | left its places |
| 790 | -7 ± 2 | 0 | 0 | 0 | 5 | 4 to 6 | left its places |
| 920 | -2 ± 2 | 31 | 25 | 30 | 6 | 2 to 3 | steady |
| 1050 | -1 ± 3 | 0 | 0 | 0 | 0 | 7 to 3 | left its places |
| 1180 | -4 ± 3 | 19 | 25 | 16 | 0 | 3 to 3 | left its places |
| 1310 | 3 ± 3 | 0 | 0 | 0 | 0 | 4 to 4 | left its places |
| 1440 | 0 ± 5 | 0 | 0 | 1 | 0 | 1 to 2 | left its places |
| 1570 | 7 ± 5 | 0 | 0 | 0 | 0 | 5 to 2 | left its places |
| 1700 | 21 ± 8 | 0 | 0 | 0 | 0 | 2 to 3 | melts |

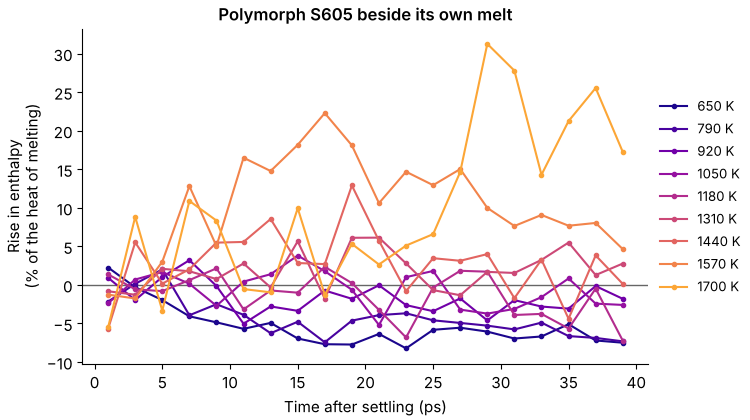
The enthalpy of a box of polymorph S605 and its melt against time, at 9 temperatures, from each run's start and as a share of the heat of melting. A rising line is melting, and a falling one is growth or a relaxing melt. A level line is a slab that neither melts nor grows, or one that has already gone.

Beside its own melt it melted from 1700 K, and at 1570 K did not clearly melt in 40 ps. It was never seen to grow, so the melting point may be well below 1700 K, and below runs in which the slab stood. A complex crystal grows far more slowly than it melts, and a slab this thin can melt a little below the bulk. This is melting to a liquid of the same composition, and a real sample may first split into other compounds, which takes longer than any of these runs.

### Runs at fixed temperatures

Independent runs began from the crystal at rest. Each settled for 10 ps and was measured for 20 ps at zero pressure, and then ran for 20 ps in its mean cell with a weak thermostat, so that the vibrations are undisturbed. The temperatures were chosen from the runs above. The enthalpy is measured from the crystal at rest, and errors are from five blocks.

| T set (K) | T found (K) | Enthalpy (meV/atom) | V (Å³/atom) | a (Å) | b (Å) | c (Å) | α (°) | β (°) | γ (°) |
| --- | --- | --- | --- | --- | --- | --- | --- | --- | --- |
| 300 | 300 | 78.6 ± 0.3 | 18.029 ± 0.017 | 3.491 ± 0.005 | 6.119 ± 0.006 | 28.780 ± 0.012 | 85.62 ± 0.18 | 90.23 ± 0.24 | 89.95 ± 0.10 |
| 475 | 471 | 124.7 ± 0.4 | 18.173 ± 0.023 | 3.500 ± 0.002 | 6.136 ± 0.006 | 28.938 ± 0.018 | 85.93 ± 0.41 | 85.75 ± 0.70 | 90.07 ± 0.10 |
| 650 | 652 | 175.8 ± 1.7 | 18.296 ± 0.028 | 3.522 ± 0.003 | 6.124 ± 0.008 | 28.934 ± 0.029 | 86.41 ± 0.48 | 92.27 ± 0.66 | 89.86 ± 0.15 |
| 800 | 796 | 217.1 ± 1.2 | 18.466 ± 0.021 | 3.540 ± 0.007 | 6.130 ± 0.012 | 29.010 ± 0.037 | 86.31 ± 0.29 | 91.17 ± 0.29 | 89.90 ± 0.09 |
| 975 | 967 | 267.6 ± 1.5 | 18.670 ± 0.028 | 3.544 ± 0.005 | 6.136 ± 0.008 | 29.248 ± 0.087 | 90.69 ± 0.49 | 87.36 ± 0.89 | 89.97 ± 0.08 |

A run that is still changing shows a drift. These are successive tenths of each measured stretch, as the enthalpy in meV per atom and V in Å³ per atom.

| Tenth | 300 K | 475 K | 650 K | 800 K | 975 K |
| --- | --- | --- | --- | --- | --- |
| 1 | 80.2, 17.970 | 126.1, 18.303 | 181.1, 18.215 | 219.4, 18.494 | 263.0, 18.614 |
| 2 | 79.2, 18.040 | 121.7, 18.200 | 178.4, 18.293 | 214.9, 18.435 | 274.1, 18.748 |
| 3 | 79.2, 18.065 | 124.3, 18.141 | 178.7, 18.336 | 219.0, 18.346 | 258.4, 18.648 |
| 4 | 77.8, 18.077 | 126.1, 18.145 | 178.7, 18.283 | 210.1, 18.462 | 266.7, 18.659 |
| 5 | 75.8, 18.028 | 122.7, 18.175 | 177.6, 18.284 | 221.1, 18.512 | 272.5, 18.503 |
| 6 | 80.5, 18.042 | 127.3, 18.219 | 166.9, 18.287 | 217.7, 18.527 | 266.8, 18.639 |
| 7 | 79.1, 18.097 | 122.7, 18.076 | 169.6, 18.377 | 219.0, 18.613 | 262.8, 18.584 |
| 8 | 78.0, 18.016 | 125.0, 18.163 | 173.7, 18.415 | 210.1, 18.393 | 278.9, 18.883 |
| 9 | 78.1, 17.968 | 127.2, 18.128 | 179.0, 18.216 | 218.1, 18.379 | 265.9, 18.707 |
| 10 | 78.2, 17.988 | 124.0, 18.176 | 174.0, 18.259 | 221.8, 18.498 | 267.0, 18.708 |

Straight lines were put through the runs at 300 and 475 K. They take the two coldest runs, and further ones for as long as the framework stands, no element diffuses and the relaxed frame stays within 3 meV per atom of the coldest's (below). A line's slope is Σ (T − T̄) y / Σ (T − T̄)², where T is the temperature found and Σ (T − T̄)² = 14620 K². With y = ln V, the volume's expansion is 0.679/14620 = 46 ± 9 × 10⁻⁶/K. The same for a, b and c gives 15 ± 9, 16 ± 8 and 32 ± 4 × 10⁻⁶/K. With y the enthalpy in meV, the heat capacity is 3941/14620 = 0.2695 meV/K per atom, or 3.13 ± 0.03 k. The errors are from the blocks' errors, or from the points' scatter about the line where that is larger. These are means over that range with classical nuclei, and a classical harmonic crystal has exactly 3 k. Here Te diffuses at 475 K, so the slopes need not be those of the undisturbed crystal at 300 K.

### Whether it survives

The last frame of each run was relaxed at 0 K, cell and all. A crystal that only vibrated returns to its starting energy, one that gathered defects ends above it, and an end below it is a lower structure or distortion that this box can hold. The framework counts as standing if the order's mean over the atoms is over 0.2 and some element's is over 0.3.

| T (K) | S order | V order | Fe order | Te order | Mean order | Relaxed energy (meV/atom) | Relaxed V (Å³/atom) | Atoms off their sites |
| --- | --- | --- | --- | --- | --- | --- | --- | --- |
| 300 | 0.95 | 0.97 | 0.95 | 0.46 | 0.90 | -0.1 | 17.814 | 32 Te |
| 475 | 0.64 | 0.64 | 0.82 | 0.59 | 0.69 | 0.0 | 17.813 | 16 S, 28 Te |
| 650 | 0.82 | 0.84 | 0.85 | 0.15 | 0.75 | 0.7 | 17.817 | 30 Te |
| 800 | 0.87 | 0.90 | 0.86 | 0.41 | 0.81 | 2.7 | 17.851 | 18 Te |
| 975 | 0.50 | 0.50 | 0.71 | 0.25 | 0.53 | 1.6 | 17.852 | 24 Te |

The framework stood for 50 ps at 300, 475, 650, 800 and 975 K. That from 800 K ended 2.7 meV per atom above the starting structure, with 18 atoms more than 0.7 Å from any starting site of their element, and 650 and 975 K gave a higher state too. That from 475 K ended level with the starting structure, with 44 atoms more than 0.7 Å from any starting site of their element, and 300 K gave such a state too. Most V atoms were at some time over 1 Å from their first site at 975 K, though no D was resolved. Wide swings, groups that turn or tilt, and a few hops can each do that. Te diffused through the standing framework at 475, 650, 800 and 975 K, with D = 3.0 × 10⁻⁵ cm²/s at 975 K. Te changed place at 300 K without travelling far, whether by hops, by groups that turn or by a part that slid.

### Thermal motion

The atoms' paths were followed over the last 40 ps of each run.

The mean squared displacement of S, in Å²:

| Time (ps) | 300 K | 475 K | 650 K | 800 K | 975 K |
| --- | --- | --- | --- | --- | --- |
| 0.05 | 0.037 | 0.060 | 0.081 | 0.101 | 0.123 |
| 0.10 | 0.042 | 0.071 | 0.099 | 0.128 | 0.165 |
| 0.15 | 0.054 | 0.087 | 0.118 | 0.150 | 0.191 |
| 0.26 | 0.050 | 0.084 | 0.112 | 0.145 | 0.193 |
| 0.46 | 0.050 | 0.084 | 0.111 | 0.142 | 0.191 |
| 0.77 | 0.056 | 0.095 | 0.129 | 0.166 | 0.202 |
| 1.33 | 0.050 | 0.087 | 0.124 | 0.166 | 0.217 |
| 2.29 | 0.060 | 0.108 | 0.135 | 0.160 | 0.221 |
| 3.98 | 0.056 | 0.116 | 0.144 | 0.165 | 0.236 |
| 6.02 | 0.054 | 0.122 | 0.158 | 0.167 | 0.249 |
| 8.01 | 0.056 | 0.140 | 0.176 | 0.176 | 0.271 |
| 10.00 | 0.056 | 0.154 | 0.162 | 0.162 | 0.295 |
| 11.98 | 0.062 | 0.143 | 0.170 | 0.159 | 0.287 |
| 13.97 | 0.059 | 0.168 | 0.178 | 0.173 | 0.296 |
| 16.01 | 0.058 | 0.152 | 0.163 | 0.194 | 0.282 |

The mean squared displacement of V, in Å²:

| Time (ps) | 300 K | 475 K | 650 K | 800 K | 975 K |
| --- | --- | --- | --- | --- | --- |
| 0.05 | 0.029 | 0.047 | 0.062 | 0.079 | 0.096 |
| 0.10 | 0.070 | 0.111 | 0.146 | 0.183 | 0.224 |
| 0.15 | 0.097 | 0.153 | 0.198 | 0.247 | 0.303 |
| 0.26 | 0.064 | 0.106 | 0.134 | 0.168 | 0.227 |
| 0.46 | 0.081 | 0.133 | 0.168 | 0.210 | 0.280 |
| 0.77 | 0.083 | 0.134 | 0.177 | 0.228 | 0.266 |
| 1.33 | 0.072 | 0.123 | 0.172 | 0.230 | 0.304 |
| 2.29 | 0.088 | 0.159 | 0.189 | 0.222 | 0.309 |
| 3.98 | 0.082 | 0.179 | 0.210 | 0.230 | 0.335 |
| 6.02 | 0.082 | 0.187 | 0.232 | 0.238 | 0.352 |
| 8.01 | 0.085 | 0.215 | 0.259 | 0.253 | 0.388 |
| 10.00 | 0.084 | 0.239 | 0.240 | 0.228 | 0.433 |
| 11.98 | 0.093 | 0.221 | 0.250 | 0.232 | 0.413 |
| 13.97 | 0.095 | 0.263 | 0.283 | 0.241 | 0.426 |
| 16.01 | 0.083 | 0.236 | 0.242 | 0.281 | 0.434 |

The mean squared displacement of Fe, in Å²:

| Time (ps) | 300 K | 475 K | 650 K | 800 K | 975 K |
| --- | --- | --- | --- | --- | --- |
| 0.05 | 0.030 | 0.048 | 0.065 | 0.080 | 0.097 |
| 0.10 | 0.080 | 0.130 | 0.178 | 0.222 | 0.272 |
| 0.15 | 0.104 | 0.173 | 0.244 | 0.311 | 0.389 |
| 0.26 | 0.072 | 0.128 | 0.192 | 0.261 | 0.355 |
| 0.46 | 0.065 | 0.109 | 0.152 | 0.195 | 0.252 |
| 0.77 | 0.069 | 0.122 | 0.176 | 0.233 | 0.301 |
| 1.33 | 0.071 | 0.122 | 0.178 | 0.233 | 0.302 |
| 2.29 | 0.075 | 0.131 | 0.182 | 0.230 | 0.305 |
| 3.98 | 0.074 | 0.135 | 0.181 | 0.229 | 0.308 |
| 6.02 | 0.071 | 0.133 | 0.192 | 0.227 | 0.328 |
| 8.01 | 0.071 | 0.145 | 0.194 | 0.230 | 0.323 |
| 10.00 | 0.070 | 0.149 | 0.187 | 0.227 | 0.345 |
| 11.98 | 0.075 | 0.145 | 0.186 | 0.223 | 0.334 |
| 13.97 | 0.070 | 0.153 | 0.194 | 0.227 | 0.340 |
| 16.01 | 0.071 | 0.143 | 0.193 | 0.238 | 0.324 |

The mean squared displacement of Te, in Å²:

| Time (ps) | 300 K | 475 K | 650 K | 800 K | 975 K |
| --- | --- | --- | --- | --- | --- |
| 0.05 | 0.015 | 0.023 | 0.031 | 0.038 | 0.049 |
| 0.10 | 0.050 | 0.075 | 0.105 | 0.128 | 0.165 |
| 0.15 | 0.089 | 0.133 | 0.192 | 0.235 | 0.304 |
| 0.26 | 0.158 | 0.234 | 0.355 | 0.436 | 0.574 |
| 0.46 | 0.243 | 0.346 | 0.547 | 0.669 | 0.945 |
| 0.77 | 0.331 | 0.475 | 0.747 | 0.905 | 1.246 |
| 1.33 | 0.484 | 0.828 | 1.359 | 1.628 | 2.040 |
| 2.29 | 0.668 | 1.215 | 2.374 | 2.919 | 3.537 |
| 3.98 | 1.528 | 2.292 | 4.858 | 5.240 | 5.950 |
| 6.02 | 2.662 | 4.362 | 9.170 | 7.853 | 8.700 |
| 8.01 | 4.123 | 7.223 | 14.196 | 9.724 | 11.661 |
| 10.00 | 5.637 | 10.421 | 20.457 | 11.266 | 15.055 |
| 11.98 | 7.161 | 14.304 | 26.790 | 12.269 | 19.492 |
| 13.97 | 8.706 | 18.003 | 34.394 | 14.175 | 23.347 |
| 16.01 | 11.261 | 20.809 | 42.160 | 17.137 | 26.938 |

U is the variance of an atom's position along one direction, for the atoms that kept to one site, with their mean position over each picosecond within 1 Å of it, and B = 8π²U is the thermal factor that diffraction would measure. Their errors are from the scatter among copies of one site, and from how far the run was off its temperature, and are doubled, since the copies don't move independently. The counts and the furthest move compare an atom's mean position in the last picosecond with that in the first, so they leave out vibration and fast turning. D is a sixth of the slope of the mean squared displacement, between a tenth and four tenths of the run. It is resolved if it's over three times its error, from resampling the atoms, and ten atoms went beyond 2 Å, or if it's over twice its error and five went beyond 6 Å. The element then diffuses if two went beyond 6 Å, and otherwise D is an upper limit. Short of that, it changes place if any atom went beyond 2 Å, and strays if over a quarter of its atoms didn't keep to one site. Otherwise it vibrates, off its site if half its atoms ended over 0.5 Å from any.

| T (K) | Element | Atoms | Kept one site | Median from a site (Å) | U (Å²) | B (Å²) | Over 2 Å | Over 6 Å | Furthest (Å) | D (cm²/s) | Verdict |
| --- | --- | --- | --- | --- | --- | --- | --- | --- | --- | --- | --- |
| 300 | S | 128 | 128 | 0.05 | 0.0095 ± 0.0001 | 0.75 ± 0.01 | 0 | 0 | 0.2 | not resolved | vibrates |
| 300 | V | 32 | 32 | 0.12 | 0.0142 ± 0.0002 | 1.12 ± 0.02 | 0 | 0 | 0.2 | not resolved | vibrates |
| 300 | Fe | 80 | 80 | 0.04 | 0.0120 ± 0.0001 | 0.95 ± 0.01 | 0 | 0 | 0.2 | not resolved | vibrates |
| 300 | Te | 32 | 0 | 1.66 | none | none | 32 | 0 | 4.3 | at most 1.32e-5 ± 6.51e-8 | changes place |
| 475 | S | 128 | 106 | 0.46 | 0.0183 ± 0.0003 | 1.44 ± 0.03 | 0 | 0 | 0.7 | not resolved | vibrates |
| 475 | V | 32 | 16 | 0.67 | 0.0287 ± 0.0006 | 2.27 ± 0.05 | 0 | 0 | 0.6 | not resolved | strays |
| 475 | Fe | 80 | 80 | 0.33 | 0.0230 ± 0.0004 | 1.81 ± 0.03 | 0 | 0 | 0.5 | not resolved | vibrates |
| 475 | Te | 32 | 0 | 0.92 | none | none | 32 | 32 | 8.4 | 2.68e-5 ± 1.68e-7 | diffuses |
| 650 | S | 128 | 128 | 0.23 | 0.0257 ± 0.0002 | 2.03 ± 0.02 | 0 | 0 | 0.4 | not resolved | vibrates |
| 650 | V | 32 | 32 | 0.36 | 0.0377 ± 0.0006 | 2.98 ± 0.05 | 0 | 0 | 0.4 | not resolved | vibrates |
| 650 | Fe | 80 | 80 | 0.15 | 0.0310 ± 0.0004 | 2.44 ± 0.03 | 0 | 0 | 0.3 | not resolved | vibrates |
| 650 | Te | 32 | 0 | 1.47 | none | none | 32 | 32 | 14.5 | 5.21e-5 ± 4.17e-6 | diffuses |
| 800 | S | 128 | 128 | 0.11 | 0.0277 ± 0.0004 | 2.18 ± 0.03 | 0 | 0 | 0.5 | not resolved | vibrates |
| 800 | V | 32 | 32 | 0.16 | 0.0386 ± 0.0007 | 3.04 ± 0.05 | 0 | 0 | 0.5 | not resolved | vibrates |
| 800 | Fe | 80 | 80 | 0.08 | 0.0384 ± 0.0006 | 3.03 ± 0.05 | 0 | 0 | 0.3 | not resolved | vibrates |
| 800 | Te | 32 | 0 | 1.03 | none | none | 30 | 17 | 12.9 | 1.52e-5 ± 1.97e-6 | diffuses |
| 975 | S | 128 | 64 | 0.60 | 0.0332 ± 0.0006 | 2.62 ± 0.05 | 0 | 0 | 0.6 | not resolved | strays |
| 975 | V | 32 | 0 | 0.84 | none | none | 0 | 0 | 0.6 | not resolved | strays |
| 975 | Fe | 80 | 78 | 0.35 | 0.0537 ± 0.0010 | 4.24 ± 0.08 | 0 | 0 | 0.5 | not resolved | vibrates |
| 975 | Te | 32 | 0 | 1.46 | none | none | 28 | 16 | 10.7 | 2.98e-5 ± 2.37e-6 | diffuses |

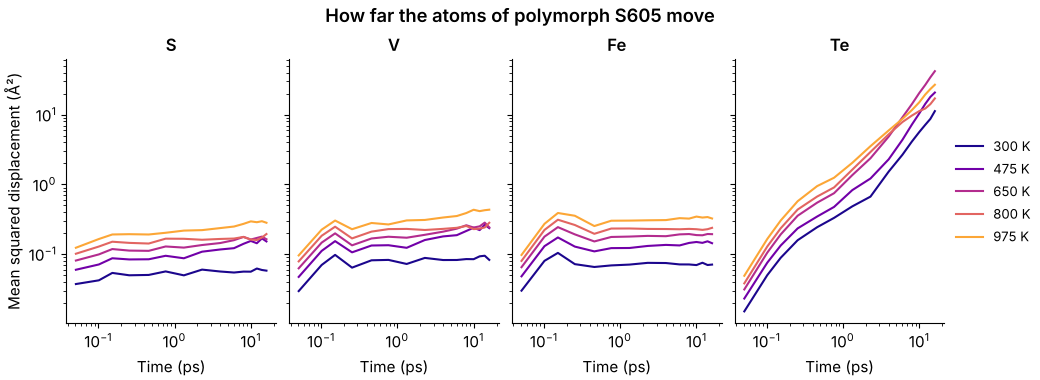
Each element's mean squared displacement against time in polymorph S605, with no defects put in. A level line is bounded motion, such as vibration or a group's turning, and one that keeps rising is hopping, diffusion or the sliding of layers or chains.

### Radial distributions

g(r) is the density of one element's atoms at a distance r from another's, over their mean density. It was gathered in the mean cell in steps of 0.05 Å, and is printed in steps of 0.1 Å from the first that isn't empty.

At 300 K:

| r (Å) | S–S | S–V | S–Fe | S–Te | V–V | V–Fe | V–Te | Fe–Fe | Fe–Te | Te–Te |
| --- | --- | --- | --- | --- | --- | --- | --- | --- | --- | --- |
| 2.15 | 0 | 0.04 | 0 | 0 | 0 | 0 | 0 | 0 | 0 | 0 |
| 2.25 | 0 | 1.64 | 0.37 | 0 | 0 | 0 | 0 | 0 | 0 | 0 |
| 2.35 | 0 | 8.98 | 4.41 | 0 | 0 | 0 | 0 | 0 | 0 | 0 |
| 2.45 | 0 | 10.19 | 11.09 | 0 | 0 | 0 | 0 | 0 | 0 | 0 |
| 2.55 | 0 | 6.37 | 9.13 | 0 | 0 | 0 | 0 | 0.02 | 0 | 0.21 |
| 2.65 | 0 | 2.46 | 3.39 | 0 | 0 | 0.07 | 0 | 0.28 | 0 | 4.37 |
| 2.75 | 0 | 0.56 | 0.76 | 0 | 0 | 0.35 | 0 | 0.89 | 0 | 9.38 |
| 2.85 | 0 | 0.07 | 0.12 | 0.01 | 0 | 1.07 | 0 | 2.01 | 0 | 4.19 |
| 2.95 | 0 | 0.01 | 0.02 | 0.05 | 0 | 1.65 | 0 | 2.13 | 0 | 5.81 |
| 3.05 | 0 | 0 | 0 | 0.21 | 0.08 | 1.49 | 0 | 1.29 | 0 | 8.95 |
| 3.15 | 0.06 | 0 | 0 | 0.42 | 1.06 | 0.66 | 0 | 0.69 | 0 | 7.80 |
| 3.25 | 0.71 | 0 | 0 | 0.77 | 3.46 | 0.18 | 0 | 1.61 | 0 | 5.07 |
| 3.35 | 3.41 | 0 | 0 | 0.95 | 8.89 | 0.02 | 0 | 3.90 | 0 | 4.03 |
| 3.45 | 8.45 | 0 | 0 | 1.03 | 15.34 | 0 | 0 | 7.00 | 0 | 3.53 |
| 3.55 | 9.32 | 0 | 0 | 0.80 | 15.41 | 0 | 0 | 7.48 | 0 | 3.03 |
| 3.65 | 4.62 | 0 | 0 | 0.72 | 9.99 | 0 | 0 | 5.11 | 0 | 2.53 |
| 3.75 | 1.07 | 0 | 0 | 0.49 | 4.20 | 0 | 0 | 2.21 | 0 | 1.86 |
| 3.85 | 0.13 | 0.02 | 0.01 | 0.44 | 0.98 | 0 | 0.04 | 0.56 | 0 | 2.06 |
| 3.95 | 0.01 | 0.14 | 0.09 | 0.40 | 0.04 | 0 | 0.13 | 0.08 | 0 | 3.23 |
| 4.05 | 0 | 0.70 | 0.48 | 0.38 | 0 | 0 | 0.45 | 0.01 | 0 | 4.69 |
| 4.15 | 0 | 1.82 | 1.50 | 0.43 | 0 | 0.01 | 1.00 | 0.05 | 0 | 5.32 |
| 4.25 | 0 | 2.80 | 2.85 | 0.37 | 0 | 0.12 | 1.32 | 0.39 | 0 | 5.39 |
| 4.35 | 0 | 2.62 | 2.99 | 0.31 | 0 | 0.73 | 1.53 | 1.52 | 0 | 5.86 |
| 4.45 | 0 | 1.39 | 1.92 | 0.29 | 0 | 2.26 | 1.38 | 3.73 | 0 | 5.73 |
| 4.55 | 0 | 0.47 | 1.08 | 0.21 | 0 | 3.84 | 0.99 | 4.93 | 0 | 5.46 |
| 4.65 | 0.03 | 0.40 | 1.21 | 0.20 | 0 | 3.76 | 1.05 | 3.73 | 0 | 4.19 |
| 4.75 | 0.33 | 0.81 | 1.71 | 0.15 | 0 | 2.11 | 1.40 | 1.90 | 0 | 3.57 |
| 4.85 | 1.41 | 1.20 | 1.65 | 0.15 | 0 | 0.74 | 1.66 | 1.01 | 0 | 2.53 |
| 4.95 | 2.22 | 0.96 | 0.98 | 0.16 | 0 | 0.21 | 1.80 | 0.73 | 0 | 2.38 |
| 5.05 | 1.66 | 0.41 | 0.33 | 0.20 | 0 | 0.03 | 1.58 | 0.69 | 0 | 2.21 |
| 5.15 | 0.68 | 0.17 | 0.09 | 0.27 | 0 | 0 | 1.30 | 0.37 | 0 | 2.45 |
| 5.25 | 0.13 | 0.37 | 0.26 | 0.38 | 0 | 0 | 1.26 | 0.12 | 0 | 2.58 |
| 5.35 | 0.03 | 1.31 | 1.11 | 0.53 | 0 | 0 | 1.32 | 0.03 | 0 | 2.60 |
| 5.45 | 0.03 | 2.80 | 2.95 | 0.58 | 0 | 0 | 1.47 | 0.02 | 0 | 2.54 |
| 5.55 | 0.11 | 3.54 | 4.24 | 0.71 | 0 | 0.01 | 1.57 | 0.05 | 0 | 2.12 |
| 5.65 | 0.22 | 2.57 | 3.55 | 0.83 | 0.10 | 0.05 | 1.54 | 0.18 | 0 | 1.48 |
| 5.75 | 0.38 | 1.16 | 2.13 | 0.97 | 0.47 | 0.12 | 1.42 | 0.55 | 0 | 0.86 |
| 5.85 | 0.94 | 0.63 | 1.45 | 1.11 | 1.51 | 0.23 | 1.40 | 1.21 | 0 | 0.81 |
| 5.95 | 2.64 | 0.78 | 1.23 | 1.04 | 3.80 | 0.21 | 1.17 | 2.24 | 0 | 1.01 |

At 475 K:

| r (Å) | S–S | S–V | S–Fe | S–Te | V–V | V–Fe | V–Te | Fe–Fe | Fe–Te | Te–Te |
| --- | --- | --- | --- | --- | --- | --- | --- | --- | --- | --- |
| 2.15 | 0 | 0.16 | 0.04 | 0 | 0 | 0 | 0 | 0 | 0 | 0 |
| 2.25 | 0 | 2.45 | 0.96 | 0 | 0 | 0 | 0 | 0 | 0 | 0 |
| 2.35 | 0 | 8.11 | 5.31 | 0 | 0 | 0 | 0 | 0 | 0 | 0 |
| 2.45 | 0 | 9.54 | 9.35 | 0 | 0 | 0 | 0 | 0.02 | 0 | 0 |
| 2.55 | 0 | 6.20 | 7.58 | 0 | 0 | 0.06 | 0 | 0.13 | 0 | 0.40 |
| 2.65 | 0 | 2.74 | 3.99 | 0.01 | 0 | 0.19 | 0 | 0.50 | 0 | 4.32 |
| 2.75 | 0 | 0.89 | 1.55 | 0.02 | 0 | 0.50 | 0 | 0.94 | 0 | 8.44 |
| 2.85 | 0 | 0.28 | 0.44 | 0.05 | 0.02 | 0.98 | 0 | 1.53 | 0 | 5.90 |
| 2.95 | 0 | 0.06 | 0.12 | 0.13 | 0.04 | 1.33 | 0 | 1.86 | 0 | 6.14 |
| 3.05 | 0.03 | 0.01 | 0.02 | 0.27 | 0.44 | 1.24 | 0 | 1.56 | 0 | 7.42 |
| 3.15 | 0.25 | 0 | 0.01 | 0.43 | 2.06 | 0.83 | 0 | 1.45 | 0 | 7.93 |
| 3.25 | 1.23 | 0 | 0 | 0.60 | 4.22 | 0.30 | 0 | 2.21 | 0 | 5.71 |
| 3.35 | 3.79 | 0 | 0 | 0.75 | 9.25 | 0.08 | 0 | 3.93 | 0 | 4.16 |
| 3.45 | 7.07 | 0 | 0 | 0.78 | 11.74 | 0.01 | 0 | 5.71 | 0 | 3.00 |
| 3.55 | 7.80 | 0 | 0 | 0.81 | 13.36 | 0.01 | 0 | 5.80 | 0 | 2.69 |
| 3.65 | 5.04 | 0 | 0 | 0.81 | 10.03 | 0 | 0.01 | 4.87 | 0 | 2.62 |
| 3.75 | 2.06 | 0.02 | 0.01 | 0.68 | 5.81 | 0 | 0.01 | 3.01 | 0 | 1.95 |
| 3.85 | 0.51 | 0.08 | 0.07 | 0.61 | 2.22 | 0 | 0.05 | 1.29 | 0 | 2.37 |
| 3.95 | 0.08 | 0.30 | 0.25 | 0.49 | 0.44 | 0 | 0.20 | 0.45 | 0 | 3.26 |
| 4.05 | 0.01 | 0.87 | 0.69 | 0.36 | 0.07 | 0.01 | 0.39 | 0.16 | 0 | 4.36 |
| 4.15 | 0 | 1.71 | 1.49 | 0.23 | 0.01 | 0.05 | 0.79 | 0.26 | 0 | 5.70 |
| 4.25 | 0 | 2.23 | 2.28 | 0.19 | 0 | 0.33 | 1.05 | 0.70 | 0 | 5.14 |
| 4.35 | 0 | 2.27 | 2.46 | 0.21 | 0 | 1.08 | 1.38 | 1.85 | 0 | 5.37 |
| 4.45 | 0 | 1.56 | 2.07 | 0.20 | 0 | 2.17 | 1.58 | 3.16 | 0 | 5.57 |
| 4.55 | 0.01 | 0.86 | 1.52 | 0.27 | 0 | 3.14 | 1.48 | 3.91 | 0 | 5.26 |
| 4.65 | 0.10 | 0.60 | 1.38 | 0.29 | 0 | 3.11 | 1.48 | 3.23 | 0 | 4.34 |
| 4.75 | 0.50 | 0.78 | 1.50 | 0.30 | 0 | 2.25 | 1.34 | 2.40 | 0 | 3.82 |
| 4.85 | 1.29 | 0.98 | 1.40 | 0.34 | 0 | 1.17 | 1.25 | 1.46 | 0 | 2.84 |
| 4.95 | 1.81 | 0.84 | 1.02 | 0.38 | 0 | 0.41 | 1.28 | 0.92 | 0 | 2.48 |
| 5.05 | 1.50 | 0.52 | 0.55 | 0.31 | 0 | 0.13 | 1.34 | 0.63 | 0 | 2.24 |
| 5.15 | 0.87 | 0.38 | 0.32 | 0.37 | 0 | 0.02 | 1.33 | 0.39 | 0 | 2.48 |
| 5.25 | 0.33 | 0.63 | 0.53 | 0.35 | 0 | 0.01 | 1.53 | 0.22 | 0 | 2.70 |
| 5.35 | 0.11 | 1.33 | 1.34 | 0.37 | 0.01 | 0 | 1.48 | 0.10 | 0 | 2.66 |
| 5.45 | 0.05 | 2.44 | 2.51 | 0.40 | 0.01 | 0.01 | 1.54 | 0.07 | 0 | 2.51 |
| 5.55 | 0.11 | 2.88 | 3.40 | 0.48 | 0.05 | 0.02 | 1.55 | 0.12 | 0 | 2.15 |
| 5.65 | 0.24 | 2.46 | 3.28 | 0.62 | 0.21 | 0.07 | 1.54 | 0.31 | 0 | 1.54 |
| 5.75 | 0.51 | 1.59 | 2.47 | 0.86 | 0.75 | 0.11 | 1.44 | 0.70 | 0 | 1.00 |
| 5.85 | 1.17 | 0.93 | 1.75 | 1.02 | 1.64 | 0.18 | 1.43 | 1.27 | 0 | 0.89 |
| 5.95 | 2.42 | 0.76 | 1.28 | 1.08 | 3.25 | 0.24 | 1.26 | 2.01 | 0 | 1.13 |

At 650 K:

| r (Å) | S–S | S–V | S–Fe | S–Te | V–V | V–Fe | V–Te | Fe–Fe | Fe–Te | Te–Te |
| --- | --- | --- | --- | --- | --- | --- | --- | --- | --- | --- |
| 2.15 | 0 | 0.36 | 0.16 | 0 | 0 | 0 | 0 | 0 | 0 | 0 |
| 2.25 | 0 | 2.91 | 1.65 | 0 | 0 | 0 | 0 | 0.01 | 0 | 0 |
| 2.35 | 0 | 7.82 | 5.46 | 0 | 0 | 0 | 0 | 0.02 | 0 | 0 |
| 2.45 | 0 | 8.76 | 8.18 | 0 | 0 | 0.02 | 0 | 0.05 | 0 | 0 |
| 2.55 | 0 | 5.95 | 6.83 | 0.01 | 0 | 0.06 | 0 | 0.28 | 0 | 0.43 |
| 2.65 | 0 | 2.95 | 4.00 | 0.02 | 0 | 0.28 | 0 | 0.60 | 0 | 4.58 |
| 2.75 | 0 | 1.26 | 1.95 | 0.02 | 0 | 0.54 | 0 | 0.93 | 0 | 8.05 |
| 2.85 | 0 | 0.41 | 0.80 | 0.07 | 0 | 0.92 | 0 | 1.41 | 0 | 6.26 |
| 2.95 | 0.02 | 0.10 | 0.28 | 0.15 | 0.09 | 1.14 | 0 | 1.56 | 0 | 5.99 |
| 3.05 | 0.09 | 0.03 | 0.09 | 0.31 | 0.76 | 1.17 | 0 | 1.71 | 0 | 5.61 |
| 3.15 | 0.42 | 0.01 | 0.03 | 0.44 | 2.03 | 0.75 | 0 | 2.02 | 0 | 5.77 |
| 3.25 | 1.53 | 0 | 0.01 | 0.62 | 5.03 | 0.43 | 0 | 2.60 | 0 | 5.62 |
| 3.35 | 3.86 | 0 | 0 | 0.69 | 8.53 | 0.16 | 0 | 3.74 | 0 | 4.45 |
| 3.45 | 6.31 | 0 | 0 | 0.77 | 11.24 | 0.05 | 0 | 4.76 | 0 | 4.36 |
| 3.55 | 6.99 | 0 | 0 | 0.75 | 12.04 | 0.02 | 0 | 5.21 | 0 | 3.63 |
| 3.65 | 4.99 | 0 | 0.01 | 0.60 | 9.89 | 0.01 | 0.01 | 4.49 | 0 | 3.27 |
| 3.75 | 2.51 | 0.03 | 0.04 | 0.60 | 5.92 | 0 | 0.02 | 3.07 | 0 | 3.64 |
| 3.85 | 0.92 | 0.13 | 0.13 | 0.51 | 3.00 | 0 | 0.13 | 1.88 | 0 | 3.51 |
| 3.95 | 0.24 | 0.40 | 0.38 | 0.45 | 1.04 | 0 | 0.26 | 0.77 | 0 | 4.33 |
| 4.05 | 0.05 | 0.87 | 0.80 | 0.44 | 0.22 | 0.03 | 0.46 | 0.42 | 0 | 4.96 |
| 4.15 | 0.01 | 1.58 | 1.38 | 0.41 | 0.06 | 0.12 | 0.73 | 0.49 | 0 | 5.33 |
| 4.25 | 0 | 2.06 | 2.00 | 0.33 | 0.01 | 0.47 | 0.97 | 0.90 | 0 | 5.58 |
| 4.35 | 0 | 2.04 | 2.18 | 0.31 | 0 | 1.27 | 1.26 | 1.85 | 0 | 5.43 |
| 4.45 | 0 | 1.64 | 2.06 | 0.28 | 0 | 2.06 | 1.36 | 2.78 | 0 | 4.30 |
| 4.55 | 0.02 | 1.02 | 1.70 | 0.25 | 0 | 2.63 | 1.38 | 3.36 | 0 | 4.08 |
| 4.65 | 0.17 | 0.75 | 1.51 | 0.24 | 0 | 2.71 | 1.37 | 3.07 | 0 | 3.69 |
| 4.75 | 0.57 | 0.81 | 1.39 | 0.25 | 0 | 2.24 | 1.45 | 2.41 | 0 | 2.89 |
| 4.85 | 1.18 | 0.84 | 1.29 | 0.27 | 0 | 1.31 | 1.52 | 1.62 | 0 | 2.54 |
| 4.95 | 1.59 | 0.78 | 1.01 | 0.26 | 0 | 0.67 | 1.55 | 1.15 | 0 | 2.26 |
| 5.05 | 1.42 | 0.57 | 0.69 | 0.28 | 0 | 0.26 | 1.38 | 0.73 | 0 | 2.30 |
| 5.15 | 0.90 | 0.52 | 0.57 | 0.32 | 0 | 0.10 | 1.37 | 0.47 | 0 | 2.29 |
| 5.25 | 0.45 | 0.72 | 0.75 | 0.38 | 0 | 0.04 | 1.48 | 0.27 | 0 | 2.08 |
| 5.35 | 0.18 | 1.37 | 1.41 | 0.44 | 0.01 | 0.01 | 1.37 | 0.16 | 0 | 1.79 |
| 5.45 | 0.12 | 2.23 | 2.26 | 0.51 | 0.03 | 0.02 | 1.40 | 0.14 | 0 | 1.54 |
| 5.55 | 0.13 | 2.61 | 2.96 | 0.60 | 0.09 | 0.02 | 1.30 | 0.19 | 0 | 1.60 |
| 5.65 | 0.28 | 2.36 | 2.99 | 0.71 | 0.29 | 0.08 | 1.39 | 0.40 | 0 | 1.51 |
| 5.75 | 0.57 | 1.78 | 2.54 | 0.84 | 0.82 | 0.11 | 1.29 | 0.80 | 0 | 1.34 |
| 5.85 | 1.22 | 1.12 | 1.93 | 0.95 | 1.86 | 0.17 | 1.36 | 1.28 | 0 | 1.52 |
| 5.95 | 2.28 | 0.79 | 1.37 | 0.94 | 2.96 | 0.25 | 1.28 | 1.79 | 0 | 1.67 |

At 800 K:

| r (Å) | S–S | S–V | S–Fe | S–Te | V–V | V–Fe | V–Te | Fe–Fe | Fe–Te | Te–Te |
| --- | --- | --- | --- | --- | --- | --- | --- | --- | --- | --- |
| 2.05 | 0 | 0.02 | 0.01 | 0 | 0 | 0 | 0 | 0 | 0 | 0 |
| 2.15 | 0 | 0.59 | 0.34 | 0 | 0 | 0 | 0 | 0 | 0 | 0 |
| 2.25 | 0 | 3.21 | 2.17 | 0 | 0 | 0 | 0 | 0 | 0 | 0 |
| 2.35 | 0 | 7.32 | 5.61 | 0 | 0 | 0 | 0 | 0.02 | 0 | 0 |
| 2.45 | 0 | 8.37 | 7.14 | 0 | 0 | 0.04 | 0 | 0.11 | 0 | 0.08 |
| 2.55 | 0 | 5.85 | 6.15 | 0.01 | 0 | 0.13 | 0 | 0.27 | 0 | 0.82 |
| 2.65 | 0 | 3.01 | 3.95 | 0.01 | 0 | 0.25 | 0 | 0.59 | 0 | 4.51 |
| 2.75 | 0 | 1.39 | 2.15 | 0.06 | 0 | 0.53 | 0 | 1.00 | 0 | 6.51 |
| 2.85 | 0 | 0.57 | 1.11 | 0.11 | 0.16 | 0.76 | 0 | 1.52 | 0 | 7.44 |
| 2.95 | 0.04 | 0.24 | 0.50 | 0.20 | 0.37 | 1.16 | 0 | 1.65 | 0 | 6.06 |
| 3.05 | 0.18 | 0.09 | 0.24 | 0.31 | 1.11 | 1.05 | 0 | 1.83 | 0 | 5.53 |
| 3.15 | 0.69 | 0.02 | 0.09 | 0.39 | 3.00 | 0.80 | 0 | 2.20 | 0 | 5.22 |
| 3.25 | 1.92 | 0.01 | 0.03 | 0.54 | 4.92 | 0.42 | 0 | 2.80 | 0 | 5.27 |
| 3.35 | 3.82 | 0 | 0.01 | 0.61 | 7.60 | 0.23 | 0 | 3.61 | 0 | 4.62 |
| 3.45 | 5.58 | 0 | 0.01 | 0.70 | 9.89 | 0.12 | 0 | 4.26 | 0 | 4.26 |
| 3.55 | 5.95 | 0 | 0.01 | 0.67 | 10.53 | 0.04 | 0.01 | 4.39 | 0 | 4.16 |
| 3.65 | 4.81 | 0.02 | 0.04 | 0.63 | 9.21 | 0.01 | 0.01 | 4.01 | 0 | 3.99 |
| 3.75 | 2.98 | 0.05 | 0.10 | 0.61 | 7.04 | 0 | 0.04 | 3.23 | 0 | 3.62 |
| 3.85 | 1.41 | 0.21 | 0.23 | 0.51 | 3.90 | 0 | 0.14 | 2.04 | 0 | 3.79 |
| 3.95 | 0.50 | 0.47 | 0.45 | 0.48 | 1.62 | 0.01 | 0.27 | 1.28 | 0 | 4.30 |
| 4.05 | 0.17 | 0.91 | 0.88 | 0.44 | 0.61 | 0.07 | 0.42 | 0.83 | 0 | 5.27 |
| 4.15 | 0.03 | 1.44 | 1.29 | 0.38 | 0.12 | 0.24 | 0.79 | 0.77 | 0 | 5.42 |
| 4.25 | 0.01 | 1.87 | 1.74 | 0.38 | 0.03 | 0.60 | 1.06 | 1.18 | 0 | 4.98 |
| 4.35 | 0 | 1.77 | 1.95 | 0.33 | 0.01 | 1.12 | 1.25 | 1.89 | 0 | 5.11 |
| 4.45 | 0.01 | 1.59 | 1.90 | 0.31 | 0 | 2.00 | 1.26 | 2.45 | 0 | 4.68 |
| 4.55 | 0.06 | 1.29 | 1.81 | 0.29 | 0 | 2.38 | 1.16 | 2.89 | 0 | 4.00 |
| 4.65 | 0.24 | 0.93 | 1.58 | 0.26 | 0 | 2.43 | 1.30 | 2.74 | 0 | 3.20 |
| 4.75 | 0.64 | 0.77 | 1.42 | 0.28 | 0 | 2.00 | 1.30 | 2.28 | 0 | 2.85 |
| 4.85 | 1.09 | 0.76 | 1.23 | 0.28 | 0 | 1.47 | 1.25 | 1.86 | 0 | 2.53 |
| 4.95 | 1.35 | 0.76 | 1.05 | 0.32 | 0 | 0.84 | 1.38 | 1.28 | 0 | 2.18 |
| 5.05 | 1.25 | 0.65 | 0.84 | 0.33 | 0 | 0.47 | 1.38 | 0.86 | 0 | 2.12 |
| 5.15 | 0.93 | 0.64 | 0.76 | 0.32 | 0 | 0.19 | 1.54 | 0.55 | 0 | 1.94 |
| 5.25 | 0.55 | 0.90 | 0.97 | 0.38 | 0 | 0.08 | 1.47 | 0.37 | 0 | 1.64 |
| 5.35 | 0.30 | 1.34 | 1.49 | 0.41 | 0.02 | 0.04 | 1.55 | 0.26 | 0 | 1.78 |
| 5.45 | 0.18 | 1.96 | 2.08 | 0.48 | 0.05 | 0.02 | 1.52 | 0.21 | 0 | 1.61 |
| 5.55 | 0.19 | 2.34 | 2.53 | 0.51 | 0.14 | 0.03 | 1.61 | 0.33 | 0 | 1.40 |
| 5.65 | 0.35 | 2.21 | 2.67 | 0.66 | 0.54 | 0.08 | 1.51 | 0.51 | 0 | 1.43 |
| 5.75 | 0.70 | 1.84 | 2.48 | 0.74 | 0.97 | 0.12 | 1.45 | 0.86 | 0 | 1.62 |
| 5.85 | 1.26 | 1.30 | 2.01 | 0.85 | 1.69 | 0.17 | 1.41 | 1.27 | 0 | 1.83 |
| 5.95 | 2.10 | 0.91 | 1.48 | 0.93 | 2.58 | 0.23 | 1.29 | 1.60 | 0 | 1.91 |

At 975 K:

| r (Å) | S–S | S–V | S–Fe | S–Te | V–V | V–Fe | V–Te | Fe–Fe | Fe–Te | Te–Te |
| --- | --- | --- | --- | --- | --- | --- | --- | --- | --- | --- |
| 2.05 | 0 | 0.03 | 0.04 | 0 | 0 | 0 | 0 | 0 | 0 | 0 |
| 2.15 | 0 | 0.84 | 0.59 | 0 | 0 | 0 | 0 | 0 | 0 | 0 |
| 2.25 | 0 | 3.75 | 2.57 | 0 | 0 | 0 | 0 | 0.02 | 0 | 0 |
| 2.35 | 0 | 7.09 | 5.44 | 0 | 0 | 0.01 | 0 | 0.05 | 0 | 0 |
| 2.45 | 0 | 7.61 | 6.64 | 0.02 | 0 | 0.04 | 0 | 0.16 | 0 | 0.11 |
| 2.55 | 0 | 5.51 | 5.50 | 0.03 | 0 | 0.12 | 0 | 0.38 | 0 | 1.15 |
| 2.65 | 0 | 3.20 | 3.92 | 0.07 | 0.02 | 0.28 | 0 | 0.69 | 0 | 3.73 |
| 2.75 | 0 | 1.67 | 2.28 | 0.07 | 0.06 | 0.54 | 0 | 0.94 | 0 | 6.10 |
| 2.85 | 0.01 | 0.72 | 1.27 | 0.13 | 0.22 | 0.80 | 0.01 | 1.57 | 0 | 7.43 |
| 2.95 | 0.06 | 0.33 | 0.69 | 0.23 | 0.76 | 0.86 | 0 | 1.80 | 0 | 6.54 |
| 3.05 | 0.26 | 0.12 | 0.36 | 0.29 | 1.53 | 0.90 | 0 | 1.99 | 0 | 5.56 |
| 3.15 | 0.85 | 0.04 | 0.18 | 0.37 | 3.45 | 0.82 | 0 | 2.37 | 0 | 5.76 |
| 3.25 | 2.05 | 0.03 | 0.10 | 0.42 | 5.56 | 0.59 | 0 | 2.69 | 0 | 5.12 |
| 3.35 | 3.64 | 0.01 | 0.05 | 0.51 | 7.39 | 0.30 | 0.01 | 3.46 | 0 | 4.93 |
| 3.45 | 5.22 | 0 | 0.03 | 0.53 | 8.61 | 0.15 | 0.01 | 3.88 | 0 | 4.65 |
| 3.55 | 5.50 | 0.01 | 0.03 | 0.59 | 9.64 | 0.08 | 0 | 3.93 | 0 | 4.15 |
| 3.65 | 4.72 | 0.03 | 0.06 | 0.57 | 8.55 | 0.02 | 0.02 | 3.66 | 0 | 3.84 |
| 3.75 | 3.10 | 0.10 | 0.15 | 0.57 | 6.63 | 0.01 | 0.09 | 3.06 | 0 | 3.40 |
| 3.85 | 1.65 | 0.24 | 0.29 | 0.51 | 4.21 | 0 | 0.15 | 2.28 | 0 | 4.38 |
| 3.95 | 0.75 | 0.57 | 0.54 | 0.46 | 2.55 | 0.04 | 0.27 | 1.56 | 0 | 4.26 |
| 4.05 | 0.31 | 0.96 | 0.87 | 0.46 | 1.08 | 0.11 | 0.30 | 1.12 | 0 | 4.72 |
| 4.15 | 0.09 | 1.36 | 1.23 | 0.39 | 0.33 | 0.32 | 0.59 | 1.11 | 0 | 5.07 |
| 4.25 | 0.03 | 1.70 | 1.57 | 0.39 | 0.11 | 0.66 | 0.86 | 1.40 | 0 | 5.11 |
| 4.35 | 0.01 | 1.82 | 1.78 | 0.41 | 0.02 | 1.18 | 1.06 | 1.90 | 0 | 4.55 |
| 4.45 | 0.02 | 1.51 | 1.78 | 0.36 | 0.01 | 1.81 | 1.12 | 2.46 | 0 | 4.41 |
| 4.55 | 0.10 | 1.22 | 1.74 | 0.35 | 0 | 2.13 | 1.51 | 2.52 | 0 | 3.73 |
| 4.65 | 0.29 | 0.89 | 1.59 | 0.37 | 0 | 2.21 | 1.37 | 2.41 | 0 | 3.68 |
| 4.75 | 0.62 | 0.81 | 1.45 | 0.32 | 0 | 1.88 | 1.36 | 2.28 | 0 | 2.88 |
| 4.85 | 1.02 | 0.77 | 1.28 | 0.33 | 0 | 1.46 | 1.37 | 1.81 | 0 | 2.52 |
| 4.95 | 1.24 | 0.74 | 1.10 | 0.32 | 0 | 0.97 | 1.42 | 1.33 | 0 | 2.10 |
| 5.05 | 1.15 | 0.76 | 0.96 | 0.33 | 0 | 0.62 | 1.35 | 0.95 | 0 | 2.02 |
| 5.15 | 0.89 | 0.77 | 0.95 | 0.36 | 0.01 | 0.33 | 1.42 | 0.69 | 0 | 1.84 |
| 5.25 | 0.63 | 0.96 | 1.13 | 0.35 | 0 | 0.16 | 1.33 | 0.48 | 0 | 1.75 |
| 5.35 | 0.37 | 1.45 | 1.47 | 0.41 | 0.06 | 0.09 | 1.41 | 0.37 | 0 | 1.59 |
| 5.45 | 0.26 | 1.91 | 1.94 | 0.48 | 0.09 | 0.05 | 1.30 | 0.32 | 0 | 1.64 |
| 5.55 | 0.26 | 2.13 | 2.31 | 0.48 | 0.26 | 0.05 | 1.38 | 0.42 | 0 | 1.67 |
| 5.65 | 0.39 | 2.09 | 2.48 | 0.60 | 0.56 | 0.08 | 1.28 | 0.61 | 0 | 1.74 |
| 5.75 | 0.72 | 1.77 | 2.33 | 0.67 | 1.13 | 0.10 | 1.30 | 0.89 | 0 | 1.82 |
| 5.85 | 1.31 | 1.36 | 1.99 | 0.72 | 1.75 | 0.17 | 1.35 | 1.22 | 0 | 2.01 |
| 5.95 | 1.95 | 0.96 | 1.59 | 0.79 | 2.56 | 0.23 | 1.21 | 1.50 | 0 | 2.20 |

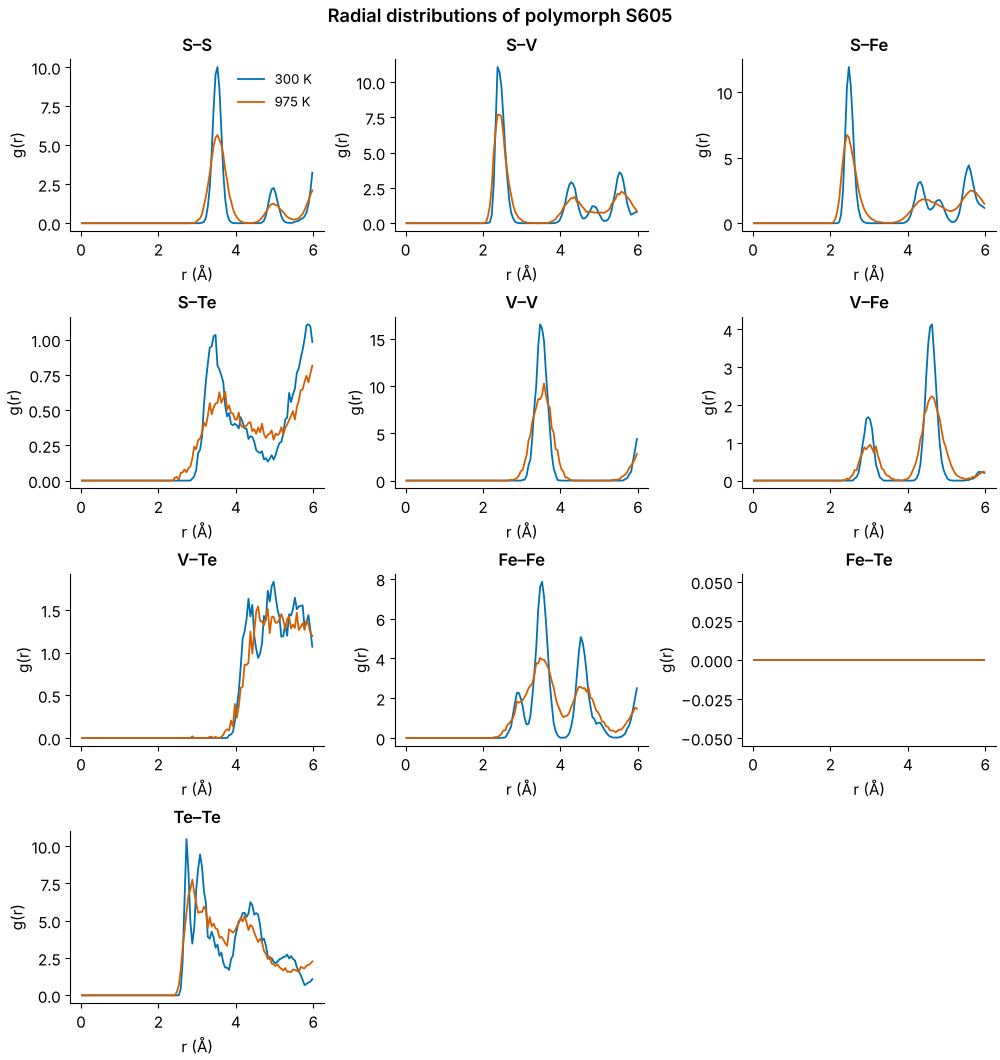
The radial distribution of each pair of elements in polymorph S605, at 300 and 975 K.

The number of neighbours is the integral of 4πr²ρ g(r) out to the minimum after the first peak, on the finer steps. A peak under 0.8 doesn't count, and a pair is left out unless g(r), smoothed, then falls to under 1 and under 0.6 of the peak within the range gathered.

| T (K) | Pair | Peak (Å) | Height | Minimum (Å) | Of the second round the first | Of the first round the second |
| --- | --- | --- | --- | --- | --- | --- |
| 300 | S–S | 3.53 | 10.0 | 4.15 | 11.25 | 11.25 |
| 475 | S–S | 3.53 | 8.2 | 4.35 | 11.25 | 11.25 |
| 650 | S–S | 3.53 | 7.3 | 4.40 | 11.25 | 11.25 |
| 800 | S–S | 3.53 | 6.1 | 4.35 | 11.25 | 11.25 |
| 975 | S–S | 3.53 | 5.7 | 4.40 | 11.25 | 11.25 |
| 300 | S–V | 2.38 | 11.1 | 3.15 | 1.50 | 6.00 |
| 475 | S–V | 2.43 | 10.0 | 3.30 | 1.50 | 6.00 |
| 650 | S–V | 2.43 | 9.2 | 3.40 | 1.50 | 6.00 |
| 800 | S–V | 2.43 | 8.7 | 3.45 | 1.50 | 6.00 |
| 975 | S–V | 2.43 | 7.7 | 3.45 | 1.50 | 6.00 |
| 300 | S–Fe | 2.48 | 11.9 | 3.25 | 3.75 | 6.00 |
| 475 | S–Fe | 2.48 | 9.7 | 3.40 | 3.75 | 6.00 |
| 650 | S–Fe | 2.48 | 8.4 | 3.45 | 3.75 | 6.00 |
| 800 | S–Fe | 2.48 | 7.3 | 3.45 | 3.75 | 6.00 |
| 975 | S–Fe | 2.43 | 6.7 | 3.50 | 3.75 | 6.01 |
| 300 | S–Te | 3.48 | 1.0 | 4.85 | 1.01 | 4.03 |
| 475 | S–Te | 3.58 | 0.8 | 4.35 | 0.77 | 3.09 |
| 300 | V–V | 3.48 | 16.5 | 4.15 | 6.00 | 6.00 |
| 475 | V–V | 3.53 | 14.1 | 4.30 | 6.00 | 6.00 |
| 650 | V–V | 3.58 | 12.4 | 4.40 | 6.00 | 6.00 |
| 800 | V–V | 3.58 | 10.9 | 4.55 | 6.00 | 6.00 |
| 975 | V–V | 3.58 | 10.3 | 4.60 | 6.00 | 6.00 |
| 300 | V–Fe | 2.98 | 1.7 | 3.50 | 1.00 | 0.40 |
| 475 | V–Fe | 2.98 | 1.4 | 3.75 | 1.00 | 0.40 |
| 650 | V–Fe | 3.03 | 1.3 | 3.80 | 1.00 | 0.40 |
| 800 | V–Fe | 2.93 | 1.2 | 3.85 | 1.00 | 0.40 |
| 975 | V–Fe | 3.03 | 1.0 | 3.80 | 1.00 | 0.40 |
| 300 | Fe–Fe | 2.88 | 2.3 | 3.15 | 1.21 | 1.21 |
| 650 | Fe–Fe | 3.53 | 5.4 | 4.10 | 8.40 | 8.40 |
| 800 | Fe–Fe | 3.53 | 4.4 | 4.15 | 8.50 | 8.50 |

### Vibrational spectra

Each element's spectrum is the power of the Fourier transform of its velocities, in overlapping windows of 4 ps, with the frequencies corrected for the time step. For comparison the 816 harmonic modes of the same box were found at 0 K by finite displacements, up to 10.1 THz, and 2 of them are imaginary, down to 0.93i THz. Those are counted as real here. The difference between the two is from expansion and anharmonic motion.

The spectrum of S in 1/THz, smoothed by a Gaussian of σ = 0.15 THz, up to 11.4 THz and without the empty rows:

| THz | Harmonic | 300 K | 475 K | 650 K | 800 K | 975 K |
| --- | --- | --- | --- | --- | --- | --- |
| 0.12 | 0.005 | 0.002 | 0.002 | 0.001 | 0.001 | 0.002 |
| 0.38 | 0.002 | 0.003 | 0.004 | 0.002 | 0.003 | 0.003 |
| 0.62 | 0.005 | 0.006 | 0.006 | 0.003 | 0.004 | 0.003 |
| 0.88 | 0.004 | 0.005 | 0.005 | 0.004 | 0.004 | 0.005 |
| 1.12 | 0.001 | 0.006 | 0.004 | 0.005 | 0.006 | 0.008 |
| 1.38 | 0.004 | 0.013 | 0.007 | 0.008 | 0.010 | 0.012 |
| 1.62 | 0.010 | 0.017 | 0.013 | 0.014 | 0.019 | 0.021 |
| 1.88 | 0.022 | 0.023 | 0.025 | 0.028 | 0.034 | 0.034 |
| 2.12 | 0.046 | 0.037 | 0.039 | 0.043 | 0.048 | 0.047 |
| 2.38 | 0.061 | 0.054 | 0.052 | 0.056 | 0.056 | 0.055 |
| 2.62 | 0.074 | 0.068 | 0.063 | 0.064 | 0.060 | 0.059 |
| 2.88 | 0.075 | 0.072 | 0.066 | 0.065 | 0.063 | 0.062 |
| 3.12 | 0.058 | 0.069 | 0.065 | 0.065 | 0.068 | 0.067 |
| 3.38 | 0.061 | 0.066 | 0.064 | 0.067 | 0.071 | 0.072 |
| 3.62 | 0.054 | 0.061 | 0.061 | 0.065 | 0.068 | 0.072 |
| 3.88 | 0.040 | 0.052 | 0.054 | 0.058 | 0.061 | 0.067 |
| 4.12 | 0.039 | 0.041 | 0.045 | 0.050 | 0.055 | 0.061 |
| 4.38 | 0.020 | 0.031 | 0.037 | 0.044 | 0.051 | 0.058 |
| 4.62 | 0.013 | 0.028 | 0.036 | 0.044 | 0.052 | 0.060 |
| 4.88 | 0.014 | 0.029 | 0.038 | 0.048 | 0.056 | 0.065 |
| 5.12 | 0.006 | 0.033 | 0.047 | 0.056 | 0.064 | 0.071 |
| 5.38 | 0.010 | 0.044 | 0.061 | 0.068 | 0.073 | 0.078 |
| 5.62 | 0.027 | 0.060 | 0.075 | 0.077 | 0.080 | 0.086 |
| 5.88 | 0.085 | 0.077 | 0.087 | 0.087 | 0.087 | 0.094 |
| 6.12 | 0.111 | 0.091 | 0.095 | 0.099 | 0.099 | 0.104 |
| 6.38 | 0.100 | 0.106 | 0.107 | 0.110 | 0.113 | 0.115 |
| 6.62 | 0.110 | 0.120 | 0.122 | 0.122 | 0.127 | 0.129 |
| 6.88 | 0.114 | 0.129 | 0.138 | 0.138 | 0.144 | 0.147 |
| 7.12 | 0.150 | 0.145 | 0.157 | 0.157 | 0.164 | 0.166 |
| 7.38 | 0.204 | 0.175 | 0.177 | 0.179 | 0.186 | 0.186 |
| 7.62 | 0.220 | 0.200 | 0.200 | 0.207 | 0.213 | 0.213 |
| 7.88 | 0.193 | 0.228 | 0.235 | 0.241 | 0.244 | 0.239 |
| 8.12 | 0.232 | 0.262 | 0.273 | 0.270 | 0.258 | 0.245 |
| 8.38 | 0.301 | 0.292 | 0.290 | 0.272 | 0.247 | 0.230 |
| 8.62 | 0.334 | 0.301 | 0.278 | 0.250 | 0.223 | 0.205 |
| 8.88 | 0.333 | 0.272 | 0.240 | 0.217 | 0.193 | 0.172 |
| 9.12 | 0.293 | 0.228 | 0.196 | 0.176 | 0.156 | 0.135 |
| 9.38 | 0.232 | 0.185 | 0.153 | 0.130 | 0.114 | 0.100 |
| 9.62 | 0.197 | 0.125 | 0.101 | 0.088 | 0.080 | 0.075 |
| 9.88 | 0.107 | 0.067 | 0.059 | 0.059 | 0.057 | 0.057 |
| 10.12 | 0.026 | 0.036 | 0.039 | 0.042 | 0.043 | 0.045 |
| 10.38 | 0.002 | 0.024 | 0.028 | 0.032 | 0.034 | 0.036 |
| 10.62 | 0.000 | 0.018 | 0.022 | 0.025 | 0.028 | 0.030 |
| 10.88 | 0.000 | 0.015 | 0.018 | 0.021 | 0.024 | 0.025 |
| 11.12 | 0.000 | 0.012 | 0.015 | 0.018 | 0.020 | 0.021 |
| 11.38 | 0.000 | 0.010 | 0.013 | 0.015 | 0.017 | 0.018 |

The spectrum of V in 1/THz, smoothed by a Gaussian of σ = 0.15 THz, up to 11.4 THz and without the empty rows:

| THz | Harmonic | 300 K | 475 K | 650 K | 800 K | 975 K |
| --- | --- | --- | --- | --- | --- | --- |
| 0.12 | 0.008 | 0.003 | 0.003 | 0.002 | 0.003 | 0.004 |
| 0.38 | 0.003 | 0.007 | 0.009 | 0.005 | 0.008 | 0.007 |
| 0.62 | 0.012 | 0.015 | 0.015 | 0.008 | 0.011 | 0.009 |
| 0.88 | 0.012 | 0.014 | 0.012 | 0.009 | 0.010 | 0.011 |
| 1.12 | 0.002 | 0.015 | 0.010 | 0.011 | 0.013 | 0.017 |
| 1.38 | 0.012 | 0.033 | 0.017 | 0.016 | 0.020 | 0.022 |
| 1.62 | 0.029 | 0.041 | 0.029 | 0.028 | 0.034 | 0.036 |
| 1.88 | 0.062 | 0.052 | 0.056 | 0.058 | 0.064 | 0.061 |
| 2.12 | 0.143 | 0.087 | 0.092 | 0.097 | 0.099 | 0.092 |
| 2.38 | 0.204 | 0.140 | 0.134 | 0.139 | 0.129 | 0.130 |
| 2.62 | 0.288 | 0.218 | 0.198 | 0.192 | 0.172 | 0.179 |
| 2.88 | 0.310 | 0.288 | 0.268 | 0.244 | 0.229 | 0.230 |
| 3.12 | 0.286 | 0.325 | 0.308 | 0.290 | 0.294 | 0.274 |
| 3.38 | 0.350 | 0.346 | 0.330 | 0.325 | 0.345 | 0.312 |
| 3.62 | 0.297 | 0.336 | 0.340 | 0.330 | 0.341 | 0.328 |
| 3.88 | 0.262 | 0.296 | 0.311 | 0.304 | 0.289 | 0.297 |
| 4.12 | 0.260 | 0.212 | 0.224 | 0.228 | 0.207 | 0.219 |
| 4.38 | 0.095 | 0.111 | 0.121 | 0.131 | 0.125 | 0.139 |
| 4.62 | 0.038 | 0.055 | 0.061 | 0.072 | 0.075 | 0.086 |
| 4.88 | 0.020 | 0.032 | 0.036 | 0.045 | 0.051 | 0.057 |
| 5.12 | 0.005 | 0.021 | 0.025 | 0.033 | 0.038 | 0.043 |
| 5.38 | 0.004 | 0.016 | 0.020 | 0.026 | 0.030 | 0.036 |
| 5.62 | 0.004 | 0.014 | 0.018 | 0.022 | 0.025 | 0.031 |
| 5.88 | 0.006 | 0.013 | 0.017 | 0.020 | 0.022 | 0.027 |
| 6.12 | 0.006 | 0.013 | 0.015 | 0.020 | 0.021 | 0.025 |
| 6.38 | 0.006 | 0.013 | 0.015 | 0.019 | 0.023 | 0.025 |
| 6.62 | 0.008 | 0.014 | 0.017 | 0.020 | 0.026 | 0.029 |
| 6.88 | 0.009 | 0.015 | 0.020 | 0.023 | 0.031 | 0.036 |
| 7.12 | 0.014 | 0.017 | 0.024 | 0.028 | 0.038 | 0.049 |
| 7.38 | 0.023 | 0.022 | 0.033 | 0.041 | 0.054 | 0.069 |
| 7.62 | 0.027 | 0.037 | 0.057 | 0.067 | 0.089 | 0.098 |
| 7.88 | 0.037 | 0.076 | 0.107 | 0.114 | 0.132 | 0.131 |
| 8.12 | 0.095 | 0.129 | 0.153 | 0.161 | 0.152 | 0.140 |
| 8.38 | 0.149 | 0.167 | 0.165 | 0.168 | 0.140 | 0.127 |
| 8.62 | 0.164 | 0.168 | 0.150 | 0.140 | 0.123 | 0.114 |
| 8.88 | 0.158 | 0.134 | 0.127 | 0.122 | 0.114 | 0.099 |
| 9.12 | 0.119 | 0.118 | 0.118 | 0.110 | 0.096 | 0.078 |
| 9.38 | 0.101 | 0.126 | 0.105 | 0.084 | 0.065 | 0.056 |
| 9.62 | 0.150 | 0.098 | 0.067 | 0.053 | 0.043 | 0.041 |
| 9.88 | 0.157 | 0.047 | 0.033 | 0.032 | 0.030 | 0.030 |
| 10.12 | 0.057 | 0.021 | 0.020 | 0.022 | 0.023 | 0.023 |
| 10.38 | 0.004 | 0.013 | 0.015 | 0.018 | 0.019 | 0.020 |
| 10.62 | 0.000 | 0.011 | 0.012 | 0.015 | 0.017 | 0.018 |
| 10.88 | 0.000 | 0.009 | 0.011 | 0.013 | 0.015 | 0.015 |
| 11.12 | 0.000 | 0.008 | 0.010 | 0.011 | 0.013 | 0.014 |
| 11.38 | 0.000 | 0.007 | 0.009 | 0.010 | 0.011 | 0.012 |

The spectrum of Fe in 1/THz, smoothed by a Gaussian of σ = 0.15 THz, up to 11.4 THz and without the empty rows:

| THz | Harmonic | 300 K | 475 K | 650 K | 800 K | 975 K |
| --- | --- | --- | --- | --- | --- | --- |
| 0.12 | 0.009 | 0.004 | 0.003 | 0.002 | 0.003 | 0.003 |
| 0.38 | 0.003 | 0.005 | 0.006 | 0.004 | 0.005 | 0.005 |
| 0.62 | 0.005 | 0.007 | 0.008 | 0.005 | 0.007 | 0.007 |
| 0.88 | 0.005 | 0.007 | 0.008 | 0.008 | 0.010 | 0.013 |
| 1.12 | 0.002 | 0.011 | 0.010 | 0.015 | 0.017 | 0.025 |
| 1.38 | 0.007 | 0.024 | 0.019 | 0.025 | 0.032 | 0.046 |
| 1.62 | 0.016 | 0.038 | 0.043 | 0.053 | 0.072 | 0.093 |
| 1.88 | 0.058 | 0.071 | 0.093 | 0.113 | 0.147 | 0.173 |
| 2.12 | 0.146 | 0.148 | 0.168 | 0.206 | 0.247 | 0.269 |
| 2.38 | 0.241 | 0.254 | 0.270 | 0.303 | 0.331 | 0.336 |
| 2.62 | 0.320 | 0.327 | 0.344 | 0.345 | 0.351 | 0.343 |
| 2.88 | 0.328 | 0.318 | 0.339 | 0.329 | 0.337 | 0.324 |
| 3.12 | 0.261 | 0.296 | 0.325 | 0.319 | 0.322 | 0.309 |
| 3.38 | 0.266 | 0.325 | 0.334 | 0.325 | 0.297 | 0.283 |
| 3.62 | 0.352 | 0.344 | 0.309 | 0.298 | 0.259 | 0.245 |
| 3.88 | 0.375 | 0.305 | 0.260 | 0.252 | 0.225 | 0.212 |
| 4.12 | 0.306 | 0.248 | 0.227 | 0.224 | 0.200 | 0.184 |
| 4.38 | 0.192 | 0.218 | 0.208 | 0.194 | 0.166 | 0.154 |
| 4.62 | 0.234 | 0.198 | 0.180 | 0.146 | 0.129 | 0.124 |
| 4.88 | 0.214 | 0.145 | 0.125 | 0.103 | 0.098 | 0.098 |
| 5.12 | 0.066 | 0.088 | 0.083 | 0.077 | 0.076 | 0.079 |
| 5.38 | 0.054 | 0.059 | 0.062 | 0.062 | 0.062 | 0.064 |
| 5.62 | 0.039 | 0.046 | 0.048 | 0.052 | 0.053 | 0.052 |
| 5.88 | 0.028 | 0.040 | 0.041 | 0.044 | 0.045 | 0.045 |
| 6.12 | 0.040 | 0.037 | 0.037 | 0.039 | 0.040 | 0.040 |
| 6.38 | 0.032 | 0.033 | 0.034 | 0.036 | 0.037 | 0.036 |
| 6.62 | 0.029 | 0.032 | 0.033 | 0.035 | 0.035 | 0.034 |
| 6.88 | 0.025 | 0.032 | 0.034 | 0.034 | 0.035 | 0.033 |
| 7.12 | 0.036 | 0.032 | 0.035 | 0.034 | 0.034 | 0.032 |
| 7.38 | 0.045 | 0.035 | 0.035 | 0.033 | 0.033 | 0.030 |
| 7.62 | 0.041 | 0.036 | 0.034 | 0.032 | 0.031 | 0.029 |
| 7.88 | 0.036 | 0.035 | 0.031 | 0.030 | 0.029 | 0.028 |
| 8.12 | 0.036 | 0.032 | 0.028 | 0.027 | 0.027 | 0.026 |
| 8.38 | 0.037 | 0.028 | 0.026 | 0.025 | 0.025 | 0.024 |
| 8.62 | 0.033 | 0.025 | 0.024 | 0.023 | 0.023 | 0.023 |
| 8.88 | 0.024 | 0.021 | 0.021 | 0.021 | 0.020 | 0.021 |
| 9.12 | 0.018 | 0.017 | 0.018 | 0.018 | 0.018 | 0.018 |
| 9.38 | 0.015 | 0.014 | 0.015 | 0.015 | 0.016 | 0.015 |
| 9.62 | 0.011 | 0.011 | 0.012 | 0.012 | 0.013 | 0.013 |
| 9.88 | 0.004 | 0.008 | 0.010 | 0.010 | 0.011 | 0.011 |
| 10.12 | 0.000 | 0.006 | 0.008 | 0.008 | 0.009 | 0.010 |
| 10.38 | 0.000 | 0.005 | 0.006 | 0.007 | 0.008 | 0.009 |
| 10.62 | 0.000 | 0.004 | 0.005 | 0.006 | 0.007 | 0.008 |
| 10.88 | 0.000 | 0.003 | 0.004 | 0.005 | 0.006 | 0.007 |
| 11.12 | 0.000 | 0.003 | 0.004 | 0.004 | 0.005 | 0.006 |
| 11.38 | 0.000 | 0.002 | 0.003 | 0.004 | 0.004 | 0.005 |

The spectrum of Te in 1/THz, smoothed by a Gaussian of σ = 0.15 THz, up to 11.4 THz and without the empty rows:

| THz | Harmonic | 300 K | 475 K | 650 K | 800 K | 975 K |
| --- | --- | --- | --- | --- | --- | --- |
| 0.12 | 0.079 | 0.072 | 0.049 | 0.095 | 0.100 | 0.122 |
| 0.38 | 0.101 | 0.110 | 0.082 | 0.126 | 0.118 | 0.150 |
| 0.62 | 0.184 | 0.171 | 0.109 | 0.155 | 0.157 | 0.218 |
| 0.88 | 0.323 | 0.245 | 0.181 | 0.234 | 0.249 | 0.316 |
| 1.12 | 0.270 | 0.308 | 0.270 | 0.376 | 0.359 | 0.366 |
| 1.38 | 0.315 | 0.352 | 0.357 | 0.444 | 0.401 | 0.359 |
| 1.62 | 0.393 | 0.355 | 0.385 | 0.385 | 0.370 | 0.325 |
| 1.88 | 0.221 | 0.276 | 0.301 | 0.320 | 0.319 | 0.277 |
| 2.12 | 0.162 | 0.216 | 0.226 | 0.275 | 0.279 | 0.241 |
| 2.38 | 0.149 | 0.226 | 0.232 | 0.225 | 0.238 | 0.207 |
| 2.62 | 0.291 | 0.229 | 0.229 | 0.198 | 0.194 | 0.171 |
| 2.88 | 0.248 | 0.213 | 0.206 | 0.173 | 0.159 | 0.150 |
| 3.12 | 0.118 | 0.199 | 0.206 | 0.137 | 0.127 | 0.133 |
| 3.38 | 0.132 | 0.147 | 0.171 | 0.102 | 0.096 | 0.111 |
| 3.62 | 0.121 | 0.086 | 0.118 | 0.073 | 0.074 | 0.095 |
| 3.88 | 0.047 | 0.064 | 0.093 | 0.053 | 0.063 | 0.092 |
| 4.12 | 0.046 | 0.051 | 0.068 | 0.046 | 0.064 | 0.105 |
| 4.38 | 0.065 | 0.038 | 0.058 | 0.059 | 0.082 | 0.121 |
| 4.62 | 0.039 | 0.069 | 0.108 | 0.094 | 0.111 | 0.110 |
| 4.88 | 0.028 | 0.156 | 0.191 | 0.128 | 0.127 | 0.082 |
| 5.12 | 0.184 | 0.192 | 0.181 | 0.113 | 0.105 | 0.056 |
| 5.38 | 0.341 | 0.117 | 0.087 | 0.060 | 0.060 | 0.032 |
| 5.62 | 0.113 | 0.037 | 0.027 | 0.025 | 0.027 | 0.019 |
| 5.88 | 0.005 | 0.010 | 0.011 | 0.013 | 0.014 | 0.014 |
| 6.12 | 0.000 | 0.004 | 0.007 | 0.008 | 0.009 | 0.010 |
| 6.38 | 0.000 | 0.003 | 0.005 | 0.005 | 0.006 | 0.007 |
| 6.62 | 0.000 | 0.002 | 0.003 | 0.004 | 0.005 | 0.006 |
| 6.88 | 0.000 | 0.001 | 0.002 | 0.003 | 0.004 | 0.005 |
| 7.12 | 0.000 | 0.001 | 0.002 | 0.003 | 0.003 | 0.004 |
| 7.38 | 0.000 | 0.001 | 0.002 | 0.002 | 0.002 | 0.003 |
| 7.62 | 0.000 | 0.001 | 0.001 | 0.002 | 0.002 | 0.003 |
| 7.88 | 0.000 | 0.001 | 0.001 | 0.001 | 0.002 | 0.003 |
| 8.12 | 0.000 | 0.001 | 0.001 | 0.001 | 0.002 | 0.002 |
| 8.38 | 0.000 | 0.000 | 0.001 | 0.001 | 0.001 | 0.002 |
| 8.62 | 0.000 | 0.000 | 0.001 | 0.001 | 0.001 | 0.002 |
| 8.88 | 0.000 | 0.000 | 0.001 | 0.001 | 0.001 | 0.002 |
| 9.12 | 0.000 | 0.000 | 0.001 | 0.001 | 0.001 | 0.002 |
| 9.38 | 0.000 | 0.001 | 0.001 | 0.001 | 0.001 | 0.002 |
| 9.62 | 0.000 | 0.001 | 0.001 | 0.001 | 0.001 | 0.001 |
| 9.88 | 0.000 | 0.001 | 0.001 | 0.001 | 0.001 | 0.001 |
| 10.12 | 0.000 | 0.001 | 0.001 | 0.001 | 0.001 | 0.001 |
| 10.38 | 0.000 | 0.001 | 0.001 | 0.001 | 0.001 | 0.001 |
| 10.62 | 0.000 | 0.000 | 0.000 | 0.000 | 0.001 | 0.000 |

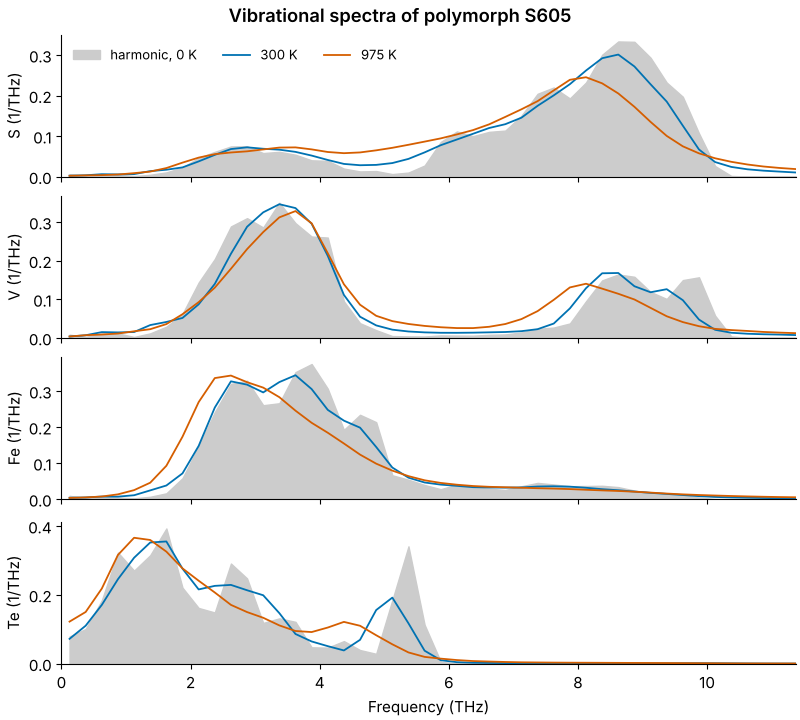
Each element's vibrational spectrum in polymorph S605, from its velocities at 300 and 975 K, over the harmonic spectrum of the same box at 0 K (grey). Each curve has an area of 1.

Each element's mean frequency is the first moment of its spectrum before smoothing, from 0.2 THz to a quarter above the highest harmonic mode. Broad tails count in it, so it can rise while the peaks fall. The table has it in THz, with the error from the scatter between parts of the run, and its change from the harmonic one.

| Element | Harmonic | 300 K | 475 K | 650 K | 800 K | 975 K |
| --- | --- | --- | --- | --- | --- | --- |
| S | 7.37 | 7.24 ± 0.02 (−1.8%) | 7.18 ± 0.01 (−2.6%) | 7.10 ± 0.01 (−3.7%) | 7.01 ± 0.02 (−5.0%) | 6.93 ± 0.02 (−6.1%) |
| V | 5.02 | 5.06 ± 0.07 (+0.7%) | 5.10 ± 0.04 (+1.5%) | 5.13 ± 0.04 (+2.1%) | 5.10 ± 0.01 (+1.5%) | 5.08 ± 0.02 (+1.1%) |
| Fe | 4.02 | 3.98 ± 0.02 (−0.9%) | 3.94 ± 0.02 (−1.8%) | 3.90 ± 0.02 (−3.0%) | 3.84 ± 0.01 (−4.5%) | 3.80 ± 0.02 (−5.5%) |
| Te | 2.53 | 2.46 ± 0.07 (−2.5%) | 2.60 ± 0.03 (+2.8%) | 2.28 ± 0.03 (−9.9%) | 2.33 ± 0.05 (−7.7%) | 2.26 ± 0.03 (−10.5%) |

Further known sources of error: the dynamics' short sampling or drift.

